# Simulated properties of Y2Si3Se3F30, polymorph F2 (part 2 of 2)

The nominal charges in Y2Si3Se3F30 are Y +3, Si +4, Se +4 and F -1. A structure search gave the polymorphs and their orderings their names. “The learned potential” is the interatomic potential of that search. PET-MAD and PET-OMat are open learned potentials, and are named wherever they're used. Our DFT code, like VASP, is a plane-wave DFT code. These logs supplement a report on the compound, whose other calculations supply the inputs that aren't derived here.

F2-1, one ordering of polymorph F2, as relaxed in r²SCAN+rVV10 with no U, in fractional coordinates:
P1; a 6.129, b 7.628, c 12.024, α 75.9, β 86.6, γ 80.4
Y 0.471 0.032 0.446
Y 0.072 0.449 0.340
Si 0.593 0.500 0.481
Si 0.953 0.984 0.306
Si 0.109 0.761 0.697
Se 0.983 0.806 0.047
Se 0.538 0.443 0.128
Se 0.546 0.150 0.740
F 0.299 0.601 0.199
F 0.682 0.012 0.275
F 0.718 0.320 0.046
F 0.677 0.519 0.342
F 0.215 0.806 0.574
F 0.326 0.533 0.442
F 0.715 0.893 0.065
F 0.866 0.469 0.510
F 0.269 0.208 0.723
F 0.934 0.696 0.943
F 0.029 0.000 0.169
F 0.954 0.617 0.704
F 0.514 0.978 0.636
F 0.970 0.754 0.328
F 0.293 0.689 0.788
F 0.534 0.955 0.844
F 0.323 0.364 0.082
F 0.168 0.201 0.481
F 0.510 0.631 0.015
F 0.535 0.271 0.845
F 0.220 0.951 0.345
F 0.610 0.269 0.494
F 0.578 0.728 0.466
F 0.938 0.217 0.285
F 0.384 0.273 0.301
F 0.864 0.973 0.444
F 0.899 0.578 0.155
F 0.012 0.000 0.938
F 0.521 0.468 0.619
F 0.970 0.944 0.717
Y has 8 or 9 F at 2.16–2.43 Å; Si has 4 or 6 F at 1.55–1.72 Å; Se has 3 or 4 F at 1.69–2.02 Å (uncounted ones from 2.05).
By those neighbours, the Y polyhedra share edges with one another and form isolated groups; no two Si share an anion; no two Se share an anion. All the bonds between cations and anions together form isolated groups and sheets.

A calculation below may use another cell or other axes, or relax the structure again.

## Field gradients at the nuclei of Y2Si3Se3F30, polymorph F2

A nucleus with a spin above 1/2 isn't spherical, so its energy depends on its direction in the gradient of the electric field at its site. That gradient is a traceless tensor, zero at a cubic site, and comes mostly from the atom's own p and d electrons close to the nucleus. It is therefore a sensitive mark of how a site is bonded. Its principal values are ordered so that |Vxx| ≤ |Vyy| ≤ |Vzz|, and it is described by Vzz and the asymmetry η = |Vxx − Vyy|/|Vzz|. The sign of Vzz means little where η is near 1.

VASP finds the tensor from the all-electron density that the PAW method rebuilds inside each atom. The structures are held as they were relaxed in r²SCAN+rVV10, and the dispersion term, which hardly touches the density, is left out here. Each run is made in r²SCAN and again in LAK, a meta-GGA of another design, and the difference is the error bar. Each functional has its own zero of total energy, so the two energies can't be compared. The bar shows how far a value hangs on the functional, and leaves out the error of the structure, vibrations and spin–orbit coupling. Like atoms' values are averaged. A gradient under 0.005×10²¹ V/m² is within the numerical noise, and gets no η or coupling.

The usual NMR nuclei of F, Si, Se, Y have no quadrupole moment, so their gradients split no NMR line.

Ordering of polymorph F2: F2-1, P1, 38 atoms, standing for orderings with 100% of the polymorph's weight at 300 K.

For reference, YSiF7, SeF4 and SiF4 are relaxed in the same way and put through the same calculation. They made up the lowest mixture of competing phases at 0 K in the learned potential of the structure search. DFT may favour another mixture, so a sample that split could hold other phases, with other spectra.

### Y2Si3Se3F30, polymorph F2, ordering F2-1

Within 0.02 Å its space group is P1, and its cell of 38 atoms has these vectors in Å, which fix x, y and z: a₁ = (6.1291, -0.0163, -0.0068); a₂ = (1.2977, 7.5170, 0.0023); a₃ = (0.7248, 2.8374, 11.6618). Each atom's number in VASP's tables for this cell (a supercell has its own), its site and its fractional coordinates are:

```
  1 F1    0.29873 0.60077 0.19892
  2 F2    0.68225 0.01239 0.27469
  3 F3    0.71808 0.31965 0.04643
  4 F4    0.67698 0.51901 0.34249
  5 F5    0.21530 0.80630 0.57379
  6 F6    0.32575 0.53251 0.44236
  7 F7    0.71453 0.89301 0.06508
  8 F8    0.86577 0.46950 0.51047
  9 F9    0.26913 0.20796 0.72312
 10 F10   0.93386 0.69639 0.94348
 11 F11   0.02851 0.00039 0.16875
 12 F12   0.95376 0.61668 0.70440
 13 F13   0.51432 0.97820 0.63643
 14 F14   0.96965 0.75421 0.32772
 15 F15   0.29326 0.68928 0.78834
 16 F16   0.53380 0.95534 0.84409
 17 F17   0.32255 0.36412 0.08246
 18 F18   0.16820 0.20101 0.48149
 19 F19   0.51009 0.63119 0.01452
 20 F20   0.53457 0.27084 0.84476
 21 F21   0.21989 0.95131 0.34458
 22 F22   0.61033 0.26915 0.49387
 23 F23   0.57836 0.72752 0.46646
 24 F24   0.93822 0.21678 0.28505
 25 F25   0.38401 0.27260 0.30106
 26 F26   0.86366 0.97293 0.44395
 27 F27   0.89937 0.57842 0.15523
 28 F28   0.01177 0.00029 0.93791
 29 F29   0.52066 0.46849 0.61947
 30 F30   0.96991 0.94424 0.71668
 31 Si1   0.59342 0.49976 0.48137
 32 Si2   0.95346 0.98411 0.30590
 33 Si3   0.10860 0.76112 0.69746
 34 Se1   0.98263 0.80568 0.04652
 35 Se2   0.53772 0.44309 0.12786
 36 Se3   0.54577 0.14958 0.73980
 37 Y1    0.47104 0.03212 0.44630
 38 Y2    0.07207 0.44931 0.34042
```

| Site | Atoms in the cell | Neighbours (within 1.2 times either atom's nearest, as they are or scaled by covalent radii, with no atom but hydrogen between; a cation among anions lists only those) |
| --- | --- | --- |
| F1 | 1 | 1 Se at 2.02 Å; 1 Y at 2.34 Å; 1 F at 2.49 Å |
| F2 | 1 | 1 Si at 1.69 Å; 1 Y at 2.39 Å; 1 F at 2.53 Å |
| F3 | 1 | 1 Se at 1.74 Å |
| F4 | 1 | 1 Si at 1.70 Å; 1 Y at 2.39 Å |
| F5 | 1 | 1 Si at 1.57 Å; 1 Y at 2.67 Å |
| F6 | 1 | 1 Si at 1.69 Å; 1 Y at 2.29 Å |
| F7 | 1 | 1 Se at 1.69 Å |
| F8 | 1 | 1 Si at 1.69 Å; 1 Y at 2.36 Å |
| F9 | 1 | 1 Se at 1.69 Å |
| F10 | 1 | 1 Se at 1.72 Å |
| F11 | 1 | 1 Si at 1.67 Å |
| F12 | 1 | 1 Si at 1.55 Å |
| F13 | 1 | 1 Se at 2.05 Å; 1 Y at 2.25 Å |
| F14 | 1 | 1 Si at 1.70 Å; 1 Y at 2.28 Å |
| F15 | 1 | 1 Si at 1.56 Å |
| F16 | 1 | 1 Se at 1.70 Å |
| F17 | 1 | 1 Se at 1.71 Å; 1 F at 2.58 Å |
| F18 | 1 | 2 Y at 2.16–2.23 Å; 1 F at 2.47 Å |
| F19 | 1 | 1 Se at 1.71 Å |
| F20 | 1 | 1 Se at 1.73 Å |
| F21 | 1 | 1 Si at 1.69 Å; 1 Y at 2.27 Å |
| F22 | 1 | 1 Si at 1.71 Å; 1 Y at 2.32 Å |
| F23 | 1 | 1 Si at 1.69 Å; 1 Y at 2.26 Å |
| F24 | 1 | 1 Si at 1.72 Å; 1 Y at 2.32 Å |
| F25 | 1 | 2 Y at 2.22–2.24 Å; 1 Se at 2.40 Å; 4 F at 2.47–2.58 Å |
| F26 | 1 | 1 Si at 1.70 Å; 1 Y at 2.37 Å |
| F27 | 1 | 1 Se at 2.02 Å; 1 Y at 2.43 Å |
| F28 | 1 | 1 Se at 1.75 Å |
| F29 | 1 | 1 Si at 1.66 Å |
| F30 | 1 | 1 Si at 1.57 Å |
| Si1 | 1 | 6 F at 1.66–1.71 Å |
| Si2 | 1 | 6 F at 1.67–1.72 Å |
| Si3 | 1 | 4 F at 1.55–1.57 Å |
| Se1 | 1 | 4 F at 1.69–2.02 Å |
| Se2 | 1 | 4 F at 1.71–2.02 Å; 1 F at 2.40 Å |
| Se3 | 1 | 4 F at 1.69–2.05 Å |
| Y1 | 1 | 9 F at 2.16–2.67 Å |
| Y2 | 1 | 9 F at 2.23–2.43 Å |

The main run is in r²SCAN, on a 4×3×2 mesh of k-points. Its settings, its last cycles and its gradients are:

```
ENCUT = 600
LASPH = True
EDIFF = 7.6e-06
ISMEAR = 0
SIGMA = 0.03
METAGGA = R2SCAN
LEFG = True

       N       E                     dE             d eps       ncg     rms          rms(c)
DAV:  10    -0.316282791622E+03   -0.18295E-04   -0.37515E-05  5104   0.396E-02    0.933E-03
DAV:  11    -0.316282799759E+03   -0.81366E-05   -0.12975E-05  3560   0.266E-02    0.330E-03
DAV:  12    -0.316282806139E+03   -0.63797E-05   -0.49350E-06  3184   0.203E-02
   1 F= -.31628281E+03 E0= -.31628281E+03  d E =-.135734E-24

Electric field gradients (V/A^2)
---------------------------------------------------------------------
 ion       V_xx      V_yy      V_zz      V_xy      V_xz      V_yz
---------------------------------------------------------------------
   1       4.042    12.458   -16.500   -59.554   -66.557    42.539
   2     110.188   -70.327   -39.862   -15.391    10.534     5.637
   3     -20.075    39.943   -19.868   -96.155   -91.739    95.686
   4     -16.453   -66.458    82.910   -23.204   -49.609    30.963
   5     -31.232   -58.687    89.919    12.545   -74.935    -8.022
   6     117.068   -67.223   -49.845    -0.254    63.157     8.662
   7     181.826   -60.894  -120.932  -147.680   -33.008    28.133
   8     113.236   -74.988   -38.248   -17.376     4.920     8.902
   9     230.824  -107.619  -123.205   -86.866    29.302   -21.595
  10     -72.972    19.396    53.576    57.750    72.297   166.711
  11     -66.916   -39.346   106.262    11.695   -33.200    57.434
  12      34.477    22.998   -57.475    84.340    -7.731    -7.021
  13     -56.563    30.083    26.480    23.585    27.512    79.698
  14     -76.111   139.193   -63.081    12.250    -0.986   -26.043
  15      26.937   -50.406    23.469   -23.507    85.250   -20.165
  16     -91.064    32.099    58.965    32.070   -39.198  -186.976
  17     140.676   -55.394   -85.282   131.899   111.276    42.559
  18      -3.064    10.775    -7.711   -26.457     8.897   -24.422
  19    -109.395    13.450    95.944    -0.542    13.371  -177.441
  20     -95.206    47.277    47.928    16.381    30.662   153.890
  21     118.293   -68.749   -49.544    -5.341    62.172     6.629
  22     -58.759   120.844   -62.085    37.131     3.112    -3.352
  23     -75.610   140.847   -65.237    16.557     1.570   -21.113
  24     -56.293   125.326   -69.033    35.976     4.533   -15.512
  25      -2.040   -12.415    14.455   -22.138   -13.966   -25.878
  26     -14.877   -70.911    85.788   -23.948   -59.726    28.804
  27     -36.840    16.409    20.431    49.496   -13.224   -83.289
  28     -83.103    29.227    53.876    36.486   -51.464  -140.551
  29     -67.795   -40.791   108.585    -3.756   -46.088    -6.542
  30     -27.321    88.179   -60.858   -66.448   -10.251    22.568
  31      -1.740    11.731    -9.991     1.286     4.881    -2.695
  32      -3.941    11.321    -7.380     2.472     3.193    -4.176
  33      -4.856     0.825     4.031    -5.298    -7.097     4.098
  34    -141.376   146.187    -4.811    46.179  -196.349    63.835
  35      61.132   137.999  -199.131     9.096  -167.992   -66.441
  36    -111.092   159.722   -48.630   -12.037   234.961   -23.088
  37      14.550   -16.616     2.066    59.334   -28.189    -6.850
  38       0.669   -20.007    19.337    31.969     1.855    30.885
```

For an error bar it is repeated in LAK, on a 4×3×2 mesh of k-points. Its settings, its last cycles and its gradients are:

```
ENCUT = 600
LASPH = True
EDIFF = 7.6e-06
ISMEAR = 0
SIGMA = 0.03
METAGGA = LAK
LEFG = True

       N       E                     dE             d eps       ncg     rms          rms(c)
DAV:   8    -0.905192192210E+02   -0.25016E-04   -0.25412E-04  6312   0.109E-01    0.196E-02
DAV:   9    -0.905192770937E+02   -0.57873E-04   -0.81092E-05  6480   0.671E-02    0.115E-02
DAV:  10    -0.905192751289E+02    0.19648E-05   -0.49023E-05  5656   0.529E-02
   1 F= -.90519275E+02 E0= -.90519275E+02  d E =-.130869E-17

Electric field gradients (V/A^2)
---------------------------------------------------------------------
 ion       V_xx      V_yy      V_zz      V_xy      V_xz      V_yz
---------------------------------------------------------------------
   1       3.604    13.203   -16.808   -57.267   -64.367    43.131
   2     109.935   -68.941   -40.995   -14.548    12.059     4.583
   3     -20.070    39.591   -19.522   -94.618   -89.873    93.984
   4     -18.765   -64.423    83.188   -22.654   -49.339    30.060
   5     -31.429   -58.420    89.849    12.118   -74.466    -7.724
   6     115.360   -66.308   -49.052    -1.662    60.758     7.349
   7     179.572   -60.337  -119.235  -145.507   -32.215    27.315
   8     112.949   -73.343   -39.606   -16.419     6.524     7.987
   9     228.011  -106.320  -121.691   -85.255    28.553   -21.372
  10     -71.514    18.822    52.693    56.880    71.500   164.114
  11     -64.760   -41.290   106.050     9.959   -33.960    54.144
  12      34.659    23.124   -57.783    84.583    -7.523    -6.740
  13     -52.718    30.050    22.669    22.067    25.562    77.174
  14     -73.906   135.102   -61.196    12.400    -0.662   -25.627
  15      26.744   -50.353    23.608   -23.503    85.591   -19.956
  16     -89.362    31.464    57.898    31.990   -38.890  -184.516
  17     138.911   -54.768   -84.143   129.726   109.880    41.752
  18      -2.306    10.062    -7.755   -23.107     9.500   -22.418
  19    -107.693    13.210    94.483    -0.792    13.734  -174.725
  20     -94.076    46.538    47.538    15.940    30.437   151.734
  21     116.788   -67.861   -48.928    -6.803    59.818     5.392
  22     -57.334   118.788   -61.454    34.879     2.748    -3.851
  23     -73.833   136.761   -62.928    16.919     2.118   -20.220
  24     -55.345   122.502   -67.157    34.358     3.330   -16.298
  25      -0.301   -11.650    11.952   -19.819   -10.231   -21.837
  26     -17.674   -69.085    86.759   -23.195   -59.316    28.264
  27     -37.230    18.043    19.186    46.509   -14.015   -80.268
  28     -81.263    28.191    53.072    35.565   -50.651  -138.208
  29     -64.869   -43.355   108.224    -3.976   -45.806    -3.600
  30     -27.375    88.135   -60.760   -65.959   -10.201    22.726
  31      -1.791    12.116   -10.325     1.349     5.079    -2.785
  32      -4.069    11.798    -7.728     2.568     3.337    -4.332
  33      -4.997     0.810     4.187    -5.513    -7.272     4.170
  34    -145.523   150.905    -5.382    47.907  -202.791    63.249
  35      62.313   143.205  -205.517     7.311  -172.984   -67.107
  36    -114.440   164.954   -50.514   -11.508   241.324   -21.025
  37      20.197   -15.725    -4.472    62.276   -31.493    -6.644
  38      -0.549   -20.286    20.835    38.216     2.480    36.353
```

At Se3, atom 36 of the table, the tensor's principal values are 133.15, 183.82 and -316.97 V/Å². As 1 V/Å² is 10²⁰ V/m², Vzz = -31.697×10²¹ V/m², and η = |13.315 − (18.382)|/31.697 = 0.16.

| Site | Atoms | Vzz (10²¹ V/m²) | η |
| --- | --- | --- | --- |
| F1 | 1 | +11.372 ± 0.273 | 0.31 ± 0.01 |
| F2 | 1 | +11.215 ± 0.015 | 0.30 ± 0.03 |
| F3 | 1 | +19.244 ± 0.337 | 0.16 ± <0.01 |
| F4 | 1 | +11.137 ± 0.063 | 0.38 ± 0.03 |
| F5 | 1 | +12.656 ± 0.052 | 0.14 ± <0.01 |
| F6 | 1 | +13.830 ± 0.292 | 0.12 ± 0.01 |
| F7 | 1 | +25.626 ± 0.359 | 0.09 ± <0.01 |
| F8 | 1 | +11.494 ± 0.033 | 0.37 ± 0.03 |
| F9 | 1 | +25.480 ± 0.342 | 0.11 ± <0.01 |
| F10 | 1 | +23.205 ± 0.358 | 0.14 ± <0.01 |
| F11 | 1 | +13.009 ± 0.182 | 0.35 ± 0.03 |
| F12 | 1 | +11.391 ± 0.035 | 0.02 ± <0.01 |
| F13 | 1 | +11.557 ± 0.503 | 0.12 ± 0.02 |
| F14 | 1 | +14.318 ± 0.407 | 0.07 ± <0.01 |
| F15 | 1 | +11.620 ± 0.025 | 0.05 ± <0.01 |
| F16 | 1 | +24.069 ± 0.329 | 0.18 ± <0.01 |
| F17 | 1 | +24.906 ± 0.357 | 0.09 ± <0.01 |
| F18 | 1 | +4.342 ± 0.375 | 0.34 ± 0.06 |
| F19 | 1 | +23.721 ± 0.360 | 0.10 ± <0.01 |
| F20 | 1 | +20.518 ± 0.277 | 0.10 ± <0.01 |
| F21 | 1 | +13.886 ± 0.262 | 0.12 ± 0.01 |
| F22 | 1 | +12.826 ± 0.275 | 0.07 ± 0.01 |
| F23 | 1 | +14.420 ± 0.412 | 0.08 ± 0.01 |
| F24 | 1 | +13.322 ± 0.310 | 0.12 ± 0.01 |
| F25 | 1 | -4.433 ± 0.646 | 0.36 ± 0.04 |
| F26 | 1 | +12.044 ± 0.026 | 0.33 ± 0.03 |
| F27 | 1 | +11.485 ± 0.343 | 0.46 ± 0.04 |
| F28 | 1 | +19.666 ± 0.352 | 0.08 ± <0.01 |
| F29 | 1 | +12.009 ± 0.045 | 0.33 ± 0.04 |
| F30 | 1 | +12.183 ± 0.037 | 0.05 ± <0.01 |
| Si1 | 1 | -1.262 ± 0.045 | 0.92 ± <0.01 |
| Si2 | 1 | +1.241 ± 0.051 | 0.67 ± <0.01 |
| Si3 | 1 | +1.159 ± 0.032 | 0.66 ± 0.01 |
| Se1 | 1 | -29.368 ± 0.900 | 0.19 ± 0.01 |
| Se2 | 1 | -28.881 ± 0.898 | 0.26 ± 0.02 |
| Se3 | 1 | -31.697 ± 0.900 | 0.16 ± 0.02 |
| Y1 | 1 | +7.071 ± 0.688 | 0.83 ± 0.13 |
| Y2 | 1 | -5.189 ± 0.799 | 0.72 ± 0.04 |

### YSiF7, a competing phase

Within 0.02 Å its space group is P21/c, and its cell of 36 atoms has these vectors in Å, which fix x, y and z: a₁ = (0.0000, -5.1141, 0.0000); a₂ = (-8.4845, 0.0000, 0.0086); a₃ = (-3.0473, 0.0000, -9.9404). Each atom's number in VASP's tables for this cell (a supercell has its own), its site and its fractional coordinates are:

```
  1 F1    0.57197 0.86682 0.42540
  2 F1    0.42803 0.13318 0.57460
  3 F1    0.07197 0.63318 0.07460
  4 F1    0.92803 0.36682 0.92540
  5 F2    0.01318 0.14656 0.12508
  6 F2    0.98682 0.85344 0.87492
  7 F2    0.51318 0.35344 0.37492
  8 F2    0.48682 0.64656 0.62508
  9 F3    0.55544 0.10461 0.16314
 10 F3    0.44456 0.89539 0.83686
 11 F3    0.05544 0.39539 0.33686
 12 F3    0.94456 0.60461 0.66314
 13 F4    0.73574 0.36942 0.13466
 14 F4    0.26426 0.63058 0.86534
 15 F4    0.23574 0.13058 0.36534
 16 F4    0.76426 0.86942 0.63466
 17 F5    0.53399 0.67548 0.03681
 18 F5    0.46601 0.32452 0.96319
 19 F5    0.03399 0.82452 0.46319
 20 F5    0.96601 0.17548 0.53681
 21 F6    0.76666 0.59668 0.45455
 22 F6    0.23334 0.40332 0.54545
 23 F6    0.26666 0.90332 0.04545
 24 F6    0.73334 0.09668 0.95455
 25 F7    0.86986 0.82027 0.21896
 26 F7    0.13014 0.17973 0.78104
 27 F7    0.36986 0.67973 0.28104
 28 F7    0.63014 0.32027 0.71896
 29 Si1   0.74186 0.23509 0.04281
 30 Si1   0.25814 0.76491 0.95718
 31 Si1   0.24186 0.26491 0.45718
 32 Si1   0.75814 0.73509 0.54281
 33 Y1    0.23831 0.92733 0.26187
 34 Y1    0.76169 0.07267 0.73813
 35 Y1    0.73831 0.57267 0.23813
 36 Y1    0.26169 0.42733 0.76187
```

| Site | Atoms in the cell | Neighbours (within 1.2 times either atom's nearest, as they are or scaled by covalent radii, with no atom but hydrogen between; a cation among anions lists only those) |
| --- | --- | --- |
| F1 | 4 | 1 Si at 1.69 Å; 1 Y at 2.36 Å |
| F2 | 4 | 1 Si at 1.69 Å; 1 Y at 2.29 Å |
| F3 | 4 | 1 Si at 1.70 Å; 1 Y at 2.25 Å |
| F4 | 4 | 1 Si at 1.69 Å; 1 Y at 2.28 Å |
| F5 | 4 | 1 Si at 1.70 Å; 1 Y at 2.27 Å |
| F6 | 4 | 1 Si at 1.69 Å; 1 Y at 2.32 Å |
| F7 | 4 | 2 Y at 2.16–2.19 Å |
| Si1 | 4 | 6 F at 1.69–1.70 Å |
| Y1 | 4 | 8 F at 2.16–2.36 Å |

The main run is in r²SCAN, on a 5×3×3 mesh of k-points. Its settings, its last cycles and its gradients are:

```
ENCUT = 600
LASPH = True
EDIFF = 7.2e-06
ISMEAR = 0
SIGMA = 0.03
METAGGA = R2SCAN
LEFG = True

       N       E                     dE             d eps       ncg     rms          rms(c)
DAV:   6    -0.343409677882E+03   -0.17151E-04   -0.60830E-04  7464   0.116E-01    0.767E-02
DAV:   7    -0.343409685972E+03   -0.80901E-05   -0.48569E-05  5968   0.495E-02    0.117E-02
DAV:   8    -0.343409685149E+03    0.82310E-06   -0.89450E-06  3400   0.176E-02
   1 F= -.34340969E+03 E0= -.34340969E+03  d E =-.667823E-29

Electric field gradients (V/A^2)
---------------------------------------------------------------------
 ion       V_xx      V_yy      V_zz      V_xy      V_xz      V_yz
---------------------------------------------------------------------
   1     -38.401     6.569    31.833   -45.488   -59.700    93.229
   2     -38.401     6.569    31.833   -45.488   -59.700    93.229
   3     -38.401     6.569    31.833    45.488   -59.700   -93.229
   4     -38.401     6.569    31.833    45.488   -59.700   -93.229
   5     -44.350    57.669   -13.318   -58.611   -44.147    83.068
   6     -44.350    57.669   -13.318   -58.611   -44.147    83.068
   7     -44.350    57.669   -13.318    58.611   -44.147   -83.068
   8     -44.350    57.669   -13.318    58.611   -44.147   -83.068
   9     -27.526     5.279    22.247    60.727   -66.823   -80.395
  10     -27.526     5.279    22.247    60.727   -66.823   -80.395
  11     -27.526     5.279    22.247   -60.727   -66.823    80.395
  12     -27.526     5.279    22.247   -60.727   -66.823    80.395
  13      86.781   -70.918   -15.863    -4.808   100.319    -2.705
  14      86.781   -70.918   -15.863    -4.808   100.319    -2.705
  15      86.781   -70.918   -15.863     4.808   100.319     2.705
  16      86.781   -70.918   -15.863     4.808   100.319     2.705
  17     -57.468    57.555    -0.087   -43.555   -32.347    87.528
  18     -57.468    57.555    -0.087   -43.555   -32.347    87.528
  19     -57.468    57.555    -0.087    43.555   -32.347   -87.528
  20     -57.468    57.555    -0.087    43.555   -32.347   -87.528
  21      65.379   -76.813    11.435    -5.452    97.616    -4.849
  22      65.379   -76.813    11.435    -5.452    97.616    -4.849
  23      65.379   -76.813    11.435     5.452    97.616     4.849
  24      65.379   -76.813    11.435     5.452    97.616     4.849
  25      22.698    15.672   -38.370    31.696    -0.409    17.550
  26      22.698    15.672   -38.370    31.696    -0.409    17.550
  27      22.698    15.672   -38.370   -31.696    -0.409   -17.550
  28      22.698    15.672   -38.370   -31.696    -0.409   -17.550
  29      -1.156     1.332    -0.176     0.011    -1.559    -0.788
  30      -1.156     1.332    -0.176     0.011    -1.559    -0.788
  31      -1.156     1.332    -0.176    -0.011    -1.559     0.788
  32      -1.156     1.332    -0.176    -0.011    -1.559     0.788
  33     -49.954    27.055    22.899   -29.416     5.419   -13.399
  34     -49.954    27.055    22.899   -29.416     5.419   -13.399
  35     -49.954    27.055    22.899    29.416     5.419    13.399
  36     -49.954    27.055    22.899    29.416     5.419    13.399
```

For an error bar it is repeated in LAK, on a 5×3×3 mesh of k-points. Its settings, its last cycles and its gradients are:

```
ENCUT = 600
LASPH = True
EDIFF = 7.2e-06
ISMEAR = 0
SIGMA = 0.03
METAGGA = LAK
LEFG = True

       N       E                     dE             d eps       ncg     rms          rms(c)
DAV:   7    -0.131509431390E+03   -0.10793E-03   -0.11381E-04  7456   0.717E-02    0.173E-02
DAV:   8    -0.131509392557E+03    0.38833E-04   -0.19278E-05  4544   0.318E-02    0.862E-03
DAV:   9    -0.131509395340E+03   -0.27834E-05   -0.75485E-06  3304   0.260E-02
   1 F= -.13150940E+03 E0= -.13150940E+03  d E =-.399783E-29

Electric field gradients (V/A^2)
---------------------------------------------------------------------
 ion       V_xx      V_yy      V_zz      V_xy      V_xz      V_yz
---------------------------------------------------------------------
   1     -36.824     5.897    30.926   -45.052   -59.539    90.640
   2     -36.824     5.897    30.926   -45.052   -59.539    90.640
   3     -36.824     5.897    30.926    45.052   -59.539   -90.640
   4     -36.824     5.897    30.926    45.052   -59.539   -90.640
   5     -44.541    57.275   -12.735   -56.838   -42.098    80.888
   6     -44.541    57.275   -12.735   -56.838   -42.098    80.888
   7     -44.541    57.275   -12.735    56.838   -42.098   -80.888
   8     -44.541    57.275   -12.735    56.838   -42.098   -80.888
   9     -26.780     4.091    22.689    58.307   -65.058   -77.969
  10     -26.780     4.091    22.689    58.307   -65.058   -77.969
  11     -26.780     4.091    22.689   -58.307   -65.058    77.969
  12     -26.780     4.091    22.689   -58.307   -65.058    77.969
  13      83.692   -68.320   -15.372    -4.946    97.594    -2.782
  14      83.692   -68.320   -15.372    -4.946    97.594    -2.782
  15      83.692   -68.320   -15.372     4.946    97.594     2.782
  16      83.692   -68.320   -15.372     4.946    97.594     2.782
  17     -55.116    57.552    -2.436   -42.588   -31.954    84.918
  18     -55.116    57.552    -2.436   -42.588   -31.954    84.918
  19     -55.116    57.552    -2.436    42.588   -31.954   -84.918
  20     -55.116    57.552    -2.436    42.588   -31.954   -84.918
  21      65.954   -74.722     8.768    -5.567    95.797    -5.306
  22      65.954   -74.722     8.768    -5.567    95.797    -5.306
  23      65.954   -74.722     8.768     5.567    95.797     5.306
  24      65.954   -74.722     8.768     5.567    95.797     5.306
  25      20.561    14.319   -34.880    27.537    -0.280    17.251
  26      20.561    14.319   -34.880    27.537    -0.280    17.251
  27      20.561    14.319   -34.880   -27.537    -0.280   -17.251
  28      20.561    14.319   -34.880   -27.537    -0.280   -17.251
  29      -1.199     1.375    -0.175     0.017    -1.620    -0.817
  30      -1.199     1.375    -0.175     0.017    -1.620    -0.817
  31      -1.199     1.375    -0.175    -0.017    -1.620     0.817
  32      -1.199     1.375    -0.175    -0.017    -1.620     0.817
  33     -53.679    25.548    28.131   -33.580     6.670   -13.615
  34     -53.679    25.548    28.131   -33.580     6.670   -13.615
  35     -53.679    25.548    28.131    33.580     6.670    13.615
  36     -53.679    25.548    28.131    33.580     6.670    13.615
```

At F4, atom 13 of the table, the tensor's principal values are -71.05, -77.23 and 148.28 V/Å². As 1 V/Å² is 10²⁰ V/m², Vzz = 14.828×10²¹ V/m², and η = |-7.105 − (-7.723)|/14.828 = 0.04.

| Site | Atoms | Vzz (10²¹ V/m²) | η |
| --- | --- | --- | --- |
| F1 | 4 | +14.404 ± 0.293 | 0.08 ± <0.01 |
| F2 | 4 | +14.140 ± 0.363 | 0.07 ± <0.01 |
| F3 | 4 | +14.254 ± 0.436 | 0.06 ± <0.01 |
| F4 | 4 | +14.828 ± 0.453 | 0.04 ± 0.01 |
| F5 | 4 | +13.609 ± 0.339 | 0.07 ± 0.01 |
| F6 | 4 | +13.992 ± 0.232 | 0.10 ± 0.01 |
| F7 | 4 | +5.255 ± 0.578 | 0.72 ± 0.07 |
| Si1 | 4 | -0.236 ± 0.009 | 0.57 ± <0.01 |
| Y1 | 4 | -5.991 ± 0.611 | 0.54 ± 0.06 |

### SeF4, a competing phase

Within 0.02 Å its space group is P212121, and its cell of 20 atoms has these vectors in Å, which fix x, y and z: a₁ = (4.6882, 0.0000, 0.0000); a₂ = (0.0000, 5.3985, 0.0000); a₃ = (0.0000, 0.0000, 11.4818). Each atom's number in VASP's tables for this cell (a supercell has its own), its site and its fractional coordinates are:

```
  1 F1    0.64224 0.14817 0.06002
  2 F1    0.14224 0.35183 0.93998
  3 F1    0.35776 0.64817 0.43998
  4 F1    0.85776 0.85183 0.56002
  5 F2    0.81922 0.40867 0.52231
  6 F2    0.31922 0.09133 0.47769
  7 F2    0.18078 0.90867 0.97769
  8 F2    0.68078 0.59133 0.02231
  9 F3    0.94001 0.56937 0.72016
 10 F3    0.44001 0.93063 0.27984
 11 F3    0.05999 0.06937 0.77984
 12 F3    0.55999 0.43063 0.22016
 13 F4    0.52694 0.30307 0.68997
 14 F4    0.02694 0.19693 0.31003
 15 F4    0.47306 0.80307 0.81003
 16 F4    0.97306 0.69693 0.18997
 17 Se1   0.83695 0.40882 0.12487
 18 Se1   0.33695 0.09118 0.87513
 19 Se1   0.16305 0.90882 0.37513
 20 Se1   0.66305 0.59118 0.62487
```

| Site | Atoms in the cell | Neighbours (within 1.2 times either atom's nearest, as they are or scaled by covalent radii, with no atom but hydrogen between; a cation among anions lists only those) |
| --- | --- | --- |
| F1 | 4 | 1 Se at 1.84 Å |
| F2 | 4 | 1 Se at 1.70 Å |
| F3 | 4 | 1 Se at 1.70 Å |
| F4 | 4 | 1 Se at 1.84 Å |
| Se1 | 4 | 4 F at 1.70–1.84 Å |

The main run is in r²SCAN, on a 5×4×2 mesh of k-points. Its settings, its last cycles and its gradients are:

```
ENCUT = 600
LASPH = True
EDIFF = 4e-06
ISMEAR = 0
SIGMA = 0.03
METAGGA = R2SCAN
LEFG = True

       N       E                     dE             d eps       ncg     rms          rms(c)
DAV:   6    -0.142998171970E+03   -0.49750E-04   -0.16328E-04  4608   0.879E-02    0.184E-02
DAV:   7    -0.142998187303E+03   -0.15333E-04   -0.86607E-06  2808   0.299E-02    0.577E-03
DAV:   8    -0.142998186053E+03    0.12495E-05   -0.39645E-06  2032   0.167E-02
   1 F= -.14299819E+03 E0= -.14299819E+03  d E =-.830527E-25

Electric field gradients (V/A^2)
---------------------------------------------------------------------
 ion       V_xx      V_yy      V_zz      V_xy      V_xz      V_yz
---------------------------------------------------------------------
   1     -36.047    58.177   -22.130    94.630    61.792    77.420
   2     -36.047    58.177   -22.130   -94.630   -61.792    77.420
   3     -36.047    58.177   -22.130   -94.630    61.792   -77.420
   4     -36.047    58.177   -22.130    94.630   -61.792   -77.420
   5     -42.847    -9.417    52.264  -102.178  -104.442   152.408
   6     -42.847    -9.417    52.264   102.178   104.442   152.408
   7     -42.847    -9.417    52.264   102.178  -104.442  -152.408
   8     -42.847    -9.417    52.264  -102.178   104.442  -152.408
   9     102.110  -130.118    28.008   -33.520   178.592    -7.184
  10     102.110  -130.118    28.008    33.520  -178.592    -7.184
  11     102.110  -130.118    28.008    33.520   178.592     7.184
  12     102.110  -130.118    28.008   -33.520  -178.592     7.184
  13     -60.078    79.893   -19.815    83.447   -43.019   -88.744
  14     -60.078    79.893   -19.815   -83.447    43.019   -88.744
  15     -60.078    79.893   -19.815   -83.447   -43.019    88.744
  16     -60.078    79.893   -19.815    83.447    43.019    88.744
  17    -199.945    30.122   169.824   170.619   -29.108   -14.795
  18    -199.945    30.122   169.824  -170.619    29.108   -14.795
  19    -199.945    30.122   169.824  -170.619   -29.108    14.795
  20    -199.945    30.122   169.824   170.619    29.108    14.795
```

For an error bar it is repeated in LAK, on a 5×4×2 mesh of k-points. Its settings, its last cycles and its gradients are:

```
ENCUT = 600
LASPH = True
EDIFF = 4e-06
ISMEAR = 0
SIGMA = 0.03
METAGGA = LAK
LEFG = True

       N       E                     dE             d eps       ncg     rms          rms(c)
DAV:   8     0.140534065340E+01   -0.96320E-05   -0.58154E-06  2304   0.177E-02    0.217E-03
DAV:   9     0.140534579752E+01    0.51441E-05   -0.14369E-06  2016   0.172E-02    0.931E-04
DAV:  10     0.140534597364E+01    0.17612E-06   -0.57670E-07  2016   0.591E-03
   1 F= 0.14053460E+01 E0= 0.14053460E+01  d E =-.362145E-22

Electric field gradients (V/A^2)
---------------------------------------------------------------------
 ion       V_xx      V_yy      V_zz      V_xy      V_xz      V_yz
---------------------------------------------------------------------
   1     -34.953    58.218   -23.265    92.153    58.662    75.614
   2     -34.953    58.218   -23.265   -92.153   -58.662    75.614
   3     -34.953    58.218   -23.265   -92.153    58.662   -75.614
   4     -34.953    58.218   -23.265    92.153   -58.662   -75.614
   5     -41.863    -9.212    51.074  -100.960  -103.132   150.323
   6     -41.863    -9.212    51.074   100.960   103.132   150.323
   7     -41.863    -9.212    51.074   100.960  -103.132  -150.323
   8     -41.863    -9.212    51.074  -100.960   103.132  -150.323
   9     101.236  -128.384    27.148   -33.243   175.950    -7.268
  10     101.236  -128.384    27.148    33.243  -175.950    -7.268
  11     101.236  -128.384    27.148    33.243   175.950     7.268
  12     101.236  -128.384    27.148   -33.243  -175.950     7.268
  13     -57.667    78.650   -20.983    80.999   -40.985   -85.329
  14     -57.667    78.650   -20.983   -80.999    40.985   -85.329
  15     -57.667    78.650   -20.983   -80.999   -40.985    85.329
  16     -57.667    78.650   -20.983    80.999    40.985    85.329
  17    -204.792    32.641   172.151   176.406   -28.751   -13.398
  18    -204.792    32.641   172.151  -176.406    28.751   -13.398
  19    -204.792    32.641   172.151  -176.406   -28.751    13.398
  20    -204.792    32.641   172.151   176.406    28.751    13.398
```

At Se1, atom 17 of the table, the tensor's principal values are 109.24, 182.21 and -291.45 V/Å². As 1 V/Å² is 10²⁰ V/m², Vzz = -29.145×10²¹ V/m², and η = |10.924 − (18.221)|/29.145 = 0.25.

| Site | Atoms | Vzz (10²¹ V/m²) | η |
| --- | --- | --- | --- |
| F1 | 4 | +16.784 ± 0.437 | 0.18 ± 0.01 |
| F2 | 4 | +24.948 ± 0.336 | 0.12 ± <0.01 |
| F3 | 4 | +24.991 ± 0.344 | 0.14 ± <0.01 |
| F4 | 4 | +17.004 ± 0.541 | 0.17 ± 0.01 |
| Se1 | 4 | -29.145 ± 0.803 | 0.25 ± 0.02 |

### SiF4, a competing phase

Within 0.02 Å its space group is I-43m, and its cell of 5 atoms has these vectors in Å, which fix x, y and z: a₁ = (-2.6078, 2.6078, 2.6078); a₂ = (2.6078, -2.6078, 2.6078); a₃ = (2.6078, 2.6078, -2.6078). Each atom's number in VASP's tables for this cell (a supercell has its own), its site and its fractional coordinates are:

```
  1 F1    0.65391 0.00000 0.00000
  2 F1    0.34609 0.34609 0.34609
  3 F1    0.00000 0.65391 0.00000
  4 F1    0.00000 0.00000 0.65391
  5 Si1   0.00000 0.00000 0.00000
```

| Site | Atoms in the cell | Neighbours (within 1.2 times either atom's nearest, as they are or scaled by covalent radii, with no atom but hydrogen between; a cation among anions lists only those) |
| --- | --- | --- |
| F1 | 4 | 1 Si at 1.56 Å |
| Si1 | 1 | 4 F at 1.56 Å |

The main run is in r²SCAN, on a 6×6×6 mesh of k-points. Its settings, its last cycles and its gradients are:

```
ENCUT = 600
LASPH = True
EDIFF = 1e-06
ISMEAR = 0
SIGMA = 0.03
METAGGA = R2SCAN
LEFG = True

       N       E                     dE             d eps       ncg     rms          rms(c)
DAV:   5    -0.380335200909E+02   -0.36985E-05   -0.77085E-05  1536   0.761E-02    0.409E-02
DAV:   6    -0.380335267969E+02   -0.67060E-05   -0.73847E-06  1472   0.254E-02    0.149E-02
DAV:   7    -0.380335272884E+02   -0.49156E-06   -0.67000E-07  1104   0.154E-02
   1 F= -.38033527E+02 E0= -.38033527E+02  d E =-.708377E-28

Electric field gradients (V/A^2)
---------------------------------------------------------------------
 ion       V_xx      V_yy      V_zz      V_xy      V_xz      V_yz
---------------------------------------------------------------------
   1      -0.004     0.001     0.002   -61.034   -61.026    60.974
   2      -0.000    -0.000     0.000    60.977    60.985    60.985
   3       0.001    -0.004     0.002   -61.034    60.974   -61.026
   4       0.001     0.001    -0.003    60.967   -61.027   -61.027
   5      -0.000    -0.000     0.000    -0.011    -0.011    -0.011
```

For an error bar it is repeated in LAK, on a 6×6×6 mesh of k-points. Its settings, its last cycles and its gradients are:

```
ENCUT = 600
LASPH = True
EDIFF = 1e-06
ISMEAR = 0
SIGMA = 0.03
METAGGA = LAK
LEFG = True

       N       E                     dE             d eps       ncg     rms          rms(c)
DAV:   5    -0.267296332489E+02   -0.20137E-04   -0.15852E-04  1248   0.140E-01    0.794E-02
DAV:   6    -0.267296637448E+02   -0.30496E-04   -0.25832E-05  1664   0.507E-02    0.762E-03
DAV:   7    -0.267296628236E+02    0.92125E-06   -0.28503E-06  1424   0.211E-02
   1 F= -.26729663E+02 E0= -.26729663E+02  d E =-.384371E-14

Electric field gradients (V/A^2)
---------------------------------------------------------------------
 ion       V_xx      V_yy      V_zz      V_xy      V_xz      V_yz
---------------------------------------------------------------------
   1      -0.003     0.001     0.002   -61.097   -61.091    61.047
   2      -0.000    -0.000     0.000    61.049    61.056    61.056
   3       0.001    -0.003     0.002   -61.097    61.047   -61.091
   4       0.001     0.001    -0.003    61.042   -61.092   -61.092
   5       0.000     0.000    -0.000    -0.009    -0.009    -0.009
```

At F1, atom 1 of the table, the tensor's principal values are -60.97, -61.03 and 122.01 V/Å². As 1 V/Å² is 10²⁰ V/m², Vzz = 12.201×10²¹ V/m², and η = |-6.097 − (-6.103)|/12.201 = 0.00.

| Site | Atoms | Vzz (10²¹ V/m²) | η |
| --- | --- | --- | --- |
| F1 | 4 | +12.201 ± 0.014 | 0.00 ± <0.01 |
| Si1 | 1 | -0.002 ± <0.001 | none |

### Pictures

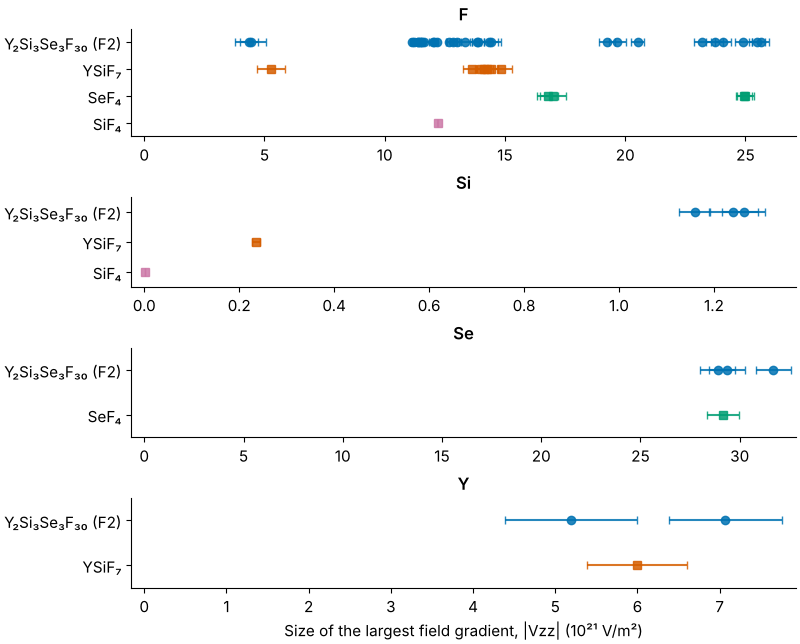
The size of the largest principal field gradient, |Vzz|, at each site of Y2Si3Se3F30 (F2), as circles, and of its competing phases, as squares, in VASP's r²SCAN. A bar is the change to LAK. Each element has its own scale.

### Wall times

Each is the whole time from the start to the converged result. Like runs can differ several times over from one machine to another.

```
VASP, r²SCAN, field gradients, Y2Si3Se3F30 (F2-1), 38 atoms, 600 eV, 4×3×2 k-points: 10.5 min on 16 virtual CPU cores (AMD EPYC)
VASP, LAK, field gradients, Y2Si3Se3F30 (F2-1), 38 atoms, 600 eV, 4×3×2 k-points: 9.2 min on 16 virtual CPU cores (Intel(R) Xeon(R) Processor)
VASP, r²SCAN, field gradients, YSiF7, 36 atoms, 600 eV, 5×3×3 k-points: 6.8 min on 16 virtual CPU cores (AMD EPYC)
VASP, LAK, field gradients, YSiF7, 36 atoms, 600 eV, 5×3×3 k-points: 8.4 min on 16 virtual CPU cores (AMD EPYC)
VASP, r²SCAN, field gradients, SeF4, 20 atoms, 600 eV, 5×4×2 k-points: 1.6 min on 16 virtual CPU cores (Intel(R) Xeon(R) Processor)
VASP, LAK, field gradients, SeF4, 20 atoms, 600 eV, 5×4×2 k-points: 1.6 min on 16 virtual CPU cores (AMD EPYC)
VASP, r²SCAN, field gradients, SiF4, 5 atoms, 600 eV, 6×6×6 k-points: 0.18 min on 16 virtual CPU cores (AMD EPYC)
VASP, LAK, field gradients, SiF4, 5 atoms, 600 eV, 6×6×6 k-points: 0.22 min on 16 virtual CPU cores (Intel(R) Xeon(R) Processor)
```

Further known sources of error: the PAW files or their frozen cores.

## Core-level photoemission of Y2Si3Se3F30, polymorph F2

A core electron's binding energy is the cost of taking it out, and has two parts. The first is the depth of its level in the ground state, which follows the electrostatic potential at the atom. The second is the energy that the other electrons gain as they screen the hole. The second's change between crystals can outweigh the first's, so both are calculated. What the hole adds to the depth is E(hole) − E(ground) + the level in that supercell + the images' correction, or in a metal less the Fermi level in place of that correction. Softer PAW files move the zero of all levels, so a supercell's level differs from that in the crystal's own cell.

The depths come from the crystal's own cell, in r²SCAN at a cutoff of 500 eV, on the structure that r²SCAN+rVV10 relaxed. They are repeated in LAK, a meta-GGA of another design, for an error bar. A level includes exchange and correlation, and feels the potential over its own shell, so its shifts differ from shell to shell, and from those of the electrostatic potential at the core. The holes are made one at a time in supercells, in the same functional at 450 eV with the atoms held, and with softer PAW files for the atoms that only screen. They are made on sites that are picked to differ in depth and in neighbours, and each other site takes the screening of the one that is most like it in both.

Every energy with a hole holds a constant of that atom's PAW file, so the sums below aren't binding energies, and only their differences between crystals or sites have meaning. Each crystal's energies are counted from its own valence top, or from its Fermi level if it has no gap. A spectrometer counts from the Fermi level, whose place in a gap depends on the sample, so a measurement would shift all of one insulator's lines together, and their spacings are the safer test. Spin–orbit partners, multiplets and satellites aren't calculated.

Ordering of polymorph F2: F2-1, P1, 38 atoms, standing for orderings with 100% of the polymorph's weight at 300 K.

For reference, YSiF7, SeF4 and SiF4 are relaxed in the same way and put through the same calculation. They made up the lowest mixture of competing phases at 0 K in the learned potential of the structure search. DFT may favour another mixture, so a sample that split could hold other phases, with other spectra.

### Y2Si3Se3F30, polymorph F2, ordering F2-1

Within 0.02 Å its space group is P1, and its cell of 38 atoms has these vectors in Å, which fix x, y and z: a₁ = (6.1291, -0.0163, -0.0068); a₂ = (1.2977, 7.5170, 0.0023); a₃ = (0.7248, 2.8374, 11.6618). Each atom's number in VASP's tables for this cell (a supercell has its own), its site and its fractional coordinates are:

(This output is printed above, under “Field gradients at the nuclei of Y2Si3Se3F30, polymorph F2”.)

(This table is printed above, under “Field gradients at the nuclei of Y2Si3Se3F30, polymorph F2”.)

The ground state in r²SCAN, on a 4×3×2 mesh, where the highest filled level is at -1.8996 and the lowest empty one at 3.6389 eV. Its core levels, by atom, are:

```
       N       E                     dE             d eps       ncg     rms          rms(c)
DAV:  11    -0.316406269601E+03    0.68903E-05   -0.24490E-05  4200   0.229E-02
   1 F= -.31640627E+03 E0= -.31640627E+03  d E =-.548328E-14

the core state eigenenergies are
   1-  1s   -668.6068
   2-  1s   -668.9270
   3-  1s   -669.5618
   4-  1s   -668.9346
   5-  1s   -670.2617
   6-  1s   -669.1033
   7-  1s   -670.7509
   8-  1s   -668.7979
   9-  1s   -670.8511
  10-  1s   -670.6146
  11-  1s   -668.8414
  12-  1s   -669.8450
  13-  1s   -668.7612
  14-  1s   -669.1049
  15-  1s   -669.8542
  16-  1s   -670.6918
  17-  1s   -670.4334
  18-  1s   -667.7166
  19-  1s   -670.4368
  20-  1s   -669.9660
  21-  1s   -669.1964
  22-  1s   -669.1531
  23-  1s   -669.1628
  24-  1s   -669.2265
  25-  1s   -668.3477
  26-  1s   -668.9448
  27-  1s   -668.8503
  28-  1s   -669.8620
  29-  1s   -668.8018
  30-  1s   -670.1470
  31-  1s  -1808.4498  2s   -142.3939  2p    -98.0868
  32-  1s  -1808.5533  2s   -142.4823  2p    -98.1758
  33-  1s  -1808.0588  2s   -142.4933  2p    -98.1634
  34-  1s -12576.9764  2s  -1630.6766  2p  -1438.6062  3s   -222.5664  3p   -161.2465
       3d    -59.4383
  35-  1s -12576.7340  2s  -1630.4320  2p  -1438.3620  3s   -222.3149  3p   -160.9949
       3d    -59.1864
  36-  1s -12577.0566  2s  -1630.7568  2p  -1438.6859  3s   -222.6556  3p   -161.3356
       3d    -59.5270
  37-  1s -16946.0350  2s  -2335.0767  2p  -2083.2046  3s   -375.6452  3p   -292.6515
       3d   -155.6356
  38-  1s -16946.2157  2s  -2335.2505  2p  -2083.3797  3s   -375.7987  3p   -292.8048
       3d   -155.7894
```

The ground state in LAK, on a 4×3×2 mesh, where the highest filled level is at -1.8247 and the lowest empty one at 3.8498 eV. Its core levels, by atom, are:

```
       N       E                     dE             d eps       ncg     rms          rms(c)
DAV:  12    -0.911740472521E+02    0.28640E-05   -0.44211E-06  3352   0.153E-02
   1 F= -.91174047E+02 E0= -.91174047E+02  d E =-.775855E-23

the core state eigenenergies are
   1-  1s   -669.5120
   2-  1s   -669.8870
   3-  1s   -670.5116
   4-  1s   -669.8929
   5-  1s   -671.2343
   6-  1s   -670.0677
   7-  1s   -671.7207
   8-  1s   -669.7484
   9-  1s   -671.8118
  10-  1s   -671.5875
  11-  1s   -669.7708
  12-  1s   -670.7848
  13-  1s   -669.6857
  14-  1s   -670.0727
  15-  1s   -670.8086
  16-  1s   -671.6586
  17-  1s   -671.3948
  18-  1s   -668.6241
  19-  1s   -671.4131
  20-  1s   -670.9074
  21-  1s   -670.1512
  22-  1s   -670.1125
  23-  1s   -670.1236
  24-  1s   -670.1931
  25-  1s   -669.2201
  26-  1s   -669.9085
  27-  1s   -669.7775
  28-  1s   -670.8124
  29-  1s   -669.7444
  30-  1s   -671.1139
  31-  1s  -1811.4664  2s   -144.6216  2p    -99.9506
  32-  1s  -1811.5693  2s   -144.7108  2p   -100.0402
  33-  1s  -1811.1140  2s   -144.7253  2p   -100.0375
  34-  1s -12591.2513  2s  -1637.9801  2p  -1446.7177  3s   -226.1084  3p   -164.4918
       3d    -61.9277
  35-  1s -12590.9984  2s  -1637.7262  2p  -1446.4640  3s   -225.8498  3p   -164.2334
       3d    -61.6694
  36-  1s -12591.3329  2s  -1638.0589  2p  -1446.7963  3s   -226.1904  3p   -164.5731
       3d    -62.0072
  37-  1s -16962.8850  2s  -2343.8658  2p  -2092.9359  3s   -379.6526  3p   -296.4680
       3d   -159.0258
  38-  1s -16963.1019  2s  -2344.0729  2p  -2093.1446  3s   -379.8356  3p   -296.6506
       3d   -159.2089
```

A level's depth is the highest filled level less its own energy:

| Site | Shell | Depth in r²SCAN (eV) | Depth in LAK (eV) |
| --- | --- | --- | --- |
| F1 | 1s | 666.707 | 667.687 |
| F2 | 1s | 667.027 | 668.062 |
| F3 | 1s | 667.662 | 668.687 |
| F4 | 1s | 667.035 | 668.068 |
| F5 | 1s | 668.362 | 669.410 |
| F6 | 1s | 667.204 | 668.243 |
| F7 | 1s | 668.851 | 669.896 |
| F8 | 1s | 666.898 | 667.924 |
| F9 | 1s | 668.952 | 669.987 |
| F10 | 1s | 668.715 | 669.763 |
| F11 | 1s | 666.942 | 667.946 |
| F12 | 1s | 667.945 | 668.960 |
| F13 | 1s | 666.862 | 667.861 |
| F14 | 1s | 667.205 | 668.248 |
| F15 | 1s | 667.955 | 668.984 |
| F16 | 1s | 668.792 | 669.834 |
| F17 | 1s | 668.534 | 669.570 |
| F18 | 1s | 665.817 | 666.799 |
| F19 | 1s | 668.537 | 669.588 |
| F20 | 1s | 668.066 | 669.083 |
| F21 | 1s | 667.297 | 668.327 |
| F22 | 1s | 667.254 | 668.288 |
| F23 | 1s | 667.263 | 668.299 |
| F24 | 1s | 667.327 | 668.368 |
| F25 | 1s | 666.448 | 667.395 |
| F26 | 1s | 667.045 | 668.084 |
| F27 | 1s | 666.951 | 667.953 |
| F28 | 1s | 667.962 | 668.988 |
| F29 | 1s | 666.902 | 667.920 |
| F30 | 1s | 668.247 | 669.289 |
| Si1 | 2p | 96.187 | 98.126 |
| Si2 | 2p | 96.276 | 98.215 |
| Si3 | 2p | 96.264 | 98.213 |
| Se1 | 3d | 57.539 | 60.103 |
| Se2 | 3d | 57.287 | 59.845 |
| Se3 | 3d | 57.627 | 60.182 |
| Y1 | 3d | 153.736 | 157.201 |
| Y2 | 3d | 153.890 | 157.384 |

Its holes are made in a supercell of 76 atoms, in which a hole's images lie at least 8.9 Å away. The electron leaves the cell, whose charge a uniform background cancels.

The charge's images are screened by the electrons' permittivity, which r²SCAN gives, for independent particles and at zero frequency, as:

```
  frequency dependent      REAL DIELECTRIC FUNCTION (independent particle, no local field effects) density-density
     E(ev)        X           Y           Z
  ------------------------------------------------
    0.000000    2.158861    2.279804    2.216362
```

Only the diagonal is shown and used.

With it, Ewald's sum for a point charge in this supercell gives 0.885 eV, which the images have taken off the hole's energy and is added back.

A hole in F3's 1s shell, on a 2×2×2 mesh. The settings with the hole are below, and then the last cycles without it and with it.

```
ENCUT = 450
LREAL = Auto
NBANDS = 274
ISMEAR = 0
SIGMA = 0.03
METAGGA = R2SCAN
ICORELEVEL = 2
CLNT = 1
CLN = 1
CLL = 0
CLZ = 1
NELECT = 524.0

       N       E                     dE             d eps       ncg     rms          rms(c)
DAV:   7    -0.630553323312E+03    0.71436E-03   -0.82325E-04  6450   0.162E-01    0.670E-02
DAV:   8    -0.630553373585E+03   -0.50273E-04   -0.55296E-04  5145   0.738E-02
   1 F= -.63055337E+03 E0= -.63055337E+03  d E =-.420136E-20
the core state eigenenergies are
   1-  1s   -670.3183

       N       E                     dE             d eps       ncg     rms          rms(c)
DAV:  15    -0.806256675520E+03    0.99340E-04   -0.17844E-04  3750   0.624E-02    0.178E-02
DAV:  16    -0.806256623384E+03    0.52136E-04   -0.83911E-05  2655   0.339E-02
   1 F= -.80625662E+03 E0= -.80625662E+03  d E =-.161155E-14
```

VASP's list of core levels for the supercell without the hole has it at -670.3183 eV. So the hole adds (-806.257) − (-630.553) + (-670.318) + 0.885 = -845.137 eV to the level's depth.

A hole in F5's 1s shell, on a 2×2×2 mesh. The settings with the hole are below, and then the last cycles without it and with it.

```
ENCUT = 450
LREAL = Auto
NBANDS = 274
ISMEAR = 0
SIGMA = 0.03
METAGGA = R2SCAN
ICORELEVEL = 2
CLNT = 1
CLN = 1
CLL = 0
CLZ = 1
NELECT = 524.0

       N       E                     dE             d eps       ncg     rms          rms(c)
DAV:   7    -0.630559651824E+03    0.54197E-03   -0.78762E-04  6210   0.157E-01    0.635E-02
DAV:   8    -0.630559614484E+03    0.37340E-04   -0.52492E-04  5205   0.748E-02
   1 F= -.63055961E+03 E0= -.63055961E+03  d E =-.349586E-20
the core state eigenenergies are
   1-  1s   -671.0438

       N       E                     dE             d eps       ncg     rms          rms(c)
DAV:  14    -0.804233749190E+03    0.11423E-03   -0.11149E-03  4995   0.103E-01    0.552E-02
DAV:  15    -0.804233761456E+03   -0.12266E-04   -0.23244E-04  3675   0.661E-02
   1 F= -.80423376E+03 E0= -.80423376E+03  d E =-.157112E-37
```

VASP's list of core levels for the supercell without the hole has it at -671.0438 eV. So the hole adds (-804.234) − (-630.560) + (-671.044) + 0.885 = -843.833 eV to the level's depth.

A hole in F9's 1s shell, on a 2×2×2 mesh. The settings with the hole are below, and then the last cycles without it and with it.

```
ENCUT = 450
LREAL = Auto
NBANDS = 274
ISMEAR = 0
SIGMA = 0.03
METAGGA = R2SCAN
ICORELEVEL = 2
CLNT = 1
CLN = 1
CLL = 0
CLZ = 1
NELECT = 524.0

       N       E                     dE             d eps       ncg     rms          rms(c)
DAV:   7    -0.630570106469E+03    0.53525E-03   -0.80289E-04  6540   0.157E-01    0.613E-02
DAV:   8    -0.630570061338E+03    0.45132E-04   -0.51623E-04  5175   0.799E-02
   1 F= -.63057006E+03 E0= -.63057006E+03  d E =-.170184E-19
the core state eigenenergies are
   1-  1s   -671.6066

       N       E                     dE             d eps       ncg     rms          rms(c)
DAV:  14    -0.804705607128E+03   -0.28999E-04   -0.76554E-04  4680   0.114E-01    0.339E-02
DAV:  15    -0.804705600789E+03    0.63389E-05   -0.30311E-04  4395   0.552E-02
   1 F= -.80470560E+03 E0= -.80470560E+03  d E =-.410671E-12
```

VASP's list of core levels for the supercell without the hole has it at -671.6066 eV. So the hole adds (-804.706) − (-630.570) + (-671.607) + 0.885 = -844.857 eV to the level's depth.

A hole in F11's 1s shell, on a 2×2×2 mesh. The settings with the hole are below, and then the last cycles without it and with it.

```
ENCUT = 450
LREAL = Auto
NBANDS = 274
ISMEAR = 0
SIGMA = 0.03
METAGGA = R2SCAN
ICORELEVEL = 2
CLNT = 1
CLN = 1
CLL = 0
CLZ = 1
NELECT = 524.0

       N       E                     dE             d eps       ncg     rms          rms(c)
DAV:   8    -0.630539199313E+03    0.80888E-04   -0.49778E-04  5145   0.786E-02    0.542E-02
DAV:   9    -0.630539132873E+03    0.66440E-04   -0.14046E-04  3165   0.751E-02
   1 F= -.63053913E+03 E0= -.63053913E+03  d E =-.602862E-19
the core state eigenenergies are
   1-  1s   -669.6041

       N       E                     dE             d eps       ncg     rms          rms(c)
DAV:  14    -0.806123423069E+03   -0.83852E-04   -0.54972E-04  4455   0.108E-01    0.468E-02
DAV:  15    -0.806123428764E+03   -0.56948E-05   -0.20099E-04  4065   0.675E-02
   1 F= -.80612343E+03 E0= -.80612343E+03  d E =-.203980E-17
```

VASP's list of core levels for the supercell without the hole has it at -669.6041 eV. So the hole adds (-806.123) − (-630.539) + (-669.604) + 0.885 = -844.303 eV to the level's depth.

A hole in F12's 1s shell, on a 2×2×2 mesh. The settings with the hole are below, and then the last cycles without it and with it.

```
ENCUT = 450
LREAL = Auto
NBANDS = 274
ISMEAR = 0
SIGMA = 0.03
METAGGA = R2SCAN
ICORELEVEL = 2
CLNT = 1
CLN = 1
CLL = 0
CLZ = 1
NELECT = 524.0

       N       E                     dE             d eps       ncg     rms          rms(c)
DAV:   7    -0.630583638627E+03    0.54274E-03   -0.84574E-04  6405   0.159E-01    0.622E-02
DAV:   8    -0.630583618676E+03    0.19950E-04   -0.51765E-04  5100   0.764E-02
   1 F= -.63058362E+03 E0= -.63058362E+03  d E =-.151092E-22
the core state eigenenergies are
   1-  1s   -670.6147

       N       E                     dE             d eps       ncg     rms          rms(c)
DAV:  13    -0.804498235175E+03   -0.11610E-03   -0.49475E-04  4935   0.967E-02    0.710E-02
DAV:  14    -0.804498301842E+03   -0.66667E-04   -0.29743E-04  4215   0.720E-02
   1 F= -.80449830E+03 E0= -.80449830E+03  d E =-.168310E-41
```

VASP's list of core levels for the supercell without the hole has it at -670.6147 eV. So the hole adds (-804.498) − (-630.584) + (-670.615) + 0.885 = -843.644 eV to the level's depth.

A hole in F13's 1s shell, on a 2×2×2 mesh. The settings with the hole are below, and then the last cycles without it and with it.

```
ENCUT = 450
LREAL = Auto
NBANDS = 274
ISMEAR = 0
SIGMA = 0.03
METAGGA = R2SCAN
ICORELEVEL = 2
CLNT = 1
CLN = 1
CLL = 0
CLZ = 1
NELECT = 524.0

       N       E                     dE             d eps       ncg     rms          rms(c)
DAV:   8    -0.630513230716E+03    0.11147E-03   -0.40845E-04  4710   0.843E-02    0.689E-02
DAV:   9    -0.630513219308E+03    0.11408E-04   -0.16846E-04  2955   0.634E-02
   1 F= -.63051322E+03 E0= -.63051322E+03  d E =-.218088E-21
the core state eigenenergies are
   1-  1s   -669.5271

       N       E                     dE             d eps       ncg     rms          rms(c)
DAV:  14    -0.806951933184E+03    0.31782E-03   -0.94774E-04  4935   0.145E-01    0.493E-02
DAV:  15    -0.806951905563E+03    0.27621E-04   -0.49713E-04  4800   0.958E-02
   1 F= -.80695191E+03 E0= -.80695191E+03  d E =-.921843E-37
```

VASP's list of core levels for the supercell without the hole has it at -669.5271 eV. So the hole adds (-806.952) − (-630.513) + (-669.527) + 0.885 = -845.081 eV to the level's depth.

A hole in F18's 1s shell, on a 2×2×2 mesh. The settings with the hole are below, and then the last cycles without it and with it.

```
ENCUT = 450
LREAL = Auto
NBANDS = 274
ISMEAR = 0
SIGMA = 0.03
METAGGA = R2SCAN
ICORELEVEL = 2
CLNT = 1
CLN = 1
CLL = 0
CLZ = 1
NELECT = 524.0

       N       E                     dE             d eps       ncg     rms          rms(c)
DAV:   7    -0.630513103488E+03    0.56068E-03   -0.79044E-04  6240   0.163E-01    0.699E-02
DAV:   8    -0.630513076862E+03    0.26627E-04   -0.54480E-04  5160   0.705E-02
   1 F= -.63051308E+03 E0= -.63051308E+03  d E =-.876262E-21
the core state eigenenergies are
   1-  1s   -668.4766

       N       E                     dE             d eps       ncg     rms          rms(c)
DAV:  13    -0.807563867093E+03    0.24619E-03   -0.81259E-04  5010   0.111E-01    0.701E-02
DAV:  14    -0.807563887380E+03   -0.20287E-04   -0.49203E-04  4770   0.998E-02
   1 F= -.80756389E+03 E0= -.80756389E+03  d E =-.415135E-21
```

VASP's list of core levels for the supercell without the hole has it at -668.4766 eV. So the hole adds (-807.564) − (-630.513) + (-668.477) + 0.885 = -844.642 eV to the level's depth.

A hole in F21's 1s shell, on a 2×2×2 mesh. The settings with the hole are below, and then the last cycles without it and with it.

```
ENCUT = 450
LREAL = Auto
NBANDS = 274
ISMEAR = 0
SIGMA = 0.03
METAGGA = R2SCAN
ICORELEVEL = 2
CLNT = 1
CLN = 1
CLL = 0
CLZ = 1
NELECT = 524.0

       N       E                     dE             d eps       ncg     rms          rms(c)
DAV:   7    -0.630524948424E+03    0.56715E-03   -0.80722E-04  6345   0.160E-01    0.654E-02
DAV:   8    -0.630524972639E+03   -0.24216E-04   -0.53769E-04  5055   0.727E-02
   1 F= -.63052497E+03 E0= -.63052497E+03  d E =-.170926E-22
the core state eigenenergies are
   1-  1s   -669.9658

       N       E                     dE             d eps       ncg     rms          rms(c)
DAV:  15    -0.805520577145E+03   -0.10468E-03   -0.24662E-04  4275   0.823E-02    0.239E-02
DAV:  16    -0.805520575754E+03    0.13913E-05   -0.17168E-04  3015   0.421E-02
   1 F= -.80552058E+03 E0= -.80552058E+03  d E =-.105900E-18
```

VASP's list of core levels for the supercell without the hole has it at -669.9658 eV. So the hole adds (-805.521) − (-630.525) + (-669.966) + 0.885 = -844.076 eV to the level's depth.

A hole in Si1's 2p shell, on a 2×2×2 mesh. The settings with the hole are below, and then the last cycles without it and with it.

```
ENCUT = 450
LREAL = Auto
NBANDS = 274
ISMEAR = 0
SIGMA = 0.03
METAGGA = R2SCAN
ICORELEVEL = 2
CLNT = 2
CLN = 2
CLL = 1
CLZ = 1
NELECT = 524.0

       N       E                     dE             d eps       ncg     rms          rms(c)
DAV:   8    -0.630544297316E+03    0.16109E-03   -0.22499E-04  3156   0.119E-01    0.467E-02
DAV:   9    -0.630544276386E+03    0.20931E-04   -0.54058E-04  4112   0.988E-02
   1 F= -.63054428E+03 E0= -.63054428E+03  d E =-.453119E-27
the core state eigenenergies are
  61-  1s  -1809.0052  2s   -142.9591  2p    -98.6515

       N       E                     dE             d eps       ncg     rms          rms(c)
DAV:  14    -0.644635750438E+03    0.12885E-03   -0.63060E-04  4206   0.958E-02    0.525E-02
DAV:  15    -0.644635777671E+03   -0.27234E-04   -0.10925E-04  2624   0.480E-02
   1 F= -.64463578E+03 E0= -.64463578E+03  d E =-.793087E-13
```

VASP's list of core levels for the supercell without the hole has it at -98.6515 eV. So the hole adds (-644.636) − (-630.544) + (-98.651) + 0.885 = -111.858 eV to the level's depth.

A hole in Si3's 2p shell, on a 2×2×2 mesh. The settings with the hole are below, and then the last cycles without it and with it.

```
ENCUT = 450
LREAL = Auto
NBANDS = 274
ISMEAR = 0
SIGMA = 0.03
METAGGA = R2SCAN
ICORELEVEL = 2
CLNT = 2
CLN = 2
CLL = 1
CLZ = 1
NELECT = 524.0

       N       E                     dE             d eps       ncg     rms          rms(c)
DAV:   8    -0.630528774350E+03    0.16657E-03   -0.24683E-04  3310   0.124E-01    0.482E-02
DAV:   9    -0.630528749826E+03    0.24523E-04   -0.57537E-04  4206   0.100E-01
   1 F= -.63052875E+03 E0= -.63052875E+03  d E =-.103330E-33
the core state eigenenergies are
  61-  1s  -1808.6363  2s   -143.0819  2p    -98.7514

       N       E                     dE             d eps       ncg     rms          rms(c)
DAV:  11    -0.643934628761E+03    0.11392E-03   -0.28584E-03  5416   0.142E-01    0.151E-01
DAV:  12    -0.643934559213E+03    0.69548E-04   -0.71280E-04  4474   0.830E-02
   1 F= -.64393456E+03 E0= -.64393456E+03  d E =-.267256E-14
```

VASP's list of core levels for the supercell without the hole has it at -98.7514 eV. So the hole adds (-643.935) − (-630.529) + (-98.751) + 0.885 = -111.272 eV to the level's depth.

A hole in Se2's 3d shell, on a 2×2×2 mesh. The settings with the hole are below, and then the last cycles without it and with it.

```
ENCUT = 450
LREAL = Auto
NBANDS = 274
ISMEAR = 0
SIGMA = 0.03
METAGGA = R2SCAN
ICORELEVEL = 2
CLNT = 3
CLN = 3
CLL = 2
CLZ = 1
NELECT = 524.0

       N       E                     dE             d eps       ncg     rms          rms(c)
DAV:   8    -0.630563771344E+03    0.15528E-03   -0.25148E-04  3224   0.113E-01    0.517E-02
DAV:   9    -0.630563760243E+03    0.11101E-04   -0.50556E-04  3936   0.992E-02
   1 F= -.63056376E+03 E0= -.63056376E+03  d E =-.278059E-35
the core state eigenenergies are
  67-  1s -12577.2211  2s  -1630.9244  2p  -1438.8537  3s   -222.8177  3p   -161.4981
       3d    -59.6909

       N       E                     dE             d eps       ncg     rms          rms(c)
DAV:  13    -0.670554508918E+03    0.12816E-03   -0.64132E-04  4616   0.126E-01    0.457E-02
DAV:  14    -0.670554501212E+03    0.77059E-05   -0.11906E-04  2608   0.722E-02
   1 F= -.67055450E+03 E0= -.67055450E+03  d E =-.662336E-26
```

VASP's list of core levels for the supercell without the hole has it at -59.6909 eV. So the hole adds (-670.555) − (-630.564) + (-59.691) + 0.885 = -98.797 eV to the level's depth.

A hole in Se3's 3d shell, on a 2×2×2 mesh. The settings with the hole are below, and then the last cycles without it and with it.

```
ENCUT = 450
LREAL = Auto
NBANDS = 274
ISMEAR = 0
SIGMA = 0.03
METAGGA = R2SCAN
ICORELEVEL = 2
CLNT = 3
CLN = 3
CLL = 2
CLZ = 1
NELECT = 524.0

       N       E                     dE             d eps       ncg     rms          rms(c)
DAV:   8    -0.630562591222E+03    0.14663E-03   -0.25131E-04  3216   0.110E-01    0.507E-02
DAV:   9    -0.630562590461E+03    0.76084E-06   -0.48508E-04  3888   0.994E-02
   1 F= -.63056259E+03 E0= -.63056259E+03  d E =-.134235E-10
the core state eigenenergies are
  67-  1s -12577.5412  2s  -1631.2470  2p  -1439.1753  3s   -223.1567  3p   -161.8371
       3d    -60.0299

       N       E                     dE             d eps       ncg     rms          rms(c)
DAV:  12    -0.670066319442E+03    0.26365E-03   -0.10418E-03  5328   0.140E-01    0.566E-02
DAV:  13    -0.670066382132E+03   -0.62690E-04   -0.53606E-04  4056   0.102E-01
   1 F= -.67006638E+03 E0= -.67006638E+03  d E =-.332654E-17
```

VASP's list of core levels for the supercell without the hole has it at -60.0299 eV. So the hole adds (-670.066) − (-630.563) + (-60.030) + 0.885 = -98.649 eV to the level's depth.

A hole in Y1's 3d shell, on a 2×2×2 mesh. The settings with the hole are below, and then the last cycles without it and with it.

```
ENCUT = 450
LREAL = Auto
NBANDS = 274
ISMEAR = 0
SIGMA = 0.03
METAGGA = R2SCAN
ICORELEVEL = 2
CLNT = 4
CLN = 3
CLL = 2
CLZ = 1
NELECT = 524.0

       N       E                     dE             d eps       ncg     rms          rms(c)
DAV:   8    -0.630536546262E+03    0.15791E-03   -0.25349E-04  3216   0.115E-01    0.550E-02
DAV:   9    -0.630536538617E+03    0.76447E-05   -0.52165E-04  3944   0.982E-02
   1 F= -.63053654E+03 E0= -.63053654E+03  d E =-.160818E-35
the core state eigenenergies are
  73-  1s -16946.5173  2s  -2335.5591  2p  -2083.6870  3s   -376.1277  3p   -293.1341
       3d   -156.1182

       N       E                     dE             d eps       ncg     rms          rms(c)
DAV:  16    -0.774595195917E+03    0.27277E-03   -0.89441E-04  5368   0.168E-01    0.111E-01
DAV:  17    -0.774595150507E+03    0.45410E-04   -0.37671E-04  4208   0.626E-02
   1 F= -.77459515E+03 E0= -.77459515E+03  d E =-.228325E-45
```

VASP's list of core levels for the supercell without the hole has it at -156.1182 eV. So the hole adds (-774.595) − (-630.537) + (-156.118) + 0.885 = -299.292 eV to the level's depth.

A hole in Y2's 3d shell, on a 2×2×2 mesh. The settings with the hole are below, and then the last cycles without it and with it.

```
ENCUT = 450
LREAL = Auto
NBANDS = 274
ISMEAR = 0
SIGMA = 0.03
METAGGA = R2SCAN
ICORELEVEL = 2
CLNT = 4
CLN = 3
CLL = 2
CLZ = 1
NELECT = 524.0

       N       E                     dE             d eps       ncg     rms          rms(c)
DAV:   8    -0.630536546250E+03    0.15791E-03   -0.25349E-04  3216   0.115E-01    0.550E-02
DAV:   9    -0.630536538606E+03    0.76445E-05   -0.52165E-04  3944   0.982E-02
   1 F= -.63053654E+03 E0= -.63053654E+03  d E =-.160818E-35
the core state eigenenergies are
  73-  1s -16946.6982  2s  -2335.7333  2p  -2083.8624  3s   -376.2819  3p   -293.2880
       3d   -156.2726

       N       E                     dE             d eps       ncg     rms          rms(c)
DAV:  18    -0.774482353596E+03    0.14198E-03   -0.43583E-04  3856   0.794E-02    0.123E-01
DAV:  19    -0.774482305564E+03    0.48032E-04   -0.79978E-05  2432   0.411E-02
   1 F= -.77448231E+03 E0= -.77448231E+03  d E =-.398468E-33
```

VASP's list of core levels for the supercell without the hole has it at -156.2726 eV. So the hole adds (-774.482) − (-630.537) + (-156.273) + 0.885 = -299.333 eV to the level's depth.

| Site | Depth (eV) | Hole taken from | What it adds (eV) | Sum (eV) |
| --- | --- | --- | --- | --- |
| F1 | 666.707 | F13 | -845.081 | -178.374 |
| F2 | 667.027 | F21 | -844.076 | -177.049 |
| F3 | 667.662 | F3 | -845.137 | -177.474 |
| F4 | 667.035 | F21 | -844.076 | -177.041 |
| F5 | 668.362 | F5 | -843.833 | -175.471 |
| F6 | 667.204 | F21 | -844.076 | -176.873 |
| F7 | 668.851 | F9 | -844.857 | -176.006 |
| F8 | 666.898 | F13 | -845.081 | -178.183 |
| F9 | 668.952 | F9 | -844.857 | -175.906 |
| F10 | 668.715 | F9 | -844.857 | -176.142 |
| F11 | 666.942 | F11 | -844.303 | -177.362 |
| F12 | 667.945 | F12 | -843.644 | -175.699 |
| F13 | 666.862 | F13 | -845.081 | -178.219 |
| F14 | 667.205 | F21 | -844.076 | -176.871 |
| F15 | 667.955 | F12 | -843.644 | -175.690 |
| F16 | 668.792 | F9 | -844.857 | -176.065 |
| F17 | 668.534 | F9 | -844.857 | -176.323 |
| F18 | 665.817 | F18 | -844.642 | -178.825 |
| F19 | 668.537 | F9 | -844.857 | -176.320 |
| F20 | 668.066 | F3 | -845.137 | -177.070 |
| F21 | 667.297 | F21 | -844.076 | -176.780 |
| F22 | 667.254 | F21 | -844.076 | -176.823 |
| F23 | 667.263 | F21 | -844.076 | -176.813 |
| F24 | 667.327 | F21 | -844.076 | -176.750 |
| F25 | 666.448 | F18 | -844.642 | -178.194 |
| F26 | 667.045 | F21 | -844.076 | -177.031 |
| F27 | 666.951 | F13 | -845.081 | -178.130 |
| F28 | 667.962 | F3 | -845.137 | -177.174 |
| F29 | 666.902 | F11 | -844.303 | -177.401 |
| F30 | 668.247 | F12 | -843.644 | -175.397 |
| Si1 | 96.187 | Si1 | -111.858 | -15.671 |
| Si2 | 96.276 | Si1 | -111.858 | -15.582 |
| Si3 | 96.264 | Si3 | -111.272 | -15.008 |
| Se1 | 57.539 | Se2 | -98.797 | -41.258 |
| Se2 | 57.287 | Se2 | -98.797 | -41.510 |
| Se3 | 57.627 | Se3 | -98.649 | -41.021 |
| Y1 | 153.736 | Y1 | -299.292 | -145.556 |
| Y2 | 153.890 | Y2 | -299.333 | -145.444 |

### YSiF7, a competing phase

Within 0.02 Å its space group is P21/c, and its cell of 36 atoms has these vectors in Å, which fix x, y and z: a₁ = (0.0000, -5.1141, 0.0000); a₂ = (-8.4845, 0.0000, 0.0086); a₃ = (-3.0473, 0.0000, -9.9404). Each atom's number in VASP's tables for this cell (a supercell has its own), its site and its fractional coordinates are:

(This output is printed above, under “Field gradients at the nuclei of Y2Si3Se3F30, polymorph F2”.)

(This table is printed above, under “Field gradients at the nuclei of Y2Si3Se3F30, polymorph F2”.)

The ground state in r²SCAN, on a 5×3×3 mesh, where the highest filled level is at -1.2493 and the lowest empty one at 7.4417 eV. Its core levels, by atom, are:

```
       N       E                     dE             d eps       ncg     rms          rms(c)
DAV:   9    -0.343564130287E+03   -0.49998E-05   -0.64954E-06  3160   0.119E-02
   1 F= -.34356413E+03 E0= -.34356413E+03  d E =-.870206E-30

the core state eigenenergies are
   1-  1s   -667.7764
   2-  1s   -667.7764
   3-  1s   -667.7764
   4-  1s   -667.7764
   5-  1s   -667.8736
   6-  1s   -667.8736
   7-  1s   -667.8736
   8-  1s   -667.8736
   9-  1s   -667.9283
  10-  1s   -667.9283
  11-  1s   -667.9283
  12-  1s   -667.9283
  13-  1s   -667.8135
  14-  1s   -667.8135
  15-  1s   -667.8135
  16-  1s   -667.8135
  17-  1s   -667.9371
  18-  1s   -667.9371
  19-  1s   -667.9371
  20-  1s   -667.9371
  21-  1s   -667.7772
  22-  1s   -667.7772
  23-  1s   -667.7772
  24-  1s   -667.7772
  25-  1s   -666.9134
  26-  1s   -666.9134
  27-  1s   -666.9134
  28-  1s   -666.9134
  29-  1s  -1807.4994  2s   -141.3879  2p    -97.0833
  30-  1s  -1807.4994  2s   -141.3879  2p    -97.0833
  31-  1s  -1807.4994  2s   -141.3879  2p    -97.0833
  32-  1s  -1807.4994  2s   -141.3879  2p    -97.0833
  33-  1s -16944.8718  2s  -2333.9177  2p  -2082.0455  3s   -374.4836  3p   -291.4899
       3d   -154.4745
  34-  1s -16944.8718  2s  -2333.9177  2p  -2082.0455  3s   -374.4836  3p   -291.4899
       3d   -154.4745
  35-  1s -16944.8718  2s  -2333.9177  2p  -2082.0455  3s   -374.4836  3p   -291.4899
       3d   -154.4745
  36-  1s -16944.8718  2s  -2333.9177  2p  -2082.0455  3s   -374.4836  3p   -291.4899
       3d   -154.4745
```

The ground state in LAK, on a 5×3×3 mesh, where the highest filled level is at -1.2274 and the lowest empty one at 7.3328 eV. Its core levels, by atom, are:

```
       N       E                     dE             d eps       ncg     rms          rms(c)
DAV:  12    -0.132289909949E+03   -0.42531E-05   -0.13795E-06  2944   0.710E-03
   1 F= -.13228991E+03 E0= -.13228991E+03  d E =-.549958E-40

the core state eigenenergies are
   1-  1s   -668.7395
   2-  1s   -668.7395
   3-  1s   -668.7395
   4-  1s   -668.7395
   5-  1s   -668.8322
   6-  1s   -668.8322
   7-  1s   -668.8322
   8-  1s   -668.8322
   9-  1s   -668.8849
  10-  1s   -668.8849
  11-  1s   -668.8849
  12-  1s   -668.8849
  13-  1s   -668.7767
  14-  1s   -668.7767
  15-  1s   -668.7767
  16-  1s   -668.7767
  17-  1s   -668.8917
  18-  1s   -668.8917
  19-  1s   -668.8917
  20-  1s   -668.8917
  21-  1s   -668.7347
  22-  1s   -668.7347
  23-  1s   -668.7347
  24-  1s   -668.7347
  25-  1s   -667.8263
  26-  1s   -667.8263
  27-  1s   -667.8263
  28-  1s   -667.8263
  29-  1s  -1810.5049  2s   -143.6078  2p    -98.9387
  30-  1s  -1810.5049  2s   -143.6078  2p    -98.9387
  31-  1s  -1810.5049  2s   -143.6078  2p    -98.9387
  32-  1s  -1810.5049  2s   -143.6078  2p    -98.9387
  33-  1s -16961.7080  2s  -2342.6921  2p  -2091.7622  3s   -378.4756  3p   -295.2910
       3d   -157.8492
  34-  1s -16961.7080  2s  -2342.6921  2p  -2091.7622  3s   -378.4756  3p   -295.2910
       3d   -157.8492
  35-  1s -16961.7080  2s  -2342.6921  2p  -2091.7622  3s   -378.4756  3p   -295.2910
       3d   -157.8492
  36-  1s -16961.7080  2s  -2342.6921  2p  -2091.7622  3s   -378.4756  3p   -295.2910
       3d   -157.8492
```

A level's depth is the highest filled level less its own energy:

| Site | Shell | Depth in r²SCAN (eV) | Depth in LAK (eV) |
| --- | --- | --- | --- |
| F1 | 1s | 666.527 | 667.512 |
| F2 | 1s | 666.624 | 667.605 |
| F3 | 1s | 666.679 | 667.658 |
| F4 | 1s | 666.564 | 667.549 |
| F5 | 1s | 666.688 | 667.664 |
| F6 | 1s | 666.528 | 667.507 |
| F7 | 1s | 665.664 | 666.599 |
| Si1 | 2p | 95.834 | 97.711 |
| Y1 | 3d | 153.225 | 156.622 |

Its holes are made in a supercell of 72 atoms, in which a hole's images lie at least 9.9 Å away. The electron leaves the cell, whose charge a uniform background cancels.

The charge's images are screened by the electrons' permittivity, which r²SCAN gives, for independent particles and at zero frequency, as:

```
  frequency dependent      REAL DIELECTRIC FUNCTION (independent particle, no local field effects) density-density
     E(ev)        X           Y           Z          XY          YZ          ZX
  --------------------------------------------------------------------------------------------------------------
    0.000000    2.161967    2.119453    2.110015    0.000000    0.000000   -0.001723
```

With it, Ewald's sum for a point charge in this supercell gives 1.018 eV, which the images have taken off the hole's energy and is added back.

A hole in F4's 1s shell, on a 2×2×2 mesh. The settings with the hole are below, and then the last cycles without it and with it.

```
ENCUT = 450
LREAL = Auto
NBANDS = 267
ISMEAR = 0
SIGMA = 0.03
METAGGA = R2SCAN
ICORELEVEL = 2
CLNT = 1
CLN = 1
CLL = 0
CLZ = 1
NELECT = 512.0

       N       E                     dE             d eps       ncg     rms          rms(c)
DAV:   7    -0.686013808149E+03   -0.13933E-03   -0.74339E-04  4965   0.744E-02    0.773E-02
DAV:   8    -0.686013764638E+03    0.43510E-04   -0.13105E-04  3045   0.473E-02
   1 F= -.68601376E+03 E0= -.68601376E+03  d E =-.188926E-22
the core state eigenenergies are
   1-  1s   -668.6299

       N       E                     dE             d eps       ncg     rms          rms(c)
DAV:  13    -0.862392110213E+03    0.12345E-03   -0.54251E-04  4575   0.972E-02    0.422E-02
DAV:  14    -0.862392140180E+03   -0.29967E-04   -0.13876E-04  3045   0.454E-02
   1 F= -.86239214E+03 E0= -.86239214E+03  d E =-.413885E-34
```

VASP's list of core levels for the supercell without the hole has it at -668.6299 eV. So the hole adds (-862.392) − (-686.014) + (-668.630) + 1.018 = -843.991 eV to the level's depth.

A hole in F5's 1s shell, on a 2×2×2 mesh. The settings with the hole are below, and then the last cycles without it and with it.

```
ENCUT = 450
LREAL = Auto
NBANDS = 267
ISMEAR = 0
SIGMA = 0.03
METAGGA = R2SCAN
ICORELEVEL = 2
CLNT = 1
CLN = 1
CLL = 0
CLZ = 1
NELECT = 512.0

       N       E                     dE             d eps       ncg     rms          rms(c)
DAV:   7    -0.686016500333E+03   -0.13288E-03   -0.77362E-04  5160   0.803E-02    0.759E-02
DAV:   8    -0.686016456645E+03    0.43689E-04   -0.11242E-04  2835   0.479E-02
   1 F= -.68601646E+03 E0= -.68601646E+03  d E =-.494792E-20
the core state eigenenergies are
   1-  1s   -668.7599

       N       E                     dE             d eps       ncg     rms          rms(c)
DAV:  12    -0.862331682646E+03   -0.11016E-04   -0.77609E-04  5070   0.865E-02    0.865E-02
DAV:  13    -0.862331645003E+03    0.37643E-04   -0.17050E-04  3435   0.492E-02
   1 F= -.86233165E+03 E0= -.86233165E+03  d E =-.241430E-37
```

VASP's list of core levels for the supercell without the hole has it at -668.7599 eV. So the hole adds (-862.332) − (-686.016) + (-668.760) + 1.018 = -844.057 eV to the level's depth.

A hole in F7's 1s shell, on a 2×2×2 mesh. The settings with the hole are below, and then the last cycles without it and with it.

```
ENCUT = 450
LREAL = Auto
NBANDS = 267
ISMEAR = 0
SIGMA = 0.03
METAGGA = R2SCAN
ICORELEVEL = 2
CLNT = 1
CLN = 1
CLL = 0
CLZ = 1
NELECT = 512.0

       N       E                     dE             d eps       ncg     rms          rms(c)
DAV:   7    -0.685999839341E+03   -0.80091E-04   -0.28027E-04  3165   0.419E-02    0.673E-02
DAV:   8    -0.685999813978E+03    0.25363E-04   -0.87824E-05  2745   0.410E-02
   1 F= -.68599981E+03 E0= -.68599981E+03  d E =-.575616E-23
the core state eigenenergies are
   1-  1s   -667.7153

       N       E                     dE             d eps       ncg     rms          rms(c)
DAV:  12    -0.863845997048E+03   -0.12851E-03   -0.51365E-04  4560   0.565E-02    0.119E-01
DAV:  13    -0.863846030090E+03   -0.33042E-04   -0.70436E-04  4740   0.848E-02
   1 F= -.86384603E+03 E0= -.86384603E+03  d E =-.169411E-23
```

VASP's list of core levels for the supercell without the hole has it at -667.7153 eV. So the hole adds (-863.846) − (-686.000) + (-667.715) + 1.018 = -844.544 eV to the level's depth.

A hole in Si1's 2p shell, on a 2×2×2 mesh. The settings with the hole are below, and then the last cycles without it and with it.

```
ENCUT = 450
LREAL = Auto
NBANDS = 267
ISMEAR = 0
SIGMA = 0.03
METAGGA = R2SCAN
ICORELEVEL = 2
CLNT = 2
CLN = 2
CLL = 1
CLZ = 1
NELECT = 512.0

       N       E                     dE             d eps       ncg     rms          rms(c)
DAV:   7    -0.686036017559E+03   -0.75988E-04   -0.62052E-04  3968   0.675E-02    0.554E-02
DAV:   8    -0.686035990279E+03    0.27280E-04   -0.10553E-04  2496   0.403E-02
   1 F= -.68603599E+03 E0= -.68603599E+03  d E =-.171611E-34
the core state eigenenergies are
  57-  1s  -1808.0934  2s   -141.9908  2p    -97.6858

       N       E                     dE             d eps       ncg     rms          rms(c)
DAV:  12    -0.701154660830E+03   -0.75012E-05   -0.14876E-03  4264   0.153E-01    0.747E-02
DAV:  13    -0.701154684842E+03   -0.24012E-04   -0.59022E-04  4312   0.101E-01
   1 F= -.70115468E+03 E0= -.70115468E+03  d E =-.119074E-21
```

VASP's list of core levels for the supercell without the hole has it at -97.6858 eV. So the hole adds (-701.155) − (-686.036) + (-97.686) + 1.018 = -111.787 eV to the level's depth.

A hole in Y1's 3d shell, on a 2×2×2 mesh. The settings with the hole are below, and then the last cycles without it and with it.

```
ENCUT = 450
LREAL = Auto
NBANDS = 267
ISMEAR = 0
SIGMA = 0.03
METAGGA = R2SCAN
ICORELEVEL = 2
CLNT = 3
CLN = 3
CLL = 2
CLZ = 1
NELECT = 512.0

       N       E                     dE             d eps       ncg     rms          rms(c)
DAV:   6    -0.686029806202E+03   -0.60813E-04   -0.46085E-03  4496   0.179E-01    0.125E-01
DAV:   7    -0.686029875560E+03   -0.69358E-04   -0.62383E-04  3944   0.633E-02
   1 F= -.68602988E+03 E0= -.68602988E+03  d E =-.639537E-35
the core state eigenenergies are
  65-  1s -16945.3890  2s  -2334.4350  2p  -2082.5627  3s   -375.0005  3p   -292.0068
       3d   -154.9914

       N       E                     dE             d eps       ncg     rms          rms(c)
DAV:  16    -0.831192146880E+03    0.72184E-04   -0.47240E-04  4072   0.773E-02    0.241E-01
DAV:  17    -0.831192126090E+03    0.20790E-04   -0.11425E-04  2560   0.325E-02
   1 F= -.83119213E+03 E0= -.83119213E+03  d E =-.246676E-19
```

VASP's list of core levels for the supercell without the hole has it at -154.9914 eV. So the hole adds (-831.192) − (-686.030) + (-154.991) + 1.018 = -299.136 eV to the level's depth.

| Site | Depth (eV) | Hole taken from | What it adds (eV) | Sum (eV) |
| --- | --- | --- | --- | --- |
| F1 | 666.527 | F4 | -843.991 | -177.464 |
| F2 | 666.624 | F4 | -843.991 | -177.366 |
| F3 | 666.679 | F5 | -844.057 | -177.378 |
| F4 | 666.564 | F4 | -843.991 | -177.426 |
| F5 | 666.688 | F5 | -844.057 | -177.370 |
| F6 | 666.528 | F4 | -843.991 | -177.463 |
| F7 | 665.664 | F7 | -844.544 | -178.880 |
| Si1 | 95.834 | Si1 | -111.787 | -15.953 |
| Y1 | 153.225 | Y1 | -299.136 | -145.911 |

### SeF4, a competing phase

Within 0.02 Å its space group is P212121, and its cell of 20 atoms has these vectors in Å, which fix x, y and z: a₁ = (4.6882, 0.0000, 0.0000); a₂ = (0.0000, 5.3985, 0.0000); a₃ = (0.0000, 0.0000, 11.4818). Each atom's number in VASP's tables for this cell (a supercell has its own), its site and its fractional coordinates are:

(This output is printed above, under “Field gradients at the nuclei of Y2Si3Se3F30, polymorph F2”.)

(This table is printed above, under “Field gradients at the nuclei of Y2Si3Se3F30, polymorph F2”.)

The ground state in r²SCAN, on a 5×4×2 mesh, where the highest filled level is at -1.5276 and the lowest empty one at 3.4521 eV. Its core levels, by atom, are:

```
       N       E                     dE             d eps       ncg     rms          rms(c)
DAV:  10    -0.143041846765E+03    0.14079E-05   -0.65005E-07  1872   0.787E-03
   1 F= -.14304185E+03 E0= -.14304185E+03  d E =-.944058E-18

the core state eigenenergies are
   1-  1s   -669.1862
   2-  1s   -669.1862
   3-  1s   -669.1862
   4-  1s   -669.1862
   5-  1s   -670.4530
   6-  1s   -670.4530
   7-  1s   -670.4530
   8-  1s   -670.4530
   9-  1s   -670.4518
  10-  1s   -670.4518
  11-  1s   -670.4518
  12-  1s   -670.4518
  13-  1s   -669.1528
  14-  1s   -669.1528
  15-  1s   -669.1528
  16-  1s   -669.1528
  17-  1s -12576.7242  2s  -1630.4167  2p  -1438.3467  3s   -222.3090  3p   -160.9887
       3d    -59.1788
  18-  1s -12576.7242  2s  -1630.4167  2p  -1438.3467  3s   -222.3090  3p   -160.9887
       3d    -59.1788
  19-  1s -12576.7242  2s  -1630.4167  2p  -1438.3467  3s   -222.3090  3p   -160.9887
       3d    -59.1788
  20-  1s -12576.7242  2s  -1630.4167  2p  -1438.3467  3s   -222.3090  3p   -160.9887
       3d    -59.1788
```

The ground state in LAK, on a 5×4×2 mesh, where the highest filled level is at -1.4514 and the lowest empty one at 3.6891 eV. Its core levels, by atom, are:

```
       N       E                     dE             d eps       ncg     rms          rms(c)
DAV:  11     0.113157080913E+01   -0.25031E-05   -0.13807E-07  1872   0.337E-03
   1 F= 0.11315708E+01 E0= 0.11315708E+01  d E =-.248244E-14

the core state eigenenergies are
   1-  1s   -670.1292
   2-  1s   -670.1292
   3-  1s   -670.1292
   4-  1s   -670.1292
   5-  1s   -671.4314
   6-  1s   -671.4314
   7-  1s   -671.4314
   8-  1s   -671.4314
   9-  1s   -671.4352
  10-  1s   -671.4352
  11-  1s   -671.4352
  12-  1s   -671.4352
  13-  1s   -670.0991
  14-  1s   -670.0991
  15-  1s   -670.0991
  16-  1s   -670.0991
  17-  1s -12591.0145  2s  -1637.7345  2p  -1446.4726  3s   -225.8606  3p   -164.2433
       3d    -61.6772
  18-  1s -12591.0145  2s  -1637.7345  2p  -1446.4726  3s   -225.8606  3p   -164.2433
       3d    -61.6772
  19-  1s -12591.0145  2s  -1637.7345  2p  -1446.4726  3s   -225.8606  3p   -164.2433
       3d    -61.6772
  20-  1s -12591.0145  2s  -1637.7345  2p  -1446.4726  3s   -225.8606  3p   -164.2433
       3d    -61.6772
```

A level's depth is the highest filled level less its own energy:

| Site | Shell | Depth in r²SCAN (eV) | Depth in LAK (eV) |
| --- | --- | --- | --- |
| F1 | 1s | 667.659 | 668.678 |
| F2 | 1s | 668.925 | 669.980 |
| F3 | 1s | 668.924 | 669.984 |
| F4 | 1s | 667.625 | 668.648 |
| Se1 | 3d | 57.651 | 60.226 |

Its holes are made in a supercell of 80 atoms, in which a hole's images lie at least 10.8 Å away. The electron leaves the cell, whose charge a uniform background cancels.

The charge's images are screened by the electrons' permittivity, which r²SCAN gives, for independent particles and at zero frequency, as:

```
  frequency dependent      REAL DIELECTRIC FUNCTION (independent particle, no local field effects) density-density
     E(ev)        X           Y           Z
  ------------------------------------------------
    0.000000    2.422625    2.733438    2.765136
```

Only the diagonal is shown and used.

With it, Ewald's sum for a point charge in this supercell gives 0.743 eV, which the images have taken off the hole's energy and is added back.

A hole in F2's 1s shell, on a 2×2×2 mesh. The settings with the hole are below, and then the last cycles without it and with it.

```
ENCUT = 450
LREAL = Auto
NBANDS = 284
ISMEAR = 0
SIGMA = 0.03
METAGGA = R2SCAN
ICORELEVEL = 2
CLNT = 1
CLN = 1
CLL = 0
CLZ = 1
NELECT = 544.0

       N       E                     dE             d eps       ncg     rms          rms(c)
DAV:   7    -0.569437911444E+03   -0.22297E-03   -0.22577E-04  3345   0.544E-02    0.326E-02
DAV:   8    -0.569437954874E+03   -0.43430E-04   -0.42273E-05  2640   0.345E-02
   1 F= -.56943795E+03 E0= -.56943795E+03  d E =-.713006E-23
the core state eigenenergies are
   1-  1s   -671.2450

       N       E                     dE             d eps       ncg     rms          rms(c)
DAV:  12    -0.744109776794E+03    0.23425E-03   -0.16117E-03  5850   0.133E-01    0.777E-02
DAV:  13    -0.744109812716E+03   -0.35922E-04   -0.30190E-04  4245   0.509E-02
   1 F= -.74410981E+03 E0= -.74410981E+03  d E =-.109558E-13
```

VASP's list of core levels for the supercell without the hole has it at -671.2450 eV. So the hole adds (-744.110) − (-569.438) + (-671.245) + 0.743 = -845.174 eV to the level's depth.

A hole in F4's 1s shell, on a 2×2×2 mesh. The settings with the hole are below, and then the last cycles without it and with it.

```
ENCUT = 450
LREAL = Auto
NBANDS = 284
ISMEAR = 0
SIGMA = 0.03
METAGGA = R2SCAN
ICORELEVEL = 2
CLNT = 1
CLN = 1
CLL = 0
CLZ = 1
NELECT = 544.0

       N       E                     dE             d eps       ncg     rms          rms(c)
DAV:   7    -0.569403762752E+03   -0.20817E-03   -0.16468E-04  2730   0.502E-02    0.325E-02
DAV:   8    -0.569403802765E+03   -0.40013E-04   -0.67893E-05  2640   0.365E-02
   1 F= -.56940380E+03 E0= -.56940380E+03  d E =-.372013E-23
the core state eigenenergies are
   1-  1s   -669.9470

       N       E                     dE             d eps       ncg     rms          rms(c)
DAV:  12    -0.745665024162E+03    0.17218E-03   -0.13261E-03  5010   0.129E-01    0.839E-02
DAV:  13    -0.745665047356E+03   -0.23194E-04   -0.17258E-04  3540   0.522E-02
   1 F= -.74566505E+03 E0= -.74566505E+03  d E =-.588929E-12
```

VASP's list of core levels for the supercell without the hole has it at -669.9470 eV. So the hole adds (-745.665) − (-569.404) + (-669.947) + 0.743 = -845.465 eV to the level's depth.

A hole in Se1's 3d shell, on a 2×2×2 mesh. The settings with the hole are below, and then the last cycles without it and with it.

```
ENCUT = 450
LREAL = Auto
NBANDS = 284
ISMEAR = 0
SIGMA = 0.03
METAGGA = R2SCAN
ICORELEVEL = 2
CLNT = 2
CLN = 3
CLL = 2
CLZ = 1
NELECT = 544.0

       N       E                     dE             d eps       ncg     rms          rms(c)
DAV:   7    -0.569432788401E+03   -0.18009E-03   -0.16507E-04  2560   0.344E-02    0.321E-02
DAV:   8    -0.569432828316E+03   -0.39915E-04   -0.77189E-05  2560   0.234E-02
   1 F= -.56943283E+03 E0= -.56943283E+03  d E =-.429487E-23
the core state eigenenergies are
  65-  1s -12577.2536  2s  -1630.9506  2p  -1438.8800  3s   -222.8518  3p   -161.5319
       3d    -59.7232

       N       E                     dE             d eps       ncg     rms          rms(c)
DAV:  12    -0.609475667805E+03    0.16646E-03   -0.62086E-04  4408   0.726E-02    0.628E-02
DAV:  13    -0.609475608062E+03    0.59743E-04   -0.17283E-04  3032   0.579E-02
   1 F= -.60947561E+03 E0= -.60947561E+03  d E =-.487512E-27
```

VASP's list of core levels for the supercell without the hole has it at -59.7232 eV. So the hole adds (-609.476) − (-569.433) + (-59.723) + 0.743 = -99.023 eV to the level's depth.

| Site | Depth (eV) | Hole taken from | What it adds (eV) | Sum (eV) |
| --- | --- | --- | --- | --- |
| F1 | 667.659 | F4 | -845.465 | -177.807 |
| F2 | 668.925 | F2 | -845.174 | -176.248 |
| F3 | 668.924 | F2 | -845.174 | -176.250 |
| F4 | 667.625 | F4 | -845.465 | -177.840 |
| Se1 | 57.651 | Se1 | -99.023 | -41.372 |

### SiF4, a competing phase

Within 0.02 Å its space group is I-43m, and its cell of 5 atoms has these vectors in Å, which fix x, y and z: a₁ = (-2.6078, 2.6078, 2.6078); a₂ = (2.6078, -2.6078, 2.6078); a₃ = (2.6078, 2.6078, -2.6078). Each atom's number in VASP's tables for this cell (a supercell has its own), its site and its fractional coordinates are:

```
  1 F1    0.65391 0.00000 0.00000
  2 F1    0.34609 0.34609 0.34609
  3 F1    0.00000 0.65391 0.00000
  4 F1    0.00000 0.00000 0.65391
  5 Si1   0.00000 0.00000 0.00000
```

| Site | Atoms in the cell | Neighbours (within 1.2 times either atom's nearest, as they are or scaled by covalent radii, with no atom but hydrogen between; a cation among anions lists only those) |
| --- | --- | --- |
| F1 | 4 | 1 Si at 1.56 Å |
| Si1 | 1 | 4 F at 1.56 Å |

The ground state in r²SCAN, on a 6×6×6 mesh, where the highest filled level is at -3.8968 and the lowest empty one at 4.9769 eV. Its core levels, by atom, are:

```
       N       E                     dE             d eps       ncg     rms          rms(c)
DAV:   7    -0.380373232388E+02   -0.77910E-06   -0.91484E-07  1104   0.131E-02
   1 F= -.38037323E+02 E0= -.38037323E+02  d E =-.942021E-27

the core state eigenenergies are
   1-  1s   -670.1395
   2-  1s   -670.1395
   3-  1s   -670.1395
   4-  1s   -670.1395
   5-  1s  -1808.2191  2s   -142.6416  2p    -98.3123
```

The ground state in LAK, on a 6×6×6 mesh, where the highest filled level is at -3.9177 and the lowest empty one at 4.7328 eV. Its core levels, by atom, are:

```
       N       E                     dE             d eps       ncg     rms          rms(c)
DAV:   9    -0.267837950229E+02   -0.85811E-07   -0.99827E-08   944   0.355E-03
   1 F= -.26783795E+02 E0= -.26783795E+02  d E =-.164202E-15

the core state eigenenergies are
   1-  1s   -671.1561
   2-  1s   -671.1561
   3-  1s   -671.1561
   4-  1s   -671.1561
   5-  1s  -1811.3255  2s   -144.9253  2p   -100.2380
```

A level's depth is the highest filled level less its own energy:

| Site | Shell | Depth in r²SCAN (eV) | Depth in LAK (eV) |
| --- | --- | --- | --- |
| F1 | 1s | 666.243 | 667.238 |
| Si1 | 2p | 94.415 | 96.320 |

Its holes are made in a supercell of 40 atoms, in which a hole's images lie at least 9.0 Å away. The electron leaves the cell, whose charge a uniform background cancels.

The charge's images are screened by the electrons' permittivity, which r²SCAN gives, for independent particles and at zero frequency, as:

```
  frequency dependent      REAL DIELECTRIC FUNCTION (independent particle, no local field effects) density-density
     E(ev)        X           Y           Z
  ------------------------------------------------
    0.000000    1.759526    1.759526    1.759526
```

Only the diagonal is shown and used.

With it, Ewald's sum for a point charge in this supercell gives 1.428 eV, which the images have taken off the hole's energy and is added back.

A hole in F1's 1s shell, on a 3×3×3 mesh. The settings with the hole are below, and then the last cycles without it and with it.

```
ENCUT = 450
LREAL = Auto
NBANDS = 136
ISMEAR = 0
SIGMA = 0.03
METAGGA = R2SCAN
ICORELEVEL = 2
CLNT = 1
CLN = 1
CLL = 0
CLZ = 1
NELECT = 256.0

       N       E                     dE             d eps       ncg     rms          rms(c)
DAV:   6    -0.302403131028E+03   -0.66502E-04   -0.43281E-04  1664   0.706E-02    0.809E-02
DAV:   7    -0.302403166726E+03   -0.35698E-04   -0.50228E-05   936   0.399E-02
   1 F= -.30240317E+03 E0= -.30240317E+03  d E =-.634057E-25
the core state eigenenergies are
   1-  1s   -670.8439

       N       E                     dE             d eps       ncg     rms          rms(c)
DAV:  12    -0.476428278660E+03   -0.95918E-05   -0.51464E-04  1584   0.121E-01    0.419E-02
DAV:  13    -0.476428283826E+03   -0.51665E-05   -0.83015E-05  1272   0.442E-02
   1 F= -.47642828E+03 E0= -.47642828E+03  d E =-.448673E-32
```

VASP's list of core levels for the supercell without the hole has it at -670.8439 eV. So the hole adds (-476.428) − (-302.403) + (-670.844) + 1.428 = -843.441 eV to the level's depth.

A hole in Si1's 2p shell, on a 3×3×3 mesh. The settings with the hole are below, and then the last cycles without it and with it.

```
ENCUT = 450
LREAL = Auto
NBANDS = 136
ISMEAR = 0
SIGMA = 0.03
METAGGA = R2SCAN
ICORELEVEL = 2
CLNT = 2
CLN = 2
CLL = 1
CLZ = 1
NELECT = 256.0

       N       E                     dE             d eps       ncg     rms          rms(c)
DAV:   5    -0.302368522329E+03    0.29336E-03   -0.18780E-03  1152   0.142E-01    0.409E-02
DAV:   6    -0.302368562028E+03   -0.39699E-04   -0.21566E-04   904   0.493E-02
   1 F= -.30236856E+03 E0= -.30236856E+03  d E =-.339148E-24
the core state eigenenergies are
  33-  1s  -1808.7489  2s   -143.1786  2p    -98.8490

       N       E                     dE             d eps       ncg     rms          rms(c)
DAV:  12    -0.315949984859E+03   -0.13879E-03   -0.12429E-04   816   0.455E-02    0.224E-02
DAV:  13    -0.315949975447E+03    0.94121E-05   -0.21375E-05   600   0.325E-02
   1 F= -.31594998E+03 E0= -.31594998E+03  d E =-.109118E-31
```

VASP's list of core levels for the supercell without the hole has it at -98.8490 eV. So the hole adds (-315.950) − (-302.369) + (-98.849) + 1.428 = -111.003 eV to the level's depth.

| Site | Depth (eV) | Hole taken from | What it adds (eV) | Sum (eV) |
| --- | --- | --- | --- | --- |
| F1 | 666.243 | F1 | -843.441 | -177.199 |
| Si1 | 94.415 | Si1 | -111.003 | -16.587 |

### Shifts

The mean of F's sums in YSiF7, weighted by atoms, is -177.621 eV. So F1's line lies at -178.374 − (-177.621) = -0.75 eV from it. The column without the hole is the same difference of the depths alone, and the error bar is how much that changes in LAK.

| Element | Reference | Mean of its sums (eV) |
| --- | --- | --- |
| F | YSiF7 | -177.621 |
| Si | YSiF7 | -15.953 |
| Se | SeF4 | -41.372 |
| Y | YSiF7 | -145.911 |

| Line | Phase | Site | Atoms | Reference | Shift (eV) | That shell's level, without the hole (eV) | Own hole |
| --- | --- | --- | --- | --- | --- | --- | --- |
| F 1s | F2-1 | F1 | 1 | YSiF7 | -0.75 ± 0.01 | +0.24 | no |
| F 1s | F2-1 | F2 | 1 | YSiF7 | +0.57 ± 0.06 | +0.56 | no |
| F 1s | F2-1 | F3 | 1 | YSiF7 | +0.15 ± 0.05 | +1.19 | yes |
| F 1s | F2-1 | F4 | 1 | YSiF7 | +0.58 ± 0.06 | +0.57 | no |
| F 1s | F2-1 | F5 | 1 | YSiF7 | +2.15 ± 0.07 | +1.89 | yes |
| F 1s | F2-1 | F6 | 1 | YSiF7 | +0.75 ± 0.07 | +0.74 | no |
| F 1s | F2-1 | F7 | 1 | YSiF7 | +1.62 ± 0.07 | +2.38 | no |
| F 1s | F2-1 | F8 | 1 | YSiF7 | -0.56 ± 0.05 | +0.43 | no |
| F 1s | F2-1 | F9 | 1 | YSiF7 | +1.72 ± 0.06 | +2.48 | yes |
| F 1s | F2-1 | F10 | 1 | YSiF7 | +1.48 ± 0.07 | +2.25 | no |
| F 1s | F2-1 | F11 | 1 | YSiF7 | +0.26 ± 0.03 | +0.47 | yes |
| F 1s | F2-1 | F12 | 1 | YSiF7 | +1.92 ± 0.04 | +1.48 | yes |
| F 1s | F2-1 | F13 | 1 | YSiF7 | -0.60 ± 0.03 | +0.39 | yes |
| F 1s | F2-1 | F14 | 1 | YSiF7 | +0.75 ± 0.07 | +0.74 | no |
| F 1s | F2-1 | F15 | 1 | YSiF7 | +1.93 ± 0.06 | +1.49 | no |
| F 1s | F2-1 | F16 | 1 | YSiF7 | +1.56 ± 0.07 | +2.32 | no |
| F 1s | F2-1 | F17 | 1 | YSiF7 | +1.30 ± 0.06 | +2.07 | no |
| F 1s | F2-1 | F18 | 1 | YSiF7 | -1.20 ± 0.01 | -0.65 | yes |
| F 1s | F2-1 | F19 | 1 | YSiF7 | +1.30 ± 0.08 | +2.07 | no |
| F 1s | F2-1 | F20 | 1 | YSiF7 | +0.55 ± 0.04 | +1.60 | no |
| F 1s | F2-1 | F21 | 1 | YSiF7 | +0.84 ± 0.06 | +0.83 | yes |
| F 1s | F2-1 | F22 | 1 | YSiF7 | +0.80 ± 0.06 | +0.79 | no |
| F 1s | F2-1 | F23 | 1 | YSiF7 | +0.81 ± 0.06 | +0.80 | no |
| F 1s | F2-1 | F24 | 1 | YSiF7 | +0.87 ± 0.07 | +0.86 | no |
| F 1s | F2-1 | F25 | 1 | YSiF7 | -0.57 ± 0.03 | -0.02 | no |
| F 1s | F2-1 | F26 | 1 | YSiF7 | +0.59 ± 0.06 | +0.58 | no |
| F 1s | F2-1 | F27 | 1 | YSiF7 | -0.51 ± 0.03 | +0.48 | no |
| F 1s | F2-1 | F28 | 1 | YSiF7 | +0.45 ± 0.05 | +1.49 | no |
| F 1s | F2-1 | F29 | 1 | YSiF7 | +0.22 ± 0.04 | +0.43 | no |
| F 1s | F2-1 | F30 | 1 | YSiF7 | +2.22 ± 0.07 | +1.78 | no |
| F 1s | YSiF7 | F1 | 4 | YSiF7 | +0.16 ± 0.01 | +0.06 | no |
| F 1s | YSiF7 | F2 | 4 | YSiF7 | +0.25 ± 0.01 | +0.16 | no |
| F 1s | YSiF7 | F3 | 4 | YSiF7 | +0.24 ± <0.01 | +0.21 | no |
| F 1s | YSiF7 | F4 | 4 | YSiF7 | +0.19 ± 0.01 | +0.10 | yes |
| F 1s | YSiF7 | F5 | 4 | YSiF7 | +0.25 ± <0.01 | +0.22 | yes |
| F 1s | YSiF7 | F6 | 4 | YSiF7 | +0.16 ± 0.01 | +0.06 | no |
| F 1s | YSiF7 | F7 | 4 | YSiF7 | -1.26 ± 0.04 | -0.80 | yes |
| F 1s | SeF4 | F1 | 4 | YSiF7 | -0.19 ± 0.04 | +1.19 | no |
| F 1s | SeF4 | F2 | 4 | YSiF7 | +1.37 ± 0.08 | +2.46 | yes |
| F 1s | SeF4 | F3 | 4 | YSiF7 | +1.37 ± 0.09 | +2.46 | no |
| F 1s | SeF4 | F4 | 4 | YSiF7 | -0.22 ± 0.05 | +1.16 | yes |
| F 1s | SiF4 | F1 | 4 | YSiF7 | +0.42 ± 0.02 | -0.23 | yes |
| Si 2p | F2-1 | Si1 | 1 | YSiF7 | +0.28 ± 0.06 | +0.35 | yes |
| Si 2p | F2-1 | Si2 | 1 | YSiF7 | +0.37 ± 0.06 | +0.44 | no |
| Si 2p | F2-1 | Si3 | 1 | YSiF7 | +0.94 ± 0.07 | +0.43 | yes |
| Si 2p | SiF4 | Si1 | 1 | YSiF7 | -0.63 ± 0.03 | -1.42 | yes |
| Se 3d | F2-1 | Se1 | 1 | SeF4 | +0.11 ± 0.01 | -0.11 | no |
| Se 3d | F2-1 | Se2 | 1 | SeF4 | -0.14 ± 0.02 | -0.36 | yes |
| Se 3d | F2-1 | Se3 | 1 | SeF4 | +0.35 ± 0.02 | -0.02 | yes |
| Y 3d | F2-1 | Y1 | 1 | YSiF7 | +0.35 ± 0.07 | +0.51 | yes |
| Y 3d | F2-1 | Y2 | 1 | YSiF7 | +0.47 ± 0.10 | +0.66 | yes |

The spacing of two elements' lines needs no valence top, and no correction for images while both holes stay compact, so its change from a competing phase is the surer mark. Its error bar is how much the same change, taken from the depths alone, differs in LAK.

| Lines | Phase | Competing phase | Difference of the mean sums (eV) | The same in the competing phase (eV) | Change (eV) |
| --- | --- | --- | --- | --- | --- |
| Si 2p − F 1s | F2-1 | YSiF7 | 161.495 | 161.668 | -0.17 ± 0.01 |
| Si 2p − F 1s | F2-1 | SiF4 | 161.495 | 160.611 | +0.88 ± 0.01 |
| Se 3d − F 1s | F2-1 | SeF4 | 135.652 | 135.664 | -0.01 ± <0.01 |
| Y 3d − F 1s | F2-1 | YSiF7 | 31.415 | 31.710 | -0.29 ± 0.03 |
| Y 3d − Si 2p | F2-1 | YSiF7 | -130.079 | -129.958 | -0.12 ± 0.02 |

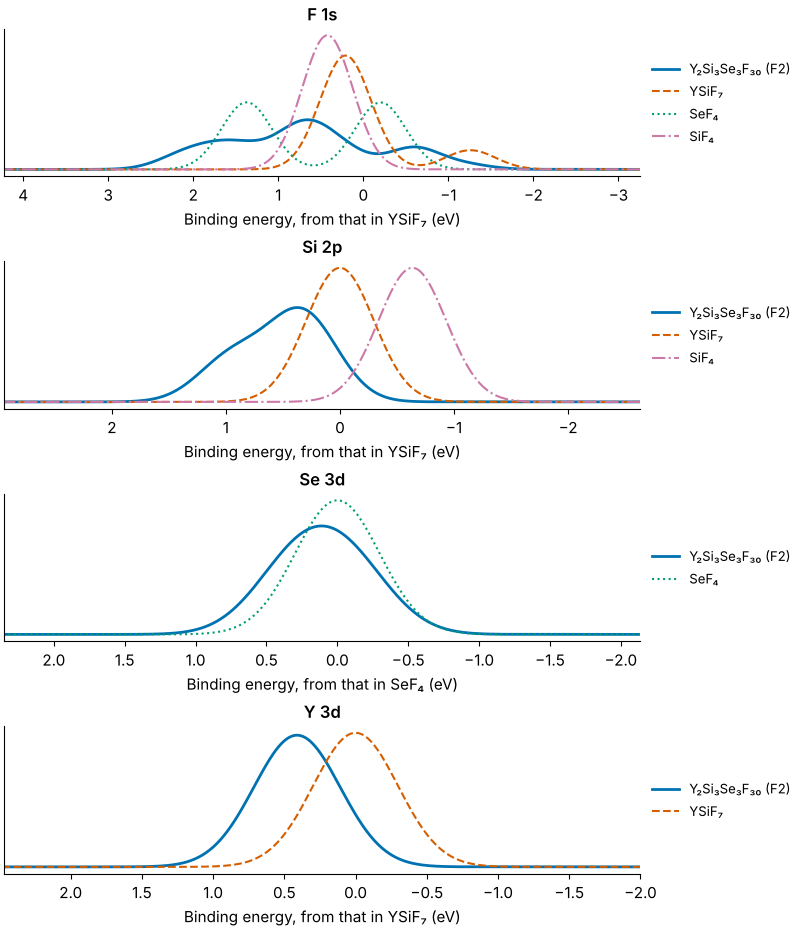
The core-level photoemission lines of Y2Si3Se3F30 (F2) and of its competing phases, with a core hole, in r²SCAN. Each crystal's energies are counted from its own valence top, or Fermi level if it has no gap, so unless both are metals, an offset between two crystals' lines includes the difference between those zeros. Each panel's zero is the mean line of the phase that its axis names. Lines are drawn 0.7 eV wide, without spin–orbit partners or satellites.

### Wall times

Each is the whole time from the start to the converged result. Like runs can differ several times over from one machine to another.

```
VASP, r²SCAN, core levels, Y2Si3Se3F30 (F2-1), 38 atoms, 500 eV, 4×3×2 k-points: 8.0 min on 16 virtual CPU cores (AMD EPYC)
VASP, LAK, core levels, Y2Si3Se3F30 (F2-1), 38 atoms, 500 eV, 4×3×2 k-points: 7.1 min on 16 virtual CPU cores (AMD EPYC)
VASP, r²SCAN, permittivity, Y2Si3Se3F30 (F2-1), 38 atoms, 450 eV, 4×3×2 k-points: 10.1 min on 16 virtual CPU cores (AMD EPYC)
VASP, r²SCAN, ground state, a hole in F3's 1s and its K edge, Y2Si3Se3F30 (F2-1), 76 atoms, 450 eV, 2×2×2 k-points, then 900 bands on 3×3×2: 12.6 min on 60 virtual CPU cores (Intel(R) Xeon(R) Processor)
VASP, r²SCAN, ground state, a hole in F5's 1s and its K edge, Y2Si3Se3F30 (F2-1), 76 atoms, 450 eV, 2×2×2 k-points, then 900 bands on 3×3×2: 10.8 min on 60 virtual CPU cores (Intel(R) Xeon(R) Processor)
VASP, r²SCAN, ground state, a hole in F9's 1s and its K edge, Y2Si3Se3F30 (F2-1), 76 atoms, 450 eV, 2×2×2 k-points, then 900 bands on 3×3×2: 14.2 min on 60 virtual CPU cores (Intel(R) Xeon(R) Processor)
VASP, r²SCAN, ground state, a hole in F11's 1s and its K edge, Y2Si3Se3F30 (F2-1), 76 atoms, 450 eV, 2×2×2 k-points, then 900 bands on 3×3×2: 8.6 min on 60 virtual CPU cores (Intel(R) Xeon(R) Processor)
VASP, r²SCAN, ground state, a hole in F12's 1s and its K edge, Y2Si3Se3F30 (F2-1), 76 atoms, 450 eV, 2×2×2 k-points, then 900 bands on 3×3×2: 5.4 min on 60 virtual CPU cores (AMD EPYC)
VASP, r²SCAN, ground state, a hole in F13's 1s and its K edge, Y2Si3Se3F30 (F2-1), 76 atoms, 450 eV, 2×2×2 k-points, then 900 bands on 3×3×2: 10.4 min on 60 virtual CPU cores (Intel(R) Xeon(R) Processor)
VASP, r²SCAN, ground state, a hole in F18's 1s and its K edge, Y2Si3Se3F30 (F2-1), 76 atoms, 450 eV, 2×2×2 k-points, then 900 bands on 3×3×2: 5.5 min on 60 virtual CPU cores (AMD EPYC)
VASP, r²SCAN, ground state, a hole in F21's 1s and its K edge, Y2Si3Se3F30 (F2-1), 76 atoms, 450 eV, 2×2×2 k-points, then 900 bands on 3×3×2: 18.1 min on 60 virtual CPU cores (AMD EPYC)
VASP, r²SCAN, ground state and a hole in Si1's 2p, Y2Si3Se3F30 (F2-1), 76 atoms, 450 eV, 2×2×2 k-points: 12.1 min on 16 virtual CPU cores (Intel(R) Xeon(R) Processor)
VASP, r²SCAN, ground state and a hole in Si3's 2p, Y2Si3Se3F30 (F2-1), 76 atoms, 450 eV, 2×2×2 k-points: 10.7 min on 16 virtual CPU cores (AMD EPYC)
VASP, r²SCAN, ground state and a hole in Se2's 3d, Y2Si3Se3F30 (F2-1), 76 atoms, 450 eV, 2×2×2 k-points: 12.0 min on 16 virtual CPU cores (AMD EPYC)
VASP, r²SCAN, ground state and a hole in Se3's 3d, Y2Si3Se3F30 (F2-1), 76 atoms, 450 eV, 2×2×2 k-points: 10.7 min on 16 virtual CPU cores (AMD EPYC)
VASP, r²SCAN, ground state and a hole in Y1's 3d, Y2Si3Se3F30 (F2-1), 76 atoms, 450 eV, 2×2×2 k-points: 11.1 min on 16 virtual CPU cores (Intel(R) Xeon(R) Processor)
VASP, r²SCAN, ground state and a hole in Y2's 3d, Y2Si3Se3F30 (F2-1), 76 atoms, 450 eV, 2×2×2 k-points: 13.0 min on 16 virtual CPU cores (AMD EPYC)
VASP, r²SCAN, core levels, YSiF7, 36 atoms, 500 eV, 5×3×3 k-points: 6.1 min on 16 virtual CPU cores (AMD EPYC)
VASP, LAK, core levels, YSiF7, 36 atoms, 500 eV, 5×3×3 k-points: 5.2 min on 16 virtual CPU cores (Intel(R) Xeon(R) Processor)
VASP, r²SCAN, permittivity, YSiF7, 36 atoms, 450 eV, 4×3×2 k-points: 4.0 min on 16 virtual CPU cores (Intel(R) Xeon(R) Processor)
VASP, r²SCAN, ground state, a hole in F4's 1s and its K edge, YSiF7, 72 atoms, 450 eV, 2×2×2 k-points, then 780 bands on 3×3×3: 13.5 min on 60 virtual CPU cores (AMD EPYC)
VASP, r²SCAN, ground state, a hole in F5's 1s and its K edge, YSiF7, 72 atoms, 450 eV, 2×2×2 k-points, then 780 bands on 3×3×3: 8.6 min on 60 virtual CPU cores (Intel(R) Xeon(R) Processor)
VASP, r²SCAN, ground state, a hole in F7's 1s and its K edge, YSiF7, 72 atoms, 450 eV, 2×2×2 k-points, then 780 bands on 3×3×3: 7.2 min on 60 virtual CPU cores (Intel(R) Xeon(R) Processor)
VASP, r²SCAN, ground state and a hole in Si1's 2p, YSiF7, 72 atoms, 450 eV, 2×2×2 k-points: 9.3 min on 16 virtual CPU cores (AMD EPYC)
VASP, r²SCAN, ground state and a hole in Y1's 3d, YSiF7, 72 atoms, 450 eV, 2×2×2 k-points: 7.3 min on 16 virtual CPU cores (AMD EPYC)
VASP, r²SCAN, core levels, SeF4, 20 atoms, 500 eV, 5×4×2 k-points: 1.8 min on 16 virtual CPU cores (AMD EPYC)
VASP, LAK, core levels, SeF4, 20 atoms, 500 eV, 5×4×2 k-points: 1.6 min on 16 virtual CPU cores (AMD EPYC)
VASP, r²SCAN, permittivity, SeF4, 20 atoms, 450 eV, 5×4×2 k-points: 2.9 min on 16 virtual CPU cores (AMD EPYC)
VASP, r²SCAN, ground state, a hole in F2's 1s and its K edge, SeF4, 80 atoms, 450 eV, 2×2×2 k-points, then 960 bands on 3×3×2: 15.8 min on 60 virtual CPU cores (AMD EPYC)
VASP, r²SCAN, ground state, a hole in F4's 1s and its K edge, SeF4, 80 atoms, 450 eV, 2×2×2 k-points, then 960 bands on 3×3×2: 22.5 min on 60 virtual CPU cores (AMD EPYC)
VASP, r²SCAN, ground state and a hole in Se1's 3d, SeF4, 80 atoms, 450 eV, 2×2×2 k-points: 12.4 min on 16 virtual CPU cores (AMD EPYC)
VASP, r²SCAN, core levels, SiF4, 5 atoms, 500 eV, 6×6×6 k-points: 0.23 min on 16 virtual CPU cores (AMD EPYC)
VASP, LAK, core levels, SiF4, 5 atoms, 500 eV, 6×6×6 k-points: 0.42 min on 16 virtual CPU cores (AMD EPYC)
VASP, r²SCAN, permittivity, SiF4, 5 atoms, 450 eV, 6×6×6 k-points: 0.25 min on 16 virtual CPU cores (AMD EPYC)
VASP, r²SCAN, ground state, a hole in F1's 1s and its K edge, SiF4, 40 atoms, 450 eV, 3×3×3 k-points, then 464 bands on 4×4×4: 14.5 min on 16 virtual CPU cores (AMD EPYC)
VASP, r²SCAN, ground state and a hole in Si1's 2p, SiF4, 40 atoms, 450 eV, 3×3×3 k-points: 2.4 min on 16 virtual CPU cores (AMD EPYC)
```

Further known sources of error: a numerical error that none of the above covers.

## Valence photoemission of Y2Si3Se3F30, polymorph F2

An X-ray ejects a valence electron from close to a nucleus, where its orbital is much as in the free atom. So the spectrum is the density of filled states, with each element's s, p, d and f parts weighted by that atomic shell's cross-section: I(E) = Σ (σ/s) × D(E), with s the share that is explained below. The weights fall at different rates as the photons harden, so two photon energies tell the orbitals apart.

The states are from r²SCAN, at a cutoff of 500 eV, on the structure that r²SCAN+rVV10 relaxed, and are repeated in LAK, a meta-GGA of another design, for an error bar. Their energies are Kohn–Sham levels, which put localised bands at too small a binding energy. Spin–orbit splitting, satellites, lifetimes and the angle of emission are left out. Spectra are broadened to 0.6 eV at half height.

A cross-section is for a whole electron, while D(E) counts only the part of each state that lies inside the atoms' spheres. So each cross-section is divided by the share of the free atom's orbital that lies inside the same sphere. That is rough where the share is small, as for a cation's empty outer shells.

Nothing bound by more than 34 eV is shown.

Ordering of polymorph F2: F2-1, P1, 38 atoms, standing for orderings with 100% of the polymorph's weight at 300 K.

For reference, YSiF7, SeF4 and SiF4 are relaxed in the same way and put through the same calculation. They made up the lowest mixture of competing phases at 0 K in the learned potential of the structure search. DFT may favour another mixture, so a sample that split could hold other phases, with other spectra.

The cross-sections are calculated for free atoms in their ground configurations, in the Hartree–Fock–Slater model, without relativity. For each electron of a shell l they are σ = (4π²αω/3)[l R(l − 1)² + (l + 1) R(l + 1)²]/(2l + 1), with R the radial dipole integral to the continuum. Each orbital is given the cross-section of the element's outermost shell of that kind. Where the filled s or p shell beneath is in the valence too, states within 6 eV of that deep band's peak are given the deep shell's cross-section instead. A d or f part with no such shell in the valence is mostly the neighbours' tails, and gets no weight.

| Shell | Level in the free atom (eV) | Barns per electron at 1.5 keV | Barns per electron at 6 keV | Radius set for the sphere (Å) | Share inside it |
| --- | --- | --- | --- | --- | --- |
| F 2s | -35.9 | 1400 | 29.8 | 0.85 | 0.908 |
| F 2p | -17.0 | 126 | 0.679 | 0.85 | 0.846 |
| Si 3s | -13.6 | 538 | 16.4 | 1.11 | 0.571 |
| Si 3p | -6.5 | 92.5 | 0.771 | 1.11 | 0.358 |
| Se 4s | -20.4 | 1070 | 63.6 | 1.2 | 0.805 |
| Se 4p | -9.6 | 695 | 18 | 1.2 | 0.602 |
| Y 5p | -3.1 | 89.2 | 2.83 | 1.45 | 0.0513 |
| Y 4p | -32.6 | 2000 | 63.6 | 1.45 | 0.981 |
| Y 4d | -5.6 | 428 | 3.37 | 1.45 | 0.743 |
| Y 5s | -5.5 | 206 | 13 | 1.45 | 0.189 |

### Y2Si3Se3F30, polymorph F2, ordering F2-1

In r²SCAN, on a 5×4×3 mesh, the highest filled level is at -1.8591 eV. The settings and the last cycles are below, and then, as a sample of VASP's projections, those of the highest filled band at the first k-point. The atoms are 30 F, 3 Si, 3 Se, 2 Y, in that order.

```
ENCUT = 500
ISMEAR = 0
SIGMA = 0.03
METAGGA = R2SCAN
LORBIT = 1
RWIGS = 0.85 1.11 1.2 1.45

       N       E                     dE             d eps       ncg     rms          rms(c)
DAV:  10    -0.316395434202E+03    0.39505E-04   -0.54931E-05  7656   0.388E-02    0.102E-02
DAV:  11    -0.316395434841E+03   -0.63891E-06   -0.22158E-05  6640   0.331E-02
   1 F= -.31639543E+03 E0= -.31639543E+03  d E =-.333033E-15

band   131 # energy   -1.85908869 # occ.  2.00000000
ion      s     py     pz     px    dxy    dyz    dz2    dxz  x2-y2  fy3x2   fxyz   fyz2    fz3   fxz2   fzx2    fx3    tot
    1  0.000  0.074  0.003  0.072  0.000  0.000  0.000  0.000  0.000  0.000  0.000  0.000  0.000  0.000  0.000  0.000  0.149
    2  0.000  0.003  0.000  0.000  0.000  0.000  0.000  0.000  0.000  0.000  0.000  0.000  0.000  0.000  0.000  0.000  0.003
    3  0.000  0.019  0.077  0.001  0.000  0.000  0.000  0.000  0.000  0.000  0.000  0.000  0.000  0.000  0.000  0.000  0.097
    4  0.000  0.000  0.000  0.000  0.000  0.000  0.000  0.000  0.000  0.000  0.000  0.000  0.000  0.000  0.000  0.000  0.001
    5  0.000  0.000  0.000  0.000  0.000  0.000  0.000  0.000  0.000  0.000  0.000  0.000  0.000  0.000  0.000  0.000  0.000
    6  0.000  0.000  0.001  0.000  0.000  0.000  0.000  0.000  0.000  0.000  0.000  0.000  0.000  0.000  0.000  0.000  0.001
    7  0.000  0.001  0.000  0.008  0.000  0.000  0.000  0.000  0.000  0.000  0.000  0.000  0.000  0.000  0.000  0.000  0.009
    8  0.000  0.001  0.001  0.000  0.000  0.000  0.000  0.000  0.000  0.000  0.000  0.000  0.000  0.000  0.000  0.000  0.003
    9  0.000  0.000  0.000  0.000  0.000  0.000  0.000  0.000  0.000  0.000  0.000  0.000  0.000  0.000  0.000  0.000  0.000
   10  0.000  0.002  0.006  0.008  0.000  0.000  0.000  0.000  0.000  0.000  0.000  0.000  0.000  0.000  0.000  0.000  0.016
   11  0.000  0.022  0.001  0.003  0.000  0.000  0.000  0.000  0.000  0.000  0.000  0.000  0.000  0.000  0.000  0.000  0.026
   12  0.000  0.000  0.000  0.000  0.000  0.000  0.000  0.000  0.000  0.000  0.000  0.000  0.000  0.000  0.000  0.000  0.000
   13  0.000  0.000  0.001  0.001  0.000  0.000  0.000  0.000  0.000  0.000  0.000  0.000  0.000  0.000  0.000  0.000  0.001
   14  0.000  0.001  0.005  0.003  0.000  0.000  0.000  0.000  0.000  0.000  0.000  0.000  0.000  0.000  0.000  0.000  0.009
   15  0.000  0.000  0.000  0.000  0.000  0.000  0.000  0.000  0.000  0.000  0.000  0.000  0.000  0.000  0.000  0.000  0.000
   16  0.000  0.000  0.000  0.000  0.000  0.000  0.000  0.000  0.000  0.000  0.000  0.000  0.000  0.000  0.000  0.000  0.000
   17  0.000  0.000  0.003  0.009  0.000  0.000  0.000  0.000  0.000  0.000  0.000  0.000  0.000  0.000  0.000  0.000  0.013
   18  0.000  0.000  0.051  0.015  0.000  0.000  0.000  0.000  0.000  0.000  0.000  0.000  0.000  0.000  0.000  0.000  0.067
   19  0.000  0.004  0.020  0.004  0.000  0.000  0.000  0.000  0.000  0.000  0.000  0.000  0.000  0.000  0.000  0.000  0.028
   20  0.000  0.000  0.001  0.000  0.000  0.000  0.000  0.000  0.000  0.000  0.000  0.000  0.000  0.000  0.000  0.000  0.001
   21  0.000  0.000  0.000  0.000  0.000  0.000  0.000  0.000  0.000  0.000  0.000  0.000  0.000  0.000  0.000  0.000  0.000
   22  0.000  0.000  0.000  0.000  0.000  0.000  0.000  0.000  0.000  0.000  0.000  0.000  0.000  0.000  0.000  0.000  0.000
   23  0.000  0.000  0.000  0.001  0.000  0.000  0.000  0.000  0.000  0.000  0.000  0.000  0.000  0.000  0.000  0.000  0.001
   24  0.000  0.001  0.002  0.001  0.000  0.000  0.000  0.000  0.000  0.000  0.000  0.000  0.000  0.000  0.000  0.000  0.004
   25  0.000  0.001  0.045  0.044  0.000  0.000  0.000  0.000  0.000  0.000  0.000  0.000  0.000  0.000  0.000  0.000  0.090
   26  0.000  0.001  0.000  0.000  0.000  0.000  0.000  0.000  0.000  0.000  0.000  0.000  0.000  0.000  0.000  0.000  0.001
   27  0.000  0.029  0.008  0.047  0.000  0.000  0.000  0.000  0.000  0.000  0.000  0.000  0.000  0.000  0.000  0.000  0.084
   28  0.000  0.017  0.030  0.005  0.000  0.000  0.000  0.000  0.000  0.000  0.000  0.000  0.000  0.000  0.000  0.000  0.052
   29  0.000  0.000  0.000  0.001  0.000  0.000  0.000  0.000  0.000  0.000  0.000  0.000  0.000  0.000  0.000  0.000  0.001
   30  0.000  0.000  0.001  0.000  0.000  0.000  0.000  0.000  0.000  0.000  0.000  0.000  0.000  0.000  0.000  0.000  0.001
   31  0.000  0.000  0.000  0.000  0.000  0.000  0.000  0.000  0.000  0.000  0.000  0.000  0.000  0.000  0.000  0.000  0.000
   32  0.000  0.000  0.000  0.000  0.000  0.000  0.000  0.000  0.000  0.000  0.000  0.000  0.000  0.000  0.000  0.000  0.001
   33  0.000  0.000  0.000  0.000  0.000  0.000  0.000  0.000  0.000  0.000  0.000  0.000  0.000  0.000  0.000  0.000  0.000
   34  0.034  0.000  0.006  0.017  0.000  0.001  0.000  0.000  0.001  0.000  0.000  0.000  0.000  0.000  0.000  0.000  0.061
   35  0.060  0.000  0.033  0.010  0.002  0.001  0.000  0.003  0.000  0.000  0.000  0.000  0.000  0.000  0.000  0.000  0.110
   36  0.000  0.000  0.000  0.000  0.000  0.000  0.000  0.000  0.000  0.000  0.000  0.000  0.000  0.000  0.000  0.000  0.001
   37  0.000  0.000  0.000  0.000  0.000  0.000  0.000  0.000  0.000  0.000  0.000  0.000  0.000  0.000  0.000  0.000  0.002
   38  0.000  0.000  0.000  0.000  0.001  0.000  0.000  0.000  0.000  0.000  0.000  0.000  0.000  0.000  0.000  0.000  0.003
tot    0.096  0.177  0.295  0.252  0.003  0.003  0.001  0.004  0.001  0.001  0.000  0.001  0.000  0.000  0.001  0.000  0.836
```

In LAK, on a 5×4×3 mesh, the highest filled level is at -1.7862 eV. The settings and the last cycles are below, and then, as a sample of VASP's projections, those of the highest filled band at the first k-point. The atoms are 30 F, 3 Si, 3 Se, 2 Y, in that order.

```
ENCUT = 500
ISMEAR = 0
SIGMA = 0.03
METAGGA = LAK
LORBIT = 1
RWIGS = 0.85 1.11 1.2 1.45

       N       E                     dE             d eps       ncg     rms          rms(c)
DAV:   9    -0.910574178886E+02   -0.72952E-04   -0.39393E-05  7208   0.837E-02    0.983E-03
DAV:  10    -0.910574378061E+02   -0.19918E-04   -0.12687E-04 10664   0.471E-02
   1 F= -.91057438E+02 E0= -.91057438E+02  d E =-.883602E-17

band   131 # energy   -1.78622384 # occ.  2.00000000
ion      s     py     pz     px    dxy    dyz    dz2    dxz  x2-y2  fy3x2   fxyz   fyz2    fz3   fxz2   fzx2    fx3    tot
    1  0.000  0.075  0.003  0.074  0.000  0.000  0.000  0.000  0.000  0.000  0.000  0.000  0.000  0.000  0.000  0.000  0.152
    2  0.000  0.002  0.000  0.000  0.000  0.000  0.000  0.000  0.000  0.000  0.000  0.000  0.000  0.000  0.000  0.000  0.003
    3  0.000  0.019  0.076  0.001  0.000  0.000  0.000  0.000  0.000  0.000  0.000  0.000  0.000  0.000  0.000  0.000  0.097
    4  0.000  0.000  0.000  0.000  0.000  0.000  0.000  0.000  0.000  0.000  0.000  0.000  0.000  0.000  0.000  0.000  0.001
    5  0.000  0.000  0.000  0.000  0.000  0.000  0.000  0.000  0.000  0.000  0.000  0.000  0.000  0.000  0.000  0.000  0.000
    6  0.000  0.000  0.001  0.000  0.000  0.000  0.000  0.000  0.000  0.000  0.000  0.000  0.000  0.000  0.000  0.000  0.001
    7  0.000  0.001  0.000  0.009  0.000  0.000  0.000  0.000  0.000  0.000  0.000  0.000  0.000  0.000  0.000  0.000  0.010
    8  0.000  0.001  0.001  0.000  0.000  0.000  0.000  0.000  0.000  0.000  0.000  0.000  0.000  0.000  0.000  0.000  0.002
    9  0.000  0.000  0.000  0.000  0.000  0.000  0.000  0.000  0.000  0.000  0.000  0.000  0.000  0.000  0.000  0.000  0.000
   10  0.000  0.002  0.006  0.008  0.000  0.000  0.000  0.000  0.000  0.000  0.000  0.000  0.000  0.000  0.000  0.000  0.017
   11  0.000  0.022  0.001  0.003  0.000  0.000  0.000  0.000  0.000  0.000  0.000  0.000  0.000  0.000  0.000  0.000  0.026
   12  0.000  0.000  0.000  0.000  0.000  0.000  0.000  0.000  0.000  0.000  0.000  0.000  0.000  0.000  0.000  0.000  0.000
   13  0.000  0.000  0.000  0.001  0.000  0.000  0.000  0.000  0.000  0.000  0.000  0.000  0.000  0.000  0.000  0.000  0.001
   14  0.000  0.001  0.005  0.003  0.000  0.000  0.000  0.000  0.000  0.000  0.000  0.000  0.000  0.000  0.000  0.000  0.009
   15  0.000  0.000  0.000  0.000  0.000  0.000  0.000  0.000  0.000  0.000  0.000  0.000  0.000  0.000  0.000  0.000  0.000
   16  0.000  0.000  0.000  0.000  0.000  0.000  0.000  0.000  0.000  0.000  0.000  0.000  0.000  0.000  0.000  0.000  0.000
   17  0.000  0.000  0.004  0.009  0.000  0.000  0.000  0.000  0.000  0.000  0.000  0.000  0.000  0.000  0.000  0.000  0.014
   18  0.000  0.000  0.044  0.013  0.000  0.000  0.000  0.000  0.000  0.000  0.000  0.000  0.000  0.000  0.000  0.000  0.057
   19  0.000  0.004  0.020  0.004  0.000  0.000  0.000  0.000  0.000  0.000  0.000  0.000  0.000  0.000  0.000  0.000  0.028
   20  0.000  0.000  0.001  0.000  0.000  0.000  0.000  0.000  0.000  0.000  0.000  0.000  0.000  0.000  0.000  0.000  0.001
   21  0.000  0.000  0.000  0.000  0.000  0.000  0.000  0.000  0.000  0.000  0.000  0.000  0.000  0.000  0.000  0.000  0.000
   22  0.000  0.000  0.000  0.000  0.000  0.000  0.000  0.000  0.000  0.000  0.000  0.000  0.000  0.000  0.000  0.000  0.000
   23  0.000  0.000  0.000  0.001  0.000  0.000  0.000  0.000  0.000  0.000  0.000  0.000  0.000  0.000  0.000  0.000  0.001
   24  0.000  0.001  0.002  0.001  0.000  0.000  0.000  0.000  0.000  0.000  0.000  0.000  0.000  0.000  0.000  0.000  0.004
   25  0.000  0.001  0.042  0.042  0.000  0.000  0.000  0.000  0.000  0.000  0.000  0.000  0.000  0.000  0.000  0.000  0.085
   26  0.000  0.001  0.000  0.000  0.000  0.000  0.000  0.000  0.000  0.000  0.000  0.000  0.000  0.000  0.000  0.000  0.001
   27  0.000  0.030  0.009  0.047  0.000  0.000  0.000  0.000  0.000  0.000  0.000  0.000  0.000  0.000  0.000  0.000  0.085
   28  0.000  0.017  0.030  0.005  0.000  0.000  0.000  0.000  0.000  0.000  0.000  0.000  0.000  0.000  0.000  0.000  0.052
   29  0.000  0.000  0.000  0.000  0.000  0.000  0.000  0.000  0.000  0.000  0.000  0.000  0.000  0.000  0.000  0.000  0.001
   30  0.000  0.000  0.001  0.000  0.000  0.000  0.000  0.000  0.000  0.000  0.000  0.000  0.000  0.000  0.000  0.000  0.001
   31  0.000  0.000  0.000  0.000  0.000  0.000  0.000  0.000  0.000  0.000  0.000  0.000  0.000  0.000  0.000  0.000  0.000
   32  0.000  0.000  0.000  0.000  0.000  0.000  0.000  0.000  0.000  0.000  0.000  0.000  0.000  0.000  0.000  0.000  0.001
   33  0.000  0.000  0.000  0.000  0.000  0.000  0.000  0.000  0.000  0.000  0.000  0.000  0.000  0.000  0.000  0.000  0.000
   34  0.036  0.000  0.006  0.018  0.000  0.001  0.000  0.000  0.001  0.000  0.000  0.000  0.000  0.000  0.000  0.000  0.065
   35  0.063  0.000  0.036  0.010  0.002  0.001  0.000  0.003  0.000  0.000  0.000  0.000  0.000  0.000  0.000  0.000  0.116
   36  0.000  0.000  0.000  0.000  0.000  0.000  0.000  0.000  0.000  0.000  0.000  0.000  0.000  0.000  0.000  0.000  0.000
   37  0.000  0.000  0.000  0.000  0.000  0.000  0.000  0.000  0.000  0.000  0.000  0.000  0.000  0.000  0.000  0.000  0.001
   38  0.000  0.000  0.000  0.000  0.001  0.000  0.000  0.000  0.000  0.000  0.000  0.000  0.000  0.000  0.000  0.000  0.003
tot    0.101  0.178  0.288  0.252  0.003  0.003  0.001  0.004  0.001  0.001  0.000  0.001  0.000  0.000  0.001  0.000  0.834
```

The filled states of r²SCAN, per eV and atom, summed from VASP's projections with a Gaussian of standard deviation 0.15 eV, and the two spectra in barns per eV and atom, are below. Rows with next to no filled states are left out.

| Binding energy (eV) | F s | F p | Si s | Si p | Si d | Si f | Se s | Se p | Se d | Se f | Y p | Y d | At 1.5 keV | At 6 keV |
| --- | --- | --- | --- | --- | --- | --- | --- | --- | --- | --- | --- | --- | --- | --- |
| -0.4 | 0.000 | 0.002 | 0.000 | 0.000 | 0.000 | 0.000 | 0.000 | 0.000 | 0.000 | 0.000 | 0.000 | 0.000 | 6.89 | 0.221 |
| -0.2 | 0.000 | 0.035 | 0.000 | 0.000 | 0.000 | 0.000 | 0.005 | 0.003 | 0.000 | 0.000 | 0.000 | 0.000 | 19.3 | 0.607 |
| 0.0 | 0.000 | 0.098 | 0.000 | 0.000 | 0.000 | 0.000 | 0.013 | 0.009 | 0.001 | 0.000 | 0.000 | 0.000 | 34.6 | 1.03 |
| 0.2 | 0.000 | 0.110 | 0.000 | 0.000 | 0.000 | 0.000 | 0.010 | 0.007 | 0.001 | 0.000 | 0.000 | 0.001 | 50.6 | 1.3 |
| 0.4 | 0.000 | 0.269 | 0.000 | 0.000 | 0.000 | 0.000 | 0.013 | 0.011 | 0.002 | 0.000 | 0.001 | 0.002 | 72.9 | 1.53 |
| 0.6 | 0.001 | 0.440 | 0.000 | 0.000 | 0.000 | 0.000 | 0.014 | 0.012 | 0.002 | 0.000 | 0.001 | 0.003 | 98.8 | 1.65 |
| 0.8 | 0.001 | 0.673 | 0.000 | 0.000 | 0.000 | 0.001 | 0.007 | 0.007 | 0.001 | 0.000 | 0.002 | 0.004 | 120 | 1.55 |
| 1.0 | 0.001 | 0.823 | 0.000 | 0.001 | 0.001 | 0.001 | 0.005 | 0.005 | 0.001 | 0.000 | 0.002 | 0.005 | 129 | 1.35 |
| 1.2 | 0.001 | 0.682 | 0.000 | 0.001 | 0.001 | 0.002 | 0.003 | 0.003 | 0.001 | 0.000 | 0.003 | 0.005 | 129 | 1.17 |
| 1.4 | 0.001 | 0.772 | 0.000 | 0.001 | 0.001 | 0.004 | 0.001 | 0.002 | 0.001 | 0.001 | 0.003 | 0.006 | 133 | 1.11 |
| 1.6 | 0.001 | 0.895 | 0.000 | 0.001 | 0.002 | 0.005 | 0.001 | 0.002 | 0.001 | 0.001 | 0.003 | 0.007 | 145 | 1.16 |
| 1.8 | 0.001 | 0.927 | 0.000 | 0.001 | 0.002 | 0.004 | 0.001 | 0.002 | 0.002 | 0.003 | 0.003 | 0.008 | 154 | 1.24 |
| 2.0 | 0.002 | 0.968 | 0.000 | 0.001 | 0.003 | 0.005 | 0.001 | 0.003 | 0.002 | 0.004 | 0.003 | 0.008 | 158 | 1.29 |
| 2.2 | 0.001 | 0.959 | 0.000 | 0.001 | 0.003 | 0.006 | 0.002 | 0.004 | 0.004 | 0.004 | 0.003 | 0.008 | 153 | 1.28 |
| 2.4 | 0.001 | 0.794 | 0.000 | 0.001 | 0.004 | 0.004 | 0.002 | 0.005 | 0.005 | 0.004 | 0.003 | 0.007 | 136 | 1.18 |
| 2.6 | 0.001 | 0.615 | 0.000 | 0.001 | 0.006 | 0.002 | 0.001 | 0.005 | 0.006 | 0.004 | 0.002 | 0.005 | 117 | 1.03 |
| 2.8 | 0.001 | 0.559 | 0.000 | 0.001 | 0.012 | 0.001 | 0.001 | 0.004 | 0.006 | 0.004 | 0.002 | 0.004 | 110 | 0.936 |
| 3.0 | 0.002 | 0.680 | 0.000 | 0.001 | 0.024 | 0.001 | 0.001 | 0.003 | 0.007 | 0.003 | 0.002 | 0.005 | 118 | 0.965 |
| 3.2 | 0.002 | 0.836 | 0.000 | 0.002 | 0.029 | 0.001 | 0.001 | 0.002 | 0.010 | 0.003 | 0.003 | 0.006 | 130 | 1.05 |
| 3.4 | 0.002 | 0.803 | 0.000 | 0.002 | 0.025 | 0.001 | 0.001 | 0.002 | 0.010 | 0.003 | 0.003 | 0.007 | 131 | 1.07 |
| 3.6 | 0.002 | 0.739 | 0.000 | 0.002 | 0.020 | 0.001 | 0.001 | 0.003 | 0.011 | 0.003 | 0.002 | 0.006 | 119 | 0.976 |
| 3.8 | 0.002 | 0.596 | 0.000 | 0.002 | 0.016 | 0.001 | 0.000 | 0.002 | 0.008 | 0.002 | 0.002 | 0.005 | 90.9 | 0.747 |
| 4.0 | 0.001 | 0.273 | 0.000 | 0.001 | 0.008 | 0.000 | 0.000 | 0.001 | 0.003 | 0.001 | 0.001 | 0.003 | 54.8 | 0.452 |
| 4.2 | 0.000 | 0.049 | 0.000 | 0.001 | 0.001 | 0.000 | 0.000 | 0.000 | 0.000 | 0.000 | 0.000 | 0.001 | 31.7 | 0.291 |
| 4.4 | 0.003 | 0.086 | 0.000 | 0.012 | 0.000 | 0.000 | 0.000 | 0.001 | 0.000 | 0.000 | 0.000 | 0.001 | 38.1 | 0.416 |
| 4.6 | 0.009 | 0.266 | 0.000 | 0.039 | 0.001 | 0.000 | 0.001 | 0.003 | 0.001 | 0.000 | 0.001 | 0.002 | 66.3 | 0.766 |
| 4.8 | 0.012 | 0.394 | 0.000 | 0.061 | 0.002 | 0.001 | 0.001 | 0.005 | 0.001 | 0.000 | 0.002 | 0.003 | 94.4 | 1.18 |
| 5.0 | 0.011 | 0.380 | 0.001 | 0.055 | 0.002 | 0.001 | 0.002 | 0.013 | 0.001 | 0.000 | 0.002 | 0.004 | 111 | 1.59 |
| 5.2 | 0.009 | 0.342 | 0.001 | 0.041 | 0.002 | 0.001 | 0.003 | 0.031 | 0.002 | 0.000 | 0.002 | 0.004 | 121 | 2.04 |
| 5.4 | 0.008 | 0.267 | 0.001 | 0.022 | 0.001 | 0.000 | 0.004 | 0.048 | 0.002 | 0.000 | 0.001 | 0.002 | 130 | 2.49 |
| 5.6 | 0.009 | 0.238 | 0.001 | 0.008 | 0.001 | 0.000 | 0.003 | 0.072 | 0.003 | 0.000 | 0.000 | 0.001 | 143 | 2.94 |
| 5.8 | 0.013 | 0.256 | 0.001 | 0.003 | 0.000 | 0.000 | 0.002 | 0.087 | 0.004 | 0.000 | 0.000 | 0.001 | 156 | 3.26 |
| 6.0 | 0.016 | 0.269 | 0.001 | 0.002 | 0.000 | 0.000 | 0.000 | 0.093 | 0.005 | 0.001 | 0.000 | 0.001 | 152 | 3.16 |
| 6.2 | 0.013 | 0.210 | 0.002 | 0.001 | 0.000 | 0.000 | 0.000 | 0.070 | 0.004 | 0.001 | 0.000 | 0.000 | 119 | 2.46 |
| 6.4 | 0.005 | 0.089 | 0.001 | 0.001 | 0.000 | 0.000 | 0.000 | 0.029 | 0.002 | 0.000 | 0.000 | 0.000 | 74 | 1.53 |
| 6.6 | 0.002 | 0.021 | 0.004 | 0.000 | 0.000 | 0.000 | 0.000 | 0.003 | 0.000 | 0.000 | 0.000 | 0.000 | 54.5 | 1.18 |
| 6.8 | 0.012 | 0.109 | 0.038 | 0.000 | 0.000 | 0.000 | 0.000 | 0.002 | 0.000 | 0.000 | 0.001 | 0.001 | 73.5 | 1.65 |
| 7.0 | 0.022 | 0.200 | 0.069 | 0.001 | 0.000 | 0.001 | 0.000 | 0.004 | 0.000 | 0.000 | 0.002 | 0.002 | 88 | 2 |
| 7.2 | 0.009 | 0.092 | 0.032 | 0.000 | 0.000 | 0.000 | 0.000 | 0.002 | 0.000 | 0.000 | 0.001 | 0.001 | 64 | 1.45 |
| 7.4 | 0.001 | 0.013 | 0.005 | 0.000 | 0.000 | 0.000 | 0.000 | 0.000 | 0.000 | 0.000 | 0.000 | 0.000 | 27.1 | 0.618 |
| 7.6 | 0.000 | 0.001 | 0.000 | 0.000 | 0.000 | 0.000 | 0.000 | 0.000 | 0.000 | 0.000 | 0.000 | 0.000 | 6.73 | 0.154 |
| 11.2 | 0.000 | 0.000 | 0.000 | 0.000 | 0.000 | 0.000 | 0.001 | 0.000 | 0.000 | 0.000 | 0.000 | 0.000 | 18.8 | 0.911 |
| 11.4 | 0.005 | 0.006 | 0.000 | 0.000 | 0.000 | 0.000 | 0.018 | 0.000 | 0.000 | 0.000 | 0.000 | 0.000 | 65.1 | 3.14 |
| 11.6 | 0.023 | 0.028 | 0.000 | 0.000 | 0.000 | 0.000 | 0.079 | 0.000 | 0.000 | 0.000 | 0.000 | 0.000 | 140 | 6.78 |
| 11.8 | 0.041 | 0.049 | 0.000 | 0.000 | 0.000 | 0.000 | 0.138 | 0.000 | 0.000 | 0.000 | 0.000 | 0.000 | 196 | 9.49 |
| 12.0 | 0.038 | 0.046 | 0.000 | 0.000 | 0.000 | 0.000 | 0.129 | 0.000 | 0.000 | 0.000 | 0.000 | 0.000 | 175 | 8.44 |
| 12.2 | 0.008 | 0.010 | 0.000 | 0.000 | 0.000 | 0.000 | 0.028 | 0.000 | 0.000 | 0.000 | 0.000 | 0.000 | 93.4 | 4.51 |
| 12.4 | 0.000 | 0.000 | 0.000 | 0.000 | 0.000 | 0.000 | 0.001 | 0.000 | 0.000 | 0.000 | 0.000 | 0.000 | 28.5 | 1.38 |
| 18.0 | 0.001 | 0.000 | 0.000 | 0.000 | 0.000 | 0.000 | 0.000 | 0.000 | 0.000 | 0.000 | 0.001 | 0.000 | 34.6 | 1.02 |
| 18.2 | 0.010 | 0.000 | 0.000 | 0.000 | 0.000 | 0.000 | 0.000 | 0.000 | 0.000 | 0.000 | 0.028 | 0.000 | 100 | 2.97 |
| 18.4 | 0.034 | 0.001 | 0.000 | 0.000 | 0.000 | 0.000 | 0.000 | 0.000 | 0.000 | 0.000 | 0.093 | 0.000 | 173 | 5.14 |
| 18.6 | 0.023 | 0.001 | 0.000 | 0.000 | 0.000 | 0.000 | 0.000 | 0.000 | 0.000 | 0.000 | 0.072 | 0.000 | 219 | 6.57 |
| 18.8 | 0.023 | 0.001 | 0.000 | 0.000 | 0.000 | 0.000 | 0.000 | 0.000 | 0.000 | 0.000 | 0.105 | 0.000 | 288 | 8.77 |
| 19.0 | 0.024 | 0.001 | 0.000 | 0.000 | 0.000 | 0.000 | 0.000 | 0.000 | 0.000 | 0.000 | 0.150 | 0.000 | 439 | 13.6 |
| 19.2 | 0.033 | 0.004 | 0.000 | 0.001 | 0.000 | 0.000 | 0.000 | 0.000 | 0.000 | 0.000 | 0.347 | 0.000 | 608 | 18.9 |
| 19.4 | 0.031 | 0.004 | 0.000 | 0.001 | 0.000 | 0.000 | 0.000 | 0.000 | 0.000 | 0.000 | 0.388 | 0.000 | 582 | 18.2 |
| 19.6 | 0.007 | 0.001 | 0.000 | 0.000 | 0.000 | 0.000 | 0.000 | 0.000 | 0.000 | 0.000 | 0.101 | 0.000 | 336 | 10.5 |
| 19.8 | 0.000 | 0.000 | 0.000 | 0.000 | 0.000 | 0.000 | 0.000 | 0.000 | 0.000 | 0.000 | 0.005 | 0.000 | 111 | 3.46 |
| 20.8 | 0.002 | 0.000 | 0.000 | 0.000 | 0.000 | 0.000 | 0.000 | 0.000 | 0.000 | 0.000 | 0.000 | 0.000 | 31.6 | 0.725 |
| 21.0 | 0.039 | 0.000 | 0.000 | 0.000 | 0.000 | 0.000 | 0.000 | 0.000 | 0.000 | 0.000 | 0.006 | 0.000 | 87.6 | 2 |
| 21.2 | 0.106 | 0.000 | 0.000 | 0.000 | 0.000 | 0.000 | 0.000 | 0.000 | 0.000 | 0.000 | 0.015 | 0.001 | 153 | 3.47 |
| 21.4 | 0.093 | 0.000 | 0.000 | 0.000 | 0.000 | 0.000 | 0.000 | 0.000 | 0.000 | 0.000 | 0.010 | 0.001 | 222 | 4.97 |
| 21.6 | 0.171 | 0.001 | 0.000 | 0.000 | 0.001 | 0.000 | 0.000 | 0.001 | 0.001 | 0.000 | 0.010 | 0.001 | 348 | 7.68 |
| 21.8 | 0.347 | 0.001 | 0.000 | 0.001 | 0.004 | 0.000 | 0.001 | 0.001 | 0.001 | 0.000 | 0.016 | 0.001 | 525 | 11.5 |
| 22.0 | 0.454 | 0.002 | 0.000 | 0.001 | 0.007 | 0.000 | 0.000 | 0.001 | 0.001 | 0.000 | 0.022 | 0.001 | 648 | 14.2 |
| 22.2 | 0.397 | 0.002 | 0.000 | 0.003 | 0.006 | 0.001 | 0.000 | 0.000 | 0.000 | 0.000 | 0.023 | 0.001 | 670 | 14.7 |
| 22.4 | 0.381 | 0.003 | 0.000 | 0.007 | 0.004 | 0.001 | 0.000 | 0.000 | 0.000 | 0.000 | 0.019 | 0.001 | 671 | 14.7 |
| 22.6 | 0.410 | 0.003 | 0.000 | 0.010 | 0.002 | 0.002 | 0.000 | 0.002 | 0.001 | 0.000 | 0.017 | 0.000 | 721 | 15.8 |
| 22.8 | 0.532 | 0.005 | 0.000 | 0.012 | 0.001 | 0.002 | 0.001 | 0.006 | 0.003 | 0.001 | 0.025 | 0.000 | 774 | 16.9 |
| 23.0 | 0.483 | 0.004 | 0.000 | 0.009 | 0.001 | 0.001 | 0.001 | 0.008 | 0.004 | 0.001 | 0.021 | 0.000 | 728 | 15.9 |
| 23.2 | 0.320 | 0.004 | 0.000 | 0.006 | 0.002 | 0.001 | 0.001 | 0.007 | 0.004 | 0.001 | 0.006 | 0.000 | 620 | 13.4 |
| 23.4 | 0.335 | 0.006 | 0.001 | 0.011 | 0.006 | 0.001 | 0.000 | 0.005 | 0.003 | 0.001 | 0.001 | 0.000 | 587 | 12.6 |
| 23.6 | 0.401 | 0.007 | 0.004 | 0.010 | 0.006 | 0.001 | 0.000 | 0.007 | 0.004 | 0.001 | 0.001 | 0.000 | 636 | 13.6 |
| 23.8 | 0.495 | 0.008 | 0.013 | 0.006 | 0.003 | 0.001 | 0.000 | 0.010 | 0.005 | 0.001 | 0.004 | 0.000 | 638 | 13.7 |
| 24.0 | 0.333 | 0.006 | 0.012 | 0.002 | 0.001 | 0.000 | 0.000 | 0.007 | 0.004 | 0.001 | 0.005 | 0.000 | 482 | 10.4 |
| 24.2 | 0.069 | 0.001 | 0.004 | 0.000 | 0.000 | 0.000 | 0.000 | 0.001 | 0.001 | 0.000 | 0.001 | 0.000 | 269 | 5.85 |
| 24.4 | 0.078 | 0.002 | 0.008 | 0.000 | 0.000 | 0.001 | 0.000 | 0.000 | 0.000 | 0.000 | 0.000 | 0.000 | 170 | 3.76 |
| 24.6 | 0.106 | 0.003 | 0.010 | 0.000 | 0.000 | 0.002 | 0.002 | 0.001 | 0.000 | 0.000 | 0.000 | 0.000 | 172 | 4 |
| 24.8 | 0.103 | 0.004 | 0.002 | 0.000 | 0.000 | 0.000 | 0.013 | 0.003 | 0.000 | 0.001 | 0.000 | 0.000 | 207 | 5.12 |
| 25.0 | 0.147 | 0.005 | 0.000 | 0.000 | 0.000 | 0.000 | 0.023 | 0.006 | 0.000 | 0.001 | 0.000 | 0.000 | 251 | 6.42 |
| 25.2 | 0.187 | 0.007 | 0.000 | 0.000 | 0.000 | 0.000 | 0.031 | 0.007 | 0.000 | 0.001 | 0.000 | 0.000 | 253 | 6.54 |
| 25.4 | 0.102 | 0.004 | 0.000 | 0.000 | 0.000 | 0.000 | 0.017 | 0.004 | 0.000 | 0.001 | 0.000 | 0.000 | 176 | 4.57 |
| 25.6 | 0.013 | 0.001 | 0.000 | 0.000 | 0.000 | 0.000 | 0.002 | 0.001 | 0.000 | 0.000 | 0.000 | 0.000 | 75.7 | 1.96 |

The peaks at 1.5 keV are below. A peak's place in LAK is the energy that has the same share of the electrons above it.

| Phase | Binding energy (eV) | In LAK (eV) | Height (b/eV per atom) | Made of |
| --- | --- | --- | --- | --- |
| F2-1 | 2.0 ± 0.1 | 2.1 | 158 | F p 88% |
| F2-1 | 3.3 ± 0.1 | 3.4 | 132 | F p 87% |
| F2-1 | 5.9 ± 0.1 | 6.0 | 158 | Se p 61%, F p 23%, F s 13% |
| F2-1 | 7.0 ± 0.1 | 7.1 | 88 | Si s 47%, F s 24%, F p 22% |
| F2-1 | 11.9 ± <0.1 | 11.9 | 197 | Se s 72%, F s 25% |
| F2-1 | 19.3 ± 0.2 | 19.5 | 630 | Y p 93% |
| F2-1 | 22.8 ± 0.7 | 23.5 | 774 | F s 93% |
| F2-1 | 23.7 ± 0.7 | 24.4 | 653 | F s 96% |
| F2-1 | 25.1 ± 0.6 | 25.7 | 262 | F s 86%, Se s 12% |

### YSiF7, a competing phase

In r²SCAN, on a 5×4×3 mesh, the highest filled level is at -1.1822 eV. The settings and the last cycles are below, and then, as a sample of VASP's projections, those of the highest filled band at the first k-point. The atoms are 28 F, 4 Si, 4 Y, in that order.

```
ENCUT = 500
ISMEAR = 0
SIGMA = 0.03
METAGGA = R2SCAN
LORBIT = 1
RWIGS = 0.85 1.11 1.45

       N       E                     dE             d eps       ncg     rms          rms(c)
DAV:   6    -0.343541933040E+03   -0.91124E-04   -0.54827E-04 10036   0.977E-02    0.687E-02
DAV:   7    -0.343541962977E+03   -0.29937E-04   -0.30274E-05  4588   0.460E-02
   1 F= -.34354196E+03 E0= -.34354196E+03  d E =-.158405E-13

band   128 # energy   -1.19124455 # occ.  2.00000000
ion      s     py     pz     px    dxy    dyz    dz2    dxz  x2-y2  fy3x2   fxyz   fyz2    fz3   fxz2   fzx2    fx3    tot
    1  0.000  0.010  0.001  0.001  0.000  0.000  0.000  0.000  0.000  0.000  0.000  0.000  0.000  0.000  0.000  0.000  0.012
    2  0.000  0.010  0.001  0.001  0.000  0.000  0.000  0.000  0.000  0.000  0.000  0.000  0.000  0.000  0.000  0.000  0.012
    3  0.000  0.010  0.001  0.001  0.000  0.000  0.000  0.000  0.000  0.000  0.000  0.000  0.000  0.000  0.000  0.000  0.012
    4  0.000  0.010  0.001  0.001  0.000  0.000  0.000  0.000  0.000  0.000  0.000  0.000  0.000  0.000  0.000  0.000  0.012
    5  0.000  0.000  0.002  0.000  0.000  0.000  0.000  0.000  0.000  0.000  0.000  0.000  0.000  0.000  0.000  0.000  0.002
    6  0.000  0.000  0.002  0.000  0.000  0.000  0.000  0.000  0.000  0.000  0.000  0.000  0.000  0.000  0.000  0.000  0.002
    7  0.000  0.000  0.002  0.000  0.000  0.000  0.000  0.000  0.000  0.000  0.000  0.000  0.000  0.000  0.000  0.000  0.002
    8  0.000  0.000  0.002  0.000  0.000  0.000  0.000  0.000  0.000  0.000  0.000  0.000  0.000  0.000  0.000  0.000  0.002
    9  0.000  0.002  0.000  0.005  0.000  0.000  0.000  0.000  0.000  0.000  0.000  0.000  0.000  0.000  0.000  0.000  0.007
   10  0.000  0.002  0.000  0.005  0.000  0.000  0.000  0.000  0.000  0.000  0.000  0.000  0.000  0.000  0.000  0.000  0.007
   11  0.000  0.002  0.000  0.005  0.000  0.000  0.000  0.000  0.000  0.000  0.000  0.000  0.000  0.000  0.000  0.000  0.007
   12  0.000  0.002  0.000  0.005  0.000  0.000  0.000  0.000  0.000  0.000  0.000  0.000  0.000  0.000  0.000  0.000  0.007
   13  0.000  0.000  0.000  0.000  0.000  0.000  0.000  0.000  0.000  0.000  0.000  0.000  0.000  0.000  0.000  0.000  0.000
   14  0.000  0.000  0.000  0.000  0.000  0.000  0.000  0.000  0.000  0.000  0.000  0.000  0.000  0.000  0.000  0.000  0.000
   15  0.000  0.000  0.000  0.000  0.000  0.000  0.000  0.000  0.000  0.000  0.000  0.000  0.000  0.000  0.000  0.000  0.000
   16  0.000  0.000  0.000  0.000  0.000  0.000  0.000  0.000  0.000  0.000  0.000  0.000  0.000  0.000  0.000  0.000  0.000
   17  0.000  0.001  0.001  0.001  0.000  0.000  0.000  0.000  0.000  0.000  0.000  0.000  0.000  0.000  0.000  0.000  0.002
   18  0.000  0.001  0.001  0.001  0.000  0.000  0.000  0.000  0.000  0.000  0.000  0.000  0.000  0.000  0.000  0.000  0.002
   19  0.000  0.001  0.001  0.001  0.000  0.000  0.000  0.000  0.000  0.000  0.000  0.000  0.000  0.000  0.000  0.000  0.002
   20  0.000  0.001  0.001  0.001  0.000  0.000  0.000  0.000  0.000  0.000  0.000  0.000  0.000  0.000  0.000  0.000  0.002
   21  0.000  0.018  0.001  0.000  0.000  0.000  0.000  0.000  0.000  0.000  0.000  0.000  0.000  0.000  0.000  0.000  0.018
   22  0.000  0.018  0.001  0.000  0.000  0.000  0.000  0.000  0.000  0.000  0.000  0.000  0.000  0.000  0.000  0.000  0.018
   23  0.000  0.018  0.001  0.000  0.000  0.000  0.000  0.000  0.000  0.000  0.000  0.000  0.000  0.000  0.000  0.000  0.018
   24  0.000  0.018  0.001  0.000  0.000  0.000  0.000  0.000  0.000  0.000  0.000  0.000  0.000  0.000  0.000  0.000  0.018
   25  0.000  0.101  0.028  0.030  0.000  0.000  0.000  0.000  0.000  0.000  0.000  0.000  0.000  0.000  0.000  0.000  0.159
   26  0.000  0.101  0.028  0.030  0.000  0.000  0.000  0.000  0.000  0.000  0.000  0.000  0.000  0.000  0.000  0.000  0.159
   27  0.000  0.101  0.028  0.030  0.000  0.000  0.000  0.000  0.000  0.000  0.000  0.000  0.000  0.000  0.000  0.000  0.159
   28  0.000  0.101  0.028  0.030  0.000  0.000  0.000  0.000  0.000  0.000  0.000  0.000  0.000  0.000  0.000  0.000  0.159
   29  0.000  0.000  0.000  0.000  0.000  0.000  0.000  0.000  0.000  0.000  0.000  0.000  0.000  0.000  0.000  0.000  0.000
   30  0.000  0.000  0.000  0.000  0.000  0.000  0.000  0.000  0.000  0.000  0.000  0.000  0.000  0.000  0.000  0.000  0.000
   31  0.000  0.000  0.000  0.000  0.000  0.000  0.000  0.000  0.000  0.000  0.000  0.000  0.000  0.000  0.000  0.000  0.000
   32  0.000  0.000  0.000  0.000  0.000  0.000  0.000  0.000  0.000  0.000  0.000  0.000  0.000  0.000  0.000  0.000  0.000
   33  0.000  0.000  0.000  0.000  0.000  0.000  0.000  0.000  0.000  0.000  0.000  0.000  0.000  0.000  0.000  0.000  0.002
   34  0.000  0.000  0.000  0.000  0.000  0.000  0.000  0.000  0.000  0.000  0.000  0.000  0.000  0.000  0.000  0.000  0.002
   35  0.000  0.000  0.000  0.000  0.000  0.000  0.000  0.000  0.000  0.000  0.000  0.000  0.000  0.000  0.000  0.000  0.002
   36  0.000  0.000  0.000  0.000  0.000  0.000  0.000  0.000  0.000  0.000  0.000  0.000  0.000  0.000  0.000  0.000  0.002
tot    0.001  0.527  0.129  0.151  0.000  0.001  0.001  0.000  0.000  0.000  0.001  0.000  0.000  0.000  0.001  0.002  0.815
```

In LAK, on a 5×4×3 mesh, the highest filled level is at -1.1634 eV. The settings and the last cycles are below, and then, as a sample of VASP's projections, those of the highest filled band at the first k-point. The atoms are 28 F, 4 Si, 4 Y, in that order.

```
ENCUT = 500
ISMEAR = 0
SIGMA = 0.03
METAGGA = LAK
LORBIT = 1
RWIGS = 0.85 1.11 1.45

       N       E                     dE             d eps       ncg     rms          rms(c)
DAV:   7    -0.132040149444E+03   -0.14435E-03   -0.71005E-05  5532   0.651E-02    0.190E-02
DAV:   8    -0.132040115016E+03    0.34428E-04   -0.49969E-05  4996   0.317E-02
   1 F= -.13204012E+03 E0= -.13204012E+03  d E =-.460739E-27

band   128 # energy   -1.17254492 # occ.  2.00000000
ion      s     py     pz     px    dxy    dyz    dz2    dxz  x2-y2  fy3x2   fxyz   fyz2    fz3   fxz2   fzx2    fx3    tot
    1  0.000  0.010  0.001  0.001  0.000  0.000  0.000  0.000  0.000  0.000  0.000  0.000  0.000  0.000  0.000  0.000  0.012
    2  0.000  0.010  0.001  0.001  0.000  0.000  0.000  0.000  0.000  0.000  0.000  0.000  0.000  0.000  0.000  0.000  0.012
    3  0.000  0.010  0.001  0.001  0.000  0.000  0.000  0.000  0.000  0.000  0.000  0.000  0.000  0.000  0.000  0.000  0.012
    4  0.000  0.010  0.001  0.001  0.000  0.000  0.000  0.000  0.000  0.000  0.000  0.000  0.000  0.000  0.000  0.000  0.012
    5  0.000  0.000  0.002  0.000  0.000  0.000  0.000  0.000  0.000  0.000  0.000  0.000  0.000  0.000  0.000  0.000  0.002
    6  0.000  0.000  0.002  0.000  0.000  0.000  0.000  0.000  0.000  0.000  0.000  0.000  0.000  0.000  0.000  0.000  0.002
    7  0.000  0.000  0.002  0.000  0.000  0.000  0.000  0.000  0.000  0.000  0.000  0.000  0.000  0.000  0.000  0.000  0.002
    8  0.000  0.000  0.002  0.000  0.000  0.000  0.000  0.000  0.000  0.000  0.000  0.000  0.000  0.000  0.000  0.000  0.002
    9  0.000  0.002  0.000  0.005  0.000  0.000  0.000  0.000  0.000  0.000  0.000  0.000  0.000  0.000  0.000  0.000  0.007
   10  0.000  0.002  0.000  0.005  0.000  0.000  0.000  0.000  0.000  0.000  0.000  0.000  0.000  0.000  0.000  0.000  0.007
   11  0.000  0.002  0.000  0.005  0.000  0.000  0.000  0.000  0.000  0.000  0.000  0.000  0.000  0.000  0.000  0.000  0.007
   12  0.000  0.002  0.000  0.005  0.000  0.000  0.000  0.000  0.000  0.000  0.000  0.000  0.000  0.000  0.000  0.000  0.007
   13  0.000  0.000  0.000  0.000  0.000  0.000  0.000  0.000  0.000  0.000  0.000  0.000  0.000  0.000  0.000  0.000  0.000
   14  0.000  0.000  0.000  0.000  0.000  0.000  0.000  0.000  0.000  0.000  0.000  0.000  0.000  0.000  0.000  0.000  0.000
   15  0.000  0.000  0.000  0.000  0.000  0.000  0.000  0.000  0.000  0.000  0.000  0.000  0.000  0.000  0.000  0.000  0.000
   16  0.000  0.000  0.000  0.000  0.000  0.000  0.000  0.000  0.000  0.000  0.000  0.000  0.000  0.000  0.000  0.000  0.000
   17  0.000  0.001  0.001  0.001  0.000  0.000  0.000  0.000  0.000  0.000  0.000  0.000  0.000  0.000  0.000  0.000  0.002
   18  0.000  0.001  0.001  0.001  0.000  0.000  0.000  0.000  0.000  0.000  0.000  0.000  0.000  0.000  0.000  0.000  0.002
   19  0.000  0.001  0.001  0.001  0.000  0.000  0.000  0.000  0.000  0.000  0.000  0.000  0.000  0.000  0.000  0.000  0.002
   20  0.000  0.001  0.001  0.001  0.000  0.000  0.000  0.000  0.000  0.000  0.000  0.000  0.000  0.000  0.000  0.000  0.002
   21  0.000  0.017  0.001  0.000  0.000  0.000  0.000  0.000  0.000  0.000  0.000  0.000  0.000  0.000  0.000  0.000  0.018
   22  0.000  0.017  0.001  0.000  0.000  0.000  0.000  0.000  0.000  0.000  0.000  0.000  0.000  0.000  0.000  0.000  0.018
   23  0.000  0.017  0.001  0.000  0.000  0.000  0.000  0.000  0.000  0.000  0.000  0.000  0.000  0.000  0.000  0.000  0.018
   24  0.000  0.017  0.001  0.000  0.000  0.000  0.000  0.000  0.000  0.000  0.000  0.000  0.000  0.000  0.000  0.000  0.018
   25  0.000  0.101  0.028  0.031  0.000  0.000  0.000  0.000  0.000  0.000  0.000  0.000  0.000  0.000  0.000  0.000  0.159
   26  0.000  0.101  0.028  0.031  0.000  0.000  0.000  0.000  0.000  0.000  0.000  0.000  0.000  0.000  0.000  0.000  0.159
   27  0.000  0.101  0.028  0.031  0.000  0.000  0.000  0.000  0.000  0.000  0.000  0.000  0.000  0.000  0.000  0.000  0.159
   28  0.000  0.101  0.028  0.031  0.000  0.000  0.000  0.000  0.000  0.000  0.000  0.000  0.000  0.000  0.000  0.000  0.159
   29  0.000  0.000  0.000  0.000  0.000  0.000  0.000  0.000  0.000  0.000  0.000  0.000  0.000  0.000  0.000  0.000  0.000
   30  0.000  0.000  0.000  0.000  0.000  0.000  0.000  0.000  0.000  0.000  0.000  0.000  0.000  0.000  0.000  0.000  0.000
   31  0.000  0.000  0.000  0.000  0.000  0.000  0.000  0.000  0.000  0.000  0.000  0.000  0.000  0.000  0.000  0.000  0.000
   32  0.000  0.000  0.000  0.000  0.000  0.000  0.000  0.000  0.000  0.000  0.000  0.000  0.000  0.000  0.000  0.000  0.000
   33  0.000  0.000  0.000  0.000  0.000  0.000  0.000  0.000  0.000  0.000  0.000  0.000  0.000  0.000  0.000  0.000  0.002
   34  0.000  0.000  0.000  0.000  0.000  0.000  0.000  0.000  0.000  0.000  0.000  0.000  0.000  0.000  0.000  0.000  0.002
   35  0.000  0.000  0.000  0.000  0.000  0.000  0.000  0.000  0.000  0.000  0.000  0.000  0.000  0.000  0.000  0.000  0.002
   36  0.000  0.000  0.000  0.000  0.000  0.000  0.000  0.000  0.000  0.000  0.000  0.000  0.000  0.000  0.000  0.000  0.002
tot    0.001  0.524  0.128  0.153  0.000  0.001  0.001  0.000  0.000  0.000  0.001  0.000  0.000  0.000  0.001  0.002  0.814
```

The filled states of r²SCAN, per eV and atom, summed from VASP's projections with a Gaussian of standard deviation 0.15 eV, and the two spectra in barns per eV and atom, are below. Rows with next to no filled states are left out.

| Binding energy (eV) | F s | F p | Si s | Si p | Si d | Si f | Y s | Y p | Y d | Y f | At 1.5 keV | At 6 keV |
| --- | --- | --- | --- | --- | --- | --- | --- | --- | --- | --- | --- | --- |
| -0.4 | 0.000 | 0.003 | 0.000 | 0.000 | 0.000 | 0.000 | 0.000 | 0.000 | 0.000 | 0.000 | 9.46 | 0.0564 |
| -0.2 | 0.000 | 0.088 | 0.000 | 0.000 | 0.000 | 0.000 | 0.000 | 0.000 | 0.000 | 0.000 | 37.2 | 0.223 |
| 0.0 | 0.000 | 0.553 | 0.000 | 0.000 | 0.000 | 0.001 | 0.000 | 0.001 | 0.002 | 0.001 | 90.7 | 0.551 |
| 0.2 | 0.000 | 1.115 | 0.000 | 0.000 | 0.001 | 0.001 | 0.000 | 0.002 | 0.005 | 0.003 | 148 | 0.911 |
| 0.4 | 0.001 | 1.280 | 0.000 | 0.000 | 0.001 | 0.001 | 0.000 | 0.003 | 0.008 | 0.003 | 175 | 1.1 |
| 0.6 | 0.001 | 1.053 | 0.000 | 0.001 | 0.001 | 0.002 | 0.000 | 0.003 | 0.009 | 0.003 | 170 | 1.1 |
| 0.8 | 0.001 | 0.887 | 0.000 | 0.001 | 0.001 | 0.005 | 0.000 | 0.003 | 0.007 | 0.003 | 162 | 1.09 |
| 1.0 | 0.001 | 1.055 | 0.000 | 0.002 | 0.002 | 0.009 | 0.001 | 0.004 | 0.008 | 0.003 | 167 | 1.2 |
| 1.2 | 0.002 | 1.092 | 0.000 | 0.002 | 0.003 | 0.009 | 0.001 | 0.006 | 0.012 | 0.004 | 175 | 1.38 |
| 1.4 | 0.002 | 0.967 | 0.000 | 0.002 | 0.003 | 0.008 | 0.002 | 0.009 | 0.016 | 0.004 | 175 | 1.56 |
| 1.6 | 0.002 | 0.904 | 0.000 | 0.002 | 0.004 | 0.007 | 0.003 | 0.013 | 0.021 | 0.004 | 165 | 1.65 |
| 1.8 | 0.003 | 0.751 | 0.000 | 0.002 | 0.003 | 0.006 | 0.003 | 0.012 | 0.020 | 0.003 | 137 | 1.46 |
| 2.0 | 0.002 | 0.435 | 0.000 | 0.001 | 0.002 | 0.004 | 0.002 | 0.006 | 0.013 | 0.001 | 93.6 | 1.01 |
| 2.2 | 0.001 | 0.152 | 0.000 | 0.000 | 0.002 | 0.001 | 0.001 | 0.002 | 0.004 | 0.000 | 63 | 0.633 |
| 2.4 | 0.001 | 0.278 | 0.000 | 0.000 | 0.014 | 0.000 | 0.000 | 0.002 | 0.003 | 0.001 | 72.4 | 0.643 |
| 2.6 | 0.002 | 0.693 | 0.000 | 0.001 | 0.039 | 0.000 | 0.001 | 0.006 | 0.011 | 0.002 | 111 | 0.964 |
| 2.8 | 0.002 | 0.888 | 0.000 | 0.001 | 0.053 | 0.000 | 0.002 | 0.008 | 0.019 | 0.003 | 141 | 1.24 |
| 3.0 | 0.002 | 0.840 | 0.000 | 0.002 | 0.045 | 0.000 | 0.002 | 0.007 | 0.020 | 0.002 | 142 | 1.25 |
| 3.2 | 0.001 | 0.716 | 0.000 | 0.002 | 0.033 | 0.000 | 0.003 | 0.004 | 0.017 | 0.001 | 114 | 1 |
| 3.4 | 0.001 | 0.369 | 0.000 | 0.001 | 0.016 | 0.000 | 0.002 | 0.001 | 0.009 | 0.000 | 69.6 | 0.606 |
| 3.6 | 0.000 | 0.064 | 0.000 | 0.000 | 0.003 | 0.000 | 0.000 | 0.000 | 0.002 | 0.000 | 30 | 0.262 |
| 3.8 | 0.000 | 0.004 | 0.000 | 0.000 | 0.000 | 0.000 | 0.000 | 0.000 | 0.000 | 0.000 | 15.3 | 0.149 |
| 4.0 | 0.001 | 0.035 | 0.000 | 0.006 | 0.000 | 0.000 | 0.000 | 0.000 | 0.001 | 0.000 | 34.1 | 0.37 |
| 4.2 | 0.007 | 0.277 | 0.000 | 0.045 | 0.000 | 0.001 | 0.000 | 0.004 | 0.006 | 0.001 | 85.1 | 0.936 |
| 4.4 | 0.016 | 0.666 | 0.001 | 0.107 | 0.000 | 0.002 | 0.001 | 0.008 | 0.016 | 0.002 | 138 | 1.54 |
| 4.6 | 0.015 | 0.696 | 0.001 | 0.110 | 0.001 | 0.002 | 0.004 | 0.008 | 0.017 | 0.002 | 145 | 1.67 |
| 4.8 | 0.008 | 0.384 | 0.000 | 0.060 | 0.000 | 0.001 | 0.005 | 0.004 | 0.008 | 0.001 | 100 | 1.21 |
| 5.0 | 0.002 | 0.088 | 0.000 | 0.014 | 0.000 | 0.000 | 0.002 | 0.001 | 0.001 | 0.000 | 45.7 | 0.573 |
| 5.2 | 0.000 | 0.006 | 0.000 | 0.001 | 0.000 | 0.000 | 0.000 | 0.000 | 0.000 | 0.000 | 13.2 | 0.172 |
| 6.2 | 0.001 | 0.012 | 0.004 | 0.000 | 0.000 | 0.000 | 0.000 | 0.000 | 0.000 | 0.000 | 36.1 | 0.827 |
| 6.4 | 0.013 | 0.125 | 0.045 | 0.000 | 0.000 | 0.000 | 0.000 | 0.003 | 0.003 | 0.001 | 88.3 | 2.03 |
| 6.6 | 0.028 | 0.276 | 0.099 | 0.000 | 0.000 | 0.000 | 0.001 | 0.005 | 0.007 | 0.001 | 122 | 2.81 |
| 6.8 | 0.015 | 0.151 | 0.054 | 0.000 | 0.000 | 0.000 | 0.001 | 0.003 | 0.003 | 0.001 | 96.7 | 2.24 |
| 7.0 | 0.003 | 0.029 | 0.011 | 0.000 | 0.000 | 0.000 | 0.001 | 0.001 | 0.000 | 0.000 | 45.1 | 1.05 |
| 7.2 | 0.000 | 0.002 | 0.001 | 0.000 | 0.000 | 0.000 | 0.000 | 0.000 | 0.000 | 0.000 | 12.7 | 0.298 |
| 17.4 | 0.000 | 0.000 | 0.000 | 0.000 | 0.000 | 0.000 | 0.000 | 0.000 | 0.000 | 0.000 | 42.8 | 1.28 |
| 17.6 | 0.006 | 0.000 | 0.000 | 0.000 | 0.000 | 0.000 | 0.000 | 0.020 | 0.000 | 0.000 | 178 | 5.31 |
| 17.8 | 0.051 | 0.002 | 0.000 | 0.000 | 0.000 | 0.000 | 0.000 | 0.170 | 0.000 | 0.000 | 424 | 12.7 |
| 18.0 | 0.103 | 0.003 | 0.000 | 0.001 | 0.000 | 0.000 | 0.000 | 0.351 | 0.001 | 0.000 | 602 | 18 |
| 18.2 | 0.063 | 0.002 | 0.000 | 0.000 | 0.000 | 0.000 | 0.000 | 0.223 | 0.001 | 0.000 | 598 | 18.1 |
| 18.4 | 0.019 | 0.001 | 0.000 | 0.000 | 0.000 | 0.000 | 0.000 | 0.125 | 0.000 | 0.000 | 689 | 21.2 |
| 18.6 | 0.046 | 0.007 | 0.001 | 0.002 | 0.001 | 0.000 | 0.000 | 0.531 | 0.000 | 0.000 | 1050 | 32.7 |
| 18.8 | 0.062 | 0.013 | 0.001 | 0.002 | 0.001 | 0.000 | 0.000 | 0.858 | 0.000 | 0.000 | 1230 | 38.5 |
| 19.0 | 0.024 | 0.006 | 0.001 | 0.001 | 0.000 | 0.000 | 0.000 | 0.408 | 0.000 | 0.000 | 877 | 27.5 |
| 19.2 | 0.003 | 0.001 | 0.000 | 0.000 | 0.000 | 0.000 | 0.000 | 0.046 | 0.000 | 0.000 | 364 | 11.4 |
| 19.4 | 0.000 | 0.000 | 0.000 | 0.000 | 0.000 | 0.000 | 0.000 | 0.001 | 0.000 | 0.000 | 86.2 | 2.7 |
| 20.6 | 0.001 | 0.000 | 0.000 | 0.000 | 0.000 | 0.000 | 0.000 | 0.000 | 0.000 | 0.000 | 36.8 | 0.855 |
| 20.8 | 0.023 | 0.000 | 0.000 | 0.000 | 0.000 | 0.000 | 0.000 | 0.004 | 0.000 | 0.000 | 153 | 3.55 |
| 21.0 | 0.194 | 0.001 | 0.000 | 0.001 | 0.001 | 0.000 | 0.000 | 0.034 | 0.002 | 0.001 | 370 | 8.57 |
| 21.2 | 0.384 | 0.001 | 0.000 | 0.001 | 0.002 | 0.000 | 0.001 | 0.067 | 0.003 | 0.001 | 576 | 13.2 |
| 21.4 | 0.315 | 0.001 | 0.000 | 0.001 | 0.004 | 0.000 | 0.001 | 0.034 | 0.002 | 0.001 | 733 | 16.4 |
| 21.6 | 0.602 | 0.002 | 0.000 | 0.002 | 0.015 | 0.000 | 0.001 | 0.021 | 0.002 | 0.000 | 942 | 20.7 |
| 21.8 | 0.761 | 0.002 | 0.000 | 0.005 | 0.017 | 0.001 | 0.001 | 0.036 | 0.002 | 0.000 | 1160 | 25.3 |
| 22.0 | 0.726 | 0.003 | 0.000 | 0.016 | 0.007 | 0.003 | 0.001 | 0.037 | 0.001 | 0.000 | 1320 | 28.9 |
| 22.2 | 0.995 | 0.005 | 0.001 | 0.031 | 0.002 | 0.005 | 0.001 | 0.058 | 0.001 | 0.000 | 1400 | 30.7 |
| 22.4 | 0.847 | 0.003 | 0.000 | 0.027 | 0.001 | 0.005 | 0.001 | 0.070 | 0.001 | 0.000 | 1160 | 25.6 |
| 22.6 | 0.258 | 0.001 | 0.000 | 0.008 | 0.000 | 0.001 | 0.000 | 0.025 | 0.000 | 0.000 | 647 | 14.4 |
| 22.8 | 0.020 | 0.000 | 0.000 | 0.001 | 0.000 | 0.000 | 0.000 | 0.002 | 0.000 | 0.000 | 256 | 5.7 |
| 23.0 | 0.028 | 0.000 | 0.002 | 0.000 | 0.000 | 0.000 | 0.000 | 0.001 | 0.000 | 0.000 | 196 | 4.32 |
| 23.2 | 0.231 | 0.003 | 0.019 | 0.000 | 0.000 | 0.000 | 0.000 | 0.006 | 0.000 | 0.000 | 343 | 7.55 |
| 23.4 | 0.396 | 0.006 | 0.032 | 0.000 | 0.000 | 0.000 | 0.000 | 0.012 | 0.000 | 0.000 | 417 | 9.19 |
| 23.6 | 0.148 | 0.002 | 0.012 | 0.000 | 0.000 | 0.000 | 0.000 | 0.005 | 0.000 | 0.000 | 286 | 6.31 |
| 23.8 | 0.012 | 0.000 | 0.001 | 0.000 | 0.000 | 0.000 | 0.000 | 0.000 | 0.000 | 0.000 | 110 | 2.42 |

The peaks at 1.5 keV are below. A peak's place in LAK is the energy that has the same share of the electrons above it.

| Phase | Binding energy (eV) | In LAK (eV) | Height (b/eV per atom) | Made of |
| --- | --- | --- | --- | --- |
| YSiF7 | 0.5 ± <0.1 | 0.5 | 175 | F p 94% |
| YSiF7 | 1.3 ± <0.1 | 1.3 | 176 | F p 85% |
| YSiF7 | 2.9 ± <0.1 | 2.9 | 145 | F p 81% |
| YSiF7 | 4.5 ± <0.1 | 4.5 | 149 | F p 56%, Si p 16%, F s 13% |
| YSiF7 | 6.6 ± 0.1 | 6.7 | 122 | Si s 49%, F s 22%, F p 21% |
| YSiF7 | 18.1 ± 0.3 | 18.4 | 614 | Y p 83%, F s 17% |
| YSiF7 | 18.8 ± 0.2 | 19.0 | 1230 | Y p 94% |
| YSiF7 | 22.2 ± 0.6 | 22.8 | 1400 | F s 92% |
| YSiF7 | 23.4 ± 0.6 | 24.0 | 417 | F s 92% |

### SeF4, a competing phase

In r²SCAN, on a 6×5×3 mesh, the highest filled level is at -1.5272 eV. The settings and the last cycles are below, and then, as a sample of VASP's projections, those of the highest filled band at the first k-point. The atoms are 16 F, 4 Se, in that order.

```
ENCUT = 500
ISMEAR = 0
SIGMA = 0.03
METAGGA = R2SCAN
LORBIT = 1
RWIGS = 0.85 1.2

       N       E                     dE             d eps       ncg     rms          rms(c)
DAV:   7    -0.143041318512E+03   -0.55824E-04   -0.23461E-05  2496   0.434E-02    0.570E-03
DAV:   8    -0.143041309754E+03    0.87577E-05   -0.77608E-06  2496   0.256E-02
   1 F= -.14304131E+03 E0= -.14304131E+03  d E =-.272293E-25

band    68 # energy   -1.52721715 # occ.  2.00000000
ion      s     py     pz     px    dxy    dyz    dz2    dxz  x2-y2    tot
    1  0.000  0.005  0.033  0.035  0.000  0.000  0.000  0.000  0.000  0.073
    2  0.000  0.005  0.033  0.035  0.000  0.000  0.000  0.000  0.000  0.073
    3  0.000  0.005  0.033  0.035  0.000  0.000  0.000  0.000  0.000  0.073
    4  0.000  0.005  0.033  0.035  0.000  0.000  0.000  0.000  0.000  0.073
    5  0.000  0.003  0.001  0.001  0.000  0.000  0.000  0.000  0.000  0.005
    6  0.000  0.003  0.001  0.001  0.000  0.000  0.000  0.000  0.000  0.005
    7  0.000  0.003  0.001  0.001  0.000  0.000  0.000  0.000  0.000  0.005
    8  0.000  0.003  0.001  0.001  0.000  0.000  0.000  0.000  0.000  0.005
    9  0.000  0.000  0.001  0.006  0.000  0.000  0.000  0.000  0.000  0.006
   10  0.000  0.000  0.001  0.006  0.000  0.000  0.000  0.000  0.000  0.006
   11  0.000  0.000  0.001  0.006  0.000  0.000  0.000  0.000  0.000  0.006
   12  0.000  0.000  0.001  0.006  0.000  0.000  0.000  0.000  0.000  0.006
   13  0.000  0.042  0.027  0.001  0.000  0.000  0.000  0.000  0.000  0.070
   14  0.000  0.042  0.027  0.001  0.000  0.000  0.000  0.000  0.000  0.070
   15  0.000  0.042  0.027  0.001  0.000  0.000  0.000  0.000  0.000  0.070
   16  0.000  0.042  0.027  0.001  0.000  0.000  0.000  0.000  0.000  0.070
   17  0.029  0.006  0.000  0.017  0.002  0.001  0.000  0.000  0.001  0.056
   18  0.029  0.006  0.000  0.017  0.002  0.001  0.000  0.000  0.001  0.056
   19  0.029  0.006  0.000  0.017  0.002  0.001  0.000  0.000  0.001  0.056
   20  0.029  0.006  0.000  0.017  0.002  0.001  0.000  0.000  0.001  0.056
tot    0.118  0.219  0.248  0.237  0.010  0.003  0.001  0.001  0.005  0.841
```

In LAK, on a 6×5×3 mesh, the highest filled level is at -1.4513 eV. The settings and the last cycles are below, and then, as a sample of VASP's projections, those of the highest filled band at the first k-point. The atoms are 16 F, 4 Se, in that order.

```
ENCUT = 500
ISMEAR = 0
SIGMA = 0.03
METAGGA = LAK
LORBIT = 1
RWIGS = 0.85 1.2

       N       E                     dE             d eps       ncg     rms          rms(c)
DAV:   7     0.113206582106E+01   -0.15112E-03   -0.43598E-05  3256   0.537E-02    0.630E-03
DAV:   8     0.113204940757E+01   -0.16413E-04   -0.12333E-05  2496   0.353E-02
   1 F= 0.11320494E+01 E0= 0.11320494E+01  d E =-.209856E-29

band    68 # energy   -1.45131264 # occ.  2.00000000
ion      s     py     pz     px    dxy    dyz    dz2    dxz  x2-y2    tot
    1  0.000  0.005  0.033  0.034  0.000  0.000  0.000  0.000  0.000  0.072
    2  0.000  0.005  0.033  0.034  0.000  0.000  0.000  0.000  0.000  0.072
    3  0.000  0.005  0.033  0.034  0.000  0.000  0.000  0.000  0.000  0.072
    4  0.000  0.005  0.033  0.034  0.000  0.000  0.000  0.000  0.000  0.072
    5  0.000  0.003  0.001  0.001  0.000  0.000  0.000  0.000  0.000  0.005
    6  0.000  0.003  0.001  0.001  0.000  0.000  0.000  0.000  0.000  0.005
    7  0.000  0.003  0.001  0.001  0.000  0.000  0.000  0.000  0.000  0.005
    8  0.000  0.003  0.001  0.001  0.000  0.000  0.000  0.000  0.000  0.005
    9  0.000  0.000  0.001  0.005  0.000  0.000  0.000  0.000  0.000  0.006
   10  0.000  0.000  0.001  0.005  0.000  0.000  0.000  0.000  0.000  0.006
   11  0.000  0.000  0.001  0.005  0.000  0.000  0.000  0.000  0.000  0.006
   12  0.000  0.000  0.001  0.005  0.000  0.000  0.000  0.000  0.000  0.006
   13  0.000  0.041  0.027  0.001  0.000  0.000  0.000  0.000  0.000  0.069
   14  0.000  0.041  0.027  0.001  0.000  0.000  0.000  0.000  0.000  0.069
   15  0.000  0.041  0.027  0.001  0.000  0.000  0.000  0.000  0.000  0.069
   16  0.000  0.041  0.027  0.001  0.000  0.000  0.000  0.000  0.000  0.069
   17  0.030  0.006  0.000  0.017  0.003  0.001  0.000  0.000  0.001  0.058
   18  0.030  0.006  0.000  0.017  0.003  0.001  0.000  0.000  0.001  0.058
   19  0.030  0.006  0.000  0.017  0.003  0.001  0.000  0.000  0.001  0.058
   20  0.030  0.006  0.000  0.017  0.003  0.001  0.000  0.000  0.001  0.058
tot    0.120  0.216  0.246  0.236  0.010  0.003  0.001  0.001  0.005  0.838
```

The filled states of r²SCAN, per eV and atom, summed from VASP's projections with a Gaussian of standard deviation 0.15 eV, and the two spectra in barns per eV and atom, are below. Rows with next to no filled states are left out.

| Binding energy (eV) | F s | F p | Se s | Se p | Se d | At 1.5 keV | At 6 keV |
| --- | --- | --- | --- | --- | --- | --- | --- |
| -0.2 | 0.000 | 0.005 | 0.001 | 0.001 | 0.000 | 12.2 | 0.425 |
| 0.0 | 0.000 | 0.042 | 0.008 | 0.006 | 0.001 | 37.4 | 1.3 |
| 0.2 | 0.000 | 0.139 | 0.025 | 0.020 | 0.004 | 78 | 2.67 |
| 0.4 | 0.001 | 0.249 | 0.042 | 0.036 | 0.007 | 116 | 3.91 |
| 0.6 | 0.001 | 0.290 | 0.042 | 0.037 | 0.007 | 132 | 4.3 |
| 0.8 | 0.001 | 0.325 | 0.038 | 0.035 | 0.006 | 116 | 3.66 |
| 1.0 | 0.001 | 0.183 | 0.019 | 0.016 | 0.003 | 78.5 | 2.3 |
| 1.2 | 0.000 | 0.050 | 0.003 | 0.003 | 0.001 | 55.2 | 1.08 |
| 1.4 | 0.000 | 0.293 | 0.000 | 0.001 | 0.001 | 85.8 | 0.728 |
| 1.6 | 0.000 | 1.206 | 0.001 | 0.002 | 0.004 | 154 | 1.02 |
| 1.8 | 0.001 | 1.588 | 0.002 | 0.004 | 0.006 | 195 | 1.32 |
| 2.0 | 0.001 | 1.144 | 0.003 | 0.005 | 0.007 | 187 | 1.36 |
| 2.2 | 0.001 | 0.945 | 0.003 | 0.009 | 0.011 | 159 | 1.28 |
| 2.4 | 0.001 | 0.805 | 0.003 | 0.009 | 0.013 | 135 | 1.16 |
| 2.6 | 0.001 | 0.575 | 0.002 | 0.007 | 0.008 | 119 | 1.05 |
| 2.8 | 0.002 | 0.754 | 0.003 | 0.008 | 0.010 | 117 | 1.02 |
| 3.0 | 0.001 | 0.660 | 0.002 | 0.008 | 0.011 | 121 | 1.03 |
| 3.2 | 0.001 | 0.759 | 0.001 | 0.009 | 0.017 | 130 | 1.08 |
| 3.4 | 0.002 | 0.880 | 0.002 | 0.010 | 0.025 | 144 | 1.19 |
| 3.6 | 0.002 | 0.979 | 0.003 | 0.010 | 0.033 | 148 | 1.21 |
| 3.8 | 0.002 | 0.925 | 0.002 | 0.007 | 0.033 | 127 | 1.01 |
| 4.0 | 0.001 | 0.475 | 0.001 | 0.003 | 0.016 | 80.1 | 0.614 |
| 4.2 | 0.000 | 0.089 | 0.000 | 0.001 | 0.003 | 33.9 | 0.252 |
| 4.4 | 0.000 | 0.004 | 0.000 | 0.000 | 0.000 | 9.27 | 0.0708 |
| 4.8 | 0.000 | 0.001 | 0.000 | 0.001 | 0.000 | 16.5 | 0.41 |
| 5.0 | 0.001 | 0.033 | 0.002 | 0.013 | 0.001 | 61 | 1.5 |
| 5.2 | 0.009 | 0.201 | 0.012 | 0.075 | 0.004 | 137 | 3.32 |
| 5.4 | 0.015 | 0.365 | 0.016 | 0.131 | 0.009 | 200 | 4.71 |
| 5.6 | 0.014 | 0.337 | 0.010 | 0.117 | 0.009 | 218 | 4.95 |
| 5.8 | 0.015 | 0.317 | 0.004 | 0.107 | 0.008 | 224 | 4.85 |
| 6.0 | 0.020 | 0.398 | 0.002 | 0.135 | 0.010 | 248 | 5.2 |
| 6.2 | 0.022 | 0.434 | 0.001 | 0.155 | 0.009 | 281 | 5.86 |
| 6.4 | 0.027 | 0.502 | 0.001 | 0.189 | 0.008 | 296 | 6.17 |
| 6.6 | 0.025 | 0.464 | 0.000 | 0.179 | 0.006 | 249 | 5.19 |
| 6.8 | 0.009 | 0.164 | 0.000 | 0.064 | 0.002 | 143 | 3 |
| 7.0 | 0.001 | 0.015 | 0.000 | 0.006 | 0.000 | 51.5 | 1.08 |
| 11.4 | 0.001 | 0.001 | 0.003 | 0.000 | 0.000 | 50.6 | 2.43 |
| 11.6 | 0.016 | 0.019 | 0.051 | 0.000 | 0.000 | 164 | 7.86 |
| 11.8 | 0.063 | 0.077 | 0.205 | 0.001 | 0.000 | 327 | 15.7 |
| 12.0 | 0.083 | 0.102 | 0.277 | 0.001 | 0.000 | 435 | 21 |
| 12.2 | 0.079 | 0.100 | 0.273 | 0.000 | 0.000 | 412 | 19.9 |
| 12.4 | 0.044 | 0.057 | 0.156 | 0.000 | 0.000 | 275 | 13.3 |
| 12.6 | 0.007 | 0.009 | 0.025 | 0.000 | 0.000 | 119 | 5.78 |
| 12.8 | 0.000 | 0.000 | 0.001 | 0.000 | 0.000 | 31.4 | 1.52 |
| 22.0 | 0.004 | 0.000 | 0.000 | 0.000 | 0.000 | 131 | 2.83 |
| 22.2 | 0.127 | 0.001 | 0.001 | 0.001 | 0.003 | 486 | 10.5 |
| 22.4 | 0.757 | 0.004 | 0.007 | 0.006 | 0.014 | 1060 | 22.8 |
| 22.6 | 1.225 | 0.008 | 0.007 | 0.025 | 0.015 | 1420 | 30.4 |
| 22.8 | 0.907 | 0.007 | 0.002 | 0.033 | 0.003 | 1180 | 25.3 |
| 23.0 | 0.214 | 0.002 | 0.000 | 0.009 | 0.000 | 605 | 13 |
| 23.2 | 0.010 | 0.000 | 0.000 | 0.000 | 0.000 | 194 | 4.15 |
| 23.4 | 0.001 | 0.000 | 0.000 | 0.000 | 0.000 | 103 | 2.2 |
| 23.6 | 0.048 | 0.001 | 0.000 | 0.002 | 0.001 | 294 | 6.27 |
| 23.8 | 0.468 | 0.008 | 0.000 | 0.022 | 0.011 | 652 | 13.9 |
| 24.0 | 0.823 | 0.013 | 0.000 | 0.038 | 0.020 | 797 | 17 |
| 24.2 | 0.260 | 0.004 | 0.000 | 0.012 | 0.006 | 529 | 11.3 |
| 24.4 | 0.015 | 0.000 | 0.000 | 0.001 | 0.000 | 193 | 4.14 |
| 24.8 | 0.005 | 0.000 | 0.001 | 0.000 | 0.000 | 130 | 3.32 |
| 25.0 | 0.123 | 0.005 | 0.019 | 0.005 | 0.000 | 407 | 10.5 |
| 25.2 | 0.594 | 0.022 | 0.094 | 0.022 | 0.001 | 724 | 18.6 |
| 25.4 | 0.557 | 0.020 | 0.089 | 0.021 | 0.001 | 708 | 18.2 |
| 25.6 | 0.104 | 0.004 | 0.017 | 0.004 | 0.000 | 381 | 9.82 |
| 25.8 | 0.004 | 0.000 | 0.001 | 0.000 | 0.000 | 113 | 2.92 |

The peaks at 1.5 keV are below. A peak's place in LAK is the energy that has the same share of the electrons above it.

| Phase | Binding energy (eV) | In LAK (eV) | Height (b/eV per atom) | Made of |
| --- | --- | --- | --- | --- |
| SeF4 | 0.6 ± <0.1 | 0.6 | 132 | Se s 39%, F p 31%, Se p 29% |
| SeF4 | 1.9 ± 0.1 | 2.0 | 196 | F p 95% |
| SeF4 | 3.5 ± 0.1 | 3.6 | 149 | F p 89% |
| SeF4 | 6.4 ± 0.1 | 6.5 | 296 | Se p 65%, F p 22%, F s 12% |
| SeF4 | 12.1 ± <0.1 | 12.1 | 441 | Se s 72%, F s 25% |
| SeF4 | 22.6 ± 0.7 | 23.3 | 1420 | F s 98% |
| SeF4 | 24.0 ± 0.7 | 24.7 | 797 | F s 97% |
| SeF4 | 25.3 ± 0.6 | 25.9 | 771 | F s 86%, Se s 12% |

### SiF4, a competing phase

In r²SCAN, on a 7×7×7 mesh, the highest filled level is at -3.8156 eV. The settings and the last cycles are below, and then, as a sample of VASP's projections, those of the highest filled band at the first k-point. The atoms are 4 F, 1 Si, in that order.

```
ENCUT = 500
ISMEAR = 0
SIGMA = 0.03
METAGGA = R2SCAN
LORBIT = 1
RWIGS = 0.85 1.11

       N       E                     dE             d eps       ncg     rms          rms(c)
DAV:   5    -0.380450839220E+02   -0.90112E-05   -0.10629E-04  1424   0.846E-02    0.450E-02
DAV:   6    -0.380450887302E+02   -0.48081E-05   -0.75568E-06  1000   0.345E-02
   1 F= -.38045089E+02 E0= -.38045089E+02  d E =-.467280E-15

band    16 # energy   -4.63183490 # occ.  2.00000000
ion      s     py     pz     px    dxy    dyz    dz2    dxz  x2-y2    tot
    1  0.000  0.048  0.000  0.048  0.000  0.000  0.000  0.000  0.000  0.095
    2  0.000  0.048  0.191  0.048  0.000  0.000  0.000  0.000  0.000  0.286
    3  0.000  0.048  0.000  0.048  0.000  0.000  0.000  0.000  0.000  0.095
    4  0.000  0.048  0.191  0.048  0.000  0.000  0.000  0.000  0.000  0.287
    5  0.000  0.000  0.000  0.000  0.000  0.000  0.000  0.000  0.000  0.000
tot    0.000  0.191  0.382  0.191  0.000  0.000  0.000  0.000  0.000  0.764
```

In LAK, on a 7×7×7 mesh, the highest filled level is at -3.8433 eV. The settings and the last cycles are below, and then, as a sample of VASP's projections, those of the highest filled band at the first k-point. The atoms are 4 F, 1 Si, in that order.

```
ENCUT = 500
ISMEAR = 0
SIGMA = 0.03
METAGGA = LAK
LORBIT = 1
RWIGS = 0.85 1.11

       N       E                     dE             d eps       ncg     rms          rms(c)
DAV:   6    -0.267925592285E+02   -0.25229E-04   -0.33413E-05  1264   0.749E-02    0.227E-02
DAV:   7    -0.267925637621E+02   -0.45336E-05   -0.55522E-06   848   0.414E-02
   1 F= -.26792564E+02 E0= -.26792564E+02  d E =-.727613E-33

band    16 # energy   -4.68402314 # occ.  2.00000000
ion      s     py     pz     px    dxy    dyz    dz2    dxz  x2-y2    tot
    1  0.001  0.092  0.001  0.093  0.000  0.000  0.000  0.000  0.000  0.187
    2  0.000  0.104  0.000  0.104  0.000  0.000  0.000  0.000  0.000  0.208
    3  0.001  0.093  0.001  0.092  0.000  0.000  0.000  0.000  0.000  0.187
    4  0.000  0.106  0.000  0.106  0.000  0.000  0.000  0.000  0.000  0.211
    5  0.000  0.000  0.000  0.000  0.000  0.022  0.000  0.022  0.000  0.044
tot    0.003  0.394  0.001  0.394  0.001  0.022  0.000  0.022  0.000  0.837
```

The filled states of r²SCAN, per eV and atom, summed from VASP's projections with a Gaussian of standard deviation 0.15 eV, and the two spectra in barns per eV and atom, are below. Rows with next to no filled states are left out.

| Binding energy (eV) | F s | F p | Si s | Si p | Si d | At 1.5 keV | At 6 keV |
| --- | --- | --- | --- | --- | --- | --- | --- |
| -0.4 | 0.000 | 0.003 | 0.000 | 0.000 | 0.000 | 10.1 | 0.0546 |
| -0.2 | 0.000 | 0.089 | 0.000 | 0.000 | 0.000 | 41.7 | 0.226 |
| 0.0 | 0.000 | 0.620 | 0.000 | 0.000 | 0.001 | 106 | 0.575 |
| 0.2 | 0.000 | 1.465 | 0.000 | 0.000 | 0.003 | 171 | 0.932 |
| 0.4 | 0.000 | 1.545 | 0.000 | 0.000 | 0.004 | 187 | 1.02 |
| 0.6 | 0.000 | 0.883 | 0.000 | 0.000 | 0.006 | 159 | 0.893 |
| 0.8 | 0.002 | 0.704 | 0.000 | 0.002 | 0.026 | 151 | 0.895 |
| 1.0 | 0.005 | 1.267 | 0.001 | 0.005 | 0.064 | 179 | 1.1 |
| 1.2 | 0.005 | 1.381 | 0.002 | 0.008 | 0.069 | 206 | 1.26 |
| 1.4 | 0.004 | 1.451 | 0.001 | 0.009 | 0.069 | 207 | 1.26 |
| 1.6 | 0.004 | 1.261 | 0.001 | 0.008 | 0.059 | 180 | 1.09 |
| 1.8 | 0.003 | 0.841 | 0.001 | 0.006 | 0.039 | 131 | 0.797 |
| 2.0 | 0.001 | 0.456 | 0.000 | 0.003 | 0.021 | 79.2 | 0.482 |
| 2.2 | 0.000 | 0.162 | 0.000 | 0.001 | 0.008 | 43.9 | 0.285 |
| 2.4 | 0.001 | 0.061 | 0.000 | 0.006 | 0.002 | 44 | 0.362 |
| 2.6 | 0.009 | 0.321 | 0.000 | 0.048 | 0.011 | 82.4 | 0.747 |
| 2.8 | 0.020 | 0.664 | 0.001 | 0.102 | 0.021 | 130 | 1.2 |
| 3.0 | 0.021 | 0.675 | 0.002 | 0.107 | 0.018 | 159 | 1.48 |
| 3.2 | 0.022 | 0.724 | 0.002 | 0.120 | 0.015 | 172 | 1.6 |
| 3.4 | 0.024 | 0.788 | 0.002 | 0.137 | 0.012 | 167 | 1.55 |
| 3.6 | 0.019 | 0.636 | 0.001 | 0.115 | 0.008 | 129 | 1.19 |
| 3.8 | 0.006 | 0.193 | 0.000 | 0.035 | 0.002 | 68.9 | 0.635 |
| 4.0 | 0.000 | 0.014 | 0.000 | 0.003 | 0.000 | 23.1 | 0.214 |
| 4.4 | 0.000 | 0.001 | 0.000 | 0.000 | 0.000 | 11.8 | 0.257 |
| 4.6 | 0.002 | 0.020 | 0.007 | 0.000 | 0.000 | 49.6 | 1.11 |
| 4.8 | 0.018 | 0.158 | 0.057 | 0.001 | 0.000 | 132 | 2.96 |
| 5.0 | 0.053 | 0.445 | 0.161 | 0.002 | 0.000 | 209 | 4.69 |
| 5.2 | 0.047 | 0.377 | 0.137 | 0.002 | 0.000 | 196 | 4.41 |
| 5.4 | 0.013 | 0.102 | 0.037 | 0.000 | 0.000 | 110 | 2.46 |
| 5.6 | 0.001 | 0.008 | 0.003 | 0.000 | 0.000 | 36.4 | 0.817 |
| 21.2 | 0.034 | 0.001 | 0.000 | 0.002 | 0.001 | 486 | 10.3 |
| 21.4 | 0.635 | 0.011 | 0.000 | 0.032 | 0.018 | 1420 | 29.9 |
| 21.6 | 2.302 | 0.040 | 0.001 | 0.118 | 0.065 | 2280 | 48.2 |
| 21.8 | 1.659 | 0.029 | 0.001 | 0.085 | 0.047 | 2030 | 42.9 |
| 22.0 | 0.240 | 0.004 | 0.000 | 0.012 | 0.007 | 1060 | 22.4 |
| 22.2 | 0.063 | 0.002 | 0.007 | 0.000 | 0.000 | 545 | 11.7 |
| 22.4 | 0.422 | 0.012 | 0.049 | 0.000 | 0.000 | 650 | 14.2 |
| 22.6 | 0.719 | 0.021 | 0.084 | 0.000 | 0.000 | 756 | 16.5 |
| 22.8 | 0.283 | 0.008 | 0.033 | 0.000 | 0.000 | 523 | 11.4 |
| 23.0 | 0.027 | 0.001 | 0.003 | 0.000 | 0.000 | 205 | 4.47 |
| 23.2 | 0.001 | 0.000 | 0.000 | 0.000 | 0.000 | 45.5 | 0.992 |

The peaks at 1.5 keV are below. A peak's place in LAK is the energy that has the same share of the electrons above it.

| Phase | Binding energy (eV) | In LAK (eV) | Height (b/eV per atom) | Made of |
| --- | --- | --- | --- | --- |
| SiF4 | 0.3 ± <0.1 | 0.3 | 187 | F p 100% |
| SiF4 | 1.3 ± <0.1 | 1.3 | 210 | F p 95% |
| SiF4 | 3.3 ± 0.1 | 3.4 | 173 | F p 61%, F s 20%, Si p 18% |
| SiF4 | 5.1 ± 0.1 | 5.2 | 216 | Si s 50%, F s 28%, F p 22% |
| SiF4 | 21.7 ± 0.7 | 22.4 | 2320 | F s 99% |
| SiF4 | 22.6 ± 0.6 | 23.2 | 756 | F s 93% |

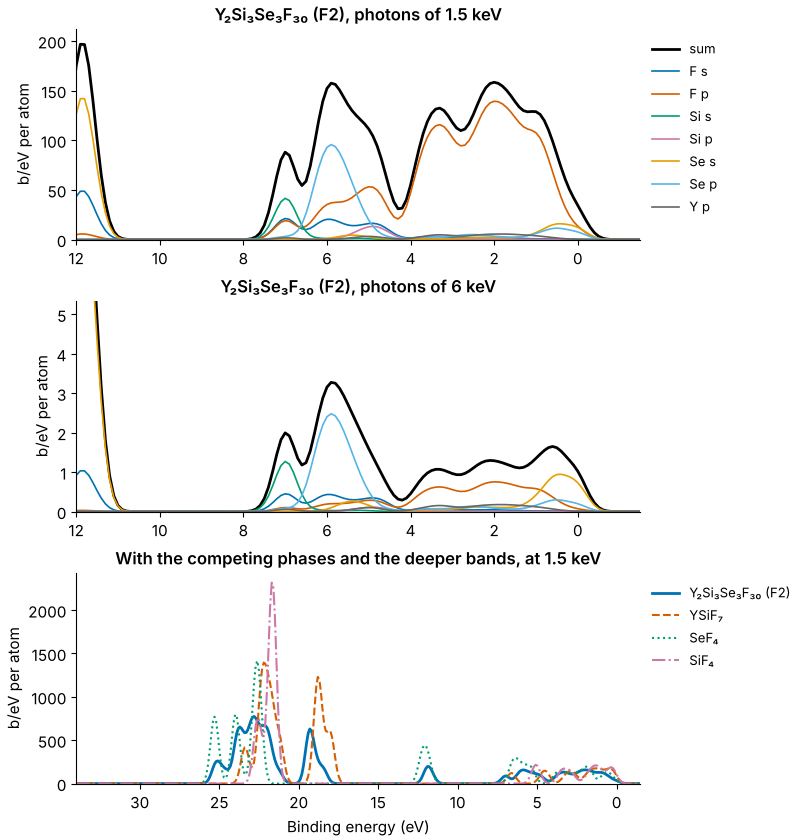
The valence photoemission of Y2Si3Se3F30 (F2) in r²SCAN without spin–orbit coupling, by orbital at two photon energies, and beside its competing phases. Each crystal's energies are counted from its own valence top, or Fermi level if it has no gap, and lines are drawn 0.6 eV wide. The first two panels are scaled to the upper band, so a deeper peak may run off them.

### Wall times

Each is the whole time from the start to the converged result. Like runs can differ several times over from one machine to another.

```
VASP, r²SCAN, valence states, Y2Si3Se3F30 (F2-1), 38 atoms, 500 eV, 5×4×3 k-points: 11.9 min on 16 virtual CPU cores (Intel(R) Xeon(R) Processor)
VASP, LAK, valence states, Y2Si3Se3F30 (F2-1), 38 atoms, 500 eV, 5×4×3 k-points: 17.0 min on 16 virtual CPU cores (AMD EPYC)
VASP, r²SCAN, valence states, YSiF7, 36 atoms, 500 eV, 5×4×3 k-points: 4.9 min on 16 virtual CPU cores (Intel(R) Xeon(R) Processor)
VASP, LAK, valence states, YSiF7, 36 atoms, 500 eV, 5×4×3 k-points: 8.1 min on 16 virtual CPU cores (AMD EPYC)
VASP, r²SCAN, valence states, SeF4, 20 atoms, 500 eV, 6×5×3 k-points: 2.0 min on 16 virtual CPU cores (AMD EPYC)
VASP, LAK, valence states, SeF4, 20 atoms, 500 eV, 6×5×3 k-points: 1.6 min on 16 virtual CPU cores (Intel(R) Xeon(R) Processor)
VASP, r²SCAN, valence states, SiF4, 5 atoms, 500 eV, 7×7×7 k-points: 0.17 min on 16 virtual CPU cores (Intel(R) Xeon(R) Processor)
VASP, LAK, valence states, SiF4, 5 atoms, 500 eV, 7×7×7 k-points: 0.17 min on 16 virtual CPU cores (Intel(R) Xeon(R) Processor)
```

## X-ray absorption at the K edges of Y2Si3Se3F30, polymorph F2

At a K edge an X-ray lifts a 1s electron into the empty states that have p character at the same atom. The edge's place follows the atom's charge, and its shape the neighbours' arrangement, so it is a fingerprint of the site that needs no long-range order. An electron-loss spectrum at small angles has the same shape.

The hole pulls those states down, so it is put in. For each absorbing site a supercell is converged in r²SCAN at a cutoff of 450 eV, with the atoms held and one electron taken from that atom's 1s shell. With that density held, many more bands are found on a mesh at least as fine, and VASP sums the dipole transitions into the imaginary permittivity ε₂. It prints that multiplied by the factor CH_AMPLIFICATION, and the cross-section is σ = ωε₂V/c, with V the supercell's volume.

A transition's energy is the cost of making the hole, plus the empty level's own energy, which in a metal is counted from the Fermi level. That holds a constant of the absorber's PAW file, so only differences between crystals have meaning. The absorbing atom can have a fuller PAW file than the others, with its hole or without, so one supercell's energy and count of electrons can differ from one absorbing element to the next. The holes are made on sites that are picked to differ in the ground state's core levels and in neighbours, and each stands for the sites that are most like it in both. Quadrupole transitions, spin–orbit coupling, vibrations, multiplets and the hole's lifetime are left out.

Ordering of polymorph F2: F2-1, P1, 38 atoms, standing for orderings with 100% of the polymorph's weight at 300 K.

For reference, YSiF7, SeF4 and SiF4 are relaxed in the same way and put through the same calculation. They made up the lowest mixture of competing phases at 0 K in the learned potential of the structure search. DFT may favour another mixture, so a sample that split could hold other phases, with other spectra.

### Y2Si3Se3F30, polymorph F2, ordering F2-1

Within 0.02 Å its space group is P1, and its cell of 38 atoms has these vectors in Å, which fix x, y and z: a₁ = (6.1291, -0.0163, -0.0068); a₂ = (1.2977, 7.5170, 0.0023); a₃ = (0.7248, 2.8374, 11.6618). Each atom's number in VASP's tables for this cell (a supercell has its own), its site and its fractional coordinates are:

(This output is printed above, under “Field gradients at the nuclei of Y2Si3Se3F30, polymorph F2”.)

(This table is printed above, under “Field gradients at the nuclei of Y2Si3Se3F30, polymorph F2”.)

Its holes are made in a supercell of 76 atoms, in which a hole's images lie at least 8.9 Å away. The electron leaves the cell, whose charge a uniform background cancels.

With this electronic permittivity, from r²SCAN for independent particles, the images' energy is 0.885 eV.

```
  frequency dependent      REAL DIELECTRIC FUNCTION (independent particle, no local field effects) density-density
     E(ev)        X           Y           Z
  ------------------------------------------------
    0.000000    2.158861    2.279804    2.216362
```

Only the diagonal is shown and used.

A hole in F3's 1s shell, on a 2×2×2 mesh. The settings with the hole are below, and then the last cycles without it and with it.

(This output is printed above, under “Core-level photoemission of Y2Si3Se3F30, polymorph F2”.)

The transitions use 900 bands on a 3×3×2 mesh, and are amplified 20000 times. These are VASP's rows round the strongest, with the energy in eV on its own scale and ε₂ along xx, yy and zz, cut of the off-diagonal columns, which aren't used:

```
    664.789108976812      0.000487201220      0.002792892898      0.001071558257
    664.814097703847      0.007028015435      0.040284031334      0.015455453159
    664.839086430883      0.061526277868      0.352626417647      0.135285380353
    664.864075157918      0.326882971879      1.873269089900      0.718659687357
    664.889063884953      1.053968885339      6.039333482566      2.316856393896
    664.914052611989      2.062373086180     11.816299593675      4.532924419691
    664.939041339024      2.449123768371     14.030647860322      5.382220451140
    664.964030066060      1.765055617488     10.110620533357      3.878361036648
    664.989018793095      0.771987583526      4.421624449045      1.696050731516
    665.014007520131      0.204911620433      1.173518517743      0.450125264209
    665.038996247166      0.033008614804      0.189017573750      0.072498993828
    665.063984974202      0.003226952211      0.018476455089      0.007086547386
    665.088973701237      0.000191453084      0.001096072868      0.000420379588
```

In the strongest row the mean of xx, yy and zz is 7.29, so before any further broadening σ = 664.9 eV × (7.29/20000) × 1075 Å³/(ħc = 1973.3 eV Å) = 13.2 Mb, as 1 Å² is 100 Mb. The table's scale differs from the bands' by a constant, and on theirs that row is at 1.56 eV.

With the PAW file's arbitrary constant, the hole changes the energy by (-806.257) − (-630.553) = -175.703 eV, and the lowest empty level is at 1.057 eV. So on the scale with that constant, which isn't the photon's energy, the transitions begin at -174.646 eV. This site stands for F3, F20, F28.

A hole in F5's 1s shell, on a 2×2×2 mesh. The settings with the hole are below, and then the last cycles without it and with it.

(This output is printed above, under “Core-level photoemission of Y2Si3Se3F30, polymorph F2”.)

The transitions use 900 bands on a 3×3×2 mesh, and are amplified 20000 times. These are VASP's rows round the strongest, with the energy in eV on its own scale and ε₂ along xx, yy and zz, cut of the off-diagonal columns, which aren't used:

```
    669.287617066278      0.095990765636      0.323667437179      0.013498389941
    669.312640601811      0.417135020751      1.236621890438      0.069797052381
    669.337664137344      1.231818808037      3.125489335485      0.266738020347
    669.362687672876      2.664928037328      5.643670478512      0.752710103569
    669.387711208409      4.560697941244      8.014739780372      1.525998418456
    669.412734743941      6.477744372604      9.475720017135      2.214911574917
    669.437758279474      7.764061734553      9.294381457895      2.407465518583
    669.462781815007      7.731464858194      7.417879657822      2.088678033783
    669.487805350539      6.050328300150      4.725199322336      1.462780882425
    669.512828886072      3.462914783142      2.331078825915      0.779600357911
    669.537852421604      1.376419121667      0.875701015664      0.296087833358
    669.562875957137      0.395716090831      0.312254013103      0.085327825620
    669.587899492670      0.152922513963      0.258969031661      0.046322906175
```

In the strongest row the mean of xx, yy and zz is 6.49, so before any further broadening σ = 669.4 eV × (6.49/20000) × 1075 Å³/(ħc = 1973.3 eV Å) = 11.8 Mb, as 1 Å² is 100 Mb. The table's scale differs from the bands' by a constant, and on theirs that row is at 6.05 eV.

With the PAW file's arbitrary constant, the hole changes the energy by (-804.234) − (-630.560) = -173.674 eV, and the lowest empty level is at 2.878 eV. So on the scale with that constant, which isn't the photon's energy, the transitions begin at -170.796 eV. This site stands for F5.

A hole in F9's 1s shell, on a 2×2×2 mesh. The settings with the hole are below, and then the last cycles without it and with it.

(This output is printed above, under “Core-level photoemission of Y2Si3Se3F30, polymorph F2”.)

The transitions use 900 bands on a 3×3×2 mesh, and are amplified 20000 times. These are VASP's rows round the strongest, with the energy in eV on its own scale and ε₂ along xx, yy and zz, cut of the off-diagonal columns, which aren't used:

```
    662.508858544411      0.002980896669      0.000136370288      0.000002468309
    662.533797282910      0.048364886474      0.002212599686      0.000040048199
    662.558736021410      0.477125984168      0.021827579990      0.000395080910
    662.583674759909      2.861907637478      0.130926629463      0.002369783953
    662.608613498408     10.437531782622      0.477496340770      0.008642733389
    662.633552236908     23.145132122632      1.058843493698      0.019165190241
    662.658490975407     31.206220813668      1.427621779876      0.025840137094
    662.683429713906     25.582462918512      1.170345876078      0.021183423864
    662.708368452406     12.751556396350      0.583357745356      0.010558863275
    662.733307190905      3.864592518234      0.176797201484      0.003200057981
    662.758245929404      0.712137564573      0.032578830198      0.000589682450
    662.783184667904      0.079789135216      0.003650188322      0.000066069076
    662.808123406403      0.005435547575      0.000248665048      0.000004500885
```

In the strongest row the mean of xx, yy and zz is 10.9, so before any further broadening σ = 662.7 eV × (10.9/20000) × 1075 Å³/(ħc = 1973.3 eV Å) = 19.7 Mb, as 1 Å² is 100 Mb. The table's scale differs from the bands' by a constant, and on theirs that row is at -0.72 eV.

With the PAW file's arbitrary constant, the hole changes the energy by (-804.706) − (-630.570) = -174.136 eV, and the lowest empty level is at -0.722 eV. So on the scale with that constant, which isn't the photon's energy, the transitions begin at -174.858 eV. This site stands for F7, F9, F10, F16, F17, F19.

A hole in F11's 1s shell, on a 2×2×2 mesh. The settings with the hole are below, and then the last cycles without it and with it.

(This output is printed above, under “Core-level photoemission of Y2Si3Se3F30, polymorph F2”.)

The transitions use 900 bands on a 3×3×2 mesh, and are amplified 20000 times. These are VASP's rows round the strongest, with the energy in eV on its own scale and ε₂ along xx, yy and zz, cut of the off-diagonal columns, which aren't used:

```
    668.920650758947      0.097808706236      0.223049270889      3.396570167334
    668.945651100086      0.131354686397      0.293191628037      4.491618073951
    668.970651441225      0.130341063095      0.281299873147      4.347517327371
    668.995651782365      0.120205444111      0.249706386926      3.917815162738
    669.020652123504      0.143398014565      0.291154546771      4.602215896814
    669.045652464643      0.189614381052      0.377416131009      5.970728175223
    669.070652805782      0.202273408838      0.386355292788      6.161266991852
    669.095653146921      0.169349124658      0.284958095059      4.726029016914
    669.120653488061      0.139880677804      0.167596951953      3.185144288632
    669.145653829200      0.128701476779      0.099235196519      2.376780460814
    669.170654170339      0.102325457105      0.060155412018      1.724048879961
    669.195654511478      0.057505346579      0.028945903764      0.941609313684
    669.220654852618      0.021892623975      0.009431500448      0.354477633102
```

In the strongest row the mean of xx, yy and zz is 2.25, so before any further broadening σ = 669.1 eV × (2.25/20000) × 1075 Å³/(ħc = 1973.3 eV Å) = 4.1 Mb, as 1 Å² is 100 Mb. The table's scale differs from the bands' by a constant, and on theirs that row is at 5.69 eV.

With the PAW file's arbitrary constant, the hole changes the energy by (-806.123) − (-630.539) = -175.584 eV, and the lowest empty level is at 1.745 eV. So on the scale with that constant, which isn't the photon's energy, the transitions begin at -173.839 eV. This site stands for F11, F29.

A hole in F12's 1s shell, on a 2×2×2 mesh. The settings with the hole are below, and then the last cycles without it and with it.

(This output is printed above, under “Core-level photoemission of Y2Si3Se3F30, polymorph F2”.)

The transitions use 900 bands on a 3×3×2 mesh, and are amplified 20000 times. These are VASP's rows round the strongest, with the energy in eV on its own scale and ε₂ along xx, yy and zz, cut of the off-diagonal columns, which aren't used:

```
    669.042401187159      2.850734690118      3.859883098862      0.213397247186
    669.067305279585      2.352107819300      3.181239860445      0.277178897350
    669.092209372011      1.448379119798      1.936733743637      0.396118744043
    669.117113464437      0.681936913313      0.865101887832      1.102088742584
    669.142017556863      0.341664075456      0.340917719682      3.723230327884
    669.166921649289      0.328499252296      0.205060402887      8.693157281037
    669.191825741715      0.395253413552      0.203897701346     12.581580737579
    669.216729834141      0.338083462548      0.170405925589     11.139075522610
    669.241633926567      0.180754597659      0.091594249172      6.022751697345
    669.266538018993      0.059267583590      0.030264263161      1.988120988298
    669.291442111419      0.012094478136      0.006148562507      0.400769064241
    669.316346203845      0.003344319655      0.001157340401      0.050689070042
    669.341250296271      0.010115036459      0.002498017290      0.011828268639
```

In the strongest row the mean of xx, yy and zz is 4.39, so before any further broadening σ = 669.2 eV × (4.39/20000) × 1075 Å³/(ħc = 1973.3 eV Å) = 8.01 Mb, as 1 Å² is 100 Mb. The table's scale differs from the bands' by a constant, and on theirs that row is at 5.81 eV.

With the PAW file's arbitrary constant, the hole changes the energy by (-804.498) − (-630.584) = -173.915 eV, and the lowest empty level is at 2.666 eV. So on the scale with that constant, which isn't the photon's energy, the transitions begin at -171.249 eV. This site stands for F12, F15, F30.

A hole in F13's 1s shell, on a 2×2×2 mesh. The settings with the hole are below, and then the last cycles without it and with it.

(This output is printed above, under “Core-level photoemission of Y2Si3Se3F30, polymorph F2”.)

The transitions use 900 bands on a 3×3×2 mesh, and are amplified 20000 times. These are VASP's rows round the strongest, with the energy in eV on its own scale and ε₂ along xx, yy and zz, cut of the off-diagonal columns, which aren't used:

```
    664.637136786639      0.000000839647      0.001706135706      0.000329041817
    664.662292152029      0.000011489365      0.023342721998      0.004501784358
    664.687447517419      0.000094772559      0.192521634588      0.037128575010
    664.712602882809      0.000471255330      0.957188832591      0.184595793459
    664.737758248199      0.001412592683      2.868835616517      0.553254764811
    664.762913613589      0.002552492979      5.183266937372      0.999581668304
    664.788068978979      0.002780346991      5.645355097940      1.088682063621
    664.813224344369      0.001825661227      3.706539503008      0.714781692354
    664.838379709759      0.000722650052      1.467018454372      0.282901491981
    664.863535075149      0.000172433815      0.350019296777      0.067497301797
    664.888690440539      0.000024802947      0.050342844607      0.009707934347
    664.913845805929      0.000002150654      0.004364884428      0.000841698154
    664.939001171319      0.000000112415      0.000228137594      0.000043992123
```

In the strongest row the mean of xx, yy and zz is 2.25, so before any further broadening σ = 664.8 eV × (2.25/20000) × 1075 Å³/(ħc = 1973.3 eV Å) = 4.07 Mb, as 1 Å² is 100 Mb. The table's scale differs from the bands' by a constant, and on theirs that row is at 1.41 eV.

With the PAW file's arbitrary constant, the hole changes the energy by (-806.952) − (-630.513) = -176.439 eV, and the lowest empty level is at 1.396 eV. So on the scale with that constant, which isn't the photon's energy, the transitions begin at -175.043 eV. This site stands for F1, F8, F13, F27.

A hole in F18's 1s shell, on a 2×2×2 mesh. The settings with the hole are below, and then the last cycles without it and with it.

(This output is printed above, under “Core-level photoemission of Y2Si3Se3F30, polymorph F2”.)

The transitions use 900 bands on a 3×3×2 mesh, and are amplified 20000 times. These are VASP's rows round the strongest, with the energy in eV on its own scale and ε₂ along xx, yy and zz, cut of the off-diagonal columns, which aren't used:

```
    669.480590930164      0.929022698349      1.646876107704      0.766376247667
    669.505856336843      0.992276163672      1.654718577231      0.462682202037
    669.531121743521      0.951330691267      1.459958261755      0.258483603125
    669.556387150199      0.993036232949      1.387994613177      0.165535308504
    669.581652556877      1.317293860680      1.702874685169      0.140253546684
    669.606917963555      1.925128994252      2.361618420364      0.141874758277
    669.632183370234      2.256440597889      2.686461887790      0.134432644819
    669.657448776912      1.776380570326      2.077922549863      0.095409780554
    669.682714183590      0.883642025301      1.021729236951      0.045010407605
    669.707979590268      0.273482275647      0.312645290405      0.013616568499
    669.733244996947      0.061226952502      0.063265488571      0.003746034510
    669.758510403625      0.043544009001      0.023858251348      0.005647009580
    669.783775810303      0.094377287036      0.040994311681      0.015306348134
```

In the strongest row the mean of xx, yy and zz is 1.69, so before any further broadening σ = 669.6 eV × (1.69/20000) × 1075 Å³/(ħc = 1973.3 eV Å) = 3.09 Mb, as 1 Å² is 100 Mb. The table's scale differs from the bands' by a constant, and on theirs that row is at 6.25 eV.

With the PAW file's arbitrary constant, the hole changes the energy by (-807.564) − (-630.513) = -177.051 eV, and the lowest empty level is at 3.149 eV. So on the scale with that constant, which isn't the photon's energy, the transitions begin at -173.901 eV. This site stands for F18, F25.

A hole in F21's 1s shell, on a 2×2×2 mesh. The settings with the hole are below, and then the last cycles without it and with it.

(This output is printed above, under “Core-level photoemission of Y2Si3Se3F30, polymorph F2”.)

The transitions use 900 bands on a 3×3×2 mesh, and are amplified 20000 times. These are VASP's rows round the strongest, with the energy in eV on its own scale and ε₂ along xx, yy and zz, cut of the off-diagonal columns, which aren't used:

```
    669.484310720833      0.048700972356      0.002395104710      0.012638591001
    669.509463373867      0.135538052190      0.000425942207      0.021542381894
    669.534616026901      0.578083746593      0.000449066363      0.090286405990
    669.559768679935      1.766298113870      0.001661451703      0.280382178095
    669.584921332968      4.127587134901      0.005063552593      0.666531519448
    669.610073986002      7.717997566591      0.011318742068      1.258110118910
    669.635226639036     10.767857894258      0.017114047910      1.757240162286
    669.660379292069     10.139119056130      0.016516615557      1.650861078823
    669.685531945103      6.060634446214      0.010286956488      0.984491380405
    669.710684598137      2.242177487885      0.007873365045      0.365583835219
    669.735837251171      0.527856613690      0.024850846255      0.096456873955
    669.760989904204      0.149553440235      0.082166672287      0.057781802100
    669.786142557238      0.181127343591      0.170867524654      0.090874307955
```

In the strongest row the mean of xx, yy and zz is 4.18, so before any further broadening σ = 669.6 eV × (4.18/20000) × 1075 Å³/(ħc = 1973.3 eV Å) = 7.63 Mb, as 1 Å² is 100 Mb. The table's scale differs from the bands' by a constant, and on theirs that row is at 6.25 eV.

With the PAW file's arbitrary constant, the hole changes the energy by (-805.521) − (-630.525) = -174.996 eV, and the lowest empty level is at 3.203 eV. So on the scale with that constant, which isn't the photon's energy, the transitions begin at -171.792 eV. This site stands for F2, F4, F6, F14, F21, F22, F23, F24, F26.

A hole in Si1's 1s shell, on a 2×2×2 mesh. The settings with the hole are below, and then the last cycles without it and with it.

```
ENCUT = 450
LREAL = Auto
NBANDS = 278
ISMEAR = 0
SIGMA = 0.03
NELECT = 532.0
METAGGA = R2SCAN
ICORELEVEL = 2
CLNT = 2
CLN = 1
CLL = 0
CLZ = 1

       N       E                     dE             d eps       ncg     rms          rms(c)
DAV:   8    -0.629808351089E+03    0.19134E-03   -0.36224E-04  4500   0.919E-02    0.629E-02
DAV:   9    -0.629808295029E+03    0.56060E-04   -0.22087E-04  3135   0.708E-02
   1 F= -.62980830E+03 E0= -.62980830E+03  d E =-.113633-105
the core state eigenenergies are
  61-  1s  -1808.7763

       N       E                     dE             d eps       ncg     rms          rms(c)
DAV:  14    -0.107040203986E+04   -0.89879E-04   -0.71520E-04  4920   0.897E-02    0.534E-02
DAV:  15    -0.107040209668E+04   -0.56820E-04   -0.12880E-04  2790   0.659E-02
   1 F= -.10704021E+04 E0= -.10704021E+04  d E =-.173594E-23
```

The transitions use 900 bands on a 3×3×2 mesh, and are amplified 100000 times. These are VASP's rows round the strongest, with the energy in eV on its own scale and ε₂ along xx, yy and zz, cut of the off-diagonal columns, which aren't used:

```
   1794.799193814257      3.312643108441      1.254382287176      1.053757964334
   1794.837978488148      2.284850652169      1.367934177316      0.998928430760
   1794.876763162039      2.002911559045      1.469318262187      1.453492651767
   1794.915547835930      1.865959919252      1.266320958356      2.433631871413
   1794.954332509821      1.677547101620      0.793042960772      3.077536315241
   1794.993117183712      3.149730658993      0.980602884154      4.915522008782
   1795.031901857603      5.393639555981      2.056141371229      7.437546814733
   1795.070686531494      4.941433970601      2.445768117825      6.073790693401
   1795.109471205385      3.976944275608      1.842580834765      3.643774796754
   1795.148255879276      2.888807709629      1.059881975436      2.134028417313
   1795.187040553167      1.611005774101      0.602111068374      0.830374228638
   1795.225825227058      1.113345657419      0.757965642415      0.583539900702
   1795.264609900949      0.753466393246      1.189453738497      0.881803238481
```

In the strongest row the mean of xx, yy and zz is 4.96, so before any further broadening σ = 1795.0 eV × (4.96/100000) × 1075 Å³/(ħc = 1973.3 eV Å) = 4.85 Mb, as 1 Å² is 100 Mb. The table's scale differs from the bands' by a constant, and on theirs that row is at 8.35 eV.

With the PAW file's arbitrary constant, the hole changes the energy by (-1070.402) − (-629.808) = -440.594 eV, and the lowest empty level is at 2.803 eV. So on the scale with that constant, which isn't the photon's energy, the transitions begin at -437.791 eV. This site stands for Si1, Si2.

A hole in Si3's 1s shell, on a 2×2×2 mesh. The settings with the hole are below, and then the last cycles without it and with it.

```
ENCUT = 450
LREAL = Auto
NBANDS = 278
ISMEAR = 0
SIGMA = 0.03
NELECT = 532.0
METAGGA = R2SCAN
ICORELEVEL = 2
CLNT = 2
CLN = 1
CLL = 0
CLZ = 1

       N       E                     dE             d eps       ncg     rms          rms(c)
DAV:   9    -0.629770073523E+03    0.10126E-03   -0.32655E-04  4125   0.849E-02    0.274E-02
DAV:  10    -0.629770057249E+03    0.16274E-04   -0.75693E-05  2640   0.322E-02
   1 F= -.62977006E+03 E0= -.62977006E+03  d E =-.124417E-88
the core state eigenenergies are
  61-  1s  -1808.7803

       N       E                     dE             d eps       ncg     rms          rms(c)
DAV:  12    -0.106978408703E+04    0.25503E-03   -0.21666E-03  4920   0.201E-01    0.465E-02
DAV:  13    -0.106978411596E+04   -0.28931E-04   -0.37038E-04  4605   0.621E-02
   1 F= -.10697841E+04 E0= -.10697841E+04  d E =-.507231E-22
```

The transitions use 900 bands on a 3×3×2 mesh, and are amplified 100000 times. These are VASP's rows round the strongest, with the energy in eV on its own scale and ε₂ along xx, yy and zz, cut of the off-diagonal columns, which aren't used:

```
   1790.636376287243      0.443813729505      0.751704448588      1.736214302116
   1790.675315343092      0.175449472718      0.495480653117      0.735488752670
   1790.714254398941      0.272202020019      1.301494195785      0.157359328506
   1790.753193454790      0.755419766591      3.853107221701      0.147325176539
   1790.792132510639      1.584212860553      6.170679252585      1.112097412857
   1790.831071566488      5.380590952889      9.465484688024      4.202817640239
   1790.870010622338     13.044397443345     10.244347100901      5.734372879608
   1790.908949678186     13.467174489703      5.423137205988      3.100694537440
   1790.947888734036      5.244450204688      1.575636066852      0.736316483752
   1790.986827789885      0.734681152592      0.220511564609      0.075203398499
   1791.025766845734      0.035955928786      0.011896736460      0.005777740145
   1791.064705901583      0.016744116016      0.018013502533      0.103869573995
   1791.103644957432      0.181365934852      0.202230832033      1.181695119276
```

In the strongest row the mean of xx, yy and zz is 9.67, so before any further broadening σ = 1790.9 eV × (9.67/100000) × 1075 Å³/(ħc = 1973.3 eV Å) = 9.44 Mb, as 1 Å² is 100 Mb. The table's scale differs from the bands' by a constant, and on theirs that row is at 4.19 eV.

With the PAW file's arbitrary constant, the hole changes the energy by (-1069.784) − (-629.770) = -440.014 eV, and the lowest empty level is at 1.533 eV. So on the scale with that constant, which isn't the photon's energy, the transitions begin at -438.481 eV. This site stands for Si3.

A hole in Se2's 1s shell, on a 2×2×2 mesh. The settings with the hole are below, and then the last cycles without it and with it.

```
ENCUT = 450
LREAL = Auto
NBANDS = 274
ISMEAR = 0
SIGMA = 0.03
METAGGA = R2SCAN
ICORELEVEL = 2
CLNT = 3
CLN = 1
CLL = 0
CLZ = 1
NELECT = 524.0

       N       E                     dE             d eps       ncg     rms          rms(c)
DAV:   7    -0.630563671560E+03    0.61239E-03   -0.79023E-04  6885   0.154E-01    0.556E-02
DAV:   8    -0.630563711871E+03   -0.40311E-04   -0.46485E-04  4995   0.734E-02
   1 F= -.63056371E+03 E0= -.63056371E+03  d E =-.184660E-20
the core state eigenenergies are
  67-  1s -12577.2215  2s  -1630.9250  2p  -1438.8543  3s   -222.8185  3p   -161.4990
       3d    -59.6918

       N       E                     dE             d eps       ncg     rms          rms(c)
DAV:  13    -0.316690820225E+03    0.36364E-03   -0.35884E-03  4890   0.259E-01    0.860E-02
DAV:  14    -0.316690873194E+03   -0.52969E-04   -0.67229E-04  4860   0.631E-02
   1 F= -.31669087E+03 E0= -.31669087E+03  d E =-.978300E-41
```

The transitions use 900 bands on a 3×3×2 mesh, and are amplified 6e+06 times. These are VASP's rows round the strongest, with the energy in eV on its own scale and ε₂ along xx, yy and zz, cut of the off-diagonal columns, which aren't used:

```
  12503.542907401466      0.000403564067      0.002101836958      0.006939273033
  12503.567785641988      0.006072047611      0.031625651216      0.104418052795
  12503.592663882511      0.055691233258      0.290073962680      0.957780175407
  12503.617542123035      0.311362847161      1.621833002633      5.355302768120
  12503.642420363558      1.061144005149      5.527527670859     18.252797464704
  12503.667298604079      2.204493017927     11.483715079180     37.922882736119
  12503.692176844603      2.791703433257     14.543196255317     48.028500991743
  12503.717055085126      2.155039634376     11.226970208041     37.078467495670
  12503.741933325649      1.014065354937      5.283111758949     17.448931775212
  12503.766811566173      0.290871119413      1.515447227360      5.005408256537
  12503.791689806694      0.050857908987      0.264981098460      0.875251822901
  12503.816568047218      0.005420494460      0.028243030718      0.093292914772
  12503.841446287741      0.000352160855      0.001834971348      0.006061577765
```

In the strongest row the mean of xx, yy and zz is 21.8, so before any further broadening σ = 12503.7 eV × (21.8/6e+06) × 1075 Å³/(ħc = 1973.3 eV Å) = 2.47 Mb, as 1 Å² is 100 Mb. The table's scale differs from the bands' by a constant, and on theirs that row is at 0.15 eV.

With the PAW file's arbitrary constant, the hole changes the energy by (-316.691) − (-630.564) = 313.873 eV, and the lowest empty level is at -1.597 eV. So on the scale with that constant, which isn't the photon's energy, the transitions begin at 312.276 eV. This site stands for Se1, Se2.

A hole in Se3's 1s shell, on a 2×2×2 mesh. The hole pulls an empty level down to the valence top or below it, and the gap, which is negative if an empty level of one spin lies under a filled one of the other, goes from 5.51 to 0.10 eV. Electrons flow into that level, and the charge may spread. The settings with the hole are below, and then the last cycles without it and with it.

```
ENCUT = 450
LREAL = Auto
NBANDS = 274
ISMEAR = 0
SIGMA = 0.03
METAGGA = R2SCAN
ICORELEVEL = 2
CLNT = 3
CLN = 1
CLL = 0
CLZ = 1
NELECT = 524.0

       N       E                     dE             d eps       ncg     rms          rms(c)
DAV:   7    -0.630562491005E+03    0.60636E-03   -0.77255E-04  6840   0.152E-01    0.546E-02
DAV:   8    -0.630562539761E+03   -0.48756E-04   -0.46051E-04  5070   0.744E-02
   1 F= -.63056254E+03 E0= -.63056254E+03  d E =-.372114E-20
the core state eigenenergies are
  67-  1s -12577.5418  2s  -1631.2477  2p  -1439.1761  3s   -223.1578  3p   -161.8382
       3d    -60.0311

       N       E                     dE             d eps       ncg     rms          rms(c)
DAV:  15    -0.316217560058E+03    0.56395E-04   -0.79999E-04  4125   0.734E-02    0.352E-02
DAV:  16    -0.316217520508E+03    0.39550E-04   -0.13968E-04  3000   0.374E-02
   1 F= -.31621752E+03 E0= -.31621679E+03  d E =-.146954E-02
```

The transitions use 900 bands on a 3×3×2 mesh, and are amplified 6e+06 times. These are VASP's rows round the strongest, with the energy in eV on its own scale and ε₂ along xx, yy and zz, cut of the off-diagonal columns, which aren't used:

```
  12503.035479447997      0.001309841766      0.004029985378      0.011177611775
  12503.060351056341      0.017768869787      0.054668645657      0.151623706314
  12503.085222664686      0.146997710393      0.452254394239      1.254280268679
  12503.110094273028      0.741605670555      2.281596411568      6.327517964590
  12503.134965881372      2.281650327166      7.019533901420     19.466388003317
  12503.159837489717      4.280953680143     13.170218258289     36.521817983298
  12503.184709098059      4.898342359581     15.069355858174     41.786520089608
  12503.209580706403      3.418035943552     10.515142094531     29.156712631208
  12503.234452314748      1.454536604155      4.474618417776     12.406838003223
  12503.259323923092      0.377480759873      1.161231664279      3.219626403644
  12503.284195531434      0.059743223632      0.183782972833      0.509534044763
  12503.309067139779      0.005766437798      0.017738491333      0.049177423011
  12503.333938748123      0.000339432237      0.001044129790      0.002894573387
```

In the strongest row the mean of xx, yy and zz is 20.6, so before any further broadening σ = 12503.2 eV × (20.6/6e+06) × 1075 Å³/(ħc = 1973.3 eV Å) = 2.34 Mb, as 1 Å² is 100 Mb. The table's scale differs from the bands' by a constant, and on theirs that row is at -0.36 eV.

With the PAW file's arbitrary constant, the hole changes the energy by (-316.217) − (-630.563) = 314.346 eV, and the lowest empty level is at -2.031 eV. So on the scale with that constant, which isn't the photon's energy, the transitions begin at 312.315 eV. This site stands for Se3.

A hole in Y1's 1s shell, on a 2×2×2 mesh. The settings with the hole are below, and then the last cycles without it and with it.

```
ENCUT = 450
LREAL = Auto
NBANDS = 274
ISMEAR = 0
SIGMA = 0.03
METAGGA = R2SCAN
ICORELEVEL = 2
CLNT = 4
CLN = 1
CLL = 0
CLZ = 1
NELECT = 524.0

       N       E                     dE             d eps       ncg     rms          rms(c)
DAV:   7    -0.630536447303E+03    0.64303E-03   -0.80476E-04  6825   0.157E-01    0.597E-02
DAV:   8    -0.630536492215E+03   -0.44911E-04   -0.47208E-04  5010   0.729E-02
   1 F= -.63053649E+03 E0= -.63053649E+03  d E =-.311575E-20
the core state eigenenergies are
  73-  1s -16946.5130  2s  -2335.5548  2p  -2083.6827  3s   -376.1233  3p   -293.1296
       3d   -156.1137

       N       E                     dE             d eps       ncg     rms          rms(c)
DAV:  15    -0.384592849877E+03    0.11227E-03   -0.38975E-04  4455   0.891E-02    0.718E-02
DAV:  16    -0.384592800516E+03    0.49360E-04   -0.76861E-05  2640   0.360E-02
   1 F= -.38459280E+03 E0= -.38459280E+03  d E =-.434523E-11
```

The transitions use 900 bands on a 3×3×2 mesh, and are amplified 1e+07 times. These are VASP's rows round the strongest, with the energy in eV on its own scale and ε₂ along xx, yy and zz, cut of the off-diagonal columns, which aren't used:

```
  16879.667059090982      0.499349149783      0.174968492704      0.199223104582
  16879.692146251014      0.586204586085      0.204384404347      0.195276452721
  16879.717233411044      0.615950449475      0.240412487319      0.186086005585
  16879.742320571073      0.561089717785      0.276872838754      0.183881556418
  16879.767407731102      0.503523466663      0.308390697212      0.210008316000
  16879.792494891135      0.507735054695      0.315880015142      0.246619235143
  16879.817582051164      0.524167116659      0.301072112592      0.263947293579
  16879.842669211193      0.482690874774      0.292980263625      0.261833094633
  16879.867756371226      0.395101444092      0.304139617451      0.240779321928
  16879.892843531255      0.314781443712      0.306423022962      0.206495100648
  16879.917930691285      0.267874147276      0.283838665004      0.190051102565
  16879.943017851314      0.251483062965      0.253526957098      0.198219834166
  16879.968105011347      0.245481525427      0.217256059611      0.209102460249
```

In the strongest row the mean of xx, yy and zz is 0.363, so before any further broadening σ = 16879.8 eV × (0.363/1e+07) × 1075 Å³/(ħc = 1973.3 eV Å) = 0.0334 Mb, as 1 Å² is 100 Mb. The table's scale differs from the bands' by a constant, and on theirs that row is at 16.54 eV.

With the PAW file's arbitrary constant, the hole changes the energy by (-384.593) − (-630.536) = 245.944 eV, and the lowest empty level is at 0.760 eV. So on the scale with that constant, which isn't the photon's energy, the transitions begin at 246.703 eV. This site stands for Y1.

A hole in Y2's 1s shell, on a 2×2×2 mesh. The settings with the hole are below, and then the last cycles without it and with it.

```
ENCUT = 450
LREAL = Auto
NBANDS = 274
ISMEAR = 0
SIGMA = 0.03
METAGGA = R2SCAN
ICORELEVEL = 2
CLNT = 4
CLN = 1
CLL = 0
CLZ = 1
NELECT = 524.0

       N       E                     dE             d eps       ncg     rms          rms(c)
DAV:   7    -0.630536447305E+03    0.64303E-03   -0.80476E-04  6825   0.157E-01    0.597E-02
DAV:   8    -0.630536492217E+03   -0.44912E-04   -0.47208E-04  5010   0.729E-02
   1 F= -.63053649E+03 E0= -.63053649E+03  d E =-.311575E-20
the core state eigenenergies are
  73-  1s -16946.6944  2s  -2335.7294  2p  -2083.8586  3s   -376.2780  3p   -293.2841
       3d   -156.2687

       N       E                     dE             d eps       ncg     rms          rms(c)
DAV:  12    -0.384457420556E+03    0.99280E-04   -0.93989E-04  4920   0.121E-01    0.102E-01
DAV:  13    -0.384457474769E+03   -0.54213E-04   -0.20489E-04  3780   0.629E-02
   1 F= -.38445747E+03 E0= -.38445747E+03  d E =-.984074E-13
```

The transitions use 900 bands on a 3×3×2 mesh, and are amplified 1e+07 times. These are VASP's rows round the strongest, with the energy in eV on its own scale and ε₂ along xx, yy and zz, cut of the off-diagonal columns, which aren't used:

```
  16880.170496202820      0.297587827084      0.276589305054      0.174515283748
  16880.195582279302      0.292124695149      0.278254078927      0.201109691685
  16880.220668355782      0.289617262259      0.248218409006      0.233983075579
  16880.245754432264      0.317354772437      0.239336720416      0.245844291115
  16880.270840508747      0.394909670293      0.308555078414      0.220590427515
  16880.295926585226      0.471881350852      0.424420646730      0.181454941372
  16880.321012661709      0.461747051255      0.500848598309      0.157455751435
  16880.346098738188      0.357767854038      0.495087762957      0.150908668511
  16880.371184814670      0.247139241456      0.432094359423      0.150411124441
  16880.396270891149      0.203401419181      0.365519334807      0.151294681839
  16880.421356967632      0.241522800873      0.335718311858      0.159130077012
  16880.446443044115      0.321660224313      0.346486446453      0.170130244107
  16880.471529120594      0.361683617441      0.376027045250      0.163305365953
```

In the strongest row the mean of xx, yy and zz is 0.373, so before any further broadening σ = 16880.3 eV × (0.373/1e+07) × 1075 Å³/(ħc = 1973.3 eV Å) = 0.0343 Mb, as 1 Å² is 100 Mb. The table's scale differs from the bands' by a constant, and on theirs that row is at 17.04 eV.

With the PAW file's arbitrary constant, the hole changes the energy by (-384.457) − (-630.536) = 246.079 eV, and the lowest empty level is at 0.837 eV. So on the scale with that constant, which isn't the photon's energy, the transitions begin at 246.916 eV. This site stands for Y2.

### YSiF7, a competing phase

Within 0.02 Å its space group is P21/c, and its cell of 36 atoms has these vectors in Å, which fix x, y and z: a₁ = (0.0000, -5.1141, 0.0000); a₂ = (-8.4845, 0.0000, 0.0086); a₃ = (-3.0473, 0.0000, -9.9404). Each atom's number in VASP's tables for this cell (a supercell has its own), its site and its fractional coordinates are:

(This output is printed above, under “Field gradients at the nuclei of Y2Si3Se3F30, polymorph F2”.)

(This table is printed above, under “Field gradients at the nuclei of Y2Si3Se3F30, polymorph F2”.)

Its holes are made in a supercell of 72 atoms, in which a hole's images lie at least 9.9 Å away. The electron leaves the cell, whose charge a uniform background cancels.

With this electronic permittivity, from r²SCAN for independent particles, the images' energy is 1.018 eV.

(This output is printed above, under “Core-level photoemission of Y2Si3Se3F30, polymorph F2”.)

A hole in F4's 1s shell, on a 2×2×2 mesh. The settings with the hole are below, and then the last cycles without it and with it.

(This output is printed above, under “Core-level photoemission of Y2Si3Se3F30, polymorph F2”.)

The transitions use 780 bands on a 3×3×3 mesh, and are amplified 20000 times. These are VASP's rows round the strongest, with the energy in eV on its own scale and ε₂ along xx, yy and zz, cut of the off-diagonal columns, which aren't used:

```
    670.630272793051      1.739417523639      0.100448163303      0.371549813175
    670.655310425855      1.492623018159      0.072984828527      0.329137556673
    670.680348058658      1.468436338870      0.046908060430      0.509959164440
    670.705385691462      1.865551808382      0.044508504947      0.850410091637
    670.730423324265      2.619985468623      0.064290935589      1.279887936463
    670.755460957069      3.593012844029      0.092444782005      1.747823888114
    670.780498589872      4.363168255476      0.113477437296      2.085547379150
    670.805536222675      4.204302432736      0.114800169945      1.978602767430
    670.830573855479      2.981506785293      0.108816289581      1.373080603159
    670.855611488282      1.727799606256      0.167464262952      0.717157156418
    670.880649121086      1.551985780716      0.378461008008      0.460039201141
    670.905686753889      2.349133104504      0.682449393031      0.570895810940
    670.930724386693      2.906718255974      0.819312152677      0.682730516928
```

In the strongest row the mean of xx, yy and zz is 2.19, so before any further broadening σ = 670.8 eV × (2.19/20000) × 863 Å³/(ħc = 1973.3 eV Å) = 3.21 Mb, as 1 Å² is 100 Mb. The table's scale differs from the bands' by a constant, and on theirs that row is at 7.40 eV.

With the PAW file's arbitrary constant, the hole changes the energy by (-862.392) − (-686.014) = -176.378 eV, and the lowest empty level is at 6.041 eV. So on the scale with that constant, which isn't the photon's energy, the transitions begin at -170.337 eV. This site stands for F1, F2, F4, F6.

A hole in F5's 1s shell, on a 2×2×2 mesh. The settings with the hole are below, and then the last cycles without it and with it.

(This output is printed above, under “Core-level photoemission of Y2Si3Se3F30, polymorph F2”.)

The transitions use 780 bands on a 3×3×3 mesh, and are amplified 20000 times. These are VASP's rows round the strongest, with the energy in eV on its own scale and ε₂ along xx, yy and zz, cut of the off-diagonal columns, which aren't used:

```
    670.642026813613      0.051769061269      0.192111711059      0.844056827477
    670.667068445743      0.075122144066      0.451522457690      0.827383622335
    670.692110077873      0.136440684105      1.068754869282      0.900434974294
    670.717151710003      0.246735537081      2.199821098036      1.380760862418
    670.742193342133      0.393413248996      4.086787273069      2.429070367175
    670.767234974263      0.546850435213      6.545365406104      3.856591594143
    670.792276606393      0.599213649355      7.765623399174      4.560500905633
    670.817318238523      0.454806499429      6.102945842300      3.576728440619
    670.842359870653      0.222170309094      3.026714847751      1.771521342915
    670.867401502783      0.069196126164      0.931465320531      0.546642647886
    670.892443134913      0.024601214917      0.181931358755      0.122416778913
    670.917484767043      0.060840852703      0.050051233837      0.109528602942
    670.942526399173      0.191579282741      0.101842267201      0.316676052110
```

In the strongest row the mean of xx, yy and zz is 4.31, so before any further broadening σ = 670.8 eV × (4.31/20000) × 863 Å³/(ħc = 1973.3 eV Å) = 6.32 Mb, as 1 Å² is 100 Mb. The table's scale differs from the bands' by a constant, and on theirs that row is at 7.41 eV.

With the PAW file's arbitrary constant, the hole changes the energy by (-862.332) − (-686.016) = -176.315 eV, and the lowest empty level is at 5.887 eV. So on the scale with that constant, which isn't the photon's energy, the transitions begin at -170.428 eV. This site stands for F3, F5.

A hole in F7's 1s shell, on a 2×2×2 mesh. The settings with the hole are below, and then the last cycles without it and with it.

(This output is printed above, under “Core-level photoemission of Y2Si3Se3F30, polymorph F2”.)

The transitions use 780 bands on a 3×3×3 mesh, and are amplified 20000 times. These are VASP's rows round the strongest, with the energy in eV on its own scale and ε₂ along xx, yy and zz, cut of the off-diagonal columns, which aren't used:

```
    668.762655565807      0.000425864585      0.001047507393      0.000383324263
    668.787784502591      0.005859060520      0.014414394267      0.005274048103
    668.812913439375      0.048682725978      0.119791208291      0.043823434542
    668.838042376159      0.244294347525      0.601234430963      0.219914825485
    668.863171312943      0.740362334779      1.822442170294      0.666483162343
    668.888300249728      1.355089181733      3.336221718703      1.219862293823
    668.913429186512      1.497903880735      3.688476844422      1.348401790419
    668.938558123296      0.999981357489      2.462802241873      0.900148609946
    668.963687060080      0.403172291717      0.993118795444      0.362906328592
    668.988815996864      0.098170146976      0.241857999649      0.088360768979
    669.013944933649      0.014442913858      0.035571934301      0.012997831086
    669.039073870433      0.001448281481      0.003164159000      0.001277399485
    669.064202807217      0.002572700476      0.000237603589      0.001928977010
```

In the strongest row the mean of xx, yy and zz is 2.18, so before any further broadening σ = 668.9 eV × (2.18/20000) × 863 Å³/(ħc = 1973.3 eV Å) = 3.19 Mb, as 1 Å² is 100 Mb. The table's scale differs from the bands' by a constant, and on theirs that row is at 5.53 eV.

With the PAW file's arbitrary constant, the hole changes the energy by (-863.846) − (-686.000) = -177.846 eV, and the lowest empty level is at 5.520 eV. So on the scale with that constant, which isn't the photon's energy, the transitions begin at -172.326 eV. This site stands for F7.

A hole in Si1's 1s shell, on a 2×2×2 mesh. The settings with the hole are below, and then the last cycles without it and with it.

```
ENCUT = 450
LREAL = Auto
NBANDS = 271
ISMEAR = 0
SIGMA = 0.03
NELECT = 520.0
METAGGA = R2SCAN
ICORELEVEL = 2
CLNT = 2
CLN = 1
CLL = 0
CLZ = 1

       N       E                     dE             d eps       ncg     rms          rms(c)
DAV:   7    -0.685297831504E+03   -0.16322E-03   -0.59155E-04  4965   0.621E-02    0.793E-02
DAV:   8    -0.685297780811E+03    0.50693E-04   -0.15199E-04  3555   0.436E-02
   1 F= -.68529778E+03 E0= -.68529778E+03  d E =-.213691E-21
the core state eigenenergies are
  57-  1s  -1807.8394

       N       E                     dE             d eps       ncg     rms          rms(c)
DAV:  12    -0.112688624834E+04   -0.54172E-04   -0.78846E-04  5040   0.858E-02    0.616E-02
DAV:  13    -0.112688625458E+04   -0.62421E-05   -0.25028E-04  4275   0.491E-02
   1 F= -.11268863E+04 E0= -.11268863E+04  d E =-.149093E-43
```

The transitions use 780 bands on a 3×3×3 mesh, and are amplified 100000 times. These are VASP's rows round the strongest, with the energy in eV on its own scale and ε₂ along xx, yy and zz, cut of the off-diagonal columns, which aren't used:

```
   1794.123398306486      0.001984327097      0.001242084330      0.000465657446
   1794.162123065944      0.069807349917      0.045476697265      0.017180543290
   1794.200847825401      0.811340467161      0.556101105264      0.212432887828
   1794.239572584858      3.239947179795      2.382358835240      0.960617425721
   1794.278297344315      4.975587521934      4.017230358675      2.147577265718
   1794.317022103772      4.297977243730      3.749641660917      3.952762625520
   1794.355746863230      3.884809165268      3.682300677355      5.824956510455
   1794.394471622687      3.359596096552      3.881739597099      5.679040465990
   1794.433196382144      2.151103977827      2.857816634530      3.926165593042
   1794.471921141601      1.682810129692      1.813297409413      2.353381950178
   1794.510645901058      1.536577664467      1.322879536038      1.356951918388
   1794.549370660515      1.300361912210      1.080230917917      0.735691357371
   1794.588095419973      1.273453282421      1.032193005611      0.637592678242
```

In the strongest row the mean of xx, yy and zz is 4.46, so before any further broadening σ = 1794.4 eV × (4.46/100000) × 863 Å³/(ħc = 1973.3 eV Å) = 3.5 Mb, as 1 Å² is 100 Mb. The table's scale differs from the bands' by a constant, and on theirs that row is at 7.68 eV.

With the PAW file's arbitrary constant, the hole changes the energy by (-1126.886) − (-685.298) = -441.588 eV, and the lowest empty level is at 4.375 eV. So on the scale with that constant, which isn't the photon's energy, the transitions begin at -437.213 eV. This site stands for Si1.

A hole in Y1's 1s shell, on a 2×2×2 mesh. The settings with the hole are below, and then the last cycles without it and with it.

```
ENCUT = 450
LREAL = Auto
NBANDS = 267
ISMEAR = 0
SIGMA = 0.03
METAGGA = R2SCAN
ICORELEVEL = 2
CLNT = 3
CLN = 1
CLL = 0
CLZ = 1
NELECT = 512.0

       N       E                     dE             d eps       ncg     rms          rms(c)
DAV:   6    -0.686029814768E+03   -0.10406E-03   -0.41526E-03  4560   0.169E-01    0.130E-01
DAV:   7    -0.686029873798E+03   -0.59030E-04   -0.31632E-04  3390   0.429E-02
   1 F= -.68602987E+03 E0= -.68602987E+03  d E =-.279218E-29
the core state eigenenergies are
  65-  1s -16945.3893  2s  -2334.4353  2p  -2082.5630  3s   -375.0007  3p   -292.0071
       3d   -154.9917

       N       E                     dE             d eps       ncg     rms          rms(c)
DAV:  29    -0.441175511750E+03    0.16100E-03   -0.52733E-04  4050   0.653E-02    0.259E-01
DAV:  30    -0.441175467437E+03    0.44314E-04   -0.15015E-04  3180   0.365E-02
   1 F= -.44117547E+03 E0= -.44117547E+03  d E =-.298652E-13
```

The transitions use 780 bands on a 3×3×3 mesh, and are amplified 1e+07 times. These are VASP's rows round the strongest, with the energy in eV on its own scale and ε₂ along xx, yy and zz, cut of the off-diagonal columns, which aren't used:

```
  16879.975009459617      0.279544466563      0.105088603844      0.460667556129
  16880.000088593653      0.274685925804      0.099847776678      0.490105837403
  16880.025167727690      0.254784504947      0.102541200482      0.506136335836
  16880.050246861727      0.235574271333      0.113510588327      0.553674170801
  16880.075325995767      0.243267935961      0.130858094473      0.635888187214
  16880.100405129804      0.271839957742      0.133963564273      0.691548130333
  16880.125484263841      0.304084454922      0.114394523194      0.683968508657
  16880.150563397878      0.332842784889      0.092160382956      0.640383086522
  16880.175642531914      0.344652104628      0.083192583658      0.588346023718
  16880.200721665951      0.333737556251      0.090864953637      0.541992561005
  16880.225800799992      0.326897623168      0.115976338523      0.527538039908
  16880.250879934028      0.346737324117      0.144799773581      0.537489848104
  16880.275959068065      0.369709128139      0.155611091337      0.529766627673
```

In the strongest row the mean of xx, yy and zz is 0.367, so before any further broadening σ = 16880.1 eV × (0.367/1e+07) × 863 Å³/(ħc = 1973.3 eV Å) = 0.0271 Mb, as 1 Å² is 100 Mb. The table's scale differs from the bands' by a constant, and on theirs that row is at 16.85 eV.

With the PAW file's arbitrary constant, the hole changes the energy by (-441.175) − (-686.030) = 244.854 eV, and the lowest empty level is at 1.716 eV. So on the scale with that constant, which isn't the photon's energy, the transitions begin at 246.571 eV. This site stands for Y1.

### SeF4, a competing phase

Within 0.02 Å its space group is P212121, and its cell of 20 atoms has these vectors in Å, which fix x, y and z: a₁ = (4.6882, 0.0000, 0.0000); a₂ = (0.0000, 5.3985, 0.0000); a₃ = (0.0000, 0.0000, 11.4818). Each atom's number in VASP's tables for this cell (a supercell has its own), its site and its fractional coordinates are:

(This output is printed above, under “Field gradients at the nuclei of Y2Si3Se3F30, polymorph F2”.)

(This table is printed above, under “Field gradients at the nuclei of Y2Si3Se3F30, polymorph F2”.)

Its holes are made in a supercell of 80 atoms, in which a hole's images lie at least 10.8 Å away. The electron leaves the cell, whose charge a uniform background cancels.

With this electronic permittivity, from r²SCAN for independent particles, the images' energy is 0.743 eV.

```
  frequency dependent      REAL DIELECTRIC FUNCTION (independent particle, no local field effects) density-density
     E(ev)        X           Y           Z
  ------------------------------------------------
    0.000000    2.422625    2.733438    2.765136
```

Only the diagonal is shown and used.

A hole in F2's 1s shell, on a 2×2×2 mesh. The settings with the hole are below, and then the last cycles without it and with it.

(This output is printed above, under “Core-level photoemission of Y2Si3Se3F30, polymorph F2”.)

The transitions use 960 bands on a 3×3×2 mesh, and are amplified 20000 times. These are VASP's rows round the strongest, with the energy in eV on its own scale and ε₂ along xx, yy and zz, cut of the off-diagonal columns, which aren't used:

```
    663.364418216588      0.000788736502      0.001004325960      0.001202326198
    663.388360363964      0.011348007377      0.014449910009      0.017298687066
    663.412302511341      0.103232825725      0.131451683381      0.157367318181
    663.436244658717      0.593782272384      0.756098520494      0.905163816730
    663.460186806094      2.159476709838      2.749809002713      3.291938740316
    663.484128953470      4.965721884828      6.323234119906      7.569878508072
    663.508071100847      7.219872433308      9.193677795342     11.006249970529
    663.532013248223      6.637287345507      8.451879203705     10.118213366009
    663.555955395600      3.858036974198      4.912832697715      5.881430904291
    663.579897542976      1.417938952284      1.805618816624      2.161611202037
    663.603839690353      0.329507102571      0.419600783201      0.502329056478
    663.627781837729      0.048415993588      0.061654297223      0.073810113741
    663.651723985106      0.004498114072      0.005728065601      0.006857424463
```

In the strongest row the mean of xx, yy and zz is 9.14, so before any further broadening σ = 663.5 eV × (9.14/20000) × 1162 Å³/(ħc = 1973.3 eV Å) = 17.9 Mb, as 1 Å² is 100 Mb. The table's scale differs from the bands' by a constant, and on theirs that row is at 0.13 eV.

With the PAW file's arbitrary constant, the hole changes the energy by (-744.110) − (-569.438) = -174.672 eV, and the lowest empty level is at 0.131 eV. So on the scale with that constant, which isn't the photon's energy, the transitions begin at -174.540 eV. This site stands for F2, F3.

A hole in F4's 1s shell, on a 2×2×2 mesh. The settings with the hole are below, and then the last cycles without it and with it.

(This output is printed above, under “Core-level photoemission of Y2Si3Se3F30, polymorph F2”.)

The transitions use 960 bands on a 3×3×2 mesh, and are amplified 20000 times. These are VASP's rows round the strongest, with the energy in eV on its own scale and ε₂ along xx, yy and zz, cut of the off-diagonal columns, which aren't used:

```
    665.084275432254      0.000350141433      0.001537791441      0.000123103962
    665.107916712813      0.004667347628      0.020496731270      0.001474496393
    665.131557993372      0.039848654983      0.174983521228      0.012596114660
    665.155199273931      0.217878001148      0.956677691181      0.068927695468
    665.178840554490      0.762914085064      3.349627361194      0.241554842166
    665.202481835049      1.710823087425      7.510943001259      0.542133160917
    665.226123115608      2.456996945516     10.786051070833      0.779230928422
    665.249764396167      2.259826567826      9.919768470168      0.717292396576
    665.273405676726      1.331115113578      5.842662161196      0.422857528317
    665.297046957285      0.502138207905      2.203877312614      0.159645171154
    665.320688237844      0.121309091584      0.532386231672      0.038598963817
    665.344329518403      0.018768057910      0.082361174615      0.005976489263
    665.367970798961      0.001859486216      0.008159553247      0.000592595161
```

In the strongest row the mean of xx, yy and zz is 4.67, so before any further broadening σ = 665.2 eV × (4.67/20000) × 1162 Å³/(ħc = 1973.3 eV Å) = 9.16 Mb, as 1 Å² is 100 Mb. The table's scale differs from the bands' by a constant, and on theirs that row is at 1.84 eV.

With the PAW file's arbitrary constant, the hole changes the energy by (-745.665) − (-569.404) = -176.261 eV, and the lowest empty level is at 1.523 eV. So on the scale with that constant, which isn't the photon's energy, the transitions begin at -174.739 eV. This site stands for F1, F4.

A hole in Se1's 1s shell, on a 2×2×2 mesh. The settings with the hole are below, and then the last cycles without it and with it.

```
ENCUT = 450
LREAL = Auto
NBANDS = 284
ISMEAR = 0
SIGMA = 0.03
METAGGA = R2SCAN
ICORELEVEL = 2
CLNT = 2
CLN = 1
CLL = 0
CLZ = 1
NELECT = 544.0

       N       E                     dE             d eps       ncg     rms          rms(c)
DAV:   7    -0.569432800924E+03   -0.16518E-03   -0.13865E-04  2640   0.278E-02    0.317E-02
DAV:   8    -0.569432829704E+03   -0.28781E-04   -0.10252E-04  2640   0.228E-02
   1 F= -.56943283E+03 E0= -.56943283E+03  d E =-.220507E-23
the core state eigenenergies are
  65-  1s -12577.2524  2s  -1630.9496  2p  -1438.8789  3s   -222.8511  3p   -161.5311
       3d    -59.7225

       N       E                     dE             d eps       ncg     rms          rms(c)
DAV:  11    -0.255656188814E+03    0.51466E-04   -0.11459E-03  4995   0.140E-01    0.466E-02
DAV:  12    -0.255656147148E+03    0.41666E-04   -0.47702E-04  4395   0.694E-02
   1 F= -.25565615E+03 E0= -.25565615E+03  d E =-.211434E-12
```

The transitions use 960 bands on a 3×3×2 mesh, and are amplified 6e+06 times. These are VASP's rows round the strongest, with the energy in eV on its own scale and ε₂ along xx, yy and zz, cut of the off-diagonal columns, which aren't used:

```
  12503.677189969329      0.006135752611      0.020381223655      0.006791480551
  12503.701793801556      0.072131880200      0.239602386070      0.079840630117
  12503.726397633785      0.522498505451      1.735603085517      0.578338154152
  12503.751001466013      2.332067781952      7.746544289329      2.581297473557
  12503.775605298242      6.413506376212     21.304132326062      7.098923883275
  12503.800209130470     10.867960849968     36.100886717387     12.029433115005
  12503.824812962699     11.347461015971     37.693805913260     12.560181347638
  12503.849416794927      7.300411819585     24.250468848689      8.080620116365
  12503.874020627156      2.893969644727      9.613205876287      3.203254379956
  12503.898624459383      0.706868225631      2.348087228672      0.782412986080
  12503.923228291613      0.106385086299      0.353393057381      0.117754761963
  12503.947832123840      0.009865537816      0.032771742054      0.010919899445
  12503.972435956070      0.000563713492      0.001872572725      0.000623959576
```

In the strongest row the mean of xx, yy and zz is 20.5, so before any further broadening σ = 12503.8 eV × (20.5/6e+06) × 1162 Å³/(ħc = 1973.3 eV Å) = 2.52 Mb, as 1 Å² is 100 Mb. The table's scale differs from the bands' by a constant, and on theirs that row is at 0.28 eV.

With the PAW file's arbitrary constant, the hole changes the energy by (-255.656) − (-569.433) = 313.777 eV, and the lowest empty level is at -1.341 eV. So on the scale with that constant, which isn't the photon's energy, the transitions begin at 312.436 eV. This site stands for Se1.

### SiF4, a competing phase

Within 0.02 Å its space group is I-43m, and its cell of 5 atoms has these vectors in Å, which fix x, y and z: a₁ = (-2.6078, 2.6078, 2.6078); a₂ = (2.6078, -2.6078, 2.6078); a₃ = (2.6078, 2.6078, -2.6078). Each atom's number in VASP's tables for this cell (a supercell has its own), its site and its fractional coordinates are:

```
  1 F1    0.65391 0.00000 0.00000
  2 F1    0.34609 0.34609 0.34609
  3 F1    0.00000 0.65391 0.00000
  4 F1    0.00000 0.00000 0.65391
  5 Si1   0.00000 0.00000 0.00000
```

| Site | Atoms in the cell | Neighbours (within 1.2 times either atom's nearest, as they are or scaled by covalent radii, with no atom but hydrogen between; a cation among anions lists only those) |
| --- | --- | --- |
| F1 | 4 | 1 Si at 1.56 Å |
| Si1 | 1 | 4 F at 1.56 Å |

Its holes are made in a supercell of 40 atoms, in which a hole's images lie at least 9.0 Å away. The electron leaves the cell, whose charge a uniform background cancels.

With this electronic permittivity, from r²SCAN for independent particles, the images' energy is 1.428 eV.

```
  frequency dependent      REAL DIELECTRIC FUNCTION (independent particle, no local field effects) density-density
     E(ev)        X           Y           Z
  ------------------------------------------------
    0.000000    1.759526    1.759526    1.759526
```

Only the diagonal is shown and used.

A hole in F1's 1s shell, on a 3×3×3 mesh. The settings with the hole are below, and then the last cycles without it and with it.

(This output is printed above, under “Core-level photoemission of Y2Si3Se3F30, polymorph F2”.)

The transitions use 464 bands on a 4×4×4 mesh, and are amplified 20000 times. These are VASP's rows round the strongest, with the energy in eV on its own scale and ε₂ along xx, yy and zz, cut of the off-diagonal columns, which aren't used:

```
    666.754538385824      0.738549458148      0.738549458148      0.738549458148
    666.778802175731      1.518250988368      1.518250988368      1.518250988368
    666.803065965637      2.443531858040      2.443531858040      2.443531858040
    666.827329755544      3.535989594623      3.535989594623      3.535989594623
    666.851593545451      5.361240287503      5.361240287503      5.361240287503
    666.875857335358      7.410869640537      7.410869640537      7.410869640537
    666.900121125264      7.811193906959      7.811193906959      7.811193906959
    666.924384915171      5.969081267777      5.969081267777      5.969081267777
    666.948648705078      3.335908398130      3.335908398130      3.335908398130
    666.972912494985      1.378638258478      1.378638258478      1.378638258478
    666.997176284891      0.421033467226      0.421033467226      0.421033467226
    667.021440074798      0.094402916159      0.094402916159      0.094402916159
    667.045703864705      0.015358890447      0.015358890447      0.015358890447
```

In the strongest row the mean of xx, yy and zz is 7.81, so before any further broadening σ = 666.9 eV × (7.81/20000) × 568 Å³/(ħc = 1973.3 eV Å) = 7.49 Mb, as 1 Å² is 100 Mb. The table's scale differs from the bands' by a constant, and on theirs that row is at 3.52 eV.

With the PAW file's arbitrary constant, the hole changes the energy by (-476.428) − (-302.403) = -174.025 eV, and the lowest empty level is at 3.347 eV. So on the scale with that constant, which isn't the photon's energy, the transitions begin at -170.678 eV. This site stands for F1.

A hole in Si1's 1s shell, on a 3×3×3 mesh. The settings with the hole are below, and then the last cycles without it and with it.

```
ENCUT = 450
LREAL = Auto
NBANDS = 140
ISMEAR = 0
SIGMA = 0.03
NELECT = 264.0
METAGGA = R2SCAN
ICORELEVEL = 2
CLNT = 2
CLN = 1
CLL = 0
CLZ = 1

       N       E                     dE             d eps       ncg     rms          rms(c)
DAV:   6    -0.301596754968E+03   -0.32287E-04   -0.41608E-04  1256   0.689E-02    0.865E-02
DAV:   7    -0.301596774339E+03   -0.19371E-04   -0.78379E-05   656   0.319E-02
   1 F= -.30159677E+03 E0= -.30159677E+03  d E =-.287918E-46
the core state eigenenergies are
  33-  1s  -1808.9350

       N       E                     dE             d eps       ncg     rms          rms(c)
DAV:  11    -0.741727267602E+03    0.47840E-04   -0.73273E-04  1280   0.145E-01    0.388E-02
DAV:  12    -0.741727272009E+03   -0.44067E-05   -0.88477E-05   848   0.398E-02
   1 F= -.74172727E+03 E0= -.74172727E+03  d E =-.288032E-15
```

The transitions use 464 bands on a 4×4×4 mesh, and are amplified 100000 times. These are VASP's rows round the strongest, with the energy in eV on its own scale and ε₂ along xx, yy and zz, cut of the off-diagonal columns, which aren't used:

```
   1791.042813647226      0.000102480155      0.000102480155      0.000102480155
   1791.081706679374      0.010103833373      0.010103833373      0.010103833373
   1791.120599711523      0.324061705106      0.324061705106      0.324061705106
   1791.159492743672      3.542785013214      3.542785013214      3.542785013214
   1791.198385775820     14.859487634798     14.859487634798     14.859487634798
   1791.237278807969     29.612587796650     29.612587796650     29.612587796650
   1791.276171840118     32.544624396191     32.544624396191     32.544624396191
   1791.315064872266     18.169012730352     18.169012730352     18.169012730352
   1791.353957904415      4.275370991801      4.275370991801      4.275370991801
   1791.392850936564      0.363120070107      0.363120070107      0.363120070107
   1791.431743968713      0.010167712887      0.010167712887      0.010167712887
   1791.470637000861      0.000089833682      0.000089833682      0.000089833682
   1791.509530033010      0.000000245296      0.000000245296      0.000000245296
```

In the strongest row the mean of xx, yy and zz is 32.5, so before any further broadening σ = 1791.3 eV × (32.5/100000) × 568 Å³/(ħc = 1973.3 eV Å) = 16.8 Mb, as 1 Å² is 100 Mb. The table's scale differs from the bands' by a constant, and on theirs that row is at 4.60 eV.

With the PAW file's arbitrary constant, the hole changes the energy by (-741.727) − (-301.597) = -440.130 eV, and the lowest empty level is at 1.949 eV. So on the scale with that constant, which isn't the photon's energy, the transitions begin at -438.181 eV. This site stands for Si1.

### The spectra

Each is the mean over directions and sites, broadened by a Gaussian of 0.7 eV and a Lorentzian of 0.4 eV. Energies are counted from where the reference's curve first reaches half its greatest height. Two crystals' maxima need not be the same features. So the reference's whole curve is moved, in steps of 0.01 eV up to 4 either way, and scaled, until it fits the other best by least squares, leaving out the last 4 eV. The misfit is the root mean square of what is left, as a share of the curve's own, and the shift is given only where that is under 15%. Transitions are kept up to 20 eV above the lowest empty level, or until bands run out, so an edge with weak low states ends soon after its main peak. A charged cell's images would raise a tightly bound final state by their energy and lower a free one by as much, so they aren't corrected for. The error bar is the largest of the difference between two crystals' image energies, the fit's own uncertainty, taken as half the range of shifts whose misfit is within a tenth of the best, and the spectra's step of 0.05 eV. In F2-1 these sites' edges stand in for their element's other sites: F3, F5, F9, F11, F12, F13, F18 and F21 (of 30 sites); Si1 and Si3 (of 3 sites); Se2 and Se3 (of 3 sites). A hole on Se closes or all but closes the gap in Y2Si3Se3F30, so its charge may spread there.

#### F

The curves' zero, the half height of YSiF7's, lies at -169.61 eV on the scale with the file's constant. The cross-sections are in Mb per atom.

| Energy (eV) | Y2Si3Se3F30 (F2) | YSiF7 | SeF4 | SiF4 |
| --- | --- | --- | --- | --- |
| -8.45 | 0.00402 | 0 | 0.00864 | 0 |
| -8.20 | 0.00473 | 0 | 0.0101 | 0 |
| -7.95 | 0.00573 | 0 | 0.0118 | 0 |
| -7.70 | 0.00696 | 0 | 0.0139 | 0 |
| -7.45 | 0.00869 | 0 | 0.0168 | 0 |
| -7.20 | 0.0111 | 0 | 0.0206 | 0 |
| -6.95 | 0.0146 | 0 | 0.0259 | 0 |
| -6.70 | 0.0202 | 0 | 0.0338 | 0.00152 |
| -6.45 | 0.0304 | 0.000835 | 0.0463 | 0.00194 |
| -6.20 | 0.0528 | 0.00113 | 0.0687 | 0.00221 |
| -5.95 | 0.106 | 0.00132 | 0.116 | 0.00245 |
| -5.70 | 0.215 | 0.00159 | 0.23 | 0.00272 |
| -5.45 | 0.357 | 0.00205 | 0.482 | 0.00303 |
| -5.20 | 0.437 | 0.00309 | 0.864 | 0.0034 |
| -4.95 | 0.397 | 0.00385 | 1.14 | 0.00389 |
| -4.70 | 0.303 | 0.00464 | 1.05 | 0.00473 |
| -4.45 | 0.22 | 0.00559 | 0.739 | 0.00561 |
| -4.20 | 0.156 | 0.00684 | 0.519 | 0.00709 |
| -3.95 | 0.12 | 0.0086 | 0.425 | 0.00937 |
| -3.70 | 0.116 | 0.0116 | 0.374 | 0.0117 |
| -3.45 | 0.128 | 0.0174 | 0.355 | 0.0144 |
| -3.20 | 0.139 | 0.0292 | 0.351 | 0.0179 |
| -2.95 | 0.135 | 0.0466 | 0.309 | 0.0224 |
| -2.70 | 0.129 | 0.0605 | 0.236 | 0.0286 |
| -2.45 | 0.143 | 0.0626 | 0.183 | 0.0381 |
| -2.20 | 0.176 | 0.061 | 0.155 | 0.0548 |
| -1.95 | 0.212 | 0.0724 | 0.133 | 0.0897 |
| -1.70 | 0.244 | 0.106 | 0.112 | 0.174 |
| -1.45 | 0.264 | 0.156 | 0.0965 | 0.362 |
| -1.20 | 0.264 | 0.212 | 0.0857 | 0.644 |
| -0.95 | 0.252 | 0.266 | 0.0737 | 0.824 |
| -0.70 | 0.247 | 0.304 | 0.0592 | 0.714 |
| -0.45 | 0.253 | 0.315 | 0.0477 | 0.442 |
| -0.20 | 0.255 | 0.328 | 0.0419 | 0.237 |
| +0.05 | 0.246 | 0.408 | 0.0403 | 0.153 |
| +0.30 | 0.257 | 0.568 | 0.0414 | 0.145 |
| +0.55 | 0.322 | 0.707 | 0.0432 | 0.197 |
| +0.80 | 0.418 | 0.704 | 0.0448 | 0.318 |
| +1.05 | 0.483 | 0.592 | 0.049 | 0.504 |
| +1.30 | 0.491 | 0.493 | 0.0578 | 0.749 |
| +1.55 | 0.461 | 0.453 | 0.0731 | 1.04 |
| +1.80 | 0.419 | 0.448 | 0.099 | 1.29 |
| +2.05 | 0.388 | 0.465 | 0.146 | 1.34 |
| +2.30 | 0.376 | 0.504 | 0.219 | 1.21 |
| +2.55 | 0.38 | 0.565 | 0.31 | 1.04 |
| +2.80 | 0.397 | 0.645 | 0.396 | 0.857 |
| +3.05 | 0.431 | 0.719 | 0.453 | 0.683 |
| +3.30 | 0.474 | 0.743 | 0.479 | 0.546 |
| +3.55 | 0.507 | 0.703 | 0.493 | 0.466 |
| +3.80 | 0.517 | 0.627 | 0.515 | 0.434 |
| +4.05 | 0.512 | 0.549 | 0.536 | 0.434 |
| +4.30 | 0.512 | 0.483 | 0.534 | 0.455 |
| +4.55 | 0.526 | 0.435 | 0.509 | 0.464 |
| +4.80 | 0.552 | 0.41 | 0.48 | 0.433 |
| +5.05 | 0.569 | 0.416 | 0.465 | 0.385 |
| +5.30 | 0.563 | 0.462 | 0.458 | 0.357 |
| +5.55 | 0.539 | 0.541 | 0.442 | 0.36 |
| +5.80 | 0.519 | 0.631 | 0.408 | 0.385 |
| +6.05 | 0.512 | 0.705 | 0.373 | 0.406 |
| +6.30 | 0.509 | 0.745 | 0.355 | 0.394 |
| +6.55 | 0.5 | 0.752 | 0.354 | 0.344 |
| +6.80 | 0.487 | 0.737 | 0.356 | 0.274 |
| +7.05 | 0.473 | 0.704 | 0.353 | 0.217 |
| +7.30 | 0.459 | 0.655 | 0.346 | 0.185 |
| +7.55 | 0.44 | 0.598 | 0.339 | 0.17 |
| +7.80 | 0.418 | 0.541 | 0.333 | 0.157 |
| +8.05 | 0.398 | 0.494 | 0.328 | 0.147 |
| +8.30 | 0.381 | 0.468 | 0.325 | 0.143 |
| +8.55 | 0.366 | 0.462 | 0.325 | 0.137 |
| +8.80 | 0.357 | 0.468 | 0.325 | 0.128 |
| +9.05 | 0.352 | 0.478 | 0.322 | 0.119 |
| +9.30 | 0.348 | 0.481 | 0.318 | 0.118 |
| +9.55 | 0.341 | 0.465 | 0.315 | 0.138 |
| +9.80 | 0.328 | 0.427 | 0.311 | 0.207 |
| +10.05 | 0.314 | 0.376 | 0.302 | 0.352 |
| +10.30 | 0.298 | 0.329 | 0.29 | 0.543 |
| +10.55 | 0.284 | 0.293 | 0.281 | 0.679 |
| +10.80 | 0.273 | 0.266 | 0.277 | 0.685 |
| +11.05 | 0.265 | 0.249 | 0.277 | 0.597 |
| +11.30 | 0.258 | 0.241 | 0.279 | 0.489 |
| +11.55 | 0.253 | 0.241 | 0.288 | 0.396 |
| +11.80 | 0.249 | 0.246 | 0.306 | 0.327 |
| +12.05 | 0.248 | 0.255 | 0.332 | 0.288 |
| +12.30 | 0.249 | 0.267 | 0.355 | 0.278 |
| +12.55 | 0.252 | 0.279 | 0.362 | 0.29 |
| +12.80 | 0.254 | 0.29 | 0.356 | 0.309 |
| +13.05 | 0.258 | 0.3 | 0.346 | 0.317 |
| +13.30 | 0.265 | 0.304 | 0.342 | 0.313 |
| +13.55 |  | 0.297 | 0.344 | 0.301 |
| +13.80 |  | 0.279 |  | 0.286 |
| +14.05 |  | 0.258 |  | 0.274 |
| +14.30 |  | 0.24 |  | 0.274 |
| +14.55 |  | 0.226 |  | 0.288 |
| +14.80 |  | 0.214 |  | 0.31 |
| +15.05 |  | 0.204 |  | 0.322 |
| +15.30 |  | 0.197 |  | 0.316 |
| +15.55 |  | 0.192 |  | 0.302 |
| +15.80 |  | 0.189 |  | 0.289 |
| +16.05 |  | 0.189 |  | 0.272 |
| +16.30 |  |  |  | 0.257 |
| +16.55 |  |  |  | 0.252 |
| +16.80 |  |  |  | 0.257 |
| +17.05 |  |  |  | 0.263 |
| +17.30 |  |  |  | 0.271 |
| +17.55 |  |  |  | 0.288 |
| +17.80 |  |  |  | 0.321 |

#### Si

The curves' zero, the half height of YSiF7's, lies at -434.29 eV on the scale with the file's constant. The cross-sections are in Mb per atom.

| Energy (eV) | Y2Si3Se3F30 (F2) | YSiF7 | SiF4 |
| --- | --- | --- | --- |
| -7.20 | 0.00135 | 0 | 0.00244 |
| -6.95 | 0.0016 | 0 | 0.00375 |
| -6.70 | 0.00183 | 0 | 0.00452 |
| -6.45 | 0.00211 | 0 | 0.00507 |
| -6.20 | 0.00241 | 0 | 0.00563 |
| -5.95 | 0.00283 | 0 | 0.0063 |
| -5.70 | 0.0035 | 0 | 0.00707 |
| -5.45 | 0.00419 | 0.00129 | 0.00798 |
| -5.20 | 0.00495 | 0.00189 | 0.00907 |
| -4.95 | 0.00583 | 0.00236 | 0.0104 |
| -4.70 | 0.00686 | 0.00278 | 0.012 |
| -4.45 | 0.00828 | 0.00322 | 0.014 |
| -4.20 | 0.0104 | 0.00382 | 0.0166 |
| -3.95 | 0.0137 | 0.00456 | 0.0199 |
| -3.70 | 0.0192 | 0.00533 | 0.0243 |
| -3.45 | 0.0273 | 0.00643 | 0.0305 |
| -3.20 | 0.0391 | 0.00795 | 0.0394 |
| -2.95 | 0.0547 | 0.00977 | 0.053 |
| -2.70 | 0.0799 | 0.0118 | 0.076 |
| -2.45 | 0.136 | 0.0141 | 0.12 |
| -2.20 | 0.247 | 0.0168 | 0.221 |
| -1.95 | 0.404 | 0.0204 | 0.473 |
| -1.70 | 0.523 | 0.0253 | 0.983 |
| -1.45 | 0.514 | 0.0328 | 1.59 |
| -1.20 | 0.398 | 0.0455 | 1.76 |
| -0.95 | 0.282 | 0.0691 | 1.31 |
| -0.70 | 0.234 | 0.112 | 0.71 |
| -0.45 | 0.249 | 0.188 | 0.353 |
| -0.20 | 0.311 | 0.336 | 0.209 |
| +0.05 | 0.377 | 0.579 | 0.153 |
| +0.30 | 0.392 | 0.807 | 0.124 |
| +0.55 | 0.352 | 0.842 | 0.105 |
| +0.80 | 0.304 | 0.696 | 0.0914 |
| +1.05 | 0.3 | 0.541 | 0.0805 |
| +1.30 | 0.387 | 0.475 | 0.0698 |
| +1.55 | 0.573 | 0.49 | 0.0588 |
| +1.80 | 0.792 | 0.544 | 0.0481 |
| +2.05 | 0.915 | 0.624 | 0.0395 |
| +2.30 | 0.864 | 0.753 | 0.035 |
| +2.55 | 0.695 | 0.903 | 0.0365 |
| +2.80 | 0.51 | 0.99 | 0.0439 |
| +3.05 | 0.366 | 0.954 | 0.0534 |
| +3.30 | 0.272 | 0.807 | 0.0599 |
| +3.55 | 0.218 | 0.613 | 0.0607 |
| +3.80 | 0.186 | 0.445 | 0.0562 |
| +4.05 | 0.168 | 0.332 | 0.051 |
| +4.30 | 0.156 | 0.258 | 0.0493 |
| +4.55 | 0.148 | 0.205 | 0.0509 |
| +4.80 | 0.14 | 0.165 | 0.0494 |
| +5.05 | 0.129 | 0.137 | 0.0446 |
| +5.30 | 0.114 | 0.12 | 0.0339 |
| +5.55 | 0.101 | 0.11 | 0.0234 |
| +5.80 | 0.0902 | 0.103 | 0.0171 |
| +6.05 | 0.0843 | 0.0968 | 0.0144 |
| +6.30 | 0.084 | 0.0916 | 0.0133 |
| +6.55 | 0.0885 | 0.087 | 0.013 |
| +6.80 | 0.095 | 0.0827 | 0.0135 |
| +7.05 | 0.0997 | 0.0775 | 0.0149 |
| +7.30 | 0.1 | 0.0726 | 0.0178 |
| +7.55 | 0.0978 | 0.0691 | 0.023 |
| +7.80 | 0.0947 | 0.0675 | 0.0322 |
| +8.05 | 0.0921 | 0.0673 | 0.0513 |
| +8.30 | 0.09 | 0.0666 | 0.0915 |
| +8.55 | 0.0889 | 0.0638 | 0.159 |
| +8.80 | 0.0887 | 0.0592 | 0.229 |
| +9.05 | 0.0883 | 0.0542 | 0.258 |
| +9.30 | 0.0867 | 0.0505 | 0.237 |
| +9.55 | 0.0842 | 0.0484 | 0.201 |
| +9.80 | 0.0817 | 0.0469 | 0.167 |
| +10.05 | 0.0808 | 0.0451 | 0.135 |
| +10.30 | 0.0819 | 0.0435 | 0.115 |
| +10.55 | 0.0843 | 0.043 | 0.121 |
| +10.80 | 0.0864 | 0.0434 | 0.162 |
| +11.05 | 0.0884 | 0.0438 | 0.232 |
| +11.30 | 0.0915 | 0.0433 | 0.312 |
| +11.55 | 0.0954 | 0.0418 | 0.376 |
| +11.80 | 0.0986 | 0.0401 | 0.402 |
| +12.05 | 0.1 | 0.0393 | 0.396 |
| +12.30 | 0.101 | 0.0403 | 0.39 |
| +12.55 | 0.101 | 0.0439 | 0.389 |
| +12.80 | 0.1 | 0.0501 | 0.366 |
| +13.05 | 0.0997 | 0.0569 | 0.308 |
| +13.30 | 0.0984 | 0.0624 | 0.238 |
| +13.55 | 0.0965 | 0.0664 | 0.184 |
| +13.80 | 0.0943 | 0.0692 | 0.152 |
| +14.05 | 0.0914 | 0.0697 | 0.132 |
| +14.30 | 0.0881 | 0.067 | 0.117 |
| +14.55 | 0.0854 | 0.0615 | 0.109 |
| +14.80 |  | 0.0559 | 0.108 |
| +15.05 |  | 0.0526 |  |
| +15.30 |  | 0.0518 |  |
| +15.55 |  | 0.0526 |  |
| +15.80 |  | 0.0543 |  |

#### Se

The curves' zero, the half height of SeF4's, lies at 312.15 eV on the scale with the file's constant. The cross-sections are in Mb per atom.

| Energy (eV) | Y2Si3Se3F30 (F2) | SeF4 |
| --- | --- | --- |
| -2.85 | 0.00311 | 0.00274 |
| -2.60 | 0.00362 | 0.00317 |
| -2.35 | 0.00428 | 0.00371 |
| -2.10 | 0.00515 | 0.00441 |
| -1.85 | 0.00635 | 0.00535 |
| -1.60 | 0.00808 | 0.00666 |
| -1.35 | 0.0107 | 0.00861 |
| -1.10 | 0.0153 | 0.0118 |
| -0.85 | 0.0248 | 0.0176 |
| -0.60 | 0.0471 | 0.0304 |
| -0.35 | 0.095 | 0.0607 |
| -0.10 | 0.164 | 0.118 |
| +0.15 | 0.211 | 0.18 |
| +0.40 | 0.213 | 0.197 |
| +0.65 | 0.212 | 0.171 |
| +0.90 | 0.229 | 0.167 |
| +1.15 | 0.227 | 0.208 |
| +1.40 | 0.211 | 0.256 |
| +1.65 | 0.217 | 0.279 |
| +1.90 | 0.213 | 0.263 |
| +2.15 | 0.159 | 0.195 |
| +2.40 | 0.0892 | 0.11 |
| +2.65 | 0.0439 | 0.0542 |
| +2.90 | 0.0235 | 0.0284 |
| +3.15 | 0.0148 | 0.0175 |
| +3.40 | 0.0105 | 0.0123 |
| +3.65 | 0.00796 | 0.00936 |
| +3.90 | 0.00632 | 0.00773 |
| +4.15 | 0.00522 | 0.00716 |
| +4.40 | 0.00446 | 0.00774 |
| +4.65 | 0.00388 | 0.00914 |
| +4.90 | 0.0034 | 0.0101 |
| +5.15 | 0.00303 | 0.00956 |
| +5.40 | 0.00282 | 0.00777 |
| +5.65 | 0.0027 | 0.0059 |
| +5.90 | 0.00252 | 0.0049 |
| +6.15 | 0.0022 | 0.00494 |
| +6.40 | 0.00197 | 0.00531 |
| +6.65 | 0.00191 | 0.00587 |
| +6.90 | 0.00174 | 0.00597 |
| +7.15 | 0.00138 | 0.00527 |
| +7.40 | 0.00134 | 0.00375 |
| +7.65 | 0.00137 | 0.00248 |
| +7.90 | 0.00144 | 0.00158 |
| +8.15 | 0.00187 | 0.00106 |
| +8.40 | 0.00246 | 0.00101 |
| +8.65 | 0.00293 | 0.00116 |
| +8.90 | 0.00327 | 0.00159 |
| +9.15 | 0.00357 | 0.00254 |
| +9.40 | 0.00406 | 0.00429 |
| +9.65 | 0.00496 | 0.00678 |
| +9.90 | 0.00622 | 0.00985 |
| +10.15 | 0.00759 | 0.0135 |
| +10.40 | 0.00887 | 0.0171 |
| +10.65 | 0.00997 | 0.0193 |
| +10.90 | 0.011 | 0.0195 |
| +11.15 | 0.0119 | 0.0182 |
| +11.40 | 0.0128 | 0.016 |
| +11.65 | 0.0137 | 0.0134 |
| +11.90 | 0.0144 | 0.011 |
| +12.15 | 0.0145 | 0.00948 |
| +12.40 | 0.014 | 0.00899 |
| +12.65 | 0.0132 | 0.00952 |
| +12.90 | 0.0128 | 0.0106 |
| +13.15 | 0.0129 | 0.0116 |
| +13.40 | 0.0135 | 0.0122 |
| +13.65 | 0.0141 | 0.0125 |
| +13.90 | 0.0149 | 0.0129 |
| +14.15 | 0.016 | 0.0132 |
| +14.40 | 0.0173 | 0.0133 |
| +14.65 | 0.0183 | 0.0132 |
| +14.90 | 0.0187 | 0.0135 |
| +15.15 | 0.0186 | 0.0141 |
| +15.40 | 0.0186 | 0.0146 |
| +15.65 | 0.0194 | 0.015 |
| +15.90 | 0.0211 | 0.0162 |
| +16.15 | 0.0233 | 0.0184 |
| +16.40 | 0.0249 | 0.0207 |
| +16.65 | 0.0257 | 0.0221 |
| +16.90 | 0.0259 | 0.0225 |
| +17.15 | 0.0253 | 0.0225 |
| +17.40 | 0.0241 | 0.0227 |
| +17.65 | 0.0227 | 0.0229 |
| +17.90 | 0.0215 | 0.0227 |
| +18.15 | 0.0204 | 0.022 |
| +18.40 | 0.0195 | 0.0211 |
| +18.65 | 0.019 | 0.0205 |
| +18.90 | 0.0184 | 0.0201 |
| +19.15 |  | 0.0194 |

#### Y

The curves' zero, the half height of YSiF7's, lies at 256.53 eV on the scale with the file's constant. The cross-sections are in Mb per atom.

| Energy (eV) | Y2Si3Se3F30 (F2) | YSiF7 |
| --- | --- | --- |
| -12.95 | 0 | 0 |
| -12.70 | 0 | 0 |
| -12.45 | 0 | 0 |
| -12.20 | 0 | 0 |
| -11.95 | 0 | 0 |
| -11.70 | 0 | 0 |
| -11.45 | 0 | 0 |
| -11.20 | 0 | 0 |
| -10.95 | 0.0000225 | 0 |
| -10.70 | 0.0000352 | 0 |
| -10.45 | 0.0000633 | 0.0000261 |
| -10.20 | 0.000119 | 0.0000396 |
| -9.95 | 0.0002 | 0.0000547 |
| -9.70 | 0.000279 | 0.0000765 |
| -9.45 | 0.000334 | 0.000127 |
| -9.20 | 0.000367 | 0.000224 |
| -8.95 | 0.000387 | 0.000344 |
| -8.70 | 0.000385 | 0.000453 |
| -8.45 | 0.000339 | 0.000551 |
| -8.20 | 0.000257 | 0.000579 |
| -7.95 | 0.000184 | 0.000462 |
| -7.70 | 0.000165 | 0.000278 |
| -7.45 | 0.000196 | 0.000151 |
| -7.20 | 0.000245 | 0.0000975 |
| -6.95 | 0.000306 | 0.0000807 |
| -6.70 | 0.000397 | 0.0000804 |
| -6.45 | 0.000478 | 0.0000871 |
| -6.20 | 0.000469 | 0.0000999 |
| -5.95 | 0.000384 | 0.000117 |
| -5.70 | 0.00031 | 0.000144 |
| -5.45 | 0.000287 | 0.000189 |
| -5.20 | 0.000308 | 0.000264 |
| -4.95 | 0.000363 | 0.000369 |
| -4.70 | 0.000458 | 0.000493 |
| -4.45 | 0.000613 | 0.000668 |
| -4.20 | 0.000851 | 0.000985 |
| -3.95 | 0.00116 | 0.00148 |
| -3.70 | 0.00147 | 0.00204 |
| -3.45 | 0.0017 | 0.00256 |
| -3.20 | 0.00189 | 0.00306 |
| -2.95 | 0.00218 | 0.00359 |
| -2.70 | 0.00262 | 0.00414 |
| -2.45 | 0.00319 | 0.00468 |
| -2.20 | 0.00383 | 0.00527 |
| -1.95 | 0.00448 | 0.00599 |
| -1.70 | 0.0051 | 0.00676 |
| -1.45 | 0.00571 | 0.00751 |
| -1.20 | 0.00636 | 0.00827 |
| -0.95 | 0.0071 | 0.00903 |
| -0.70 | 0.00796 | 0.00963 |
| -0.45 | 0.00908 | 0.00989 |
| -0.20 | 0.0107 | 0.00995 |
| +0.05 | 0.0126 | 0.0103 |
| +0.30 | 0.0143 | 0.0111 |
| +0.55 | 0.0155 | 0.012 |
| +0.80 | 0.016 | 0.0128 |
| +1.05 | 0.016 | 0.0136 |
| +1.30 | 0.0157 | 0.0146 |
| +1.55 | 0.0152 | 0.0152 |
| +1.80 | 0.0148 | 0.0148 |
| +2.05 | 0.0147 | 0.0135 |
| +2.30 | 0.0148 | 0.0122 |
| +2.55 | 0.0147 | 0.0112 |
| +2.80 | 0.0143 | 0.0106 |
| +3.05 | 0.0141 | 0.01 |
| +3.30 | 0.014 | 0.00966 |
| +3.55 | 0.0143 | 0.00971 |
| +3.80 | 0.0149 | 0.0102 |
| +4.05 | 0.016 | 0.0113 |
| +4.30 | 0.0173 | 0.0131 |
| +4.55 | 0.0183 | 0.0155 |
| +4.80 | 0.0188 | 0.0178 |
| +5.05 | 0.0189 | 0.0195 |
| +5.30 | 0.019 | 0.0203 |
| +5.55 | 0.0193 | 0.0201 |
| +5.80 | 0.02 | 0.0193 |
| +6.05 | 0.0208 | 0.0185 |
| +6.30 | 0.0214 | 0.0185 |
| +6.55 | 0.0216 | 0.0191 |
| +6.80 | 0.0211 | 0.0199 |
| +7.05 | 0.0203 | 0.0204 |
| +7.30 | 0.0193 | 0.02 |
| +7.55 | 0.0183 | 0.019 |
| +7.80 | 0.0172 | 0.0179 |
| +8.05 | 0.0165 | 0.0172 |
| +8.30 | 0.0162 | 0.0169 |
| +8.55 | 0.016 | 0.0168 |
| +8.80 | 0.0156 | 0.0164 |
| +9.05 | 0.0149 |  |

| Element | Phase | Reference | Up to five most prominent maxima, in eV (height in Mb) | Misfit to the reference (%) | Shift that aligns them (eV) |
| --- | --- | --- | --- | --- | --- |
| F | Y2Si3Se3F30 (F2) | YSiF7 | -5.1 (0.438), -1.3 (0.267), +1.2 (0.494), +5.1 (0.57) | 36.1 | shapes differ |
| F | YSiF7 | YSiF7 | +0.7 (0.725), +3.2 (0.744), +6.5 (0.753), +13.3 (0.304) | the reference |  |
| F | SeF4 | YSiF7 | -4.9 (1.15), +4.2 (0.539) | 70.3 | shapes differ |
| F | SiF4 | YSiF7 | -0.9 (0.826), +2.0 (1.35), +6.1 (0.407), +10.7 (0.698), +15.1 (0.322) | 50.7 | shapes differ |
| Si | Y2Si3Se3F30 (F2) | YSiF7 | -1.6 (0.537), +0.2 (0.394), +2.1 (0.919) | 44.1 | shapes differ |
| Si | YSiF7 | YSiF7 | +0.4 (0.857), +2.8 (0.993) | the reference |  |
| Si | SiF4 | YSiF7 | -1.2 (1.78), +9.0 (0.258), +11.8 (0.403) | 66.3 | shapes differ |
| Se | Y2Si3Se3F30 (F2) | SeF4 | +1.0 (0.232), +1.8 (0.221), +16.8 (0.0259) | 17.6 | shapes differ |
| Se | SeF4 | SeF4 | +0.4 (0.198), +1.7 (0.28), +10.8 (0.0196) | the reference |  |
| Y | Y2Si3Se3F30 (F2) | YSiF7 | +0.9 (0.016), +6.5 (0.0216) | 17.3 | shapes differ |
| Y | YSiF7 | YSiF7 | +1.6 (0.0152), +5.4 (0.0204), +7.1 (0.0204) | the reference |  |

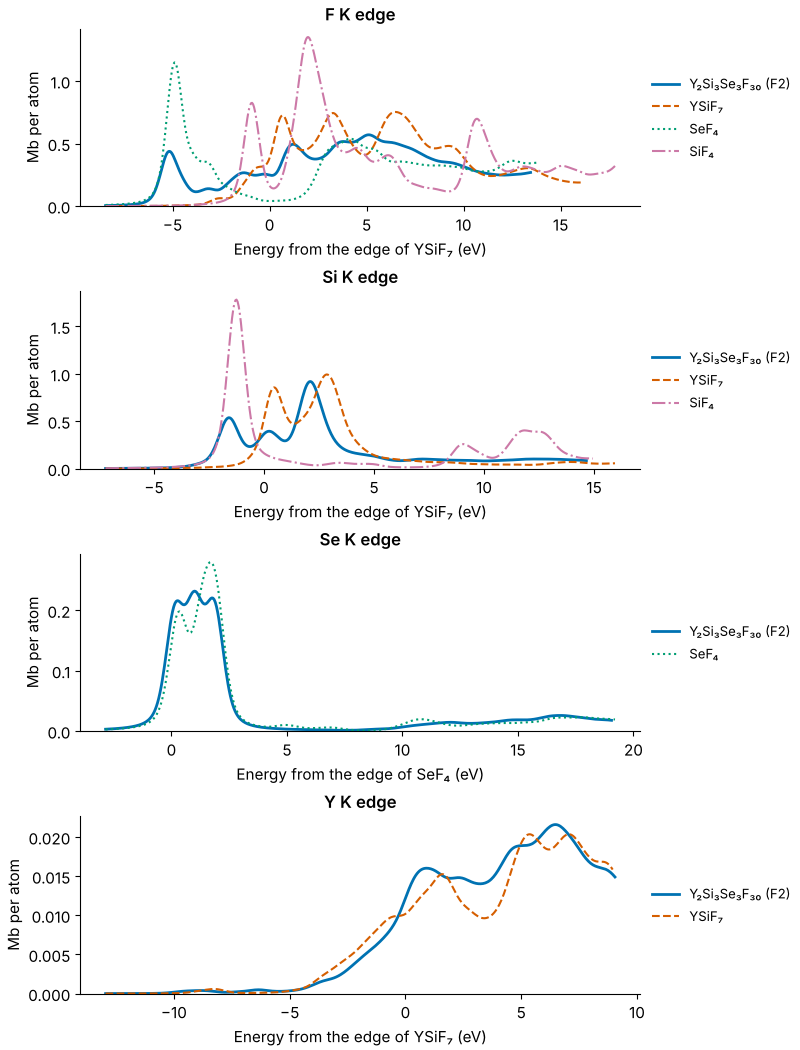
The K edges of a powder of Y2Si3Se3F30 (F2) and of its competing phases, with a whole core hole, in r²SCAN. Lines are broadened by a Gaussian of 0.7 eV and a Lorentzian of 0.4 eV. The hole's lifetime isn't included, and would blur a heavy element's edge much more.

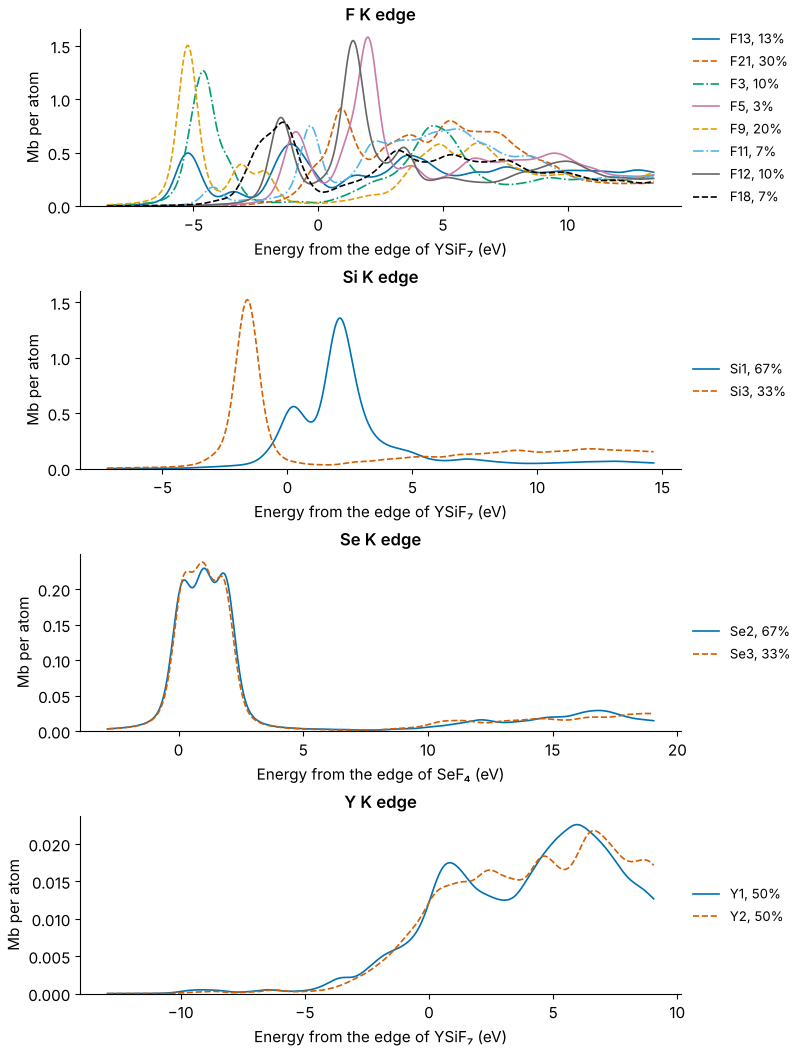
The K edges of single sites of Y2Si3Se3F30 (F2-1), each with the share of the element's atoms that it stands for.

### Wall times

Each is the whole time from the start to the converged result. Like runs can differ several times over from one machine to another.

```
VASP, r²SCAN, ground state, a hole in F3's 1s and its K edge, Y2Si3Se3F30 (F2-1), 76 atoms, 450 eV, 2×2×2 k-points, then 900 bands on 3×3×2: 12.6 min on 60 virtual CPU cores (Intel(R) Xeon(R) Processor)
VASP, r²SCAN, ground state, a hole in F5's 1s and its K edge, Y2Si3Se3F30 (F2-1), 76 atoms, 450 eV, 2×2×2 k-points, then 900 bands on 3×3×2: 10.8 min on 60 virtual CPU cores (Intel(R) Xeon(R) Processor)
VASP, r²SCAN, ground state, a hole in F9's 1s and its K edge, Y2Si3Se3F30 (F2-1), 76 atoms, 450 eV, 2×2×2 k-points, then 900 bands on 3×3×2: 14.2 min on 60 virtual CPU cores (Intel(R) Xeon(R) Processor)
VASP, r²SCAN, ground state, a hole in F11's 1s and its K edge, Y2Si3Se3F30 (F2-1), 76 atoms, 450 eV, 2×2×2 k-points, then 900 bands on 3×3×2: 8.6 min on 60 virtual CPU cores (Intel(R) Xeon(R) Processor)
VASP, r²SCAN, ground state, a hole in F12's 1s and its K edge, Y2Si3Se3F30 (F2-1), 76 atoms, 450 eV, 2×2×2 k-points, then 900 bands on 3×3×2: 5.4 min on 60 virtual CPU cores (AMD EPYC)
VASP, r²SCAN, ground state, a hole in F13's 1s and its K edge, Y2Si3Se3F30 (F2-1), 76 atoms, 450 eV, 2×2×2 k-points, then 900 bands on 3×3×2: 10.4 min on 60 virtual CPU cores (Intel(R) Xeon(R) Processor)
VASP, r²SCAN, ground state, a hole in F18's 1s and its K edge, Y2Si3Se3F30 (F2-1), 76 atoms, 450 eV, 2×2×2 k-points, then 900 bands on 3×3×2: 5.5 min on 60 virtual CPU cores (AMD EPYC)
VASP, r²SCAN, ground state, a hole in F21's 1s and its K edge, Y2Si3Se3F30 (F2-1), 76 atoms, 450 eV, 2×2×2 k-points, then 900 bands on 3×3×2: 18.1 min on 60 virtual CPU cores (AMD EPYC)
VASP, r²SCAN, ground state, a hole in Si1's 1s and its K edge, Y2Si3Se3F30 (F2-1), 76 atoms, 450 eV, 2×2×2 k-points, then 900 bands on 3×3×2: 12.1 min on 60 virtual CPU cores (Intel(R) Xeon(R) Processor)
VASP, r²SCAN, ground state, a hole in Si3's 1s and its K edge, Y2Si3Se3F30 (F2-1), 76 atoms, 450 eV, 2×2×2 k-points, then 900 bands on 3×3×2: 10.9 min on 60 virtual CPU cores (Intel(R) Xeon(R) Processor)
VASP, r²SCAN, ground state, a hole in Se2's 1s and its K edge, Y2Si3Se3F30 (F2-1), 76 atoms, 450 eV, 2×2×2 k-points, then 900 bands on 3×3×2: 9.8 min on 60 virtual CPU cores (AMD EPYC)
VASP, r²SCAN, ground state, a hole in Se3's 1s and its K edge, Y2Si3Se3F30 (F2-1), 76 atoms, 450 eV, 2×2×2 k-points, then 900 bands on 3×3×2: 10.6 min on 60 virtual CPU cores (Intel(R) Xeon(R) Processor)
VASP, r²SCAN, ground state, a hole in Y1's 1s and its K edge, Y2Si3Se3F30 (F2-1), 76 atoms, 450 eV, 2×2×2 k-points, then 900 bands on 3×3×2: 4.5 min on 60 virtual CPU cores (AMD EPYC)
VASP, r²SCAN, ground state, a hole in Y2's 1s and its K edge, Y2Si3Se3F30 (F2-1), 76 atoms, 450 eV, 2×2×2 k-points, then 900 bands on 3×3×2: 14.4 min on 60 virtual CPU cores (Intel(R) Xeon(R) Processor)
VASP, r²SCAN, ground state, a hole in F4's 1s and its K edge, YSiF7, 72 atoms, 450 eV, 2×2×2 k-points, then 780 bands on 3×3×3: 13.5 min on 60 virtual CPU cores (AMD EPYC)
VASP, r²SCAN, ground state, a hole in F5's 1s and its K edge, YSiF7, 72 atoms, 450 eV, 2×2×2 k-points, then 780 bands on 3×3×3: 8.6 min on 60 virtual CPU cores (Intel(R) Xeon(R) Processor)
VASP, r²SCAN, ground state, a hole in F7's 1s and its K edge, YSiF7, 72 atoms, 450 eV, 2×2×2 k-points, then 780 bands on 3×3×3: 7.2 min on 60 virtual CPU cores (Intel(R) Xeon(R) Processor)
VASP, r²SCAN, ground state, a hole in Si1's 1s and its K edge, YSiF7, 72 atoms, 450 eV, 2×2×2 k-points, then 780 bands on 3×3×3: 10.0 min on 60 virtual CPU cores (Intel(R) Xeon(R) Processor)
VASP, r²SCAN, ground state, a hole in Y1's 1s and its K edge, YSiF7, 72 atoms, 450 eV, 2×2×2 k-points, then 780 bands on 3×3×3: 11.9 min on 60 virtual CPU cores (Intel(R) Xeon(R) Processor)
VASP, r²SCAN, ground state, a hole in F2's 1s and its K edge, SeF4, 80 atoms, 450 eV, 2×2×2 k-points, then 960 bands on 3×3×2: 15.8 min on 60 virtual CPU cores (AMD EPYC)
VASP, r²SCAN, ground state, a hole in F4's 1s and its K edge, SeF4, 80 atoms, 450 eV, 2×2×2 k-points, then 960 bands on 3×3×2: 22.5 min on 60 virtual CPU cores (AMD EPYC)
VASP, r²SCAN, ground state, a hole in Se1's 1s and its K edge, SeF4, 80 atoms, 450 eV, 2×2×2 k-points, then 960 bands on 3×3×2: 5.0 min on 60 virtual CPU cores (AMD EPYC)
VASP, r²SCAN, ground state, a hole in F1's 1s and its K edge, SiF4, 40 atoms, 450 eV, 3×3×3 k-points, then 464 bands on 4×4×4: 14.5 min on 16 virtual CPU cores (AMD EPYC)
VASP, r²SCAN, ground state, a hole in Si1's 1s and its K edge, SiF4, 40 atoms, 450 eV, 3×3×3 k-points, then 464 bands on 4×4×4: 4.1 min on 16 virtual CPU cores (AMD EPYC)
```

Further known sources of error: the limited number of empty bands.

## Surface energies, cleavage and equilibrium shape of Y₂Si₃Se₃F₃₀, polymorph F2

### Set-up

The slabs are cut from polymorph F2, in its state F2-1, as DFT relaxed it. Miller indices refer to the conventional P1 cell with a = 6.129, b = 7.628 and c = 12.024 Å, α = 75.9°, β = 86.6° and γ = 80.4°.

A face's energy γ is what it costs to make a unit of its area, found from a slab with two faces: γ = (E_slab − N e_crystal)/2A, where the slab has N atoms and A is the area of one side. It sets which faces a crystal shows, where it cleaves, and how much small particles or thin films pay for their surface.

The many faces and cuts are ranked first in PET-MAD, an open machine-learned potential trained on r²SCAN, with the D3 dispersion correction added. The faces tried are the lattice's densest planes and those whose planes of atoms lie furthest apart. Each is cut between every two planes of atoms, through a plane whose atoms can be shared between the two sides, and along the path that breaks the weakest bonds, which needn't be flat. Every slab has the crystal's own composition. The lowest cuts are relaxed with their middle held, first in their own symmetry and then after a random shake of 0.1 Å.

### The ranking in PET-MAD

| Face | Spacing of lattice planes (Å) | Widest empty space between planes of atoms (Å) | Faces of its kind, with their opposites |
| --- | --- | --- | --- |
| (001) | 11.66 | 1.14 | 2 |
| (010) | 7.31 | 0.86 | 2 |
| (011) | 6.98 | 0.70 | 2 |
| (100) | 6.04 | 0.88 | 2 |
| (0 1 −1) | 5.62 | 0.37 | 2 |
| (101) | 5.41 | 0.46 | 2 |
| (1 0 −1) | 5.32 | 0.66 | 2 |
| (012) | 5.20 | 0.54 | 2 |
| (110) | 5.07 | 0.56 | 2 |
| (111) | 4.99 | 0.48 | 2 |
| (0 1 −2) | 4.11 | 1.03 | 2 |

For the cuts that were relaxed the program returned the following, with energies in J/m². Each relaxation has at most 90 steps, and a shake is kept only if it gains over 0.02 J/m² and 4%. A result is rejected if an atom moves over 3 Å, atoms come too close, the slab swells by 2.4 Å or its surface energy falls below −0.03 J/m², which may also drop a real reconstruction. Broken bonds are counted for one surface cell, whose area is given. A bond's cutoff is put in the widest gap among that pair's distances in the crystal, between 1.15 and 1.4 times the shortest, which gives 2.21 Å for Se–F, 1.98 Å for Si–F and 2.84 Å for Y–F.

| Face | Atoms | Area (Å²) | Like sides | Broken bonds | Largest move (Å) | As cut | Relaxed | Shaken |
| --- | --- | --- | --- | --- | --- | --- | --- | --- |
| (001) | 76 | 46.1 | no | none | 0.36 | 0.067 | 0.060 | 0.060 |
| (012) | 76 | 103.4 | no | 2 Y–F | 0.21 | 0.349 | 0.288 | 0.288 |
| (0 1 −2) | 114 | 130.9 | no | 4 Y–F | 1.75 | 0.404 | 0.289 | 0.289 |
| (1 0 −1) | 76 | 101.0 | no | 4 Y–F | 1.92 | 0.424 | 0.297 | 0.297 |
| (011) | 76 | 77.0 | no | 2 Y–F | 0.74 | 0.424 | 0.313 | 0.313 |
| (100) | 76 | 89.0 | no | 4 Y–F | 1.35 | 0.482 | 0.332 | 0.332 |
| (010) | 76 | 73.6 | no | 2 Y–F | 1.19 | 0.456 | 0.336 | 0.318 |
| (101) | 76 | 99.4 | no | 4 Y–F | 0.78 | 0.459 | 0.343 | 0.343 |
| (0 1 −1) | 76 | 95.6 | no | 4 Y–F | 1.66 | 0.521 | 0.354 | 0.354 |
| (100) | 152 | 177.9 | no | 4 Y–F, 4 Si–F | 1.12 | 0.849 | 0.377 | 0.377 |
| (100) | 76 | 89.0 | no | 2 Y–F, 2 Si–F | 1.12 | 0.849 | 0.377 | 0.377 |
| (011) | 152 | 154.0 | no | 5 Si–F | 2.81 | 1.063 | 0.470 | 0.382 |
| (012) | 76 | 103.4 | no | 2 Si–F | 0.82 | 0.607 | 0.404 | 0.404 |
| (011) | 76 | 77.0 | no | 2 Si–F | 2.99 | 0.780 | 0.405 | 0.405 |
| (111) | 76 | 107.8 | no | 2 Si–F, 1 Se–F, 3 Y–F | 2.46 | 0.975 | 0.417 | rejected |
| (110) | 152 | 212.2 | no | 3 Si–F, 9 Y–F | 1.57 | 0.812 | 0.429 | 0.428 |
| (010) | 76 | 73.6 | no | 2 Si–F | 3.00 | 0.824 | 0.430 | rejected |
| (111) | 76 | 107.8 | no | 4 Y–F | 1.50 | 0.589 | 0.430 | 0.428 |
| (110) | 76 | 106.1 | no | 1 Si–F, 5 Y–F | 1.48 | 0.725 | 0.436 | 0.436 |
| (110) | 76 | 106.1 | no | 2 Si–F, 4 Y–F | 2.30 | 0.906 | 0.446 | 0.446 |
| (011) | 76 | 77.0 | no | 2 Si–F, 3 Y–F | 1.74 | 1.068 | 0.447 | 0.432 |
| (1 0 −1) | 76 | 101.0 | no | 5 Y–F, 2 Si–F | 1.68 | 1.198 | 0.486 | 0.485 |
| (0 1 −2) | 114 | 130.9 | no | 6 Y–F, 1 Se–F | 2.16 | 0.884 | 0.501 | 0.499 |
| (011) | 152 | 154.0 | no | 5 Si–F | 2.99 | 1.075 | 0.516 | 0.496 |
| (111) | 152 | 215.6 | no | 3 Se–F, 4 Si–F, 6 Y–F | 2.27 | 1.158 | 0.537 | 0.533 |
| (110) | 152 | 212.2 | no | 1 Si–F, 11 Y–F | 1.44 | 0.839 | 0.551 | 0.551 |
| (101) | 152 | 198.9 | no | 4 Si–F, 8 Y–F, 1 Se–F | 2.60 | 1.137 | 0.628 | 0.627 |
| (101) | 152 | 198.9 | no | 4 Si–F, 8 Y–F, 1 Se–F | 2.70 | 1.171 | 0.661 | 0.660 |
| (100) | 76 | 89.0 | no | 6 Y–F, 1 Se–F | 2.93 | 1.206 | 0.661 | 0.660 |
| (100) | 152 | 177.9 | no | 12 Y–F, 2 Se–F | 2.86 | 1.206 | 0.662 | rejected |
| (012) | 76 | 103.4 | no | 3 Y–F, 3 Si–F, 1 Se–F | 2.94 | 1.424 | 0.749 | 0.667 |
| (110) | 76 | 106.1 | no | 6 Y–F | 0.56 | 0.964 | 0.690 | 0.690 |
| (101) | 76 | 99.4 | no | 5 Y–F | 2.16 | 1.060 | 0.690 | 0.690 |
| (0 1 −2) | 114 | 130.9 | no | 1 Si–F, 7 Y–F, 1 Se–F | 2.36 | 1.369 | 0.731 | 0.709 |
| (111) | 76 | 107.8 | no | 7 Y–F | 1.56 | 1.121 | 0.747 (cut to 40 steps, as more were rejected) | rejected |
| (111) | 152 | 215.6 | no | 2 Se–F, 6 Si–F, 6 Y–F | 2.92 | 1.288 | 0.914 | 0.837 |
| (111) | 76 | 107.8 | no | 1 Se–F, 3 Si–F, 3 Y–F | 1.97 | 1.288 | 0.913 | rejected |
| (010) | 152 | 147.1 | no | 1 Si–F, 7 Y–F |  | 0.813 | rejected | rejected |
| (101) | 76 | 99.4 | no | 5 Y–F, 1 Si–F |  | 0.995 | rejected | rejected |
| (0 1 −1) | 152 | 191.3 | no | 3 Se–F, 10 Y–F |  | 1.164 | rejected | rejected |
| (0 1 −1) | 152 | 191.3 | no | 3 Se–F, 10 Y–F |  | 1.173 | rejected | rejected |
| (1 0 −1) | 76 | 101.0 | no | 1 Se–F, 2 Si–F, 2 Y–F |  | 1.210 | rejected | rejected |
| (101) | 152 | 198.9 | no | 4 Se–F, 8 Y–F |  | 1.225 | rejected | rejected |
| (012) | 152 | 206.8 | no | 2 Si–F, 14 Y–F |  | 1.376 | rejected | rejected |
| (012) | 76 | 103.4 | no | 1 Si–F, 7 Y–F |  | 1.376 | rejected | rejected |
| (1 0 −1) | 152 | 201.9 | no | 13 Y–F, 5 Se–F |  | 1.426 | rejected | rejected |
| (1 0 −1) | 152 | 201.9 | no | 1 Si–F, 13 Y–F, 4 Se–F |  | 1.450 | rejected | rejected |

A face's best cut is its lowest, though a tie within 5% goes to one with like sides, and then to the one with fewest atoms. The whole ranking took 17.7 core-hours.

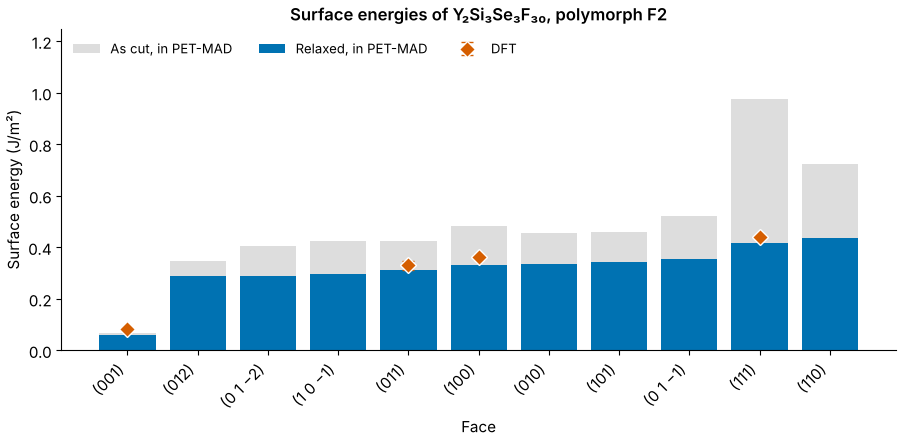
The energy of each face's best cut, before and after relaxing in PET-MAD, and in DFT for the faces that were run there, with their numerical errors where those are larger than the markers.

### The equilibrium shape

By Wulff's construction, the shape of least surface energy for its volume has each face at a distance from the centre in proportion to its γ. A face whose plane lies outside the others' doesn't appear. Where a slab's sides differ, both get their mean energy.

| Face | γ (J/m²) | Share of the area |
| --- | --- | --- |
| (001) | 0.060 | 72% |
| (012) | 0.288 | none |
| (0 1 −2) | 0.289 | none |
| (1 0 −1) | 0.297 | 6% |
| (011) | 0.313 | 8% |
| (100) | 0.332 | 7% |
| (010) | 0.336 | 5% |
| (101) | 0.343 | none |
| (0 1 −1) | 0.354 | none |
| (111) | 0.417 | 2% |
| (110) | 0.436 | 1% |

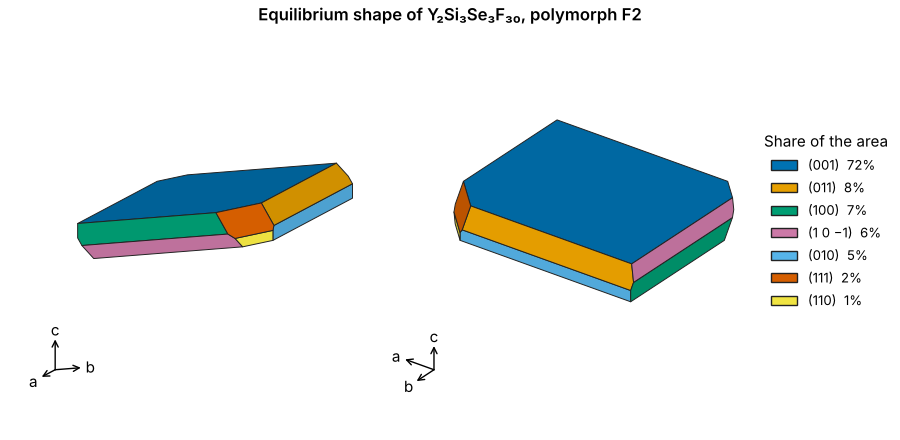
The equilibrium shape by Wulff's construction from PET-MAD's surface energies, seen from two directions. Faces that symmetry makes equal share a colour with their opposites, and the arrows are the cell's edges.

The mean over the area is Σ share × γ = 0.135 J/m², and the faces' spread about it is 91% of that. With the distances in units of γ, the shape has an area of 1.136 and a volume of 0.05114, so its shape factor A/V^(2/3) is 8.24, against (36π)^(1/3) = 4.84 for a sphere. The crystal has 14.14 Å³ an atom, so a particle whose volume is that of a cube of side L has a surface energy per atom of 8.43 meV/Å² × 8.24 × 14.14 Å³/L, which is 20 meV for 5 nm, 5 meV for 20 nm and 1 meV for 100 nm.

### Slabs in DFT

The faces (001), (011), (100) and (111) are calculated in r²SCAN+rVV10, in VASP with a 600 eV cutoff. Each run starts from PET-MAD's slab. After each DFT point, the next geometry is the least of PET-MAD's energy with its slope corrected to DFT's forces, within 0.2 Å.

#### The (001) face

The slab has 76 atoms in 2 repeats of the crystal, and as cut is 22.2 Å thick between its outermost atoms, with 15.3 Å of vacuum. Its surface cell is 6.129 by 7.628 Å at 80.4°, with an area of 46.09 Å², and its k-mesh is 3×2×1. The cut breaks no bond of the crystal's first shells. For speed the projectors are applied in real space, here and in the crystal's run. Its two sides differ, so a dipole correction is applied, and the energy is the mean of the two. The 38 atoms nearest the middle are held.

The crystal itself is calculated first, in a cell with the same surface vectors and a 3×2×2 mesh, so that errors of the mesh cancel. VASP printed:

```
  FREE ENERGIE OF THE ION-ELECTRON SYSTEM (eV)
  ---------------------------------------------------
  free  energy   TOTEN  =      -307.30902769 eV

  energy  without entropy=     -307.30902769  energy(sigma->0) =     -307.30902769

 POSITION                                       TOTAL-FORCE (eV/Angst)
 -----------------------------------------------------------------------------------
      3.44286      7.92904      9.39250         0.001261     -0.000020     -0.003899
      5.09507      3.71981     10.27606        -0.002541      0.001232     -0.007625
      5.54652      5.38107      7.61424        -0.007085      0.000647     -0.006784
      5.75783      7.72268     11.06665         0.004258     -0.004367     -0.005772
      2.75388      7.69617      2.10277        -0.010534      0.005599      0.028117
      2.98848      5.26327      0.57011         0.001889     -0.003713     -0.001967
      4.99276      2.22563      7.83173        -0.002595     -0.000361     -0.003466
      6.26579      4.98312      1.36433         0.004602     -0.001541      0.013536
      2.42447      3.62125      3.84406        -0.000080     -0.000983      0.006224
      7.27793      7.92143      6.41380        -0.004647     -0.004080     -0.003898
      0.99825      3.32813      9.04068         0.001970     -0.002875     -0.009178
      7.12972      6.64179      3.62583         0.003294      0.010754      0.003537
      3.57267      1.64671      2.83317         0.000048     -0.005379      0.008068
      7.84173      9.44941     10.89444         0.000126     -0.002859     -0.002453
      3.23327      7.42654      4.60465         0.000958     -0.003181      0.006771
      3.80906      2.06565      5.25475        -0.001749      0.002996      0.017399
      3.20447      5.81804      8.03440        -0.014559     -0.011878     -0.003806
      1.62679      2.88158      1.02638         0.003467      0.000470      0.005102
      4.64733      7.63321      7.24216        -0.004231      0.006815     -0.015466
      4.21739      4.44023      5.26257         0.003120      0.007650      0.001370
      2.23235      3.45928     11.09108         0.000525     -0.000563      0.002151
      4.43250      3.42920      1.17075         0.000783     -0.002738      0.005826
      4.80292      6.79840      0.85119         0.000584      0.000901      0.004486
      6.93242      5.28634     10.39690         0.000811      0.004181      0.000151
      3.61818      5.75169     10.58360        -0.002250     -0.001053     -0.007575
      5.57154      1.05952      0.58869        -0.002241     -0.000234      0.005900
      7.06494      7.63670      8.88304         0.000712      0.001600     -0.006454
      0.73295      2.67057      6.34875        -0.003027     -0.003538     -0.009280
      4.22603      5.28563      2.63539        -0.003432     -0.000540      0.015471
      6.37815      1.61965      3.76896         0.009109     -0.024581      0.009134
      4.61470      5.12795      1.02506         0.001331     -0.000638     -0.002387
      6.74322      3.59586     10.63997         0.000604      0.000868      0.008884
      2.12925      7.70828      3.54490        -0.006369      0.018723     -0.020999
      7.78905      9.03651      7.61538         0.011571      0.005784     -0.004222
      4.65613      6.54107      8.56381         0.003743      0.004112      0.004174
      4.05721      3.22973      4.03862         0.010647      0.006615     -0.033475
      3.24238      1.51133      0.61601         0.003039     -0.004450     -0.005012
      1.95969      7.19257     11.04258        -0.003113      0.000625      0.007416
 -----------------------------------------------------------------------------------
    total drift:                               -0.010670      0.022005     -0.019845
```

Its 38 atoms have −307.3090 eV, or −8.08708 eV each, and its largest force is 0.036 eV/Å. Those leftover forces are taken off the slab's, and the work that they do is added back to its energy, so that only the face moves the atoms.

The slab's point 1:

```
       N       E                     dE             d eps       ncg     rms          rms(c)
DAV:   1    -0.614132941641E+03   -0.61413E+03   -0.17310E-04  3555   0.799E-02    0.113E-01
DAV:   2    -0.614132937907E+03    0.37338E-05   -0.11106E-04  3375   0.611E-02    0.809E-02
DAV:   3    -0.614132962095E+03   -0.24188E-04   -0.10401E-04  3090   0.659E-02    0.322E-02
DAV:   4    -0.614132985077E+03   -0.22982E-04   -0.38139E-05  2220   0.238E-02    0.132E-02
DAV:   5    -0.614132980685E+03    0.43926E-05   -0.91740E-06  1995   0.313E-02
   1 F= -.61413298E+03 E0= -.61413298E+03  d E =-.662223E-39

  FREE ENERGIE OF THE ION-ELECTRON SYSTEM (eV)
  ---------------------------------------------------
  free  energy   TOTEN  =      -614.13298068 eV

  energy  without entropy=     -614.13298068  energy(sigma->0) =     -614.13298068

 dipolmoment           0.000000      0.000000     -0.532533 electrons x Angstroem

 POSITION                                       TOTAL-FORCE (eV/Angst)
 -----------------------------------------------------------------------------------
      0.87668      2.64409      7.66927        -0.008660     -0.026320      0.038240
      6.13719      0.37653      7.69735         0.012627      0.015446      0.074045
      3.40463      0.10739      8.55301        -0.005455     -0.014613      0.045800
      5.56818      5.37576      8.92729        -0.028249      0.013014      0.019264
      5.03297      2.20416      9.02629        -0.043087      0.026659      0.029302
      3.23294      5.81881      9.34738        -0.046458     -0.013793      0.013304
      5.79558      0.09870     10.19344        -0.025299     -0.055519      0.091381
      0.99953      3.33290     10.34890         0.002348      0.040172      0.063847
      2.19216      0.40773     10.69927        -0.045089      0.014643      0.075192
      5.09380      3.71619     11.57905        -0.018488      0.000412      0.052096
      6.92888      5.28626     11.70601         0.007436      0.005613      0.045924
      3.62097      5.75127     11.88779        -0.018197     -0.042410      0.114386
      0.43671      1.92766     12.19771         0.001671      0.002579      0.054635
      4.48075      0.20315     12.36904        -0.018645      0.007110      0.096014
      2.23220      3.45933     12.39794         0.041215      0.003682      0.063306
      2.41494      0.58793     13.53254         0.046708      0.002722      0.077974
      6.27572      3.90460     13.55112        -0.038219     -0.007502      0.146215
      4.22938      2.12307     13.81362        -0.004131     -0.001580      0.073609
      2.33097      5.72666     13.98881         0.015480     -0.023918      0.088633
      5.13668      6.27428     14.13319         0.001083     -0.006905      0.097356
      5.69225      0.30778     14.32676        -0.019698      0.004960      0.084635
      2.18035      3.02084     15.06521        -0.043349     -0.001280      0.152521
      3.65249      0.61030     15.59782        -0.028252     -0.026549      0.172949
      4.27685      4.49178     15.79561         0.039478      0.082823      0.207282
      0.42702      1.96645     16.58826        -0.000142      0.010691      0.066912
      0.95316      4.46472     16.73139         0.004621     -0.009117      0.077911
      3.12865      6.46632     16.80649         0.026745     -0.001609      0.051299
      2.65974      2.75120     17.56708         0.024385     -0.006488      0.104514
      4.51324      4.91073     18.21718        -0.026095     -0.056714      0.136005
      4.92157      7.28531     18.22500        -0.003024      0.083049      0.130986
      1.43713      5.51564     19.31119        -0.007685     -0.082963      0.137193
      0.57522      3.24610     19.37623         0.030828      0.044840      0.127024
      4.07380      2.95788     20.20460         0.004271     -0.044204      0.101796
      4.97299      0.70573     20.57667        -0.033105      0.051845      0.082495
      5.69694      5.07070     20.79416        -0.018768      0.005170      0.047516
      2.63094      1.14270     20.99683        -0.002635     -0.003014      0.058205
      6.49140      2.96136     21.84548        -0.024459     -0.087320      0.153114
      1.70243      6.17320     22.00311        -0.002528      0.057788      0.159321
      2.86932      3.25370     22.35493        -0.049608      0.019951      0.122425
      5.79925      6.56489     23.23850        -0.020568      0.003173      0.070494
      0.22971      0.61101     23.35933         0.003523     -0.011541      0.078726
      3.04464      1.07635     23.54604        -0.047379     -0.037847      0.115427
      1.13903      4.77407     23.85688        -0.005092     -0.004428      0.057949
      5.18429      3.04734     24.02908        -0.026634      0.033585      0.068426
      2.93653      6.30435     24.05351         0.036945     -0.016574      0.083851
      3.11762      3.42524     25.20312         0.017976     -0.000381      0.009829
      6.98162      6.74578     25.21471        -0.014394      0.006585      0.046008
      4.92335      4.96363     25.48841         0.000645     -0.003644      0.021565
      1.76254      1.04605     25.65842         0.010552     -0.015469      0.036215
      4.57039      1.58695     25.78356         0.001026     -0.014373      0.033218
      6.39885      3.14943     25.98640        -0.011468     -0.003334      0.034721
      2.87383      5.86839     26.77077        -0.030627      0.011291      0.067829
      4.36437      3.42612     27.25962        -0.005453      0.001608      0.076033
      4.99165      7.32014     27.45963         0.020506      0.010598      0.054551
      0.91086      4.99269     28.14937        -0.032659     -0.015823     -0.023565
      1.83330      7.32783     28.57442        -0.010939     -0.025597     -0.017509
      2.66462      1.78325     28.57348        -0.024197      0.012844      0.002812
      3.18714      5.28764     29.26051         0.040890      0.021607     -0.021532
      4.09631      0.17783     29.86131         0.004237      0.011603     -0.023038
      4.58719      2.53164     29.87296         0.001201      0.004896     -0.020450
      0.61406      3.59492     11.94321         0.002138     -0.014839     -0.248383
      4.04117      0.45261     13.98749         0.030374     -0.011063     -0.358121
      1.55572      3.03294     16.50733        -0.000403      0.005989     -0.394213
      1.31823      6.44093     23.60241         0.026259     -0.021881     -0.303396
      4.74551      3.28986     25.64695         0.022417      0.009008     -0.125914
      2.20804      5.84831     28.19081        -0.004537      0.039249     -0.027980
      0.43848      1.50611      8.90386         0.087985     -0.000290     -0.261189
      4.68417      6.53921      9.87949         0.138819      0.015243     -0.199045
      4.76139      6.07480     17.00106        -0.043245     -0.054813     -0.489593
      1.08634      4.36117     20.57781         0.016738      0.072056     -0.465002
      4.08259      1.86573     21.52624         0.093662     -0.031696     -0.386955
      4.29585      1.34898     28.63878         0.017218     -0.023525     -0.002580
      1.95951      7.19288     12.33552         0.007964      0.020291     -0.267638
      3.94656      4.35640     13.57844        -0.019274      0.025354     -0.343740
      1.38616      2.51723     24.00501         0.021137     -0.000450     -0.273250
      4.65176      7.19688     25.22736        -0.004912      0.021237     -0.139181
 -----------------------------------------------------------------------------------
    total drift:                               -0.002912     -0.000979      0.041792
```

The slab's point 2, which is its lowest:

```
       N       E                     dE             d eps       ncg     rms          rms(c)
DAV:   1    -0.613450784591E+03   -0.61345E+03   -0.20815E+02  3405   0.463E+01    0.232E+00
DAV:   2    -0.614110024918E+03   -0.65924E+00   -0.74608E+00  3285   0.948E+00    0.117E+00
DAV:   3    -0.614139983680E+03   -0.29959E-01   -0.25049E-01  3915   0.126E+00    0.104E+00
DAV:   4    -0.614137632941E+03    0.23507E-02   -0.24209E-02  4080   0.671E-01    0.531E-01
DAV:   5    -0.614143653760E+03   -0.60208E-02   -0.18081E-02  3885   0.581E-01    0.303E-01
DAV:   6    -0.614142516618E+03    0.11371E-02   -0.61695E-03  4425   0.454E-01    0.114E-01
DAV:   7    -0.614142432556E+03    0.84062E-04   -0.14594E-03  3990   0.141E-01    0.658E-02
DAV:   8    -0.614142336355E+03    0.96201E-04   -0.18310E-04  3645   0.928E-02    0.548E-02
DAV:   9    -0.614142096127E+03    0.24023E-03   -0.17774E-04  3495   0.147E-01    0.150E-02
DAV:  10    -0.614142077572E+03    0.18555E-04   -0.23180E-04  4065   0.539E-02    0.198E-02
DAV:  11    -0.614142062023E+03    0.15549E-04   -0.14424E-05  2055   0.275E-02
   1 F= -.61414206E+03 E0= -.61414206E+03  d E =-.870191E-43

  FREE ENERGIE OF THE ION-ELECTRON SYSTEM (eV)
  ---------------------------------------------------
  free  energy   TOTEN  =      -614.14206202 eV

  energy  without entropy=     -614.14206202  energy(sigma->0) =     -614.14206202

 dipolmoment           0.000000      0.000000     -0.459125 electrons x Angstroem

 POSITION                                       TOTAL-FORCE (eV/Angst)
 -----------------------------------------------------------------------------------
      0.89030      2.63475      7.65180         0.007583     -0.002583     -0.003391
      6.14353      0.36617      7.69736        -0.001738      0.000086     -0.006672
      3.42037      0.12848      8.56058        -0.000965      0.007494     -0.012944
      5.58082      5.39060      8.91157        -0.003819     -0.001486     -0.007156
      5.05741      2.20598      9.02729        -0.003015      0.003213     -0.005856
      3.24805      5.83577      9.34396        -0.013445     -0.017474     -0.000304
      5.80466      0.08967     10.19854         0.012408      0.013580     -0.010649
      1.00653      3.33030     10.34687         0.001749     -0.002115     -0.001867
      2.20370      0.41346     10.71063         0.004143     -0.006343     -0.003104
      5.09564      3.71163     11.57812         0.004169     -0.000289     -0.007835
      6.93057      5.28282     11.70391         0.000643      0.001452      0.003413
      3.62715      5.74814     11.89333         0.001042     -0.000981     -0.008313
      0.43922      1.92703     12.20218         0.001034      0.003941     -0.003785
      4.48117      0.20261     12.37171         0.001641     -0.000470     -0.002418
      2.23356      3.45794     12.40196        -0.002788     -0.000212     -0.001544
      2.41494      0.58793     13.53254         0.037709     -0.006071      0.061078
      6.27572      3.90460     13.55112        -0.028127     -0.012482      0.059817
      4.22938      2.12307     13.81362        -0.006527      0.007150      0.065056
      2.33097      5.72666     13.98881         0.016789     -0.006192      0.030254
      5.13668      6.27428     14.13319        -0.003605     -0.013179      0.099930
      5.69225      0.30778     14.32676        -0.019402     -0.000191      0.044044
      2.18035      3.02084     15.06521        -0.043553     -0.002088      0.156188
      3.65249      0.61030     15.59782        -0.033798     -0.024520      0.174314
      4.27685      4.49178     15.79561         0.039191      0.081786      0.204489
      0.42702      1.96645     16.58826         0.003863      0.015049      0.065240
      0.95316      4.46472     16.73139         0.006446     -0.012656      0.076062
      3.12865      6.46632     16.80649         0.029398     -0.001962      0.049840
      2.65974      2.75120     17.56708         0.022922     -0.005537      0.099204
      4.51324      4.91073     18.21718        -0.025893     -0.056145      0.133021
      4.92157      7.28531     18.22500        -0.003197      0.082500      0.127729
      1.43713      5.51564     19.31119        -0.007534     -0.081975      0.132994
      0.57522      3.24610     19.37623         0.030712      0.044512      0.122781
      4.07380      2.95788     20.20460         0.005308     -0.044610      0.100118
      4.97299      0.70573     20.57667        -0.032567      0.051802      0.079967
      5.69694      5.07070     20.79416        -0.019820      0.006355      0.045463
      2.63094      1.14270     20.99683        -0.003775     -0.004328      0.056281
      6.49140      2.96136     21.84548        -0.024976     -0.086970      0.150316
      1.70243      6.17320     22.00311        -0.004733      0.059363      0.158165
      2.86932      3.25370     22.35493        -0.047134      0.017502      0.117999
      5.79925      6.56489     23.23850        -0.017603      0.001121      0.043775
      0.22971      0.61101     23.35933         0.002805     -0.013672      0.076500
      3.04464      1.07635     23.54604        -0.050868     -0.014018      0.073607
      1.13903      4.77407     23.85688        -0.007414      0.006124      0.057229
      5.18429      3.04734     24.02908        -0.018267      0.024022      0.034829
      2.93653      6.30435     24.05351         0.015705     -0.017732      0.054405
      3.11822      3.42849     25.20044         0.000979     -0.003032     -0.001909
      6.98010      6.74737     25.21543        -0.000693      0.000005      0.005119
      4.92682      4.96484     25.48625         0.003058      0.000553      0.005647
      1.76476      1.04642     25.66001         0.003280      0.001632      0.003899
      4.56689      1.58890     25.78629         0.002287     -0.000300      0.007127
      6.39667      3.14700     25.98768         0.006786     -0.002103      0.011104
      2.87286      5.87762     26.74644        -0.015902      0.004931      0.030342
      4.36166      3.43227     27.25927        -0.002586     -0.000292      0.010630
      4.99173      7.31940     27.45749        -0.004171     -0.007275      0.004348
      0.93284      4.96505     28.13247         0.018247      0.006795      0.005218
      1.78917      7.33203     28.52496         0.001623     -0.018303      0.006447
      2.64905      1.77899     28.56400        -0.002486     -0.000538      0.003377
      3.21003      5.34731     29.23540        -0.002621     -0.000328      0.007502
      4.08790      0.17761     29.85333        -0.002613      0.003389      0.015852
      4.56618      2.53462     29.86668        -0.001868      0.010328      0.002070
      0.61576      3.59182     11.93892        -0.001100      0.001963      0.019411
      4.04117      0.45261     13.98749         0.068401     -0.027599     -0.285447
      1.55572      3.03294     16.50733        -0.002338      0.005445     -0.394908
      1.31823      6.44093     23.60241         0.039158     -0.025266     -0.276364
      4.74525      3.29211     25.64482         0.001235      0.000620      0.001434
      2.20545      5.85835     28.16471        -0.004331      0.023179     -0.031444
      0.45974      1.50221      8.88781        -0.014312      0.005696      0.012983
      4.70588      6.54811      9.87414        -0.016012     -0.018617      0.005302
      4.76139      6.07480     17.00106        -0.045222     -0.050440     -0.491382
      1.08634      4.36117     20.57781         0.017536      0.071122     -0.463110
      4.08259      1.86573     21.52624         0.096183     -0.024259     -0.396148
      4.28295      1.34944     28.63237         0.022893      0.015819     -0.031445
      1.96473      7.19189     12.31754         0.003313      0.004988      0.013828
      3.94656      4.35640     13.57844        -0.007708      0.029194     -0.239928
      1.38616      2.51723     24.00501         0.015728      0.005394     -0.233440
      4.65262      7.19875     25.21843         0.002560     -0.003478     -0.004386
 -----------------------------------------------------------------------------------
    total drift:                               -0.028003     -0.023961      0.159452
```

The whole job in r²SCAN+rVV10, with the crystal's run, took 23 minutes on a machine with 60 CPU cores. For each point the relaxation's driver returned the following. Its force is the largest on a free atom, after the crystal's are taken off.

| Point | Energy (eV) | Work added back (eV) | Largest force (eV/Å) | Surface energy (J/m²) | Expected further fall (J/m²) | Electronic cycles |
| --- | --- | --- | --- | --- | --- | --- |
| 1 | −614.1330 | 0.0054 | 0.276 | 0.0852 | 0.0019 | 5 |
| 2 | −614.1421 | 0.0041 | 0.031 | 0.0834 | 0.0001 | 11 |

At the lowest point, γ = (E_slab + W − N e_crystal)/2A = (−614.1421 + (0.0041) − 76 × (−8.08708))/(2 × 46.09) = 0.00521 eV/Å², or 0.083 J/m². PET-MAD gave 0.060. The largest force on a held atom is 0.50 eV/Å. The relaxation ends here, since the forces on free atoms are under 0.04 eV/Å.

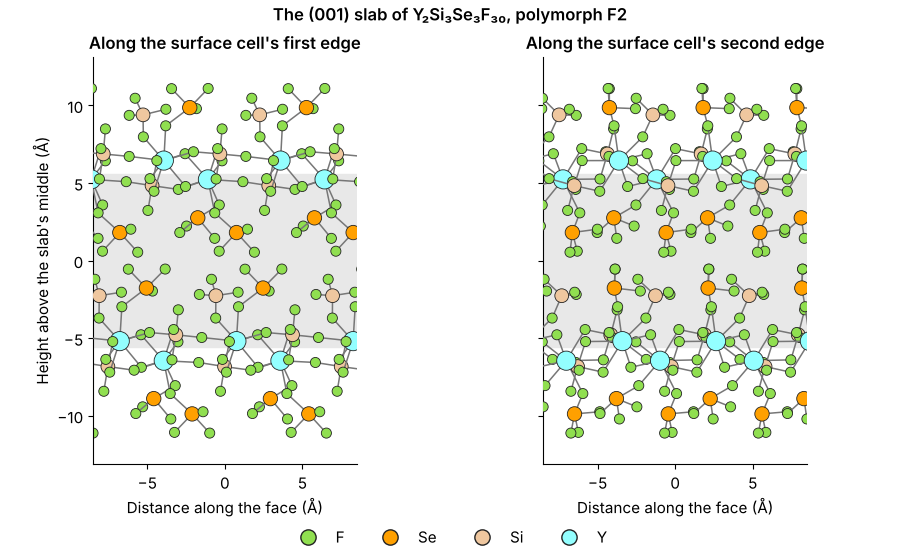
The (001) slab at its lowest point in DFT, seen edge on from two directions, with vacuum above and below. The grey band spans the atoms that were held where the crystal has them.

To test the thickness, the same cut is relaxed in PET-MAD with more repeats and a deeper skin of free atoms, in the cut's own symmetry. It returned:

| Atoms | Thickness (Å) | Energy (eV) | Crystal's energy per atom (eV) | γ (J/m²) |
| --- | --- | --- | --- | --- |
| 76 | 22.24 | −438.5324 | −5.774676 | 0.0596 |
| 114 | 33.90 | −657.9731 | −5.774676 | 0.0591 |

To test the mesh, the first point is run again on 4×3×1, with the crystal on 4×3×2. The crystal's energy and then the slab's:

```
  FREE ENERGIE OF THE ION-ELECTRON SYSTEM (eV)
  ---------------------------------------------------
  free  energy   TOTEN  =      -307.30861761 eV

  energy  without entropy=     -307.30861761  energy(sigma->0) =     -307.30861761

  FREE ENERGIE OF THE ION-ELECTRON SYSTEM (eV)
  ---------------------------------------------------
  free  energy   TOTEN  =      -614.13281617 eV

  energy  without entropy=     -614.13281617  energy(sigma->0) =     -614.13281617
```

With 0.0055 eV of work added back, they give 0.0851 J/m² against 0.0852, a change of −0.0001.

Once relaxed it has F outermost. The atom that moved most is F 58, by 0.29 Å. The atoms are numbered in the order of VASP's output. In the table x and y lie in the face and z is the height above the slab's middle, all in Å. The move is from the atom's place in the crystal, and a positive outward move is away from the middle. Neighbours are counted out to the bonds' cutoffs.

| Atom | x | y | z | Move | Outward | Neighbours in the crystal, as cut and relaxed |
| --- | --- | --- | --- | --- | --- | --- |
| F 1 | 0.890 | 2.635 | −11.116 | 0.161 | −0.002 | 1, 1, 1 |
| F 2 | 6.144 | 0.366 | −11.071 | 0.149 | +0.018 | 1, 1, 1 |
| F 3 | 3.420 | 0.128 | −10.208 | 0.056 | −0.017 | 1, 1, 1 |
| F 4 | 5.581 | 5.391 | −9.857 | 0.036 | +0.004 | 1, 1, 1 |
| F 5 | 5.057 | 2.206 | −9.741 | 0.125 | +0.106 | 1, 1, 1 |
| F 6 | 3.248 | 5.836 | −9.424 | 0.048 | −0.008 | 1, 1, 1 |
| F 7 | 5.805 | 0.090 | −8.570 | 0.035 | −0.014 | 2, 2, 2 |
| F 8 | 1.007 | 3.330 | −8.421 | 0.010 | −0.005 | 1, 1, 1 |
| F 9 | 2.204 | 0.413 | −8.057 | 0.042 | −0.017 | 2, 2, 2 |
| F 10 | 5.096 | 3.712 | −7.190 | 0.008 | −0.001 | 2, 2, 2 |
| F 11 | 6.931 | 5.283 | −7.064 | 0.007 | −0.006 | 2, 2, 2 |
| F 12 | 3.627 | 5.748 | −6.875 | 0.013 | −0.008 | 2, 2, 2 |
| F 13 | 0.439 | 1.927 | −6.566 | 0.008 | −0.006 | 2, 2, 2 |
| F 14 | 4.481 | 0.203 | −6.396 | 0.004 | −0.004 | 2, 2, 2 |
| F 15 | 2.234 | 3.458 | −6.366 | 0.010 | −0.010 | 2, 2, 2 |
| F 16 | 2.415 | 0.588 | −5.236 | held |  | 2, 2, 2 |
| F 17 | 6.276 | 3.905 | −5.217 | held |  | 2, 2, 2 |
| F 18 | 4.229 | 2.123 | −4.954 | held |  | 2, 2, 2 |
| F 19 | 2.331 | 5.727 | −4.779 | held |  | 2, 2, 2 |
| F 20 | 5.137 | 6.274 | −4.635 | held |  | 2, 2, 2 |
| F 21 | 5.692 | 0.308 | −4.441 | held |  | 2, 2, 2 |
| F 22 | 2.180 | 3.021 | −3.703 | held |  | 2, 2, 2 |
| F 23 | 3.652 | 0.610 | −3.170 | held |  | 1, 1, 1 |
| F 24 | 4.277 | 4.492 | −2.972 | held |  | 2, 2, 2 |
| F 25 | 0.427 | 1.966 | −2.180 | held |  | 1, 1, 1 |
| F 26 | 0.953 | 4.465 | −2.037 | held |  | 1, 1, 1 |
| F 27 | 3.129 | 6.466 | −1.962 | held |  | 1, 1, 1 |
| F 28 | 2.660 | 2.751 | −1.201 | held |  | 1, 1, 1 |
| F 29 | 4.513 | 4.911 | −0.551 | held |  | 1, 1, 1 |
| F 30 | 4.922 | 7.285 | −0.543 | held |  | 1, 1, 1 |
| F 31 | 1.437 | 5.516 | 0.543 | held |  | 1, 1, 1 |
| F 32 | 0.575 | 3.246 | 0.608 | held |  | 1, 1, 1 |
| F 33 | 4.074 | 2.958 | 1.437 | held |  | 1, 1, 1 |
| F 34 | 4.973 | 0.706 | 1.809 | held |  | 1, 1, 1 |
| F 35 | 5.697 | 5.071 | 2.026 | held |  | 1, 1, 1 |
| F 36 | 2.631 | 1.143 | 2.229 | held |  | 1, 1, 1 |
| F 37 | 6.491 | 2.961 | 3.077 | held |  | 2, 2, 2 |
| F 38 | 1.702 | 6.173 | 3.235 | held |  | 1, 1, 1 |
| F 39 | 2.869 | 3.254 | 3.587 | held |  | 2, 2, 2 |
| F 40 | 5.799 | 6.565 | 4.470 | held |  | 2, 2, 2 |
| F 41 | 0.230 | 0.611 | 4.591 | held |  | 2, 2, 2 |
| F 42 | 3.045 | 1.076 | 4.778 | held |  | 2, 2, 2 |
| F 43 | 1.139 | 4.774 | 5.089 | held |  | 2, 2, 2 |
| F 44 | 5.184 | 3.047 | 5.261 | held |  | 2, 2, 2 |
| F 45 | 2.937 | 6.304 | 5.285 | held |  | 2, 2, 2 |
| F 46 | 3.118 | 3.428 | 6.432 | 0.008 | +0.007 | 2, 2, 2 |
| F 47 | 6.980 | 6.747 | 6.447 | 0.004 | +0.003 | 2, 2, 2 |
| F 48 | 4.927 | 4.965 | 6.718 | 0.014 | +0.011 | 2, 2, 2 |
| F 49 | 1.765 | 1.046 | 6.892 | 0.013 | +0.010 | 2, 2, 2 |
| F 50 | 4.567 | 1.589 | 7.018 | 0.013 | −0.008 | 2, 2, 2 |
| F 51 | 6.397 | 3.147 | 7.220 | 0.006 | 0.000 | 2, 2, 2 |
| F 52 | 2.873 | 5.878 | 7.978 | 0.026 | +0.020 | 2, 2, 2 |
| F 53 | 4.362 | 3.432 | 8.491 | 0.024 | 0.000 | 1, 1, 1 |
| F 54 | 4.992 | 7.319 | 8.689 | 0.020 | +0.001 | 2, 2, 2 |
| F 55 | 0.933 | 4.965 | 9.364 | 0.277 | −0.117 | 1, 1, 1 |
| F 56 | 1.789 | 7.332 | 9.757 | 0.188 | +0.132 | 1, 1, 1 |
| F 57 | 2.649 | 1.779 | 9.796 | 0.135 | +0.096 | 1, 1, 1 |
| F 58 | 3.210 | 5.347 | 10.467 | 0.293 | +0.007 | 1, 1, 1 |
| F 59 | 4.088 | 0.178 | 11.085 | 0.161 | −0.025 | 1, 1, 1 |
| F 60 | 4.566 | 2.535 | 11.099 | 0.232 | −0.020 | 1, 1, 1 |
| Si 61 | 0.616 | 3.592 | −6.829 | 0.005 | +0.002 | 6, 6, 6 |
| Si 62 | 4.041 | 0.453 | −4.781 | held |  | 6, 6, 6 |
| Si 63 | 1.556 | 3.033 | −2.261 | held |  | 4, 4, 4 |
| Si 64 | 1.318 | 6.441 | 4.834 | held |  | 6, 6, 6 |
| Si 65 | 4.745 | 3.292 | 6.877 | 0.007 | −0.004 | 6, 6, 6 |
| Si 66 | 2.205 | 5.858 | 9.397 | 0.058 | −0.004 | 4, 4, 4 |
| Se 67 | 0.460 | 1.502 | −9.880 | 0.084 | +0.029 | 4, 4, 4 |
| Se 68 | 4.706 | 6.548 | −8.894 | 0.051 | −0.009 | 4, 4, 4 |
| Se 69 | 4.761 | 6.075 | −1.767 | held |  | 4, 4, 4 |
| Se 70 | 1.086 | 4.361 | 1.810 | held |  | 4, 4, 4 |
| Se 71 | 4.083 | 1.866 | 2.758 | held |  | 4, 4, 4 |
| Se 72 | 4.283 | 1.349 | 9.864 | 0.112 | −0.030 | 4, 4, 4 |
| Y 73 | 1.965 | 7.192 | −6.451 | 0.027 | +0.026 | 9, 9, 9 |
| Y 74 | 3.947 | 4.356 | −5.190 | held |  | 9, 9, 9 |
| Y 75 | 1.386 | 2.517 | 5.237 | held |  | 9, 9, 9 |
| Y 76 | 4.653 | 7.199 | 6.450 | 0.021 | −0.021 | 9, 9, 9 |

These are the cut slab's bonds that have an atom within 2 Å of the outermost ones, with the same pairs of atoms after relaxing.

| Bond | Count | Mean and range as cut (Å) | Relaxed (Å) |
| --- | --- | --- | --- |
| Se–F | 11 | 1.774 (1.69 to 2.05) | 1.775 (1.69 to 2.08) |
| Si–F | 4 | 1.563 (1.55 to 1.57) | 1.563 (1.55 to 1.57) |

The surface stress f is the face's pull on the crystal along it. VASP printed these stresses for the slab's lowest point and then for the crystal, where a negative one is tension. x and y are those of the coordinates above, in which the surface cell's edges are (6.129, 0.000) and (1.278, 7.520) Å.

```
  Direction    XX          YY          ZZ          XY          YZ          ZX
  in kB      -2.18350    -1.86424    -1.77599     0.08001     0.13071    -0.08061

  Direction    XX          YY          ZZ          XY          YZ          ZX
  in kB      -3.47383    -3.54863    -3.48265    -0.01651     0.08563    -0.03086
```

With the slab's cell of 1730.2 Å³, and the 1075.0 Å³ that its atoms fill in the crystal, f = −0.01 (σ_slab V_slab − σ_crystal V_crystal)/2A in N/m. So f_xx = −0.01 × (−2.183 × 1730.2 − (−3.474) × 1075.0)/(2 × 46.09) = 0.00 N/m, and likewise f_yy = −0.06 and f_xy = −0.02. Its principal values are −0.07 and 0.01 N/m. A positive value means that the face would shrink, and each is the mean of the slab's two sides.

At point 1, one step from the lowest, the slab's stress was:

```
  Direction    XX          YY          ZZ          XY          YZ          ZX
  in kB      -1.93586    -1.98205    -2.31839     0.04723     0.21335    -0.23440
```

That step changes a principal value by at most 0.04 N/m.

At the starting geometry the slab's stress and the crystal's on the finer mesh were:

```
  Direction    XX          YY          ZZ          XY          YZ          ZX
  in kB      -2.10130    -2.14207    -2.46254     0.04822     0.21533    -0.24451

  Direction    XX          YY          ZZ          XY          YZ          ZX
  in kB      -3.48719    -3.56020    -3.48526    -0.01738     0.08068    -0.02533
```

There f_xx, f_yy and f_xy are −0.04, −0.04 and −0.01 N/m on the usual mesh, and −0.01, −0.01 and −0.01 on the finer. The largest change of a principal value is 0.03 N/m.

The error bar of this face's principal stresses, in N/m, is 0.040 for the last step and 0.029 for the mesh, which combine as √(0.040² + 0.029²) = 0.049. It leaves out the thickness and the held atoms.

By Tersoff and Hamann's rule, an STM's current follows the density of the states between the Fermi level and the bias, at the tip. The tip is set to follow the density that those states have on average 2.5 Å above the outermost atom, or 8 times their largest near 5 Å if that is more. From VASP's partial densities the program returned:

| States | Window on the slab's zero (eV) | Levels in it | Density followed (e/Å³) | Lowest and highest tip (Å) | Corrugation (Å) |
| --- | --- | --- | --- | --- | --- |
| empty | 0.14 to 0.65 | 6 | 1.02e−05 | 0.12 and 3.12 | at least 3.00 |

The tip is kept between −2.0 and 5 Å. An image that rests on few levels depends on the k-mesh. A crystal with a gap would have to be doped, or be a thin film on a conductor, to be imaged.

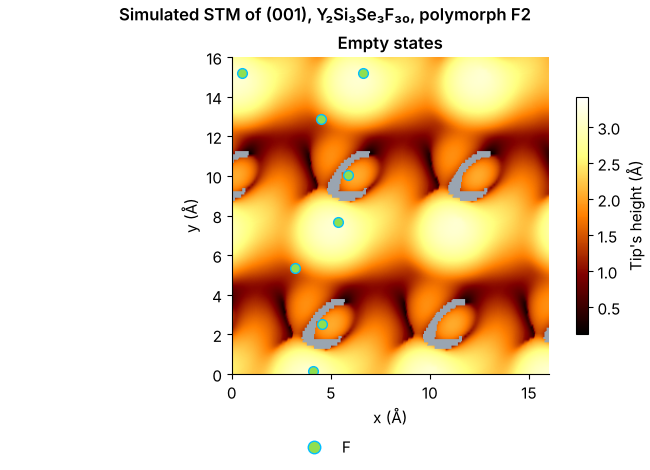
The (001) slab's upper side in a simulated constant-current STM, from its empty states within 0.5 eV of the gap. Heights are from the outermost atom, and the atoms within 1.2 Å of that are marked in the left half. In the grey areas the tip came within 1.5 Å of an atom, or within 0.15 Å of its lowest allowed height, before it reached that current, and gaps of under about 1 Å between such areas are grey too.

#### The (011) face

The slab has 76 atoms in 2 repeats of the crystal, and as cut is 14.7 Å thick between its outermost atoms, with 15.3 Å of vacuum. Its surface cell is 6.129 by 12.577 Å at 87.4°, with an area of 77.00 Å², and its k-mesh is 3×1×1. The cut breaks 2 Y–F bonds in each surface cell. For speed the projectors are applied in real space, here and in the crystal's run. Its two sides differ, so a dipole correction is applied, and the energy is the mean of the two. The 30 atoms nearest the middle are held.

The crystal itself is calculated first, in a cell with the same surface vectors and a 3×1×2 mesh, so that errors of the mesh cancel. VASP printed:

```
  FREE ENERGIE OF THE ION-ELECTRON SYSTEM (eV)
  ---------------------------------------------------
  free  energy   TOTEN  =      -307.31146958 eV

  energy  without entropy=     -307.31146958  energy(sigma->0) =     -307.31146958

 POSITION                                       TOTAL-FORCE (eV/Angst)
 -----------------------------------------------------------------------------------
      4.01639      2.53749      5.36196         0.002120      0.003242     -0.000231
      6.24215     12.71449      1.78385        -0.003911      0.008316      0.000554
      6.12006      3.23984      2.33523        -0.006606      0.007480     -0.000740
      6.90490     13.47030      5.79343         0.004354      0.003837     -0.003463
      3.32742      9.21699      2.43305        -0.010840     -0.022012      0.016829
      4.83973     12.53282      6.58481         0.001613      0.002772     -0.001581
      6.84401      4.66233      6.46764        -0.003271      0.005166      0.000071
      1.98787     11.69139      6.62034         0.002470     -0.007742      0.003233
      4.27572      8.88296      6.27907         0.000744     -0.009908      0.004159
      1.72229      5.29942      4.24642        -0.004354      0.000941     -0.004455
      1.57178      1.15187      0.96057         0.003888      0.007384     -0.006067
      1.57409      7.41095      2.02118         0.002172      0.002586      0.010784
      5.42392      9.08644      4.07016         0.000514     -0.011612      0.001603
      1.58192     11.47410      0.35177        -0.000465      0.003071     -0.002506
      3.80681      6.79447      3.11382         0.001207     -0.006400     -0.000039
      5.66032      6.99470      5.36017        -0.001603     -0.012289      0.007830
      3.77801      3.01246      2.89718        -0.014796     -0.005357     -0.011108
      3.47805     11.22301      4.54397         0.003099     -0.003238      0.000987
      5.22087      4.42329      4.28716        -0.003164      0.018135      0.001701
      4.79093      5.07248      0.58683         0.004510      0.003255      0.009156
      3.37943     11.86106      1.84533        -0.000159     -0.001504      0.002762
      6.28375     11.29279      5.10598         0.000959     -0.006342      0.000455
      5.37645     10.04459      1.13400         0.001048     -0.003620      0.004674
      1.95032     13.18530      3.28284         0.001703      0.004851      0.002914
      4.76525     13.18518      3.78425        -0.001685      0.007305     -0.001630
      1.29362     10.95121      2.68989        -0.002958     -0.002919      0.002882
      1.50930      2.90156      4.90103         0.000610      0.004948      0.000513
      2.58421      6.20437      6.32875        -0.003342      0.008157     -0.003257
      4.79956      7.82558      0.39385        -0.003746     -0.011864      0.005930
      2.10023      8.20780      4.39328         0.010244     -0.014324     -0.015932
      6.46596     12.06019      6.62851         0.000932      0.004237     -0.001489
      1.76112     12.33059      1.80423         0.002540     -0.008489      0.004340
      2.70279      7.88295      2.98095        -0.005891      0.029301      0.010042
      2.23342      4.59910      5.72856         0.017169      0.009240     -0.005769
      5.22967      2.79015      3.76529         0.028638      0.002031     -0.015760
      5.90847      8.55667      5.98808        -0.024298     -0.006379     -0.018759
      5.09363     11.09399      3.11942         0.002556      0.003702     -0.003647
      3.10677     13.29537      5.29243        -0.002002     -0.005956      0.005015
 -----------------------------------------------------------------------------------
    total drift:                               -0.011453      0.011756     -0.043409
```

Its 38 atoms have −307.3115 eV, or −8.08714 eV each, and its largest force is 0.033 eV/Å. Those leftover forces are taken off the slab's, and the work that they do is added back to its energy, so that only the face moves the atoms.

The slab's point 1:

```
       N       E                     dE             d eps       ncg     rms          rms(c)
DAV:   1    -0.611483046528E+03   -0.61148E+03   -0.12083E+01  2025   0.190E+01    0.518E+00
DAV:   2    -0.611515653187E+03   -0.32607E-01   -0.16460E+00  2070   0.596E+00    0.567E+00
DAV:   3    -0.611536575747E+03   -0.20923E-01   -0.48318E-02  2295   0.925E-01    0.596E+00
DAV:   4    -0.611427223463E+03    0.10935E+00   -0.23844E-01  2040   0.230E+00    0.314E+00
DAV:   5    -0.611423822189E+03    0.34013E-02   -0.57728E-02  2025   0.820E-01    0.183E+00
DAV:   6    -0.611422097090E+03    0.17251E-02   -0.26431E-02  2070   0.111E+00    0.882E-01
DAV:   7    -0.611419433496E+03    0.26636E-02   -0.73399E-03  2100   0.428E-01    0.603E-01
DAV:   8    -0.611418063583E+03    0.13699E-02   -0.25578E-03  2235   0.425E-01    0.237E-01
DAV:   9    -0.611417777329E+03    0.28625E-03   -0.20709E-03  2115   0.221E-01    0.126E-01
DAV:  10    -0.611417642249E+03    0.13508E-03   -0.52400E-04  2115   0.114E-01    0.802E-02
DAV:  11    -0.611417219478E+03    0.42277E-03   -0.23171E-04  1965   0.212E-01    0.431E-02
DAV:  12    -0.611417276471E+03   -0.56994E-04   -0.43184E-04  2115   0.137E-01    0.321E-02
DAV:  13    -0.611417272891E+03    0.35806E-05   -0.25790E-05  1095   0.167E-01
   1 F= -.61141727E+03 E0= -.61141727E+03  d E =-.604317E-48

  FREE ENERGIE OF THE ION-ELECTRON SYSTEM (eV)
  ---------------------------------------------------
  free  energy   TOTEN  =      -611.41727289 eV

  energy  without entropy=     -611.41727289  energy(sigma->0) =     -611.41727289

 dipolmoment           0.000000      0.000000     -0.784967 electrons x Angstroem

 POSITION                                       TOTAL-FORCE (eV/Angst)
 -----------------------------------------------------------------------------------
      1.57186     11.34030      7.68838         0.059788      0.115563      0.074484
      1.62803      1.06484      8.34503        -0.044232     -0.011930      0.071046
      5.65975      0.07019      9.11323         0.009070      0.042207      0.031851
      3.41597     11.71105      9.19086        -0.015956      0.026992      0.031783
      1.55822      7.89861      9.11253        -0.015259      0.062133      0.049990
      6.07188      3.31240      9.62553        -0.036082      0.003438     -0.006803
      3.74134      9.19279      9.46917         0.024571      0.069583      0.061878
      1.26023     10.80578      9.98101        -0.047262      0.031079      0.055070
      3.73293      3.03934     10.20995        -0.002696     -0.007419     -0.010193
      3.63347      6.73602     10.01697         0.029459      0.029712      0.123138
      1.37485      0.43771     10.64922        -0.013118      0.029126     -0.009393
      4.19316      0.65079     11.09375        -0.031848     -0.057244     -0.005154
      5.44016      9.07151     11.41396         0.029364     -0.010678      0.036299
      1.73120      5.31247     11.55725         0.011268     -0.019086      0.013993
      5.19560      4.42878     11.61176        -0.005538      0.049723     -0.000709
      2.35338      8.38276     11.49407        -0.000946      0.015019      0.016504
      3.56967     11.21047     11.90198         0.001134     -0.028736      0.053660
      1.51211      2.92344     12.21598         0.005011      0.018765      0.033986
      6.28375     11.29279     12.40421         0.132946      0.029201      0.344046
      5.66032      6.99470     12.65840         0.015617     -0.078494      0.101703
      4.01639      2.53749     12.66018        -0.115052     -0.018795      0.195072
      0.20220      0.90678     13.09165        -0.049406     -0.025987      0.210793
      4.27572      8.88296     13.57729         0.055076     -0.036835      0.184250
      2.58421      6.20437     13.62698         0.006204      0.305246      0.188285
      0.71485      4.66233     13.76587        -0.130753      0.074382      0.183585
      4.83973     12.53282     13.88303         0.143727     -0.002995      0.229851
      1.98787     11.69139     13.91856        -0.060154     -0.061537      0.161431
      2.28610      1.70919     14.63028        -0.015174      0.155993      0.409653
      6.07728     10.62420     14.67235        -0.014385     -0.008918      0.182356
      6.06865      7.87110     14.86534        -0.045108     -0.234417      0.495495
      2.84950      3.95049     15.23908         0.002511     -0.098016      0.415642
      6.08063      0.27969     15.41251         0.007793      0.128288      0.390462
      0.81716      2.94959     16.06236        -0.042305      0.088019      0.199897
      4.08361      2.09616     16.12383         0.027449      0.001318      0.183254
      2.85181     10.20957     16.29969         0.061805     -0.015628      0.129797
      1.26861      6.03845     16.61374        -0.231004     -0.221717      0.311877
      4.60514     12.01561     16.71156         0.037792     -0.088142      0.106748
      1.99780      1.18631     16.96840        -0.012882      0.036396      0.154522
      5.05573      5.81108     17.17569         0.040135      0.101594     -0.009596
      5.08453      9.59308     17.39233         0.036002     -0.240274      0.111321
      2.65450      3.42040     17.56135        -0.069441      0.091472      0.153645
      5.43101      3.45417     18.02462        -0.042013      0.062786      0.087173
      0.60229     11.96269     18.39800         0.027352     -0.052563      0.134268
      2.65187      8.31284     18.49331         0.082422     -0.086657     -0.001715
      0.35913      7.17597     18.60640        -0.022490      0.003426      0.058414
      3.39253     11.01600     18.67347        -0.021571     -0.009568      0.074522
      4.17333      1.44165     18.81992        -0.037479      0.058828      0.101429
      2.73505      5.80935     18.86528         0.001093      0.026613      0.008323
      0.85701      1.74505     19.39354         0.037072      0.032842      0.080077
      0.89755      9.90460     19.76545         0.016785      0.001032      0.012503
      5.10480      5.31447     19.73668         0.003479     -0.053214     -0.038785
      1.55703      3.88561     20.13085        -0.015173     -0.044869      0.021683
      5.60233     11.74765     20.64207        -0.033443     -0.024062      0.012680
      4.30665      8.88502     20.20606         0.006419     -0.026861     -0.020773
      2.69071      7.23935     20.82664         0.066650     -0.049836     -0.068504
      5.50492      2.92647     20.85409         0.037994     -0.023644     -0.020266
      2.68974      2.02866     20.92898        -0.007216      0.020250      0.003386
      0.60838      0.95992     21.61074         0.015741     -0.015129     -0.005765
      1.33709     10.82705     21.93879        -0.001745      0.054448     -0.014051
      1.17566      3.18543     22.41077        -0.032862     -0.018777     -0.025215
      1.78236     12.23650      9.01871         0.030097     -0.174157     -0.166093
      2.80124      8.05440     10.03132        -0.054131     -0.174021     -0.215376
      6.46596     12.06019     13.92673        -0.023376      0.073044     -0.704478
      2.46530      2.56569     16.08273         0.024317     -0.259223     -1.021157
      3.98050     10.68156     17.25946        -0.124027      0.418399     -0.400908
      1.01995      2.45373     20.99118        -0.002673     -0.019005     -0.082061
      5.20187      2.80689     11.03222         0.157854      0.071270     -0.112637
      2.23342      4.59910     13.02678         0.044157     -0.257003     -0.628488
      5.90847      8.55667     13.28630        -0.011122      0.275311     -0.913364
      0.38767      5.56252     18.01975        -0.018909      0.091689     -0.252528
      3.71065      7.40461     19.47904        -0.091432      0.104063      0.034948
      1.11593     11.49138     20.36172        -0.012113      0.001945     -0.142686
      5.14604     11.15446     10.43313        -0.001975     -0.067975     -0.049847
      2.53323      0.73185     12.59066        -0.088310     -0.179602     -0.761333
      5.79782      1.32908     17.39792         0.293197     -0.007343     -0.454004
      3.78131      3.45866     19.53299         0.059306      0.009160     -0.184891
 -----------------------------------------------------------------------------------
    total drift:                               -0.033661      0.087011      0.607055
```

The slab's point 2, which is its lowest:

```
       N       E                     dE             d eps       ncg     rms          rms(c)
DAV:   1    -0.607589858201E+03   -0.60759E+03   -0.83256E+02  1680   0.108E+02    0.471E+00
DAV:   2    -0.611343214179E+03   -0.37534E+01   -0.41269E+01  1710   0.278E+01    0.220E+00
DAV:   3    -0.611450100925E+03   -0.10689E+00   -0.94773E-01  2100   0.285E+00    0.200E+00
DAV:   4    -0.611425352804E+03    0.24748E-01   -0.84675E-02  2085   0.148E+00    0.113E+00
DAV:   5    -0.611445249326E+03   -0.19897E-01   -0.12297E-01  2100   0.168E+00    0.784E-01
DAV:   6    -0.611438351548E+03    0.68978E-02   -0.34826E-02  2160   0.131E+00    0.252E-01
DAV:   7    -0.611438938802E+03   -0.58725E-03   -0.10833E-02  2040   0.350E-01    0.154E-01
DAV:   8    -0.611438929001E+03    0.98014E-05   -0.20427E-03  2085   0.310E-01    0.130E-01
DAV:   9    -0.611438919622E+03    0.93791E-05   -0.76714E-04  2100   0.194E-01    0.404E-02
DAV:  10    -0.611438921538E+03   -0.19156E-05   -0.31436E-04  2070   0.819E-02    0.243E-02
DAV:  11    -0.611438967451E+03   -0.45914E-04   -0.45013E-05  1530   0.423E-02    0.159E-02
DAV:  12    -0.611438996579E+03   -0.29128E-04   -0.95994E-06  1050   0.434E-02    0.116E-02
DAV:  13    -0.611439059429E+03   -0.62850E-04   -0.26811E-05  1260   0.575E-02    0.930E-03
DAV:  14    -0.611439168913E+03   -0.10948E-03   -0.10176E-04  1650   0.981E-02    0.942E-03
DAV:  15    -0.611439220223E+03   -0.51310E-04   -0.11997E-04  1755   0.405E-02    0.116E-02
DAV:  16    -0.611439232531E+03   -0.12308E-04   -0.10853E-05   975   0.190E-02
   1 F= -.61143923E+03 E0= -.61143923E+03  d E =-.123127E-11

  FREE ENERGIE OF THE ION-ELECTRON SYSTEM (eV)
  ---------------------------------------------------
  free  energy   TOTEN  =      -611.43923253 eV

  energy  without entropy=     -611.43923253  energy(sigma->0) =     -611.43923253

 dipolmoment           0.000000      0.000000     -0.694069 electrons x Angstroem

 POSITION                                       TOTAL-FORCE (eV/Angst)
 -----------------------------------------------------------------------------------
      1.57955     11.38796      7.67487         0.009611      0.001806      0.001076
      1.61556      1.09296      8.39682         0.002862     -0.003007     -0.019062
      5.65046      0.07791      9.12616        -0.001284      0.007192     -0.017045
      3.40113     11.71542      9.20680        -0.016711      0.018004     -0.022428
      1.58815      7.83356      9.10557         0.013469      0.003188     -0.003241
      6.07108      3.32560      9.60997        -0.002587      0.005824     -0.028738
      3.71985      9.19559      9.49958        -0.003302     -0.001360     -0.000283
      1.24012     10.80176      9.96572         0.006437      0.018409     -0.022367
      3.73953      3.03924     10.20019        -0.018299     -0.011550     -0.017255
      3.67281      6.75464     10.14318         0.001815     -0.001256     -0.003518
      1.35631      0.42389     10.67256        -0.003289     -0.008765     -0.022760
      4.17990      0.64103     11.09382        -0.001396      0.002119     -0.012126
      5.44512      9.06875     11.41680        -0.003293      0.011529     -0.026141
      1.73065      5.31094     11.55656        -0.005730     -0.003889     -0.017602
      5.19911      4.43593     11.59996        -0.004682     -0.008894     -0.016019
      2.28905      8.40743     11.49376         0.005062      0.004116     -0.016688
      3.57190     11.19634     11.92178         0.005265     -0.000218     -0.010200
      1.50740      2.92796     12.22090        -0.003440     -0.016156     -0.014476
      6.28375     11.29279     12.40421         0.130405      0.028652      0.308795
      5.66032      6.99470     12.65840         0.016415     -0.090759      0.096500
      4.01639      2.53749     12.66018        -0.039710     -0.000634      0.069891
      0.20220      0.90678     13.09165        -0.062433     -0.021428      0.216246
      4.27572      8.88296     13.57729         0.040787     -0.034742      0.158287
      2.58421      6.20437     13.62698         0.002041      0.303523      0.167904
      0.71485      4.66233     13.76587        -0.129424      0.081496      0.178983
      4.83973     12.53282     13.88303         0.153737      0.003271      0.225453
      1.98787     11.69139     13.91856        -0.074372     -0.049308      0.158603
      2.28610      1.70919     14.63028        -0.015354      0.154653      0.400950
      6.07728     10.62420     14.67235        -0.012512      0.006612      0.169122
      6.06865      7.87110     14.86534        -0.047461     -0.230173      0.483653
      2.84950      3.95049     15.23908         0.001484     -0.099802      0.398009
      6.08063      0.27969     15.41251         0.010544      0.132170      0.388139
      0.81716      2.94959     16.06236        -0.035693      0.082402      0.190188
      4.08361      2.09616     16.12383         0.024330     -0.003548      0.179105
      2.85181     10.20957     16.29969         0.056299      0.004522      0.124566
      1.26861      6.03845     16.61374        -0.168945     -0.146564      0.153932
      4.60514     12.01561     16.71156         0.038635     -0.070375      0.107337
      1.99780      1.18631     16.96840        -0.006774      0.033253      0.130961
      5.05573      5.81108     17.17569        -0.008246      0.143480     -0.070692
      5.08453      9.59308     17.39233         0.049195     -0.221611      0.097334
      2.65450      3.42040     17.56135        -0.104123      0.067526      0.049103
      5.42926      3.45589     18.01851        -0.004104     -0.014988     -0.006658
      0.59251     11.95708     18.40875        -0.002958      0.003484     -0.009372
      2.68553      8.27448     18.44043        -0.002158      0.005814     -0.010085
      0.37016      7.16097     18.62192        -0.005040      0.013650      0.000699
      3.39330     11.01396     18.67641         0.008108     -0.002874     -0.013614
      4.17604      1.44827     18.82859         0.001095     -0.011305      0.000979
      2.75996      5.79362     18.85613         0.000901     -0.014313      0.010334
      0.88596      1.74658     19.37638         0.005317     -0.006950     -0.003460
      0.95557      9.89614     19.75670         0.003873      0.004537      0.012939
      5.12726      5.29946     19.72203         0.010509     -0.017545      0.000668
      1.55014      3.89043     20.12070         0.002133     -0.006958      0.012868
      5.62277     11.70065     20.64867         0.000127      0.005516      0.010168
      4.29853      8.88861     20.18082        -0.003217      0.019846      0.015020
      2.69332      7.23014     20.80119        -0.002576      0.001744      0.017843
      5.50622      2.90571     20.81893        -0.000990     -0.002467      0.023465
      2.69783      2.05470     20.93165         0.002773     -0.015324      0.020118
      0.62319      0.95346     21.58578        -0.001000     -0.008093     -0.000721
      1.39573     10.84421     21.92341         0.006013      0.009553      0.011933
      1.14583      3.18288     22.39638         0.001836     -0.001552      0.025159
      1.77208     12.24326      9.02659         0.000661     -0.002177      0.071971
      2.79601      8.03988     10.05851        -0.003063      0.017330      0.044430
      6.46596     12.06019     13.92673        -0.021333      0.079388     -0.689402
      2.46530      2.56569     16.08273         0.018397     -0.281532     -1.005169
      3.98050     10.68156     17.25946        -0.130692      0.392672     -0.312318
      1.02248      2.45433     20.97274         0.001092      0.010012     -0.005471
      5.21135      2.81584     11.01789         0.014979      0.023147      0.055298
      2.23342      4.59910     13.02678         0.068679     -0.267028     -0.544352
      5.90847      8.55667     13.28630         0.029851      0.281440     -0.823575
      0.38819      5.55481     18.01118         0.021183     -0.020850     -0.013199
      3.72537      7.39608     19.46662         0.033200     -0.026875     -0.000406
      1.14097     11.49229     20.34472        -0.046878     -0.034512     -0.039062
      5.13465     11.14728     10.43920         0.000312     -0.013250      0.041117
      2.53323      0.73185     12.59066        -0.078958     -0.201324     -0.663397
      5.79782      1.32908     17.39792         0.269256     -0.017912     -0.368494
      3.78158      3.47028     19.51422         0.003341      0.009986      0.020246
 -----------------------------------------------------------------------------------
    total drift:                               -0.065820      0.002639      0.083058
```

The whole job in r²SCAN+rVV10, with the crystal's run, took 52 minutes on a machine with 60 CPU cores. For each point the relaxation's driver returned the following. Its force is the largest on a free atom, after the crystal's are taken off.

| Point | Energy (eV) | Work added back (eV) | Largest force (eV/Å) | Surface energy (J/m²) | Expected further fall (J/m²) | Electronic cycles |
| --- | --- | --- | --- | --- | --- | --- |
| 1 | −611.4173 | −0.0027 | 0.303 | 0.3332 | 0.0026 | 13 |
| 2 | −611.4392 | −0.0028 | 0.075 | 0.3309 | 0.0003 | 16 |

At the lowest point, γ = (E_slab + W − N e_crystal)/2A = (−611.4392 + (−0.0028) − 76 × (−8.08714))/(2 × 77.00) = 0.02065 eV/Å², or 0.331 J/m². PET-MAD gave 0.313. The largest force on a held atom is 1.04 eV/Å. The relaxation ends here, since a further step is expected to gain under 0.004 J/m².

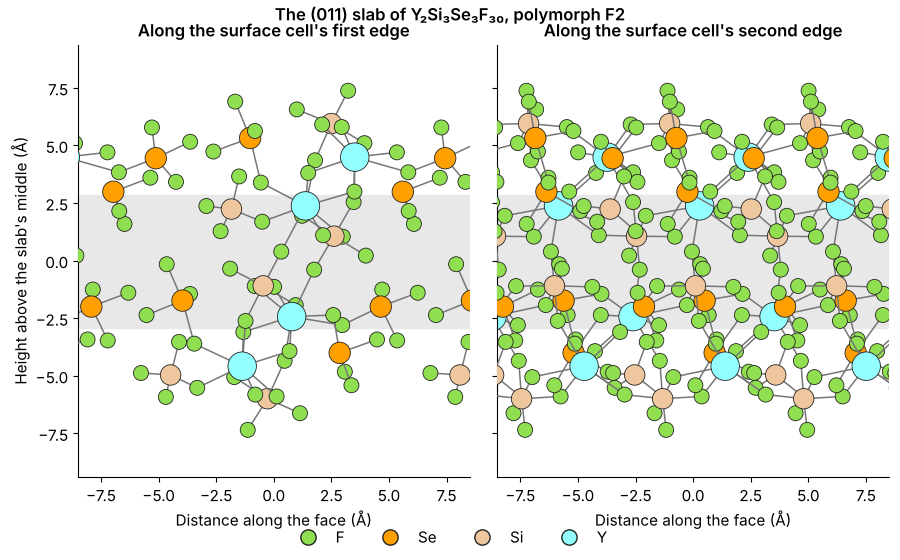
The (011) slab at its lowest point in DFT, seen edge on from two directions, with vacuum above and below. The grey band spans the atoms that were held where the crystal has them.

To test the thickness, the same cut is relaxed in PET-MAD with more repeats and a deeper skin of free atoms, in the cut's own symmetry. It returned:

| Atoms | Thickness (Å) | Energy (eV) | Crystal's energy per atom (eV) | γ (J/m²) |
| --- | --- | --- | --- | --- |
| 76 | 14.74 | −435.9004 | −5.775090 | 0.3128 |
| 114 | 21.72 | −655.5267 | −5.775090 | 0.2948 |

Once relaxed it has F outermost. The atom that moved most is F 55, by 0.74 Å. The atoms are numbered in the order of VASP's output. In the table x and y lie in the face and z is the height above the slab's middle, all in Å. The move is from the atom's place in the crystal, and a positive outward move is away from the middle. Neighbours are counted out to the bonds' cutoffs.

| Atom | x | y | z | Move | Outward | Neighbours in the crystal, as cut and relaxed |
| --- | --- | --- | --- | --- | --- | --- |
| F 1 | 1.580 | 11.388 | −7.347 | 0.090 | −0.025 | 2, 1, 1 |
| F 2 | 1.616 | 1.093 | −6.625 | 0.156 | −0.138 | 1, 1, 1 |
| F 3 | 5.650 | 0.078 | −5.895 | 0.087 | −0.044 | 2, 2, 2 |
| F 4 | 3.401 | 11.715 | −5.815 | 0.160 | −0.063 | 2, 2, 2 |
| F 5 | 1.588 | 7.834 | −5.916 | 0.474 | +0.214 | 1, 1, 1 |
| F 6 | 6.071 | 3.326 | −5.411 | 0.102 | +0.023 | 1, 1, 1 |
| F 7 | 3.720 | 9.196 | −5.522 | 0.456 | +0.232 | 2, 2, 2 |
| F 8 | 1.240 | 10.802 | −5.056 | 0.160 | +0.022 | 2, 2, 2 |
| F 9 | 3.740 | 3.039 | −4.821 | 0.047 | −0.005 | 1, 1, 1 |
| F 10 | 3.673 | 6.755 | −4.878 | 0.303 | +0.269 | 1, 1, 1 |
| F 11 | 1.356 | 0.424 | −4.349 | 0.219 | −0.091 | 2, 2, 2 |
| F 12 | 4.180 | 0.641 | −3.928 | 0.025 | −0.011 | 2, 2, 2 |
| F 13 | 5.445 | 9.069 | −3.605 | 0.056 | −0.048 | 2, 2, 2 |
| F 14 | 1.731 | 5.311 | −3.465 | 0.019 | −0.012 | 1, 1, 1 |
| F 15 | 5.199 | 4.436 | −3.421 | 0.029 | −0.015 | 1, 1, 1 |
| F 16 | 2.289 | 8.407 | −3.528 | 0.339 | +0.198 | 1, 1, 1 |
| F 17 | 3.572 | 11.196 | −3.100 | 0.126 | −0.080 | 2, 2, 2 |
| F 18 | 1.507 | 2.928 | −2.800 | 0.034 | −0.022 | 2, 2, 2 |
| F 19 | 6.284 | 11.293 | −2.617 | held |  | 2, 2, 2 |
| F 20 | 5.660 | 6.995 | −2.363 | held |  | 1, 1, 1 |
| F 21 | 4.016 | 2.537 | −2.361 | held |  | 2, 2, 2 |
| F 22 | 0.202 | 0.907 | −1.930 | held |  | 2, 2, 2 |
| F 23 | 4.276 | 8.883 | −1.444 | held |  | 1, 1, 1 |
| F 24 | 2.584 | 6.204 | −1.394 | held |  | 1, 1, 1 |
| F 25 | 0.715 | 4.662 | −1.256 | held |  | 1, 1, 1 |
| F 26 | 4.840 | 12.533 | −1.138 | held |  | 2, 2, 2 |
| F 27 | 1.988 | 11.691 | −1.103 | held |  | 2, 2, 2 |
| F 28 | 2.286 | 1.709 | −0.391 | held |  | 2, 2, 2 |
| F 29 | 6.077 | 10.624 | −0.349 | held |  | 1, 1, 1 |
| F 30 | 6.069 | 7.871 | −0.156 | held |  | 1, 1, 1 |
| F 31 | 2.849 | 3.950 | 0.218 | held |  | 1, 1, 1 |
| F 32 | 6.081 | 0.280 | 0.391 | held |  | 2, 2, 2 |
| F 33 | 0.817 | 2.950 | 1.041 | held |  | 2, 2, 2 |
| F 34 | 4.084 | 2.096 | 1.102 | held |  | 2, 2, 2 |
| F 35 | 2.852 | 10.210 | 1.278 | held |  | 1, 1, 1 |
| F 36 | 1.269 | 6.038 | 1.592 | held |  | 1, 1, 1 |
| F 37 | 4.605 | 12.016 | 1.690 | held |  | 2, 2, 2 |
| F 38 | 1.998 | 1.186 | 1.947 | held |  | 2, 2, 2 |
| F 39 | 5.056 | 5.811 | 2.154 | held |  | 1, 1, 1 |
| F 40 | 5.085 | 9.593 | 2.371 | held |  | 1, 1, 1 |
| F 41 | 2.655 | 3.420 | 2.540 | held |  | 2, 2, 2 |
| F 42 | 5.429 | 3.456 | 2.997 | 0.070 | −0.044 | 2, 2, 2 |
| F 43 | 0.593 | 11.957 | 3.387 | 0.096 | +0.060 | 2, 2, 2 |
| F 44 | 2.686 | 8.274 | 3.419 | 0.370 | −0.084 | 1, 1, 1 |
| F 45 | 0.370 | 7.161 | 3.601 | 0.083 | +0.056 | 1, 1, 1 |
| F 46 | 3.393 | 11.014 | 3.655 | 0.018 | +0.005 | 1, 1, 1 |
| F 47 | 4.176 | 1.448 | 3.807 | 0.013 | +0.006 | 2, 2, 2 |
| F 48 | 2.760 | 5.794 | 3.835 | 0.338 | −0.323 | 2, 2, 2 |
| F 49 | 0.886 | 1.747 | 4.355 | 0.221 | −0.008 | 2, 2, 2 |
| F 50 | 0.956 | 9.896 | 4.735 | 0.215 | +0.118 | 1, 1, 1 |
| F 51 | 5.127 | 5.299 | 4.701 | 0.189 | +0.082 | 2, 2, 1 |
| F 52 | 1.550 | 3.890 | 5.099 | 0.204 | +0.049 | 2, 2, 2 |
| F 53 | 5.623 | 11.701 | 5.627 | 0.116 | +0.091 | 1, 1, 1 |
| F 54 | 4.299 | 8.889 | 5.159 | 0.621 | −0.426 | 1, 1, 1 |
| F 55 | 2.693 | 7.230 | 5.780 | 0.740 | +0.055 | 1, 1, 1 |
| F 56 | 5.506 | 2.906 | 5.798 | 0.150 | −0.044 | 2, 2, 2 |
| F 57 | 2.698 | 2.055 | 5.910 | 0.132 | +0.033 | 2, 2, 2 |
| F 58 | 0.623 | 0.953 | 6.564 | 0.119 | −0.067 | 1, 1, 1 |
| F 59 | 1.396 | 10.844 | 6.902 | 0.261 | +0.078 | 1, 1, 1 |
| F 60 | 1.146 | 3.183 | 7.375 | 0.134 | +0.004 | 2, 1, 1 |
| Si 61 | 1.772 | 12.243 | −5.995 | 0.116 | +0.076 | 6, 6, 6 |
| Si 62 | 2.796 | 8.040 | −4.963 | 0.286 | +0.221 | 4, 4, 4 |
| Si 63 | 6.466 | 12.060 | −1.095 | held |  | 6, 6, 6 |
| Si 64 | 2.465 | 2.566 | 1.061 | held |  | 6, 6, 6 |
| Si 65 | 3.981 | 10.682 | 2.238 | held |  | 4, 4, 4 |
| Si 66 | 1.022 | 2.454 | 5.951 | 0.173 | +0.066 | 6, 6, 6 |
| Se 67 | 5.211 | 2.816 | −4.004 | 0.055 | +0.046 | 4, 4, 4 |
| Se 68 | 2.233 | 4.599 | −1.995 | held |  | 4, 4, 4 |
| Se 69 | 5.908 | 8.557 | −1.735 | held |  | 4, 4, 4 |
| Se 70 | 0.388 | 5.555 | 2.990 | 0.048 | −0.033 | 4, 4, 3 |
| Se 71 | 3.725 | 7.396 | 4.445 | 0.581 | −0.540 | 4, 4, 4 |
| Se 72 | 1.141 | 11.492 | 5.323 | 0.179 | +0.078 | 4, 4, 4 |
| Y 73 | 5.135 | 11.147 | −4.582 | 0.071 | −0.022 | 9, 8, 8 |
| Y 74 | 2.533 | 0.732 | −2.431 | held |  | 9, 9, 9 |
| Y 75 | 5.798 | 1.329 | 2.377 | held |  | 9, 9, 9 |
| Y 76 | 3.782 | 3.470 | 4.493 | 0.088 | −0.057 | 9, 8, 8 |

These are the cut slab's bonds that have an atom within 2 Å of the outermost ones, with the same pairs of atoms after relaxing.

| Bond | Count | Mean and range as cut (Å) | Relaxed (Å) |
| --- | --- | --- | --- |
| Se–F | 4 | 1.713 (1.69 to 1.74) | 1.709 (1.69 to 1.73) |
| Si–F | 14 | 1.674 (1.55 to 1.72) | 1.687 (1.55 to 1.81) |
| Y–F | 5 | 2.397 (2.27 to 2.67) | 2.314 (2.20 to 2.59) |

No surface stress is taken from this slab, since a held atom is under more than 0.5 eV/Å or has lost a neighbour.

#### The (100) face

The slab has 76 atoms in 2 repeats of the crystal, and as cut is 13.2 Å thick between its outermost atoms, with 15.3 Å of vacuum. Its surface cell is 7.628 by 12.024 Å at 75.9°, with an area of 88.97 Å², and its k-mesh is 2×2×1. The cut breaks 4 Y–F bonds in each surface cell. For speed the projectors are applied in real space, here and in the crystal's run. Its two sides differ, so a dipole correction is applied, and the energy is the mean of the two. The 31 atoms nearest the middle are held.

The crystal itself is calculated first, in a cell with the same surface vectors and a 2×2×3 mesh, so that errors of the mesh cancel. VASP printed:

```
  FREE ENERGIE OF THE ION-ELECTRON SYSTEM (eV)
  ---------------------------------------------------
  free  energy   TOTEN  =      -307.31292645 eV

  energy  without entropy=     -307.31292645  energy(sigma->0) =     -307.31292645

 POSITION                                       TOTAL-FORCE (eV/Angst)
 -----------------------------------------------------------------------------------
      6.49750      2.46653      3.06828         0.000332     -0.004660      0.000032
      2.62448      3.39350      5.38531         0.002531     -0.008526     -0.003206
      4.33788      0.73525      5.60177         0.000712     -0.004870     -0.006631
      6.68181      4.18363      5.35347        -0.003000     -0.006477      0.004918
      9.07535      6.82934      2.56422         0.004914      0.028100     -0.013583
      6.71611      5.30887      3.23150        -0.002815     -0.002304      0.000324
      8.76245      0.95238      5.58031        -0.000699     -0.004368     -0.003697
      5.96223      6.05135      0.45252        -0.001659      0.007221      0.001250
      5.00282      8.57700      2.88944        -0.002731      0.004495     -0.000693
      9.02857     11.10938      0.86386        -0.005259     -0.004823     -0.004838
      1.55211      2.08417      1.43571        -0.002773     -0.011021      0.002235
      7.74218      8.32317      0.98411         0.012147      0.003163      0.001274
      3.24849      7.59359      4.37076        -0.003921      0.011713     -0.001364
      7.70656      3.93163      1.08009        -0.002672     -0.004533     -0.001142
      8.88982      9.34044      3.03521        -0.004443      0.005386      0.000317
      3.70112     10.01778      4.48842         0.002282      0.008909     -0.003662
      4.37639      1.11088      3.21219        -0.014605     -0.002810     -0.013953
      4.13999      5.74745      2.27964         0.000406      0.002390      0.001519
      6.40760      0.33966      4.34522         0.007040     -0.014492     -0.005782
      6.11054     10.02570      4.49310         0.006227     -0.000079      0.000219
      1.88812      4.15651      2.59194         0.000983      0.001758      0.001067
      5.14983      5.94171      4.95082        -0.002700      0.006057      0.000375
      8.53347      5.61849      4.75766         0.000288      0.004020      0.001065
      3.45000      3.43045      0.89025         0.003878     -0.004341      0.000157
      4.38028      3.66746      3.58351        -0.000507     -0.007836     -0.003477
      1.97778      5.27533      0.43976         0.000186      0.004130     -0.004243
      5.78935      1.91195      0.65551         0.001141     -0.004572     -0.000689
      3.78224     11.05311      1.33458        -0.003852     -0.008530     -0.004521
      6.94545      7.39649      4.40906        -0.000239      0.012214     -0.005542
      2.66510      8.46814      1.08167        -0.020714      0.006647      0.011703
      6.85510      5.79409      4.84864         0.000221     -0.008466      0.000013
      1.75171      3.67529      0.98232        -0.003015      0.006779      0.000810
      8.98266      8.25969      1.91957         0.016923     -0.021007     -0.011233
      7.29067      0.65345      1.15850        -0.009595      0.023022      0.011043
      5.33236      1.66465      4.51212         0.021965      0.002646      0.023397
      4.89031      8.80280      4.56078         0.005920     -0.016470      0.028099
      3.05971      5.37116      4.10926        -0.003796     -0.005572      0.002042
      5.52300      4.09133      1.69887         0.000897      0.007109     -0.003603
 -----------------------------------------------------------------------------------
    total drift:                                0.013246      0.005347      0.031872
```

Its 38 atoms have −307.3129 eV, or −8.08718 eV each, and its largest force is 0.033 eV/Å. Those leftover forces are taken off the slab's, and the work that they do is added back to its energy, so that only the face moves the atoms.

The slab's point 1:

```
       N       E                     dE             d eps       ncg     rms          rms(c)
DAV:   1    -0.610580158241E+03   -0.61058E+03   -0.12322E+01  4050   0.200E+01    0.510E+00
DAV:   2    -0.610656868340E+03   -0.76710E-01   -0.20999E+00  4140   0.689E+00    0.573E+00
DAV:   3    -0.610682891553E+03   -0.26023E-01   -0.56256E-02  4680   0.102E+00    0.612E+00
DAV:   4    -0.610565484961E+03    0.11741E+00   -0.26724E-01  4035   0.257E+00    0.300E+00
DAV:   5    -0.610561854376E+03    0.36306E-02   -0.71480E-02  4095   0.968E-01    0.152E+00
DAV:   6    -0.610560204377E+03    0.16500E-02   -0.26399E-02  4110   0.119E+00    0.687E-01
DAV:   7    -0.610556883701E+03    0.33207E-02   -0.99376E-03  4110   0.494E-01    0.385E-01
DAV:   8    -0.610554924155E+03    0.19595E-02   -0.23358E-03  4350   0.425E-01    0.130E-01
DAV:   9    -0.610554338842E+03    0.58531E-03   -0.21609E-03  4335   0.239E-01    0.710E-02
DAV:  10    -0.610554051501E+03    0.28734E-03   -0.61094E-04  4335   0.142E-01    0.498E-02
DAV:  11    -0.610553439142E+03    0.61236E-03   -0.22855E-04  4170   0.214E-01    0.412E-02
DAV:  12    -0.610553164618E+03    0.27452E-03   -0.39682E-04  4440   0.253E-01    0.306E-02
DAV:  13    -0.610553053073E+03    0.11154E-03   -0.37198E-04  3975   0.288E-01    0.251E-02
DAV:  14    -0.610553232876E+03   -0.17980E-03   -0.77946E-04  4410   0.136E-01    0.233E-02
DAV:  15    -0.610553282128E+03   -0.49252E-04   -0.21799E-04  3840   0.642E-02    0.248E-02
DAV:  16    -0.610553298538E+03   -0.16410E-04   -0.42607E-06  2085   0.121E-02
   1 F= -.61055330E+03 E0= -.61055330E+03  d E =-.281662E-12

  FREE ENERGIE OF THE ION-ELECTRON SYSTEM (eV)
  ---------------------------------------------------
  free  energy   TOTEN  =      -610.55329854 eV

  energy  without entropy=     -610.55329854  energy(sigma->0) =     -610.55329854

 dipolmoment           0.000000      0.000000     -1.485080 electrons x Angstroem

 POSITION                                       TOTAL-FORCE (eV/Angst)
 -----------------------------------------------------------------------------------
      1.61153      3.61225      7.56059        -0.014780     -0.058481      0.073733
      7.70819      1.15817      7.40542        -0.041872      0.025382      0.119588
      2.00541      5.55837      8.86423        -0.004449     -0.024828      0.088597
      5.84809      2.31249      8.69801        -0.040784      0.166810      0.087449
      8.96693     11.44943      8.66131         0.009409     -0.020232     -0.018401
      3.48367      3.64939      9.14344         0.068091      0.004075      0.094950
      7.64901      7.31532      8.90546         0.054189     -0.136201      0.077825
      7.64401      4.25181      9.30853         0.010618      0.008597      0.097045
      2.53836      8.09169      8.85721        -0.052696     -0.081292      0.074172
      3.73298     11.25629      9.13723         0.025126     -0.038792     -0.012392
      1.47398      2.32753      9.55706         0.050086      0.052928      0.038914
      4.28850      5.78788     10.61474        -0.024082      0.042906      0.143598
      9.20762      6.82148     10.95047        -0.002402      0.052853      0.027261
      1.89819      4.23247     10.85844         0.004835      0.040919      0.173505
      5.00145      8.57944     11.20361        -0.003370     -0.012346      0.052975
      8.49446      9.11615     10.40280         0.027340     -0.020793      0.066854
      6.46030      2.41273     11.32810        -0.037606     -0.035074      0.176794
      4.34945      1.11662     11.54610        -0.015565      0.043548      0.039377
      6.73371      5.29353     11.55843         0.003038      0.025168      0.102821
      4.38028      3.66746     11.88972        -0.033880     -0.117043      0.363779
      6.40760      0.33966     12.65143        -0.112944      0.090779      0.171880
      3.24849      7.59359     12.67698         0.245182      0.082527      0.372454
      6.94545      7.39649     12.71528        -0.054457     -0.160826      0.230084
      3.70112     10.01778     12.79464        -0.062457      0.065780      0.085803
      6.11054     10.02570     12.79932         0.036453      0.049904      0.094950
      8.53347      5.61849     13.06388        -0.067315     -0.035369      0.382207
      5.14983      5.94171     13.25704         0.101160     -0.069256      0.284432
      6.68181      4.18363     13.65969        -0.027642     -0.173505      0.477099
      2.62448      3.39350     13.69152         0.009467     -0.021269      0.397621
      1.13427      0.95238     13.88653        -0.051793      0.017258      0.321932
      4.33788      0.73525     13.90799        -0.092731     -0.075596      0.290291
      3.00441      5.38811     14.78750         0.003876     -0.055669      0.429216
      6.98887      6.16413     14.80026        -0.022597     -0.100871      0.578130
      6.81598      2.02472     15.00325         0.096258      0.087969      0.350535
     10.05520     11.22216     15.21160         0.023762      0.020623      0.092537
      4.47663      3.54323     15.23799         0.002197      0.112638      0.272719
      8.76881      8.43595     15.33185         0.128096     -0.079298      0.275611
      1.10501      4.04440     15.42783        -0.210236      0.014372      0.164671
      3.69173      8.58092     15.42942        -0.173230     -0.120559      0.351238
      4.80887     11.16589     15.68232         0.003368     -0.004186      0.089793
      2.57875      2.19695     15.78346         0.035509      0.071707      0.187827
      5.16662      5.86023     16.62738         0.112712      0.171182     -0.036903
      2.47294      6.95127     16.95825         0.043682     -0.005753      0.081300
      2.87954      4.27575     16.94292         0.019308      0.048994      0.155148
      6.19826      8.74173     17.50038         0.013954     -0.010784      0.091966
      9.92189      9.43631     17.40138        -0.000739      0.027952      0.091050
      7.51198      2.57039     17.41286         0.022799     -0.060503      0.228251
      6.27389      0.55451     18.08251        -0.038521      0.094897      0.097515
      7.70624      5.19707     17.74769         0.023363      0.042166      0.148147
      5.21336      3.67386     17.94160         0.039586      0.039556      0.059556
      0.73218      1.22332     19.29086        -0.054770      0.079344      0.017315
      4.36357      7.62259     18.84074         0.129991      0.089077      0.039905
      7.85682      7.23268     18.86338        -0.048895      0.084400      0.048004
      4.99143     10.06188     19.21824        -0.006045     -0.006397      0.047958
      7.41168      9.88602     19.29213        -0.008198     -0.032427     -0.017988
      1.97684      5.54799     19.24970        -0.067508      0.046229      0.018618
      6.07530      5.67473     19.47627         0.092182      0.051560      0.005466
      7.83466      4.00003     19.81422        -0.002122      0.005626      0.003576
      6.26767      0.93537     20.50225         0.040154     -0.007837     -0.056102
      7.94926      6.10139     20.95449         0.001031      0.042463     -0.007772
      1.76079      3.94492      9.12970        -0.012574      0.011403     -0.321357
      8.90864      7.76081      9.71315        -0.026259      0.294347     -0.219415
      6.85510      5.79409     13.15486         0.154942      0.360959     -0.971710
      2.77834      3.78806     15.33006        -0.094680     -0.152838     -1.159789
      2.38111      8.37247     16.26732         0.058944      0.108301     -0.622444
      7.85044      5.61707     19.41557        -0.035449     -0.109272     -0.134326
      7.29258      0.89712      9.01589        -0.015477     -0.106994     -0.067876
      5.33236      1.66465     12.81834         0.189024     -0.225513     -0.871098
      4.89031      8.80280     12.86700        -0.084327     -0.157692     -0.525695
      0.68912      0.76623     15.50625        -0.010617     -0.155351     -0.740667
      6.78932      1.84613     19.08461         0.012054      0.073891     -0.205977
      6.10475      8.76920     19.18350        -0.070386     -0.076924     -0.231776
      5.52882      4.05273     10.05253        -0.071409     -0.096290     -0.523130
      3.05971      5.37116     12.41548        -0.125682      0.247803     -1.466301
      6.54963      4.20411     16.04661        -0.043978     -0.278616     -0.591920
      4.06745      5.50957     18.35647         0.072735     -0.072214     -0.131006
 -----------------------------------------------------------------------------------
    total drift:                               -0.058622      0.012531      0.165247
```

The slab's point 2, which is its lowest:

```
       N       E                     dE             d eps       ncg     rms          rms(c)
DAV:   1    -0.595305174609E+03   -0.59531E+03   -0.25879E+03  3195   0.201E+02    0.100E+01
DAV:   2    -0.610197597996E+03   -0.14892E+02   -0.16181E+02  3555   0.589E+01    0.441E+00
DAV:   3    -0.610691601654E+03   -0.49400E+00   -0.45914E+00  4200   0.647E+00    0.409E+00
DAV:   4    -0.610593433855E+03    0.98168E-01   -0.32640E-01  4200   0.299E+00    0.252E+00
DAV:   5    -0.610644867171E+03   -0.51433E-01   -0.51441E-01  3990   0.370E+00    0.158E+00
DAV:   6    -0.610625716550E+03    0.19151E-01   -0.10420E-01  4245   0.224E+00    0.686E-01
DAV:   7    -0.610625523900E+03    0.19265E-03   -0.64219E-02  3960   0.112E+00    0.343E-01
DAV:   8    -0.610624673617E+03    0.85028E-03   -0.10119E-02  4035   0.675E-01    0.223E-01
DAV:   9    -0.610624576787E+03    0.96830E-04   -0.28022E-03  4140   0.335E-01    0.739E-02
DAV:  10    -0.610624582171E+03   -0.53844E-05   -0.74127E-04  4185   0.126E-01    0.534E-02
DAV:  11    -0.610624621805E+03   -0.39634E-04   -0.15532E-04  3555   0.829E-02    0.314E-02
DAV:  12    -0.610624646973E+03   -0.25168E-04   -0.54991E-05  2790   0.806E-02    0.215E-02
DAV:  13    -0.610624748981E+03   -0.10201E-03   -0.14383E-04  2835   0.132E-01    0.156E-02
DAV:  14    -0.610624885641E+03   -0.13666E-03   -0.32930E-04  3705   0.193E-01    0.157E-02
DAV:  15    -0.610625036424E+03   -0.15078E-03   -0.41648E-04  4170   0.926E-02    0.185E-02
DAV:  16    -0.610625069907E+03   -0.33483E-04   -0.95364E-05  3465   0.395E-02    0.157E-02
DAV:  17    -0.610625117581E+03   -0.47674E-04   -0.27780E-06  1995   0.307E-02    0.130E-02
DAV:  18    -0.610625292801E+03   -0.17522E-03   -0.20020E-05  2025   0.955E-02    0.538E-03
DAV:  19    -0.610625377250E+03   -0.84449E-04   -0.13287E-04  3570   0.392E-02    0.107E-02
DAV:  20    -0.610625394574E+03   -0.17324E-04   -0.16869E-05  2235   0.230E-02
   1 F= -.61062539E+03 E0= -.61062539E+03  d E =-.421423E-46

  FREE ENERGIE OF THE ION-ELECTRON SYSTEM (eV)
  ---------------------------------------------------
  free  energy   TOTEN  =      -610.62539457 eV

  energy  without entropy=     -610.62539457  energy(sigma->0) =     -610.62539457

 dipolmoment           0.000000      0.000000     -1.253925 electrons x Angstroem

 POSITION                                       TOTAL-FORCE (eV/Angst)
 -----------------------------------------------------------------------------------
      1.59939      3.55628      7.59987         0.002686     -0.012111     -0.012355
      7.71954      1.20661      7.45617        -0.008265     -0.009820     -0.001223
      2.00682      5.52478      8.88776         0.000405      0.025621     -0.012683
      5.83965      2.28248      8.75714         0.016723     -0.020702     -0.007497
      8.98812     11.40223      8.59220         0.002088     -0.003374     -0.002551
      3.46548      3.61291      9.19509        -0.009891     -0.014826     -0.011534
      7.58689      7.30025      8.98820        -0.013116      0.007075      0.004060
      7.63125      4.24992      9.33243         0.001204     -0.006159     -0.013125
      2.44189      8.13165      8.84746        -0.009369      0.017665     -0.015909
      3.75420     11.21628      9.09261        -0.013279      0.011911      0.004816
      1.43896      2.32135      9.62413        -0.012019     -0.019664      0.000144
      4.28468      5.79510     10.62809         0.003498      0.000832     -0.009284
      9.19584      6.88664     10.96107         0.004507      0.050454     -0.021287
      1.87453      4.24155     10.89942        -0.008347     -0.005977     -0.036641
      5.00275      8.57573     11.20469        -0.001938      0.007410     -0.009848
      8.42985      9.18583     10.43452        -0.010675      0.009365     -0.016086
      6.45876      2.41982     11.36514         0.013574     -0.004122     -0.038484
      4.34609      1.12146     11.54678        -0.019802     -0.004561     -0.027739
      6.72565      5.29297     11.56292        -0.008392     -0.005551     -0.016453
      4.38028      3.66746     11.88972        -0.028233     -0.083562      0.290481
      6.40760      0.33966     12.65143        -0.102810      0.022505      0.146759
      3.24849      7.59359     12.67698         0.273115      0.135960      0.386109
      6.94545      7.39649     12.71528        -0.051792     -0.104723      0.215886
      3.70112     10.01778     12.79464        -0.069446      0.076853      0.057208
      6.11054     10.02570     12.79932         0.035570      0.055733      0.070584
      8.53347      5.61849     13.06388        -0.082042      0.007614      0.368690
      5.14983      5.94171     13.25704         0.090418     -0.039398      0.319033
      6.68181      4.18363     13.65969        -0.024098     -0.171688      0.519092
      2.62448      3.39350     13.69152         0.012244     -0.019143      0.412261
      1.13427      0.95238     13.88653        -0.054885      0.019933      0.321523
      4.33788      0.73525     13.90799        -0.147001     -0.167965      0.314172
      3.00441      5.38811     14.78750        -0.000206     -0.065107      0.455287
      6.98887      6.16413     14.80026        -0.023862     -0.096469      0.571660
      6.81598      2.02472     15.00325         0.113252      0.109323      0.419919
     10.05520     11.22216     15.21160         0.028635      0.027893      0.092506
      4.47663      3.54323     15.23799         0.011613      0.118001      0.303194
      8.76881      8.43595     15.33185         0.138597     -0.096725      0.277296
      1.10501      4.04440     15.42783        -0.184329      0.022471      0.191339
      3.69173      8.58092     15.42942        -0.173776     -0.104393      0.319002
      4.80887     11.16589     15.68232        -0.016722      0.019162      0.078056
      2.57875      2.19695     15.78346         0.032931      0.096114      0.187930
      5.16662      5.86023     16.62738         0.178645      0.197142     -0.192634
      2.48585      6.95216     16.96287         0.003139      0.037418     -0.028120
      2.88518      4.27678     16.95297        -0.006127     -0.005978     -0.036357
      6.16966      8.75863     17.41428        -0.007960      0.002804     -0.015292
      9.92175      9.43040     17.40905        -0.001696      0.008624     -0.015136
      7.53488      2.60492     17.44772         0.007536      0.014854     -0.034003
      6.18179      0.67927     18.11564        -0.004329      0.003021     -0.003688
      7.71337      5.22364     17.74950        -0.006263     -0.005395     -0.030288
      5.22939      3.70339     17.96456         0.007078     -0.012768     -0.014034
      0.68722      1.27103     19.32934        -0.001738      0.010436     -0.003623
      4.38186      7.65608     18.80307        -0.013157      0.010397     -0.012451
      7.85384      7.29095     18.80638        -0.009099      0.007260     -0.009987
      4.97732     10.09180     19.15190        -0.000493      0.013019     -0.027129
      7.40150      9.93543     19.16140         0.001167      0.013610     -0.020654
      1.97792      5.62167     19.24232         0.009663      0.018550     -0.011135
      6.08622      5.73595     19.46013        -0.008184      0.003080     -0.008848
      7.85094      4.07954     19.84290        -0.004409      0.005158      0.004116
      6.21859      1.03890     20.52173        -0.001271      0.027819     -0.018775
      7.94913      6.21747     20.92264        -0.000923      0.008988     -0.009100
      1.74041      3.92784      9.15819        -0.000606     -0.020779      0.064666
      8.83997      7.83297      9.74776        -0.008211     -0.025018      0.053013
      6.85510      5.79409     13.15486         0.121546      0.264891     -0.952892
      2.77834      3.78806     15.33006        -0.089056     -0.124562     -1.012629
      2.38111      8.37247     16.26732         0.070324      0.125984     -0.429958
      7.85401      5.68324     19.39875         0.003723      0.016111      0.037386
      7.29222      0.84045      9.03738         0.015674      0.037025      0.012232
      5.33236      1.66465     12.81834         0.184358     -0.021508     -0.697120
      4.89031      8.80280     12.86700        -0.092441     -0.227474     -0.390341
      0.68912      0.76623     15.50625        -0.004743     -0.163305     -0.667252
      6.76706      1.94380     19.10885         0.021658     -0.009883      0.069719
      6.10113      8.80669     19.09631         0.031420     -0.037881      0.051526
      5.50976      4.04627     10.03151         0.000632      0.026596      0.060476
      3.05971      5.37116     12.41548        -0.114721      0.229170     -1.310375
      6.54963      4.20411     16.04661         0.025083     -0.216632     -0.532099
      4.06996      5.53377     18.34976        -0.012984      0.003374      0.056477
 -----------------------------------------------------------------------------------
    total drift:                                0.010525      0.004515      0.061144
```

The whole job in r²SCAN+rVV10, with the crystal's run, took 36 minutes on a machine with 60 CPU cores. For each point the relaxation's driver returned the following. Its force is the largest on a free atom, after the crystal's are taken off.

| Point | Energy (eV) | Work added back (eV) | Largest force (eV/Å) | Surface energy (J/m²) | Expected further fall (J/m²) | Electronic cycles |
| --- | --- | --- | --- | --- | --- | --- |
| 1 | −610.5533 | 0.0110 | 0.535 | 0.3677 | 0.0060 | 16 |
| 2 | −610.6254 | 0.0118 | 0.069 | 0.3613 | 0.0008 | 20 |

At the lowest point, γ = (E_slab + W − N e_crystal)/2A = (−610.6254 + (0.0118) − 76 × (−8.08718))/(2 × 88.97) = 0.02255 eV/Å², or 0.361 J/m². PET-MAD gave 0.332. The largest force on a held atom is 1.34 eV/Å. The relaxation ends here, since a further step is expected to gain under 0.004 J/m².

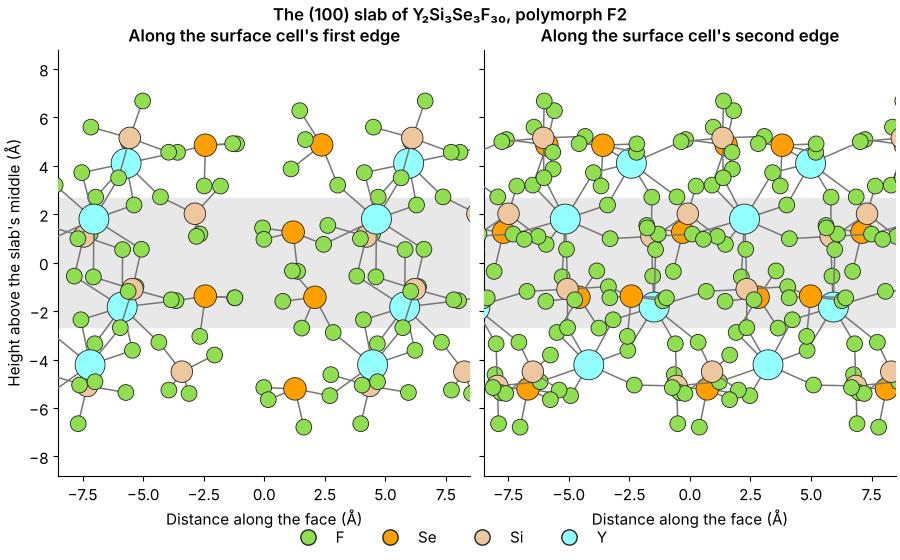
The (100) slab at its lowest point in DFT, seen edge on from two directions, with vacuum above and below. The grey band spans the atoms that were held where the crystal has them.

To test the thickness, the same cut is relaxed in PET-MAD with more repeats and a deeper skin of free atoms, in the cut's own symmetry. It returned:

| Atoms | Thickness (Å) | Energy (eV) | Crystal's energy per atom (eV) | γ (J/m²) |
| --- | --- | --- | --- | --- |
| 76 | 13.19 | −435.1797 | −5.774493 | 0.3315 |
| 114 | 19.23 | −654.6949 | −5.774493 | 0.3239 |

Once relaxed it has F outermost. The atom that moved most is F 51, by 1.36 Å. The atoms are numbered in the order of VASP's output. In the table x and y lie in the face and z is the height above the slab's middle, all in Å. The move is from the atom's place in the crystal, and a positive outward move is away from the middle. Neighbours are counted out to the bonds' cutoffs.

| Atom | x | y | z | Move | Outward | Neighbours in the crystal, as cut and relaxed |
| --- | --- | --- | --- | --- | --- | --- |
| F 1 | 1.599 | 3.556 | −6.646 | 0.280 | +0.050 | 2, 1, 1 |
| F 2 | 7.720 | 1.207 | −6.790 | 0.535 | +0.389 | 1, 1, 1 |
| F 3 | 2.007 | 5.525 | −5.358 | 0.288 | −0.142 | 2, 1, 1 |
| F 4 | 5.840 | 2.282 | −5.489 | 0.426 | +0.205 | 2, 2, 2 |
| F 5 | 8.988 | 11.402 | −5.654 | 0.649 | +0.578 | 1, 1, 1 |
| F 6 | 3.465 | 3.613 | −5.051 | 0.183 | +0.001 | 2, 2, 2 |
| F 7 | 7.587 | 7.300 | −5.258 | 1.078 | +0.302 | 1, 1, 1 |
| F 8 | 7.631 | 4.250 | −4.913 | 0.331 | +0.054 | 2, 2, 2 |
| F 9 | 2.442 | 8.132 | −5.398 | 0.675 | +0.540 | 1, 1, 1 |
| F 10 | 3.754 | 11.216 | −5.153 | 0.573 | +0.548 | 1, 1, 1 |
| F 11 | 1.439 | 2.321 | −4.622 | 0.288 | +0.118 | 1, 1, 1 |
| F 12 | 4.285 | 5.795 | −3.618 | 0.158 | −0.042 | 2, 2, 2 |
| F 13 | 9.196 | 6.887 | −3.285 | 0.161 | −0.091 | 2, 2, 2 |
| F 14 | 1.875 | 4.242 | −3.346 | 0.086 | −0.001 | 2, 2, 2 |
| F 15 | 5.003 | 8.576 | −3.041 | 0.009 | −0.009 | 1, 1, 1 |
| F 16 | 8.430 | 9.186 | −3.811 | 1.029 | +0.907 | 1, 1, 1 |
| F 17 | 6.459 | 2.420 | −2.881 | 0.061 | +0.009 | 2, 2, 2 |
| F 18 | 4.346 | 1.121 | −2.699 | 0.043 | −0.028 | 1, 1, 1 |
| F 19 | 6.726 | 5.293 | −2.683 | 0.031 | −0.025 | 2, 2, 2 |
| F 20 | 4.380 | 3.667 | −2.356 | held |  | 2, 2, 2 |
| F 21 | 6.408 | 0.340 | −1.594 | held |  | 1, 1, 1 |
| F 22 | 3.248 | 7.594 | −1.569 | held |  | 2, 2, 2 |
| F 23 | 6.945 | 7.396 | −1.531 | held |  | 1, 1, 1 |
| F 24 | 3.701 | 10.018 | −1.451 | held |  | 1, 1, 1 |
| F 25 | 6.111 | 10.026 | −1.447 | held |  | 1, 1, 1 |
| F 26 | 8.533 | 5.618 | −1.182 | held |  | 2, 2, 2 |
| F 27 | 5.150 | 5.942 | −0.989 | held |  | 2, 2, 2 |
| F 28 | 6.682 | 4.184 | −0.586 | held |  | 2, 2, 2 |
| F 29 | 2.624 | 3.393 | −0.554 | held |  | 2, 2, 2 |
| F 30 | 1.134 | 0.952 | −0.359 | held |  | 1, 1, 1 |
| F 31 | 4.338 | 0.735 | −0.338 | held |  | 1, 1, 1 |
| F 32 | 3.004 | 5.388 | 0.542 | held |  | 2, 2, 2 |
| F 33 | 6.989 | 6.164 | 0.554 | held |  | 2, 2, 2 |
| F 34 | 6.816 | 2.025 | 0.757 | held |  | 2, 2, 2 |
| F 35 | 10.055 | 11.222 | 0.966 | held |  | 1, 1, 1 |
| F 36 | 4.477 | 3.543 | 0.992 | held |  | 2, 2, 2 |
| F 37 | 8.769 | 8.436 | 1.086 | held |  | 1, 1, 1 |
| F 38 | 1.105 | 4.044 | 1.182 | held |  | 2, 2, 2 |
| F 39 | 3.692 | 8.581 | 1.184 | held |  | 1, 1, 1 |
| F 40 | 4.809 | 11.166 | 1.436 | held |  | 1, 1, 1 |
| F 41 | 2.579 | 2.197 | 1.538 | held |  | 1, 1, 1 |
| F 42 | 5.167 | 5.860 | 2.381 | held |  | 2, 2, 2 |
| F 43 | 2.486 | 6.952 | 2.717 | 0.053 | +0.051 | 2, 2, 2 |
| F 44 | 2.885 | 4.277 | 2.707 | 0.033 | +0.013 | 2, 2, 2 |
| F 45 | 6.170 | 8.759 | 3.168 | 0.236 | +0.177 | 1, 1, 1 |
| F 46 | 9.922 | 9.430 | 3.163 | 0.035 | +0.026 | 1, 1, 1 |
| F 47 | 7.535 | 2.605 | 3.202 | 0.042 | +0.032 | 2, 2, 2 |
| F 48 | 6.182 | 0.679 | 3.870 | 1.101 | +0.556 | 1, 1, 1 |
| F 49 | 7.713 | 5.224 | 3.504 | 0.263 | +0.170 | 2, 2, 2 |
| F 50 | 5.229 | 3.703 | 3.719 | 0.196 | +0.033 | 2, 2, 2 |
| F 51 | 8.315 | 1.271 | 5.083 | 1.361 | +0.636 | 1, 1, 1 |
| F 52 | 4.382 | 7.656 | 4.557 | 0.145 | +0.085 | 2, 2, 2 |
| F 53 | 7.854 | 7.291 | 4.560 | 0.253 | +0.050 | 1, 1, 1 |
| F 54 | 4.977 | 10.092 | 4.906 | 0.404 | +0.316 | 1, 1, 1 |
| F 55 | 7.402 | 9.935 | 4.916 | 0.462 | +0.321 | 1, 1, 1 |
| F 56 | 1.978 | 5.622 | 4.996 | 0.181 | +0.137 | 2, 2, 2 |
| F 57 | 6.086 | 5.736 | 5.214 | 0.368 | +0.162 | 2, 2, 2 |
| F 58 | 7.851 | 4.080 | 5.597 | 0.296 | +0.142 | 2, 1, 1 |
| F 59 | 6.219 | 1.039 | 6.276 | 1.046 | +0.572 | 1, 1, 1 |
| F 60 | 7.949 | 6.217 | 6.677 | 0.120 | +0.081 | 2, 1, 1 |
| Si 61 | 1.740 | 3.928 | −5.088 | 0.284 | +0.130 | 6, 6, 6 |
| Si 62 | 8.840 | 7.833 | −4.498 | 0.656 | +0.478 | 4, 4, 4 |
| Si 63 | 6.855 | 5.794 | −1.091 | held |  | 6, 6, 6 |
| Si 64 | 2.778 | 3.788 | 1.084 | held |  | 6, 6, 6 |
| Si 65 | 2.381 | 8.372 | 2.021 | held |  | 4, 4, 4 |
| Si 66 | 7.854 | 5.683 | 5.153 | 0.303 | +0.202 | 6, 6, 6 |
| Se 67 | 7.292 | 0.840 | −5.209 | 0.466 | +0.427 | 4, 4, 4 |
| Se 68 | 5.332 | 1.665 | −1.428 | held |  | 4, 4, 4 |
| Se 69 | 4.890 | 8.803 | −1.379 | held |  | 4, 4, 4 |
| Se 70 | 0.689 | 0.766 | 1.260 | held |  | 4, 4, 4 |
| Se 71 | 6.767 | 1.944 | 4.863 | 0.506 | +0.249 | 4, 4, 4 |
| Se 72 | 6.101 | 8.807 | 4.850 | 0.285 | +0.188 | 4, 4, 4 |
| Y 73 | 5.510 | 4.046 | −4.214 | 0.054 | −0.026 | 9, 7, 7 |
| Y 74 | 3.060 | 5.371 | −1.830 | held |  | 9, 9, 9 |
| Y 75 | 6.550 | 4.204 | 1.801 | held |  | 9, 9, 9 |
| Y 76 | 4.070 | 5.534 | 4.104 | 0.119 | −0.107 | 9, 7, 7 |

These are the cut slab's bonds that have an atom within 2 Å of the outermost ones, with the same pairs of atoms after relaxing.

| Bond | Count | Mean and range as cut (Å) | Relaxed (Å) |
| --- | --- | --- | --- |
| Se–F | 12 | 1.794 (1.69 to 2.05) | 1.793 (1.68 to 2.09) |
| Si–F | 14 | 1.674 (1.55 to 1.72) | 1.686 (1.55 to 1.78) |
| Y–F | 5 | 2.323 (2.26 to 2.43) | 2.256 (2.20 to 2.31) |

No surface stress is taken from this slab, since a held atom is under more than 0.5 eV/Å or has lost a neighbour.

By Tersoff and Hamann's rule, an STM's current follows the density of the states between the Fermi level and the bias, at the tip. The tip is set to follow the density that those states have on average 2.5 Å above the outermost atom, or 8 times their largest near 5 Å if that is more. From VASP's partial densities the program returned:

| States | Window on the slab's zero (eV) | Levels in it | Density followed (e/Å³) | Lowest and highest tip (Å) | Corrugation (Å) |
| --- | --- | --- | --- | --- | --- |
| empty | −1.69 to −1.18 | 8 | 2.68e−05 | −1.85 and 2.84 | at least 4.69 |

The tip is kept between −2.0 and 5 Å. An image that rests on few levels depends on the k-mesh. A crystal with a gap would have to be doped, or be a thin film on a conductor, to be imaged.

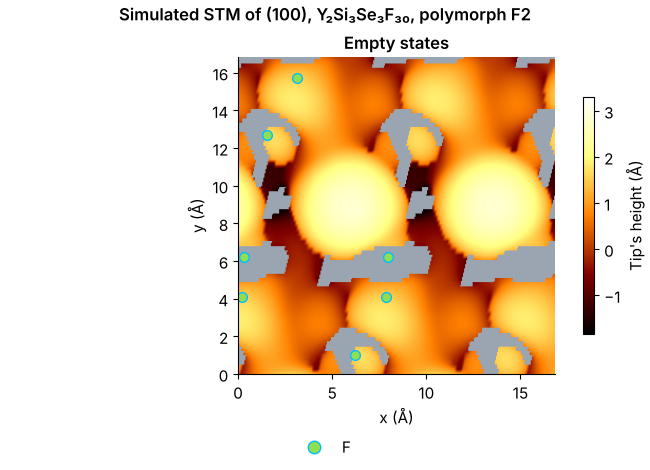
The (100) slab's upper side in a simulated constant-current STM, from its empty states within 0.5 eV of the gap. Heights are from the outermost atom, and the atoms within 1.2 Å of that are marked in the left half. In the grey areas the tip came within 1.5 Å of an atom, or within 0.15 Å of its lowest allowed height, before it reached that current, and gaps of under about 1 Å between such areas are grey too.

#### The (111) face

The slab has 76 atoms in 2 repeats of the crystal, and as cut is 9.8 Å thick between its outermost atoms, with 15.3 Å of vacuum. Its surface cell is 8.949 by 12.577 Å at 106.7°, with an area of 107.80 Å², and its k-mesh is 2×1×1. The cut breaks 2 Si–F bonds, 1 Se–F bond and 3 Y–F bonds in each surface cell. For speed the projectors are applied in real space, here and in the crystal's run. Its two sides differ, so a dipole correction is applied, and the energy is the mean of the two. The 26 atoms nearest the middle are held.

The crystal itself is calculated first, in a cell with the same surface vectors and a 2×1×3 mesh, so that errors of the mesh cancel. VASP printed:

```
  FREE ENERGIE OF THE ION-ELECTRON SYSTEM (eV)
  ---------------------------------------------------
  free  energy   TOTEN  =      -307.31146697 eV

  energy  without entropy=     -307.31146697  energy(sigma->0) =     -307.31146697

 POSITION                                       TOTAL-FORCE (eV/Angst)
 -----------------------------------------------------------------------------------
      2.78753      0.97923      1.88257         0.000374     -0.004195     -0.000640
      7.30426      2.05838      1.23891         0.004704     -0.009205     -0.002477
     -4.11182     11.20584      1.81144         0.006335     -0.009190     -0.006586
      1.35919      2.14089      4.07685        -0.001829     -0.007156      0.001087
     -3.97510      4.85357      4.36063         0.013686      0.026741      0.001364
      2.80279      3.65066      2.89082        -0.000042     -0.003786     -0.000591
     -0.83631     10.67148      4.74570         0.008221     -0.004222     -0.003879
      4.11335      5.05775      0.62258        -0.001565      0.005817      0.003496
      1.72871      7.16189      2.39010         0.002335      0.009731      0.001581
     -2.91569      9.33443      4.25262        -0.002682     -0.001436     -0.006944
      5.87340      0.48785      2.37736        -0.003243     -0.009090     -0.001227
     -3.91065      6.84021      2.76228         0.005935     -0.000660      0.009329
     -0.55296      6.20965      2.03478        -0.003956      0.010604     -0.001340
      5.00310      2.59105      1.64896        -0.000002     -0.003823     -0.003500
     -1.13898      8.50127      0.24933        -0.004241      0.004069      0.001533
     -0.32906      8.44743      3.05340         0.002401      0.013749      0.002609
      1.14284      0.00116      0.24064        -0.004420      0.004292     -0.017776
      1.53957      4.70227      0.64734        -0.000648      0.000744      0.002821
     -1.73186     10.72911      2.16870         0.010445     -0.017070     -0.003137
      1.44499      8.04672      4.63378         0.008144     -0.001281      0.007907
      5.31461      2.19540      3.96367        -0.002412      0.000579      0.001819
      0.47879      4.17727      3.25346        -0.001410      0.005739      0.000514
      6.43178      4.62238      0.25666         0.002063      0.002767      0.002012
     -1.32484      1.57605      3.58607         0.004132     -0.005645      0.001585
      0.86282      2.39108      1.18078         0.003662     -0.007711     -0.004996
     -2.12996      3.69575      2.79069         0.000450      0.002713     -0.000746
      0.57837     -0.23653      4.54828         0.003665     -0.005940      0.000521
      1.84680     10.07180      1.14230         0.002647     -0.008153     -0.004867
      2.15072      5.38666      4.42656         0.001648      0.012325      0.000007
     -2.09653      6.52890      4.53730        -0.023651      0.007348     -0.001289
      1.80751      3.76726      4.25674         0.000578     -0.005264     -0.003616
      6.30666      2.08069      2.60582        -0.002157      0.008424     -0.000500
     -3.62632      6.37955      4.21997         0.022404     -0.023680     -0.004954
      1.06683     11.52861      0.56823        -0.010954      0.019331      0.028478
      0.96348      0.11005      1.93366        -0.016333      0.008113      0.027147
      0.51461      7.05981      3.56166        -0.024823     -0.016409     -0.024053
     -0.48768      4.15101      1.13978        -0.002887     -0.005704     -0.001000
      2.97267      2.98883      0.70267         0.003424      0.006531      0.000306
 -----------------------------------------------------------------------------------
    total drift:                               -0.034206      0.013875     -0.000980
```

Its 38 atoms have −307.3115 eV, or −8.08714 eV each, and its largest force is 0.038 eV/Å. Those leftover forces are taken off the slab's, and the work that they do is added back to its energy, so that only the face moves the atoms.

The slab's point 1:

```
       N       E                     dE             d eps       ncg     rms          rms(c)
DAV:   1    -0.608748229561E+03   -0.60875E+03   -0.12281E+01  2055   0.185E+01    0.548E+00
DAV:   2    -0.608749124405E+03   -0.89484E-03   -0.15776E+00  2085   0.584E+00    0.567E+00
DAV:   3    -0.608742921050E+03    0.62034E-02   -0.46937E-02  2460   0.873E-01    0.548E+00
DAV:   4    -0.608679027138E+03    0.63894E-01   -0.76073E-02  2040   0.119E+00    0.296E+00
DAV:   5    -0.608651283259E+03    0.27744E-01   -0.11881E-01  2070   0.133E+00    0.837E-01
DAV:   6    -0.608651777594E+03   -0.49433E-03   -0.29679E-02  1980   0.104E+00    0.323E-01
DAV:   7    -0.608650631346E+03    0.11462E-02   -0.63189E-03  2070   0.492E-01    0.351E-01
DAV:   8    -0.608649566614E+03    0.10647E-02   -0.30073E-03  2130   0.383E-01    0.139E-01
DAV:   9    -0.608649476475E+03    0.90140E-04   -0.14575E-03  2055   0.247E-01    0.668E-02
DAV:  10    -0.608649431367E+03    0.45108E-04   -0.22804E-04  2025   0.626E-02    0.530E-02
DAV:  11    -0.608649134808E+03    0.29656E-03   -0.59937E-05  1515   0.137E-01    0.300E-02
DAV:  12    -0.608648870660E+03    0.26415E-03   -0.62751E-04  2310   0.226E-01    0.308E-02
DAV:  13    -0.608648854974E+03    0.15686E-04   -0.37347E-04  2190   0.124E-01    0.330E-02
DAV:  14    -0.608648894953E+03   -0.39979E-04   -0.18285E-04  2010   0.641E-02    0.236E-02
DAV:  15    -0.608648942272E+03   -0.47319E-04   -0.13108E-05  1185   0.743E-02    0.178E-02
DAV:  16    -0.608649094620E+03   -0.15235E-03   -0.21605E-04  1905   0.109E-01    0.144E-02
DAV:  17    -0.608649103885E+03   -0.92643E-05   -0.13601E-04  1995   0.454E-02
   1 F= -.60864910E+03 E0= -.60864910E+03  d E =-.171007E-34

  FREE ENERGIE OF THE ION-ELECTRON SYSTEM (eV)
  ---------------------------------------------------
  free  energy   TOTEN  =      -608.64910388 eV

  energy  without entropy=     -608.64910388  energy(sigma->0) =     -608.64910388

 dipolmoment           0.000000      0.000000      1.346865 electrons x Angstroem

 POSITION                                       TOTAL-FORCE (eV/Angst)
 -----------------------------------------------------------------------------------
      5.68598      0.40445      7.16058         0.016816      0.047715      0.083776
      1.68685      6.80466      7.90220        -0.058015     -0.055122      0.110817
      5.21983      6.66791      8.05376        -0.010839      0.045499      0.027746
      6.23038      2.90377      6.99787        -0.001637     -0.057454      0.150691
      2.69998      3.83927      8.16051        -0.005842     -0.012246      0.035744
     -0.17888      8.09544      8.68262         0.023785     -0.059965      0.042623
      0.47853      4.60598      8.68108        -0.021562      0.043319      0.064324
      7.48038      1.42550      8.67103        -0.012765      0.024421      0.078952
      5.06067      1.97261      9.08285         0.076472      0.006346     -0.011288
      1.11013      2.28885      9.16184        -0.004680     -0.007177      0.075770
      6.02028      9.33599      9.52128         0.014256      0.013297      0.024390
      5.10926      4.68384      9.59383         0.025903     -0.006667      0.049777
      2.30522      5.44165      9.96183        -0.059270      0.050965      0.009758
      6.97148      6.35336      9.88067         0.015361      0.018828      0.012622
     -3.05967     11.84828      9.88559         0.028147     -0.029505      0.038461
      1.91615      8.04688     10.00518        -0.065974     -0.090458      0.052256
     -0.85790     10.65630      9.96682        -0.006959     -0.016009      0.005619
      3.14590     10.74673     10.47524         0.023075      0.014181     -0.043680
      4.57742      7.05964     10.49947        -0.012635      0.016728      0.029645
      3.07211      3.21095     10.41730        -0.022953      0.008704      0.040804
      0.79077      3.76793     10.88155         0.203298      0.024799      0.170183
      7.16647      3.41245     10.90631        -0.179249     -0.164444     -0.635127
     -1.47578      8.78197     11.40127         0.115314     -0.165101     -0.065589
      6.48973      1.10126     11.43975        -0.092871      0.424578     -0.640505
      3.98168      0.76856     11.49788         0.179397      0.059045     -0.249926
      1.68052      1.30122     11.90793        -0.119350      0.117333     -0.265843
      1.51508      9.91602     12.07041        -0.060757     -0.070351     -0.114568
      4.79657     11.73441     12.14154        -0.032849      0.098833      0.000012
      5.07394      4.91982     12.29375        -0.149929     -0.325896     -0.565851
      3.89504      9.43928     12.42768        -0.216148      0.103067     -0.251974
     -1.06704     11.24302     12.63633        -0.009908     -0.084604     -0.235366
     -1.59387      5.87207     12.64907         0.134101     -0.019619     -0.157521
      1.71625      5.55038     13.02125         0.039557     -0.009128      0.121149
      3.49694      2.40593     13.04966         0.128619      0.115585     -0.179574
     -0.51979      2.36084     13.14979        -0.002549     -0.054531     -0.068336
      5.29784      7.15761     13.31237         0.147785     -0.137107     -0.093363
      6.10569      2.88745     13.51243         0.077170     -0.051447     -0.142663
      4.30206      0.28622     13.84504        -0.409400      0.171007     -0.719530
      1.99203      0.90557     14.22264         0.204890     -0.077580     -0.342384
      6.98609      0.85106     14.33583         0.177188     -0.154854     -0.129695
      3.58873      8.20011     15.11760         0.056541     -0.007147     -0.015130
      1.66707      3.64509     14.72940         0.036489     -0.022783     -0.009403
     -1.17169      4.06127     14.72799         0.016101      0.021206     -0.010359
      3.56298      5.32061     14.76384        -0.009423      0.005177     -0.016185
      2.58603     10.58677     14.69068        -0.046673      0.102090     -0.041096
     -1.88081      6.74645     14.89201        -0.021678     -0.043198     -0.035201
      5.23627      9.86505     14.58403         0.032082      0.029856     -0.069550
      0.18042      8.49743     16.11589        -0.037155     -0.042478     -0.152712
      1.21746      6.03637     15.49010         0.008493      0.005843     -0.048544
     -0.20134      1.96281     15.53223         0.002618      0.014448     -0.010062
      6.38617      2.42995     15.87810         0.006700      0.000494     -0.033133
      3.64789      1.72256     16.28902        -0.045079      0.005601     -0.051034
      5.35624      8.62384     16.73413        -0.020838      0.016988     -0.028644
     -0.28526     11.25650     16.34701         0.031627      0.147965     -0.053033
      5.37726     11.25946     16.57543         0.185999      0.161774     -0.035348
      2.41982     11.36294     17.48891        -0.118530      0.229766     -0.308537
     -1.20878      9.18632     17.99418        -0.055641     -0.046213     -0.067106
      2.30315      8.58110     17.33640        -0.044469     -0.052874     -0.069169
      1.51187      1.43533     18.35554        -0.003565     -0.138123     -0.440759
      0.46237      7.53864     18.47584        -0.002792      0.167101     -0.117688
      6.10623      1.67657      7.93890        -0.009526     -0.042388     -0.261935
      5.45431      6.23006      9.52963         0.032671     -0.067490     -0.128972
      1.76087      3.81642      9.48230         0.050120     -0.026269     -0.070250
      2.98408      0.79086     12.86479        -0.241991     -0.038401      0.882178
      2.02064      5.14491     14.50557         0.008029      0.061286      0.053965
      7.46091      2.44596     14.56662        -0.022505      0.037425      0.021489
      0.85212      6.88894      9.36986         0.151144      0.087118     -0.164160
     -2.25575     10.23878     10.82720        -0.269575      0.468541     -0.052421
      2.97252     10.86523     12.19263        -0.026607     -0.472880      0.949830
      6.14151      5.76999     13.82063        -0.037140      0.257007      0.596394
      4.20689      9.61064     15.93168        -0.087196     -0.177058      0.109395
      0.53065      9.05091     17.67822         0.143657     -0.017831      0.545670
     -0.34991      1.69901     10.96164         0.887242     -0.356707      0.840423
      5.13922      2.86119     11.39876        -0.612901      0.138976      1.292098
      5.25519      0.31379     15.89461         0.128134     -0.158045      0.260678
      1.66170      0.71436     16.50551        -0.139356     -0.003760      0.425975
 -----------------------------------------------------------------------------------
    total drift:                               -0.043663     -0.072667     -0.087519
```

The slab's point 2:

```
       N       E                     dE             d eps       ncg     rms          rms(c)
DAV:   1    -0.600131319059E+03   -0.60013E+03   -0.21976E+03  1650   0.164E+02    0.836E+00
DAV:   2    -0.608267197023E+03   -0.81359E+01   -0.90721E+01  1650   0.358E+01    0.499E+00
DAV:   3    -0.608760353998E+03   -0.49316E+00   -0.46597E+00  2190   0.684E+00    0.427E+00
DAV:   4    -0.608675859293E+03    0.84495E-01   -0.27338E-01  2235   0.215E+00    0.281E+00
DAV:   5    -0.608730761829E+03   -0.54903E-01   -0.43720E-01  2160   0.275E+00    0.177E+00
DAV:   6    -0.608702683329E+03    0.28079E-01   -0.11222E-01  2145   0.187E+00    0.639E-01
DAV:   7    -0.608702506617E+03    0.17671E-03   -0.25087E-02  2055   0.536E-01    0.346E-01
DAV:   8    -0.608702987832E+03   -0.48121E-03   -0.23936E-03  2145   0.270E-01    0.282E-01
DAV:   9    -0.608703232308E+03   -0.24448E-03   -0.29181E-03  2175   0.308E-01    0.796E-02
DAV:  10    -0.608703392534E+03   -0.16023E-03   -0.10486E-03  2085   0.128E-01    0.472E-02
DAV:  11    -0.608703655979E+03   -0.26344E-03   -0.14124E-04  2055   0.477E-02    0.306E-02
DAV:  12    -0.608703944050E+03   -0.28807E-03   -0.26995E-05  1215   0.348E-02    0.247E-02
DAV:  13    -0.608704543733E+03   -0.59968E-03   -0.17860E-04  1800   0.539E-02    0.152E-02
DAV:  14    -0.608704813630E+03   -0.26990E-03   -0.74889E-05  1650   0.394E-02    0.176E-02
DAV:  15    -0.608704976079E+03   -0.16245E-03   -0.25652E-05  1200   0.335E-02    0.111E-02
DAV:  16    -0.608705161897E+03   -0.18582E-03   -0.58777E-05  1575   0.266E-02    0.976E-03
DAV:  17    -0.608705219672E+03   -0.57774E-04   -0.14441E-05  1185   0.234E-02    0.516E-03
DAV:  18    -0.608705251097E+03   -0.31426E-04   -0.13056E-05  1155   0.189E-02    0.409E-03
DAV:  19    -0.608705268945E+03   -0.17848E-04   -0.14454E-05  1215   0.156E-02
   1 F= -.60870527E+03 E0= -.60870527E+03  d E =-.154301E-19

  FREE ENERGIE OF THE ION-ELECTRON SYSTEM (eV)
  ---------------------------------------------------
  free  energy   TOTEN  =      -608.70526895 eV

  energy  without entropy=     -608.70526895  energy(sigma->0) =     -608.70526895

 dipolmoment           0.000000      0.000000      1.289246 electrons x Angstroem
```

The slab's point 3, which is its lowest:

```
       N       E                     dE             d eps       ncg     rms          rms(c)
DAV:   1    -0.602383005133E+03   -0.60238E+03   -0.13454E+03  1530   0.113E+02    0.657E+00
DAV:   2    -0.608508196532E+03   -0.61252E+01   -0.65840E+01  1725   0.292E+01    0.361E+00
DAV:   3    -0.608763648639E+03   -0.25545E+00   -0.24469E+00  1935   0.383E+00    0.341E+00
DAV:   4    -0.608717328017E+03    0.46321E-01   -0.12481E-01  2085   0.109E+00    0.262E+00
DAV:   5    -0.608734196270E+03   -0.16868E-01   -0.49573E-01  2115   0.250E+00    0.157E+00
DAV:   6    -0.608717926297E+03    0.16270E-01   -0.86374E-02  2055   0.936E-01    0.729E-01
DAV:   7    -0.608715401221E+03    0.25251E-02   -0.31375E-02  2100   0.508E-01    0.350E-01
DAV:   8    -0.608715631123E+03   -0.22990E-03   -0.37130E-03  2040   0.187E-01    0.259E-01
DAV:   9    -0.608716083389E+03   -0.45227E-03   -0.19021E-03  2070   0.210E-01    0.874E-02
DAV:  10    -0.608716355761E+03   -0.27237E-03   -0.47826E-04  2145   0.635E-02    0.420E-02
DAV:  11    -0.608716601132E+03   -0.24537E-03   -0.11075E-04  1665   0.528E-02    0.205E-02
DAV:  12    -0.608716730489E+03   -0.12936E-03   -0.32840E-05  1305   0.233E-02    0.137E-02
DAV:  13    -0.608717034966E+03   -0.30448E-03   -0.37269E-05  1185   0.259E-02    0.899E-03
DAV:  14    -0.608717292021E+03   -0.25705E-03   -0.57597E-05  1380   0.257E-02    0.647E-03
DAV:  15    -0.608717373841E+03   -0.81820E-04   -0.17184E-05  1200   0.173E-02    0.534E-03
DAV:  16    -0.608717477575E+03   -0.10373E-03   -0.16646E-05  1095   0.186E-02    0.400E-03
DAV:  17    -0.608717547853E+03   -0.70278E-04   -0.15049E-05  1185   0.119E-02    0.308E-03
DAV:  18    -0.608717603697E+03   -0.55844E-04   -0.68064E-06  1110   0.138E-02    0.229E-03
DAV:  19    -0.608717638309E+03   -0.34611E-04   -0.86318E-06  1185   0.981E-03    0.167E-03
DAV:  20    -0.608717645929E+03   -0.76199E-05   -0.35501E-06  1080   0.952E-03
   1 F= -.60871765E+03 E0= -.60871765E+03  d E =-.390706E-45

  FREE ENERGIE OF THE ION-ELECTRON SYSTEM (eV)
  ---------------------------------------------------
  free  energy   TOTEN  =      -608.71764593 eV

  energy  without entropy=     -608.71764593  energy(sigma->0) =     -608.71764593

 dipolmoment           0.000000      0.000000      1.301530 electrons x Angstroem

 POSITION                                       TOTAL-FORCE (eV/Angst)
 -----------------------------------------------------------------------------------
      5.74860      0.47006      7.10181         0.002610      0.002811     -0.020709
      1.75743      6.79169      7.92928         0.002155      0.002787      0.002078
      5.17347      6.67708      8.04166        -0.000343      0.001041      0.001288
      6.32658      2.97635      7.06863         0.000502      0.003501     -0.005206
      2.72443      3.83202      8.18157         0.001167     -0.005189     -0.003361
     -0.08934      8.12419      8.68536         0.006316      0.005005      0.005488
      0.50025      4.60214      8.68605        -0.001560     -0.000309     -0.002628
      7.50989      1.40920      8.70058         0.004733     -0.004659     -0.000194
      5.09723      1.96922      9.07086        -0.001551      0.000427      0.002207
      1.12907      2.27954      9.17863        -0.000502     -0.006846     -0.000047
      6.02726      9.33763      9.51721        -0.003758     -0.001432     -0.008203
      5.13543      4.68133      9.58926         0.014818      0.019724     -0.002507
      2.31519      5.43666      9.98492         0.003063      0.008738     -0.000857
      7.00197      6.36097      9.79560        -0.017829      0.001276     -0.013344
     -3.04768     11.84367      9.89060         0.005059     -0.005054     -0.001752
      1.96079      8.00892     10.06742         0.004386     -0.002198      0.000048
     -0.85395     10.65341      9.97304         0.016193      0.002569     -0.006156
      3.15099     10.74983     10.47541        -0.002125      0.003014     -0.024678
      4.63059      7.05085     10.50956         0.002938     -0.000692     -0.004265
      3.07673      3.21083     10.43947         0.002402      0.003116      0.002832
      0.79077      3.76793     10.88155         0.189765      0.007344      0.226663
      7.16647      3.41245     10.90631        -0.152369     -0.169158     -0.639003
     -1.47578      8.78197     11.40127         0.121890     -0.204609     -0.061735
      6.48973      1.10126     11.43975        -0.088765      0.406291     -0.623464
      3.98168      0.76856     11.49788         0.190218      0.056289     -0.270669
      1.68052      1.30122     11.90793        -0.129484      0.117910     -0.269661
      1.51508      9.91602     12.07041        -0.045344     -0.063070     -0.123362
      4.79657     11.73441     12.14154        -0.057974      0.098638     -0.010951
      5.07394      4.91982     12.29375        -0.147556     -0.350953     -0.550820
      3.89504      9.43928     12.42768        -0.240288      0.090554     -0.256797
     -1.06704     11.24302     12.63633        -0.014028     -0.087700     -0.239880
     -1.59387      5.87207     12.64907         0.129267     -0.007463     -0.199479
      1.71625      5.55038     13.02125         0.036628     -0.012414      0.130048
      3.49694      2.40593     13.04966         0.125286      0.118061     -0.178615
     -0.51979      2.36084     13.14979         0.029822     -0.051279     -0.182644
      5.29784      7.15761     13.31237         0.138185     -0.103873     -0.083168
      6.10569      2.88745     13.51243         0.050198     -0.038595     -0.192737
      4.30206      0.28622     13.84504        -0.438241      0.141079     -0.741686
      1.99203      0.90557     14.22264         0.184126     -0.081527     -0.400312
      6.98609      0.85106     14.33583         0.221081      0.060935     -0.091513
      3.59680      8.23320     15.15464        -0.002249     -0.003145     -0.001681
      1.68360      3.68727     14.77646         0.016038      0.032785      0.023910
     -1.16698      4.07317     14.70967        -0.003363      0.029041     -0.012423
      3.55960      5.38251     14.77098        -0.036490      0.007899      0.004680
      2.57723     10.61321     14.72582         0.004684     -0.008923     -0.002605
     -1.88046      6.74514     14.88935         0.012779      0.002780      0.011163
      5.20711      9.92184     14.56504         0.008172      0.003776     -0.010841
      0.23696      8.64126     16.24442        -0.001721     -0.009099     -0.029442
      1.20284      6.10458     15.46702        -0.000963      0.011694      0.002511
     -0.20216      1.98208     15.52132         0.001480      0.012238      0.002228
      6.39248      2.45456     15.87139         0.003793      0.011786     -0.003297
      3.64245      1.80192     16.21616         0.005240      0.009482     -0.020624
      5.40446      8.67275     16.70522        -0.000878      0.004597      0.000081
     -0.26089     11.35924     16.45723        -0.000962      0.005607     -0.005169
      5.44519     11.30351     16.56387         0.004691      0.001305     -0.006429
      2.46655     11.48802     17.48686         0.000259      0.019368     -0.023699
     -1.15656      9.25871     18.11753        -0.001848     -0.005468      0.018905
      2.34385      8.66693     17.43148         0.022460     -0.006898      0.004874
      1.42271      1.69450     18.24130        -0.008758     -0.021024     -0.016829
      0.51693      7.60978     18.57280         0.000323     -0.021849      0.007152
      6.16112      1.70506      7.93662        -0.000756      0.005397      0.000294
      5.47259      6.22827      9.50164         0.016681     -0.013803      0.005116
      1.77271      3.80968      9.49286         0.000222     -0.004311     -0.003376
      2.98408      0.79086     12.86479        -0.224654     -0.027141      0.940207
      2.01820      5.18710     14.51779         0.043468     -0.026485     -0.018159
      7.46094      2.45503     14.55942         0.001012     -0.020922      0.006815
      0.89782      6.88651      9.37841        -0.015701     -0.010058      0.034958
     -2.25575     10.23878     10.82720        -0.243214      0.448903      0.012570
      2.97252     10.86523     12.19263         0.017977     -0.426476      0.942701
      6.14151      5.76999     13.82063        -0.063382      0.199767      0.563776
      4.22137      9.65058     15.94109        -0.013236      0.021072      0.051813
      0.58923      9.13971     17.83071        -0.010271      0.050334      0.052906
     -0.34991      1.69901     10.96164         0.912477     -0.360300      0.927413
      5.13922      2.86119     11.39876        -0.593795      0.128118      1.321242
      5.25358      0.36711     15.89733        -0.004399     -0.016872      0.038938
      1.65992      0.79239     16.50317         0.013795      0.022736      0.020074
 -----------------------------------------------------------------------------------
    total drift:                               -0.090230     -0.021748      0.045444
```

The whole job in r²SCAN+rVV10, with the crystal's run, took 38 minutes on a machine with 60 CPU cores. For each point the relaxation's driver returned the following. Its force is the largest on a free atom, after the crystal's are taken off.

| Point | Energy (eV) | Work added back (eV) | Largest force (eV/Å) | Surface energy (J/m²) | Expected further fall (J/m²) | Electronic cycles |
| --- | --- | --- | --- | --- | --- | --- |
| 1 | −608.6491 | −0.0063 | 0.562 | 0.4435 | 0.0043 | 17 |
| 2 | −608.7053 | −0.0043 | 0.060 | 0.4394 | 0.0008 | 19 |
| 3 | −608.7176 | −0.0045 | 0.072 | 0.4385 | 0.0005 | 20 |

At the lowest point, γ = (E_slab + W − N e_crystal)/2A = (−608.7176 + (−0.0045) − 76 × (−8.08714))/(2 × 107.80) = 0.02737 eV/Å², or 0.439 J/m². PET-MAD gave 0.417. The largest force on a held atom is 1.45 eV/Å. The relaxation ends here, since a further step is expected to gain under 0.004 J/m².

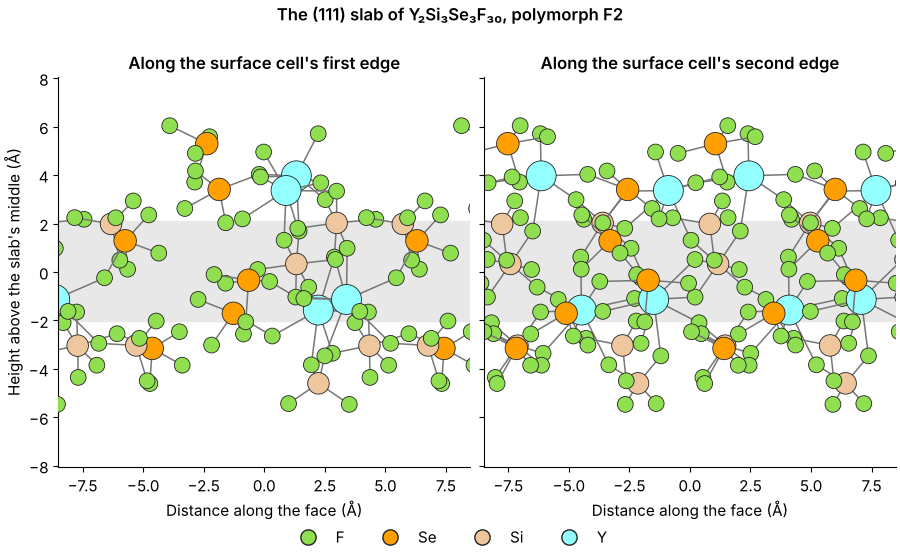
The (111) slab at its lowest point in DFT, seen edge on from two directions, with vacuum above and below. The grey band spans the atoms that were held where the crystal has them.

Once relaxed it has F outermost. The atom that moved most is F 59, by 2.19 Å. The atoms are numbered in the order of VASP's output. In the table x and y lie in the face and z is the height above the slab's middle, all in Å. The move is from the atom's place in the crystal, and a positive outward move is away from the middle. Neighbours are counted out to the bonds' cutoffs.

| Atom | x | y | z | Move | Outward | Neighbours in the crystal, as cut and relaxed |
| --- | --- | --- | --- | --- | --- | --- |
| F 1 | 5.749 | 0.470 | −5.430 | 0.562 | +0.548 | 1, 1, 1 |
| F 2 | 1.757 | 6.792 | −4.603 | 0.457 | −0.267 | 1, 1, 1 |
| F 3 | 5.173 | 6.677 | −4.490 | 0.212 | −0.007 | 1, 1, 1 |
| F 4 | 6.327 | 2.976 | −5.463 | 1.323 | +0.995 | 2, 1, 1 |
| F 5 | 2.724 | 3.832 | −4.350 | 0.198 | −0.018 | 2, 1, 1 |
| F 6 | −0.089 | 8.124 | −3.847 | 0.540 | −0.359 | 1, 1, 1 |
| F 7 | 0.500 | 4.602 | −3.846 | 0.454 | −0.160 | 2, 1, 1 |
| F 8 | 7.510 | 1.409 | −3.831 | 0.257 | +0.158 | 2, 2, 2 |
| F 9 | 5.097 | 1.969 | −3.461 | 0.355 | +0.165 | 2, 2, 2 |
| F 10 | 1.129 | 2.280 | −3.353 | 0.318 | +0.171 | 2, 2, 2 |
| F 11 | 6.027 | 9.338 | −3.015 | 0.011 | +0.008 | 1, 1, 1 |
| F 12 | 5.135 | 4.681 | −2.943 | 0.240 | +0.044 | 2, 2, 2 |
| F 13 | 2.315 | 5.437 | −2.547 | 0.333 | −0.286 | 1, 1, 2 |
| F 14 | 7.002 | 6.361 | −2.736 | 0.225 | +0.014 | 1, 1, 1 |
| F 15 | −3.048 | 11.844 | −2.641 | 0.078 | −0.070 | 2, 2, 2 |
| F 16 | 1.961 | 8.009 | −2.465 | 0.542 | −0.161 | 1, 1, 1 |
| F 17 | −0.854 | 10.653 | −2.559 | 0.052 | +0.045 | 1, 1, 1 |
| F 18 | 3.151 | 10.750 | −2.057 | 0.025 | +0.024 | 1, 1, 1 |
| F 19 | 4.631 | 7.051 | −2.022 | 0.215 | −0.001 | 1, 1, 1 |
| F 20 | 3.077 | 3.211 | −2.093 | 0.147 | +0.076 | 2, 2, 2 |
| F 21 | 0.791 | 3.768 | −1.650 | held |  | 2, 2, 2 |
| F 22 | 7.166 | 3.412 | −1.626 | held |  | 2, 2, 2 |
| F 23 | −1.476 | 8.782 | −1.131 | held |  | 1, 1, 1 |
| F 24 | 6.490 | 1.101 | −1.092 | held |  | 2, 2, 2 |
| F 25 | 3.982 | 0.769 | −1.034 | held |  | 2, 2, 2 |
| F 26 | 1.681 | 1.301 | −0.624 | held |  | 2, 2, 2 |
| F 27 | 1.515 | 9.916 | −0.462 | held |  | 1, 1, 1 |
| F 28 | 4.797 | 11.734 | −0.390 | held |  | 2, 2, 2 |
| F 29 | 5.074 | 4.920 | −0.238 | held |  | 2, 2, 2 |
| F 30 | 3.895 | 9.439 | −0.104 | held |  | 1, 1, 1 |
| F 31 | −1.067 | 11.243 | 0.104 | held |  | 1, 1, 1 |
| F 32 | −1.594 | 5.872 | 0.117 | held |  | 1, 1, 1 |
| F 33 | 1.716 | 5.550 | 0.489 | held |  | 1, 1, 1 |
| F 34 | 3.497 | 2.406 | 0.518 | held |  | 2, 2, 2 |
| F 35 | −0.520 | 2.361 | 0.618 | held |  | 2, 2, 2 |
| F 36 | 5.298 | 7.158 | 0.780 | held |  | 1, 1, 1 |
| F 37 | 6.106 | 2.887 | 0.980 | held |  | 2, 2, 2 |
| F 38 | 4.302 | 0.286 | 1.313 | held |  | 2, 2, 2 |
| F 39 | 1.992 | 0.906 | 1.691 | held |  | 2, 2, 2 |
| F 40 | 6.986 | 0.851 | 1.804 | held |  | 2, 2, 2 |
| F 41 | 3.597 | 8.233 | 2.623 | 1.111 | +0.643 | 1, 1, 1 |
| F 42 | 1.684 | 3.687 | 2.244 | 0.202 | +0.157 | 2, 2, 1 |
| F 43 | −1.167 | 4.073 | 2.178 | 0.034 | +0.024 | 1, 1, 1 |
| F 44 | 3.560 | 5.383 | 2.239 | 0.149 | −0.025 | 1, 1, 1 |
| F 45 | 2.577 | 10.613 | 2.194 | 0.125 | −0.081 | 2, 2, 1 |
| F 46 | −1.880 | 6.745 | 2.357 | 0.013 | −0.003 | 1, 1, 1 |
| F 47 | 5.207 | 9.922 | 2.033 | 0.812 | −0.440 | 1, 1, 1 |
| F 48 | 0.237 | 8.641 | 3.712 | 1.193 | +0.758 | 1, 1, 1 |
| F 49 | 1.203 | 6.105 | 2.935 | 0.189 | −0.028 | 1, 1, 1 |
| F 50 | −0.202 | 1.982 | 2.989 | 0.065 | +0.019 | 2, 2, 2 |
| F 51 | 6.392 | 2.455 | 3.339 | 0.035 | +0.004 | 2, 2, 2 |
| F 52 | 3.642 | 1.802 | 3.684 | 0.498 | +0.324 | 2, 2, 2 |
| F 53 | 5.404 | 8.673 | 4.173 | 1.751 | +0.318 | 1, 1, 1 |
| F 54 | −0.261 | 11.359 | 3.925 | 0.533 | +0.031 | 2, 2, 2 |
| F 55 | −3.504 | 11.304 | 4.032 | 0.594 | +0.080 | 2, 1, 2 |
| F 56 | 6.084 | −0.557 | 4.955 | 1.473 | +0.593 | 2, 1, 1 |
| F 57 | −1.157 | 9.259 | 5.586 | 1.396 | +1.061 | 1, 1, 1 |
| F 58 | 2.344 | 8.667 | 4.899 | 2.002 | +0.304 | 2, 2, 1 |
| F 59 | 1.423 | 1.694 | 5.709 | 2.186 | +0.961 | 2, 1, 1 |
| F 60 | 0.517 | 7.610 | 6.041 | 1.280 | +1.159 | 1, 1, 1 |
| Si 61 | 6.161 | 1.705 | −4.595 | 0.407 | −0.058 | 6, 4, 4 |
| Si 62 | 5.473 | 6.228 | −3.030 | 0.213 | −0.009 | 4, 4, 4 |
| Si 63 | 1.773 | 3.810 | −3.039 | 0.066 | +0.037 | 6, 6, 6 |
| Si 64 | 2.984 | 0.791 | 0.333 | held |  | 6, 6, 6 |
| Si 65 | 2.018 | 5.187 | 1.986 | 0.106 | +0.039 | 4, 4, 4 |
| Si 66 | 7.461 | 2.455 | 2.027 | 0.056 | +0.044 | 6, 6, 6 |
| Se 67 | 0.898 | 6.887 | −3.154 | 0.688 | −0.544 | 4, 3, 4 |
| Se 68 | −2.256 | 10.239 | −1.705 | held |  | 4, 4, 4 |
| Se 69 | 2.973 | 10.865 | −0.339 | held |  | 4, 4, 4 |
| Se 70 | 6.142 | 5.770 | 1.289 | held |  | 4, 4, 4 |
| Se 71 | 4.221 | 9.651 | 3.409 | 1.110 | +0.128 | 4, 4, 4 |
| Se 72 | 0.589 | 9.140 | 5.299 | 1.223 | +0.652 | 4, 4, 4 |
| Y 73 | −0.350 | 1.699 | −1.570 | held |  | 9, 9, 9 |
| Y 74 | 5.139 | 2.861 | −1.133 | held |  | 9, 9, 9 |
| Y 75 | 5.254 | 0.367 | 3.365 | 0.070 | −0.051 | 9, 8, 7 |
| Y 76 | 1.660 | 0.792 | 3.971 | 0.803 | +0.118 | 9, 7, 6 |

These are the cut slab's bonds that have an atom within 2 Å of the outermost ones, with the same pairs of atoms after relaxing.

| Bond | Count | Mean and range as cut (Å) | Relaxed (Å) |
| --- | --- | --- | --- |
| Se–F | 7 | 1.761 (1.69 to 2.02) | 1.738 (1.69 to 1.86) |
| Si–F | 7 | 1.677 (1.55 to 1.72) | 1.590 (1.55 to 1.70) |
| Y–F | 4 | 2.295 (2.25 to 2.34) | 2.656 (1.97 to 4.11) |

No surface stress is taken from this slab, since a held atom is under more than 0.5 eV/Å or has lost a neighbour.

### What the slabs give

| Face | DFT (J/m²) | PET-MAD (J/m²) | Ratio | 2γ in DFT (meV/Å²) |
| --- | --- | --- | --- | --- |
| (001) | 0.083 | 0.060 | 1.40 | 10.4 |
| (011) | 0.331 | 0.313 | 1.06 | 41.3 |
| (100) | 0.361 | 0.332 | 1.09 | 45.1 |
| (111) | 0.439 | 0.417 | 1.05 | 54.7 |

The errors of (001) in J/m² are 0.000 for further relaxation, 0.001 for the thickness and 0.000 for the mesh, which combine as √(0.000² + 0.001² + 0.000²) = 0.001 (rounded up to 0.01). The errors of (011) in J/m² are 0.000 for further relaxation, 0.018 for the thickness and 0.000 for the mesh, which combine as √(0.000² + 0.018² + 0.000²) = 0.018. The errors of (100) in J/m² are 0.001 for further relaxation, 0.008 for the thickness and 0.000 for the mesh, which combine as √(0.001² + 0.008² + 0.000²) = 0.008. The errors of (111) in J/m² are 0.001 for further relaxation and 0.000 for the mesh, which combine as √(0.001² + 0.000²) = 0.001 (rounded up to 0.01). The mesh's was found on (001), and is taken for every face. The error bars cover further relaxation and the mesh, and on (001), (011) and (100) alone the thickness. They don't cover the functional's own error.

The least work that parts the crystal along (001) is that of making two faces, 2γ = 0.167 J/m². A real crack takes more. Since that cut breaks no bond of the first shells, it is also the energy of peeling thick flakes apart there.

### Result

Of the 4 faces calculated in r²SCAN+rVV10, the lowest is (001) at 0.08 ± 0.01 J/m², with F outermost. Its cut breaks no bond of the crystal's first shells. Making two such faces takes 2γ = 0.17 J/m², or 10 meV/Å². Next come (011) at 0.33 ± 0.02, (100) at 0.36 ± 0.01 and (111) at 0.44 ± 0.01 J/m². PET-MAD gives 0.06, 0.31, 0.33 and 0.42 for these. The error bars cover further relaxation and the mesh, and on (001), (011) and (100) alone the thickness. They don't cover the functional's own error. In PET-MAD the 11 faces run from 0.06 to 0.44 J/m².

By PET-MAD's energies the equilibrium crystal has the most area on (001) (72% of its area), (011) (8%) and (100) (7%), with a mean of 0.14 J/m².

### Limits

The faces are clean, in vacuum and at 0 K, and have the crystal's own composition. A rearrangement that one shake missed, a reconstruction in a larger cell, another termination or adsorbed molecules could lower them. The two sides of (001) differ, so its energy is their mean. The two sides of (011) differ, so its energy is their mean. The two sides of (100) differ, so its energy is their mean. The two sides of (111) differ, so its energy is their mean.

On (001), (011), (100) and (111) the slab's unlike sides leave an electric field in its middle, so γ in DFT may change with the thickness by more than PET-MAD's test and the ± show.

Further known sources of error: the slab's atoms that were held still; the cell's limited size.

## Band edges against the vacuum of Y₂Si₃Se₃F₃₀, polymorph F2

### Set-up

The slabs are cut from polymorph F2, in its state F2-1, as DFT relaxed it. The slabs are those of the surface energies, with the same indices.

A crystal's levels have no zero of their own, so a slab ties them to the vacuum. A thin slab's own levels are moved by its faces and by confinement, so the crystal's edges are carried into it instead, by the potential at the cores of the atoms in its middle. The ionisation energy runs from the valence top to the vacuum, and the electron affinity from the conduction bottom. Both depend on the face, through its dipole.

### The crystal

In r²SCAN+rVV10 on a 4×3×2 mesh, VASP printed the potential at each atom's core, and the levels at the k-points of the two edges:

```
 average (electrostatic) potential at core
       1-121.0377       2-121.4833       3-121.9483       4-121.5099       5-122.8406
       6-121.6888       7-123.1412       8-121.3496       9-123.2298      10-123.0108
      11-121.3840      12-122.3515      13-121.1917      14-121.7223      15-122.3719
      16-123.0822      17-122.8228      18-120.1786      19-122.8359      20-122.3513
      21-121.7995      22-121.7461      23-121.7823      24-121.7857      25-120.8605
      26-121.4990      27-121.2519      28-122.2470      29-121.3328      30-122.6842
      31 -92.1414      32 -92.2194      33 -92.5754      34 -66.0164      35 -65.7611
      36 -66.1047      37 -42.8216      38 -42.9379

 k-point     1 :       0.0000    0.0000    0.0000
  band No.  band energies     occupation 
    129      -2.3705      2.00000
    130      -2.2344      2.00000
    131      -1.8580      2.00000
    132       3.7341      0.00000
    133       3.8229      0.00000
    134       3.9243      0.00000

 k-point     3 :       0.5000    0.0000    0.0000
  band No.  band energies     occupation 
    129      -2.3900      2.00000
    130      -2.2021      2.00000
    131      -1.8692      2.00000
    132       3.6674      0.00000
    133       3.6970      0.00000
    134       3.9909      0.00000
```

The highest filled level is −1.858 eV and the lowest empty one 3.667, on the crystal's own zero. The band structure of this state, which has more k-points and is given with its DFT results, found its top 0.000 eV above the mesh's, so at −1.858 eV, and a gap of 5.525.

### The (001) face

The slab has 76 atoms in 2 repeats of the crystal, and as cut is 22.2 Å thick. No thicker one was run in DFT.

This is VASP's electrostatic energy of an electron, averaged over planes, on the slab's own zero. Each pair is a height above the slab's middle in Å and the energy in eV.

```
−18.27 5.504; −17.77 5.504; −17.27 5.505; −16.77 5.505; −16.27 5.505; −15.77 5.506; −15.27 5.506; −14.77 5.506; −14.27 5.505; −13.77 5.504; −13.27 5.501; −12.77 5.493; −12.27 5.442; −11.77 5.043; −11.27 1.863; −10.77 1.642; −10.27 −1.507; −9.77 −4.896; −9.27 −3.034; −8.77 −1.798; −8.27 −1.675; −7.77 1.434; −7.27 −3.502; −6.77 −8.096; −6.27 −5.794; −5.77 −1.564; −5.27 −6.352; −4.77 −8.409; −4.27 −1.811; −3.77 1.387; −3.27 0.216; −2.77 −1.048; −2.27 −6.541; −1.77 −5.168; −1.27 −1.412; −0.77 0.005; −0.27 1.670; 0.23 2.188; 0.73 0.246; 1.23 −0.647; 1.73 −4.849; 2.23 −5.894; 2.73 −2.468; 3.23 −3.605; 3.73 −0.103; 4.23 −2.045; 4.73 −8.586; 5.23 −8.685; 5.73 −3.290; 6.23 −5.632; 6.73 −10.104; 7.23 −5.705; 7.73 0.111; 8.23 −0.393; 8.73 −2.054; 9.23 −5.089; 9.73 −7.850; 10.23 −3.467; 10.73 −1.071; 11.23 −0.239; 11.73 3.221; 12.23 3.678; 12.73 3.733; 13.23 3.740; 13.73 3.740; 14.23 3.739; 14.73 3.739; 15.23 3.738; 15.73 3.738; 16.23 3.737; 16.73 3.737; 17.23 3.736; 17.73 3.736; 18.23 3.736
```

The vacuum level, read 1.5 Å from the cell's edge, is 5.505 eV below the slab and 3.736 above it. It changes by 0.001 eV over the next 0.7 Å inward.

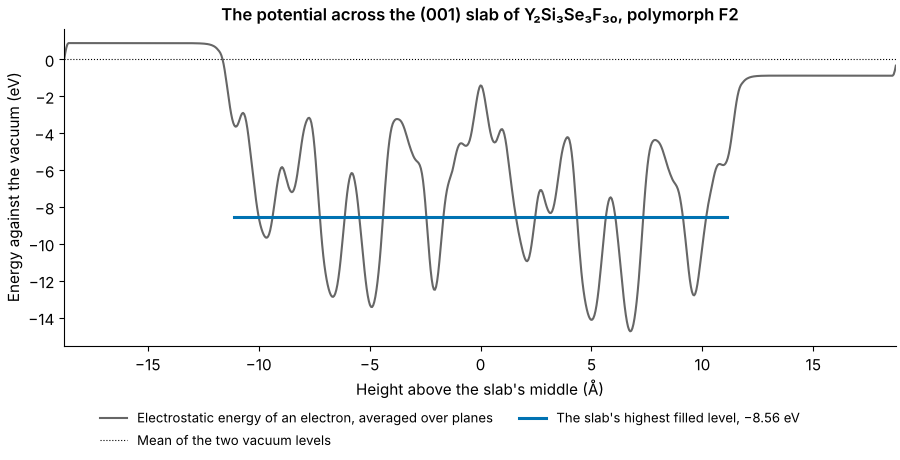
The potential across the (001) slab in r²SCAN+rVV10, with the slab's own highest filled level. The step at the cell's edge is the dipole correction.

VASP printed the potential at each atom's core, and the levels at the k-points of the slab's highest filled one and its lowest empty one:

```
 average (electrostatic) potential at core
       1-124.3522       2-124.9841       3-124.9725       4-124.0818       5-125.1663
       6-124.8944       7-123.1315       8-123.4703       9-123.1012      10-123.6202
      11-123.9291      12-122.9833      13-123.8673      14-123.6600      15-123.9537
      16-123.8576      17-123.6750      18-124.0146      19-122.3311      20-123.9909
      21-123.5246      22-125.2361      23-123.7277      24-123.6532      25-124.8826
      26-125.2375      27-125.7944      28-124.9970      29-125.7316      30-124.9959
      31-125.2122      32-125.9829      33-125.9122      34-125.0474      35-126.1901
      36-125.9420      37-124.3940      38-124.5938      39-124.2463      40-124.8849
      41-125.1376      42-124.2388      43-125.0919      44-124.9301      45-125.2307
      46-125.1433      47-124.9531      48-125.2332      49-123.6040      50-125.2155
      51-124.8196      52-126.4298      53-124.7940      54-124.8142      55-125.9642
      56-126.3815      57-126.8290      58-125.9710      59-126.6222      60-125.8840
      61 -94.3551      62 -94.3657      63 -95.1048      64 -95.5920      65 -95.5950
      66 -96.1942      67 -68.0197      68 -67.8743      69 -68.6866      70 -69.0513
      71 -68.8981      72 -69.6670      73 -45.0675      74 -45.0222      75 -46.3212
      76 -46.2621

 k-point     1 :       0.0000    0.0000    0.0000
  band No.  band energies     occupation 
    260      -4.5281      2.00000
    261      -4.3555      2.00000
    262      -3.9444      2.00000
    263       0.2385      0.00000
    264       0.7046      0.00000
    265       0.7647      0.00000

 k-point     2 :       0.3333    0.0000    0.0000
  band No.  band energies     occupation 
    260      -4.5410      2.00000
    261      -4.2883      2.00000
    262      -3.9720      2.00000
    263       0.1503      0.00000
    264       0.6316      0.00000
    265       0.8347      0.00000
```

The potential at each atom's core, in eV, is compared with that at the same site of the crystal. The atoms marked as inner give the shift between the two zeros, and the others show how far the face's influence reaches.

| Atom | Height (Å) | In the slab | In the crystal | Shift | Inner |
| --- | --- | --- | --- | --- | --- |
| F 1 | −11.12 | −124.352 | −122.247 | −2.105 |  |
| F 2 | −11.07 | −124.984 | −123.011 | −1.973 |  |
| F 3 | −10.21 | −124.972 | −122.836 | −2.137 |  |
| Se 67 | −9.88 | −68.020 | −66.016 | −2.003 |  |
| F 4 | −9.86 | −124.082 | −121.948 | −2.133 |  |
| F 5 | −9.74 | −125.166 | −123.141 | −2.025 |  |
| F 6 | −9.42 | −124.894 | −122.823 | −2.072 |  |
| Se 68 | −8.89 | −67.874 | −65.761 | −2.113 |  |
| F 7 | −8.57 | −123.132 | −121.252 | −1.880 |  |
| F 8 | −8.42 | −123.470 | −121.384 | −2.086 |  |
| F 9 | −8.06 | −123.101 | −121.038 | −2.064 |  |
| F 10 | −7.19 | −123.620 | −121.483 | −2.137 |  |
| F 11 | −7.06 | −123.929 | −121.786 | −2.143 |  |
| F 12 | −6.87 | −122.983 | −120.861 | −2.123 |  |
| Si 61 | −6.83 | −94.355 | −92.219 | −2.136 |  |
| F 13 | −6.57 | −123.867 | −121.722 | −2.145 |  |
| Y 73 | −6.45 | −45.068 | −42.938 | −2.130 |  |
| F 14 | −6.40 | −123.660 | −121.510 | −2.150 |  |
| F 15 | −6.37 | −123.954 | −121.799 | −2.154 |  |
| F 16 | −5.24 | −123.858 | −121.689 | −2.169 | yes |
| F 17 | −5.22 | −123.675 | −121.499 | −2.176 | yes |
| Y 74 | −5.19 | −45.022 | −42.822 | −2.201 | yes |
| F 18 | −4.95 | −124.015 | −121.782 | −2.232 | yes |
| Si 62 | −4.78 | −94.366 | −92.141 | −2.224 | yes |
| F 19 | −4.78 | −122.331 | −120.179 | −2.153 | yes |
| F 20 | −4.63 | −123.991 | −121.746 | −2.245 | yes |
| F 21 | −4.44 | −123.525 | −121.350 | −2.175 | yes |
| F 22 | −3.70 | −125.236 | −122.841 | −2.395 | yes |
| F 23 | −3.17 | −123.728 | −121.333 | −2.395 | yes |
| F 24 | −2.97 | −123.653 | −121.192 | −2.462 | yes |
| Si 63 | −2.26 | −95.105 | −92.575 | −2.529 | yes |
| F 25 | −2.18 | −124.883 | −122.352 | −2.531 | yes |
| F 26 | −2.04 | −125.237 | −122.684 | −2.553 | yes |
| F 27 | −1.96 | −125.794 | −123.230 | −2.565 | yes |
| Se 69 | −1.77 | −68.687 | −66.105 | −2.582 | yes |
| F 28 | −1.20 | −124.997 | −122.372 | −2.625 | yes |
| F 29 | −0.55 | −125.732 | −123.082 | −2.649 | yes |
| F 30 | −0.54 | −124.996 | −122.351 | −2.645 | yes |
| F 31 | 0.54 | −125.212 | −122.247 | −2.965 | yes |
| F 32 | 0.61 | −125.983 | −123.011 | −2.972 | yes |
| F 33 | 1.44 | −125.912 | −122.836 | −3.076 | yes |
| F 34 | 1.81 | −125.047 | −121.948 | −3.099 | yes |
| Se 70 | 1.81 | −69.051 | −66.016 | −3.035 | yes |
| F 35 | 2.03 | −126.190 | −123.141 | −3.049 | yes |
| F 36 | 2.23 | −125.942 | −122.823 | −3.119 | yes |
| Se 71 | 2.76 | −68.898 | −65.761 | −3.137 | yes |
| F 37 | 3.08 | −124.394 | −121.252 | −3.142 | yes |
| F 38 | 3.24 | −124.594 | −121.384 | −3.210 | yes |
| F 39 | 3.59 | −124.246 | −121.038 | −3.209 | yes |
| F 40 | 4.47 | −124.885 | −121.483 | −3.402 | yes |
| F 41 | 4.59 | −125.138 | −121.786 | −3.352 | yes |
| F 42 | 4.78 | −124.239 | −120.861 | −3.378 | yes |
| Si 64 | 4.83 | −95.592 | −92.219 | −3.373 | yes |
| F 43 | 5.09 | −125.092 | −121.722 | −3.370 | yes |
| Y 75 | 5.24 | −46.321 | −42.938 | −3.383 | yes |
| F 44 | 5.26 | −124.930 | −121.510 | −3.420 | yes |
| F 45 | 5.29 | −125.231 | −121.799 | −3.431 | yes |
| F 46 | 6.43 | −125.143 | −121.689 | −3.454 |  |
| F 47 | 6.45 | −124.953 | −121.499 | −3.454 |  |
| Y 76 | 6.45 | −46.262 | −42.822 | −3.441 |  |
| F 48 | 6.72 | −125.233 | −121.782 | −3.451 |  |
| Si 65 | 6.88 | −95.595 | −92.141 | −3.454 |  |
| F 49 | 6.89 | −123.604 | −120.179 | −3.425 |  |
| F 50 | 7.02 | −125.216 | −121.746 | −3.469 |  |
| F 51 | 7.22 | −124.820 | −121.350 | −3.470 |  |
| F 52 | 7.98 | −126.430 | −122.841 | −3.589 |  |
| F 53 | 8.49 | −124.794 | −121.333 | −3.461 |  |
| F 54 | 8.69 | −124.814 | −121.192 | −3.623 |  |
| F 55 | 9.36 | −125.964 | −122.352 | −3.613 |  |
| Si 66 | 9.40 | −96.194 | −92.575 | −3.619 |  |
| F 56 | 9.76 | −126.382 | −122.684 | −3.697 |  |
| F 57 | 9.80 | −126.829 | −123.230 | −3.599 |  |
| Se 72 | 9.86 | −69.667 | −66.105 | −3.562 |  |
| F 58 | 10.47 | −125.971 | −122.372 | −3.599 |  |
| F 59 | 11.09 | −126.622 | −123.082 | −3.540 |  |
| F 60 | 11.10 | −125.884 | −122.351 | −3.533 |  |

The 38 inner atoms' mean shift is −2.806 eV, with a scatter of 0.047 about a slope that, if it went on, would drop 1.35 eV from the middle to a side.

No band edges are taken from this face, since its two sides differ, and its middle holds a field of about 0.1 V/Å, in a slab 22 Å thick. Its own highest filled level lies 9.45 and 7.68 eV under the vacuum below and above.

### The (011) face

The slab has 76 atoms in 2 repeats of the crystal, and as cut is 14.7 Å thick. No thicker one was run in DFT.

This is VASP's electrostatic energy of an electron, averaged over planes, on the slab's own zero. Each pair is a height above the slab's middle in Å and the energy in eV.

```
−14.52 4.705; −14.02 4.705; −13.52 4.705; −13.02 4.706; −12.52 4.706; −12.02 4.706; −11.52 4.706; −11.02 4.706; −10.52 4.706; −10.02 4.705; −9.52 4.704; −9.02 4.700; −8.52 4.681; −8.02 4.545; −7.52 3.501; −7.02 2.913; −6.52 1.266; −6.02 −2.576; −5.52 −4.185; −5.02 −5.119; −4.52 −4.305; −4.02 −3.573; −3.52 −5.224; −3.02 −3.236; −2.52 −5.452; −2.02 −5.855; −1.52 −7.498; −1.02 −5.277; −0.52 −1.560; −0.02 −0.999; 0.48 −0.683; 0.98 −3.336; 1.48 −4.961; 1.98 −6.283; 2.48 −6.960; 2.98 −5.299; 3.48 −7.377; 3.98 −6.009; 4.48 −5.980; 4.98 −7.239; 5.48 −6.668; 5.98 −5.526; 6.48 −1.153; 6.98 0.291; 7.48 1.575; 7.98 2.859; 8.48 3.051; 8.98 3.075; 9.48 3.078; 9.98 3.078; 10.48 3.078; 10.98 3.078; 11.48 3.078; 11.98 3.078; 12.48 3.078; 12.98 3.078; 13.48 3.078; 13.98 3.078; 14.48 3.077
```

The vacuum level, read 1.5 Å from the cell's edge, is 4.706 eV below the slab and 3.078 above it. It changes by 0.000 eV over the next 0.7 Å inward.

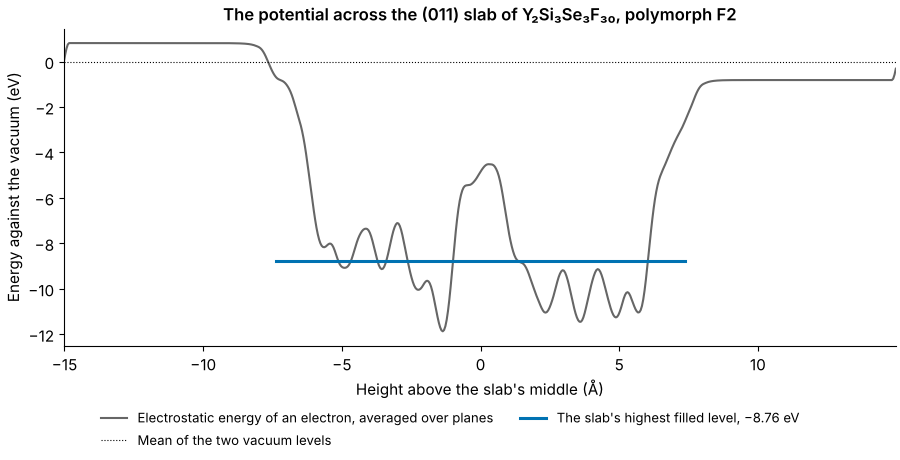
The potential across the (011) slab in r²SCAN+rVV10, with the slab's own highest filled level. The step at the cell's edge is the dipole correction.

VASP printed the potential at each atom's core, and the levels at the k-points of the slab's highest filled one and its lowest empty one:

```
 average (electrostatic) potential at core
       1-123.3136       2-123.3276       3-124.8354       4-125.1080       5-126.2674
       6-125.8351       7-127.0172       8-124.6968       9-126.6662      10-126.2848
      11-124.7273      12-124.7088      13-125.2993      14-127.0212      15-126.6588
      16-126.5611      17-123.8853      18-125.3003      19-125.7539      20-127.1923
      21-124.7727      22-125.4709      23-127.3420      24-126.3484      25-127.2682
      26-125.7713      27-125.4799      28-126.0693      29-125.6117      30-126.6009
      31-125.9242      32-126.2549      33-126.2830      34-126.5358      35-127.1252
      36-127.6898      37-127.6135      38-126.3005      39-128.2904      40-127.4313
      41-126.9840      42-126.0065      43-126.0321      44-128.5312      45-128.3039
      46-127.5718      47-125.4200      48-126.7693      49-126.3106      50-127.7765
      51-125.9844      52-126.4157      53-128.0296      54-127.4242      55-128.5276
      56-126.5390      57-126.2556      58-126.0542      59-127.2279      60-124.9464
      61 -94.9165      62 -96.5650      63 -96.3041      64 -96.9479      65 -97.4523
      66 -96.6652      67 -69.6075      68 -70.0585      69 -70.2087      70 -71.3190
      71 -71.3491      72 -70.9050      73 -46.6630      74 -46.7499      75 -47.7186
      76 -48.0492

 k-point     2 :       0.3333    0.0000    0.0000
  band No.  band energies     occupation 
    260      -5.4038      2.00000
    261      -5.2269      2.00000
    262      -4.8704      2.00000
    263      -1.7822      0.00000
    264      -1.4597      0.00000
    265      -1.0672      0.00000

 k-point     1 :       0.0000    0.0000    0.0000
  band No.  band energies     occupation 
    260      -5.4363      2.00000
    261      -5.2330      2.00000
    262      -4.8714      2.00000
    263      -1.7864      0.00000
    264      -1.4171      0.00000
    265      -0.9673      0.00000
```

The potential at each atom's core, in eV, is compared with that at the same site of the crystal. The atoms marked as inner give the shift between the two zeros, and the others show how far the face's influence reaches.

| Atom | Height (Å) | In the slab | In the crystal | Shift | Inner |
| --- | --- | --- | --- | --- | --- |
| F 1 | −7.35 | −123.314 | −121.722 | −1.591 |  |
| F 2 | −6.62 | −123.328 | −121.384 | −1.944 |  |
| Si 61 | −5.99 | −94.916 | −92.219 | −2.697 |  |
| F 5 | −5.92 | −126.267 | −122.352 | −3.916 |  |
| F 3 | −5.90 | −124.835 | −121.483 | −3.352 |  |
| F 4 | −5.81 | −125.108 | −121.799 | −3.309 |  |
| F 7 | −5.52 | −127.017 | −122.841 | −4.177 |  |
| F 6 | −5.41 | −125.835 | −121.948 | −3.887 |  |
| F 8 | −5.06 | −124.697 | −121.499 | −3.198 |  |
| Si 62 | −4.96 | −96.565 | −92.575 | −3.990 |  |
| F 10 | −4.88 | −126.285 | −122.372 | −3.913 |  |
| F 9 | −4.82 | −126.666 | −122.823 | −3.843 |  |
| Y 73 | −4.58 | −46.663 | −42.822 | −3.841 |  |
| F 11 | −4.35 | −124.727 | −121.786 | −2.942 |  |
| Se 67 | −4.00 | −69.608 | −65.761 | −3.846 |  |
| F 12 | −3.93 | −124.709 | −120.861 | −3.848 |  |
| F 13 | −3.60 | −125.299 | −121.192 | −4.108 |  |
| F 16 | −3.53 | −126.561 | −122.684 | −3.877 |  |
| F 14 | −3.46 | −127.021 | −123.011 | −4.010 |  |
| F 15 | −3.42 | −126.659 | −122.836 | −3.823 |  |
| F 17 | −3.10 | −123.885 | −120.179 | −3.707 |  |
| F 18 | −2.80 | −125.300 | −121.252 | −4.048 |  |
| F 19 | −2.62 | −125.754 | −121.746 | −4.008 | yes |
| Y 74 | −2.43 | −46.750 | −42.938 | −3.812 | yes |
| F 20 | −2.36 | −127.192 | −123.082 | −4.110 | yes |
| F 21 | −2.36 | −124.773 | −121.038 | −3.735 | yes |
| Se 68 | −1.99 | −70.058 | −66.016 | −4.042 | yes |
| F 22 | −1.93 | −125.471 | −121.510 | −3.961 | yes |
| Se 69 | −1.74 | −70.209 | −66.105 | −4.104 | yes |
| F 23 | −1.44 | −127.342 | −123.230 | −4.112 | yes |
| F 24 | −1.39 | −126.348 | −122.247 | −4.101 | yes |
| F 25 | −1.26 | −127.268 | −123.141 | −4.127 | yes |
| F 26 | −1.14 | −125.771 | −121.689 | −4.082 | yes |
| F 27 | −1.10 | −125.480 | −121.350 | −4.130 | yes |
| Si 63 | −1.09 | −96.304 | −92.141 | −4.163 | yes |
| F 28 | −0.39 | −126.069 | −121.722 | −4.347 | yes |
| F 29 | −0.35 | −125.612 | −121.333 | −4.279 | yes |
| F 30 | −0.16 | −126.601 | −122.351 | −4.250 | yes |
| F 31 | 0.22 | −125.924 | −121.384 | −4.540 | yes |
| F 32 | 0.39 | −126.255 | −121.782 | −4.473 | yes |
| F 33 | 1.04 | −126.283 | −121.483 | −4.800 | yes |
| Si 64 | 1.06 | −96.948 | −92.219 | −4.729 | yes |
| F 34 | 1.10 | −126.536 | −121.799 | −4.736 | yes |
| F 35 | 1.28 | −127.125 | −122.352 | −4.774 | yes |
| F 36 | 1.59 | −127.690 | −121.948 | −5.742 | yes |
| F 37 | 1.69 | −127.614 | −122.841 | −4.773 | yes |
| F 38 | 1.95 | −126.300 | −121.499 | −4.802 | yes |
| F 39 | 2.15 | −128.290 | −122.823 | −5.468 | yes |
| Si 65 | 2.24 | −97.452 | −92.575 | −4.877 | yes |
| F 40 | 2.37 | −127.431 | −122.372 | −5.059 | yes |
| Y 75 | 2.38 | −47.719 | −42.822 | −4.897 | yes |
| F 41 | 2.54 | −126.984 | −121.786 | −5.198 | yes |
| Se 70 | 2.99 | −71.319 | −65.761 | −5.558 |  |
| F 42 | 3.00 | −126.007 | −120.861 | −5.146 |  |
| F 43 | 3.39 | −126.032 | −121.192 | −4.840 |  |
| F 44 | 3.42 | −128.531 | −123.011 | −5.520 |  |
| F 45 | 3.60 | −128.304 | −122.836 | −5.468 |  |
| F 46 | 3.66 | −127.572 | −122.684 | −4.888 |  |
| F 47 | 3.81 | −125.420 | −120.179 | −5.241 |  |
| F 48 | 3.83 | −126.769 | −121.252 | −5.517 |  |
| F 49 | 4.35 | −126.311 | −121.746 | −4.564 |  |
| Se 71 | 4.45 | −71.349 | −66.016 | −5.333 |  |
| Y 76 | 4.49 | −48.049 | −42.938 | −5.111 |  |
| F 51 | 4.70 | −125.984 | −121.038 | −4.947 |  |
| F 50 | 4.74 | −127.776 | −123.082 | −4.694 |  |
| F 52 | 5.10 | −126.416 | −121.510 | −4.906 |  |
| F 54 | 5.16 | −127.424 | −122.247 | −5.177 |  |
| Se 72 | 5.32 | −70.905 | −66.105 | −4.800 |  |
| F 53 | 5.63 | −128.030 | −123.230 | −4.800 |  |
| F 55 | 5.78 | −128.528 | −123.141 | −5.386 |  |
| F 56 | 5.80 | −126.539 | −121.689 | −4.850 |  |
| F 57 | 5.91 | −126.256 | −121.350 | −4.906 |  |
| Si 66 | 5.95 | −96.665 | −92.141 | −4.524 |  |
| F 58 | 6.56 | −126.054 | −121.333 | −4.721 |  |
| F 59 | 6.90 | −127.228 | −122.351 | −4.877 |  |
| F 60 | 7.37 | −124.946 | −121.782 | −3.164 |  |

The 30 inner atoms' mean shift is −4.474 eV, with a scatter of 0.204 about a slope that, if it went on, would drop 1.93 eV from the middle to a side.

No band edges are taken from this face, since its two sides differ, and its middle holds a field of about 0.3 V/Å, in a slab 15 Å thick. Its own highest filled level lies 9.58 and 7.95 eV under the vacuum below and above.

### The (100) face

The slab has 76 atoms in 2 repeats of the crystal, and as cut is 13.2 Å thick. No thicker one was run in DFT.

This is VASP's electrostatic energy of an electron, averaged over planes, on the slab's own zero. Each pair is a height above the slab's middle in Å and the energy in eV.

```
−13.75 4.597; −13.25 4.597; −12.75 4.597; −12.25 4.597; −11.75 4.597; −11.25 4.596; −10.75 4.596; −10.25 4.595; −9.75 4.593; −9.25 4.591; −8.75 4.589; −8.25 4.582; −7.75 4.535; −7.25 4.101; −6.75 2.412; −6.25 2.782; −5.75 −1.396; −5.25 −6.999; −4.75 −5.169; −4.25 −1.436; −3.75 −1.071; −3.25 −1.450; −2.75 −1.833; −2.25 −1.414; −1.75 −6.401; −1.25 −8.475; −0.75 −4.874; −0.25 −1.780; 0.25 −0.728; 0.75 −6.593; 1.25 −8.841; 1.75 −5.149; 2.25 −3.403; 2.75 −3.263; 3.25 −3.650; 3.75 −3.380; 4.25 −4.629; 4.75 −9.258; 5.25 −8.053; 5.75 −1.882; 6.25 −0.221; 6.75 0.588; 7.25 1.825; 7.75 2.026; 8.25 2.050; 8.75 2.053; 9.25 2.052; 9.75 2.051; 10.25 2.050; 10.75 2.049; 11.25 2.048; 11.75 2.048; 12.25 2.047; 12.75 2.047; 13.25 2.047; 13.75 2.047
```

The vacuum level, read 1.5 Å from the cell's edge, is 4.597 eV below the slab and 2.047 above it. It changes by 0.000 eV over the next 0.7 Å inward.

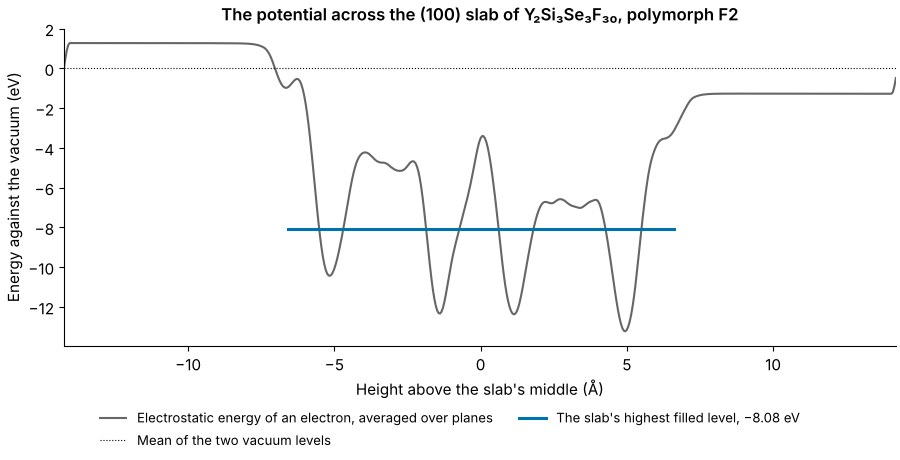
The potential across the (100) slab in r²SCAN+rVV10, with the slab's own highest filled level. The step at the cell's edge is the dipole correction.

VASP printed the potential at each atom's core, and the levels at the k-points of the slab's highest filled one and its lowest empty one:

```
 average (electrostatic) potential at core
       1-123.1228       2-126.3751       3-123.6977       4-124.4178       5-126.1520
       6-124.6666       7-125.5707       8-124.7071       9-125.4378      10-125.6002
      11-124.2832      12-123.8446      13-126.1173      14-124.6721      15-127.1315
      16-125.3684      17-125.1385      18-126.8064      19-125.5543      20-124.9130
      21-126.8155      22-125.0426      23-125.3122      24-127.1061      25-126.3396
      26-125.8379      27-125.9168      28-125.9547      29-125.9349      30-127.7844
      31-126.0981      32-126.2828      33-126.0840      34-126.0712      35-127.7911
      36-126.7304      37-127.3505      38-126.6847      39-127.6377      40-127.0672
      41-126.3262      42-126.0525      43-128.2934      44-127.1798      45-128.6531
      46-127.5750      47-126.7770      48-128.2417      49-126.7361      50-125.9064
      51-128.2937      52-126.6333      53-126.5957      54-128.3408      55-127.9072
      56-126.9278      57-126.8360      58-126.2307      59-127.1550      60-125.4789
      61 -94.8358      62 -95.6934      63 -96.3039      64 -97.1530      65 -97.7673
      66 -97.1448      67 -69.2429      68 -69.8078      69 -70.0824      70 -70.8301
      71 -71.1372      72 -71.5213      73 -46.6930      74 -46.7606      75 -48.2705
      76 -48.5237

 k-point     1 :       0.0000    0.0000    0.0000
  band No.  band energies     occupation 
    260      -5.3419      2.00000
    261      -5.1263      2.00000
    262      -4.7549      2.00000
    263      -1.6815      0.00000
    264      -1.4188      0.00000
    265      -1.1222      0.00000
```

The potential at each atom's core, in eV, is compared with that at the same site of the crystal. The atoms marked as inner give the shift between the two zeros, and the others show how far the face's influence reaches.

| Atom | Height (Å) | In the slab | In the crystal | Shift | Inner |
| --- | --- | --- | --- | --- | --- |
| F 2 | −6.79 | −126.375 | −123.141 | −3.234 |  |
| F 1 | −6.65 | −123.123 | −121.483 | −1.639 |  |
| F 5 | −5.65 | −126.152 | −123.011 | −3.141 |  |
| F 4 | −5.49 | −124.418 | −121.252 | −3.166 |  |
| F 9 | −5.40 | −125.438 | −122.684 | −2.754 |  |
| F 3 | −5.36 | −123.698 | −121.499 | −2.199 |  |
| F 7 | −5.26 | −125.571 | −122.352 | −3.219 |  |
| Se 67 | −5.21 | −69.243 | −66.016 | −3.227 |  |
| F 10 | −5.15 | −125.600 | −122.247 | −3.353 |  |
| Si 61 | −5.09 | −94.836 | −92.219 | −2.616 |  |
| F 6 | −5.05 | −124.667 | −121.786 | −2.881 |  |
| F 8 | −4.91 | −124.707 | −121.722 | −2.985 |  |
| F 11 | −4.62 | −124.283 | −121.384 | −2.899 |  |
| Si 62 | −4.50 | −95.693 | −92.575 | −3.118 |  |
| Y 73 | −4.21 | −46.693 | −42.938 | −3.755 |  |
| F 16 | −3.81 | −125.368 | −122.372 | −2.996 |  |
| F 12 | −3.62 | −123.845 | −120.179 | −3.666 |  |
| F 14 | −3.35 | −124.672 | −121.799 | −2.873 |  |
| F 13 | −3.28 | −126.117 | −122.841 | −3.277 |  |
| F 15 | −3.04 | −127.132 | −123.230 | −3.902 |  |
| F 17 | −2.88 | −125.138 | −121.038 | −4.101 |  |
| F 18 | −2.70 | −126.806 | −122.823 | −3.984 |  |
| F 19 | −2.68 | −125.554 | −121.689 | −3.865 |  |
| F 20 | −2.36 | −124.913 | −120.861 | −4.052 | yes |
| Y 74 | −1.83 | −46.761 | −42.822 | −3.939 | yes |
| F 21 | −1.59 | −126.816 | −122.836 | −3.980 | yes |
| F 22 | −1.57 | −125.043 | −121.192 | −3.851 | yes |
| F 23 | −1.53 | −125.312 | −121.333 | −3.979 | yes |
| F 24 | −1.45 | −127.106 | −123.082 | −4.024 | yes |
| F 25 | −1.45 | −126.340 | −122.351 | −3.988 | yes |
| Se 68 | −1.43 | −69.808 | −65.761 | −4.047 | yes |
| Se 69 | −1.38 | −70.082 | −66.105 | −3.978 | yes |
| F 26 | −1.18 | −125.838 | −121.782 | −4.056 | yes |
| Si 63 | −1.09 | −96.304 | −92.141 | −4.162 | yes |
| F 27 | −0.99 | −125.917 | −121.746 | −4.171 | yes |
| F 28 | −0.59 | −125.955 | −121.510 | −4.445 | yes |
| F 29 | −0.55 | −125.935 | −121.483 | −4.452 | yes |
| F 30 | −0.36 | −127.784 | −123.141 | −4.643 | yes |
| F 31 | −0.34 | −126.098 | −121.948 | −4.150 | yes |
| F 32 | 0.54 | −126.283 | −121.499 | −4.784 | yes |
| F 33 | 0.55 | −126.084 | −121.350 | −4.734 | yes |
| F 34 | 0.76 | −126.071 | −121.252 | −4.819 | yes |
| F 35 | 0.97 | −127.791 | −123.011 | −4.780 | yes |
| F 36 | 0.99 | −126.730 | −121.786 | −4.945 | yes |
| Si 64 | 1.08 | −97.153 | −92.219 | −4.934 | yes |
| F 37 | 1.09 | −127.350 | −122.352 | −4.999 | yes |
| F 38 | 1.18 | −126.685 | −121.722 | −4.962 | yes |
| F 39 | 1.18 | −127.638 | −122.684 | −4.953 | yes |
| Se 70 | 1.26 | −70.830 | −66.016 | −4.814 | yes |
| F 40 | 1.44 | −127.067 | −122.247 | −4.820 | yes |
| F 41 | 1.54 | −126.326 | −121.384 | −4.942 | yes |
| Y 75 | 1.80 | −48.270 | −42.938 | −5.333 | yes |
| Si 65 | 2.02 | −97.767 | −92.575 | −5.192 | yes |
| F 42 | 2.38 | −126.052 | −120.179 | −5.874 | yes |
| F 44 | 2.71 | −127.180 | −121.799 | −5.380 |  |
| F 43 | 2.72 | −128.293 | −122.841 | −5.453 |  |
| F 46 | 3.16 | −127.575 | −122.372 | −5.203 |  |
| F 45 | 3.17 | −128.653 | −123.230 | −5.423 |  |
| F 47 | 3.20 | −126.777 | −121.038 | −5.739 |  |
| F 49 | 3.50 | −126.736 | −121.689 | −5.047 |  |
| F 50 | 3.72 | −125.906 | −120.861 | −5.046 |  |
| F 48 | 3.87 | −128.242 | −122.823 | −5.419 |  |
| Y 76 | 4.10 | −48.524 | −42.822 | −5.702 |  |
| F 52 | 4.56 | −126.633 | −121.192 | −5.442 |  |
| F 53 | 4.56 | −126.596 | −121.333 | −5.263 |  |
| Se 72 | 4.85 | −71.521 | −66.105 | −5.417 |  |
| Se 71 | 4.86 | −71.137 | −65.761 | −5.376 |  |
| F 54 | 4.91 | −128.341 | −123.082 | −5.259 |  |
| F 55 | 4.92 | −127.907 | −122.351 | −5.556 |  |
| F 56 | 5.00 | −126.928 | −121.782 | −5.145 |  |
| F 51 | 5.08 | −128.294 | −122.836 | −5.458 |  |
| Si 66 | 5.15 | −97.145 | −92.141 | −5.003 |  |
| F 57 | 5.21 | −126.836 | −121.746 | −5.090 |  |
| F 58 | 5.60 | −126.231 | −121.510 | −4.721 |  |
| F 59 | 6.28 | −127.155 | −121.948 | −5.207 |  |
| F 60 | 6.68 | −125.479 | −121.350 | −4.129 |  |

The 31 inner atoms' mean shift is −4.542 eV, with a scatter of 0.149 about a slope that, if it went on, would drop 2.35 eV from the middle to a side.

No band edges are taken from this face, since its two sides differ, and its middle holds a field of about 0.4 V/Å, in a slab 13 Å thick. Its own highest filled level lies 9.35 and 6.80 eV under the vacuum below and above.

### The (111) face

The slab has 76 atoms in 2 repeats of the crystal, and as cut is 9.8 Å thick. No thicker one was run in DFT.

This is VASP's electrostatic energy of an electron, averaged over planes, on the slab's own zero. Each pair is a height above the slab's middle in Å and the energy in eV.

```
−12.03 1.964; −11.53 1.964; −11.03 1.964; −10.53 1.964; −10.03 1.964; −9.53 1.964; −9.03 1.963; −8.53 1.963; −8.03 1.963; −7.53 1.962; −7.03 1.958; −6.53 1.927; −6.03 1.662; −5.53 0.064; −5.03 −0.278; −4.53 −2.489; −4.03 −3.043; −3.53 −5.182; −3.03 −7.302; −2.53 −7.372; −2.03 −5.795; −1.53 −4.835; −1.03 −4.691; −0.53 −4.592; −0.03 −4.793; 0.47 −4.167; 0.97 −2.806; 1.47 −2.956; 1.97 −6.180; 2.47 −4.710; 2.97 −2.973; 3.47 −3.071; 3.97 −3.065; 4.47 0.082; 4.97 0.011; 5.47 0.711; 5.97 1.623; 6.47 3.615; 6.97 4.084; 7.47 4.139; 7.97 4.146; 8.47 4.147; 8.97 4.148; 9.47 4.148; 9.97 4.149; 10.47 4.149; 10.97 4.149; 11.47 4.149; 11.97 4.149
```

The vacuum level, read 1.5 Å from the cell's edge, is 1.964 eV below the slab and 4.149 above it. It changes by 0.000 eV over the next 0.7 Å inward.

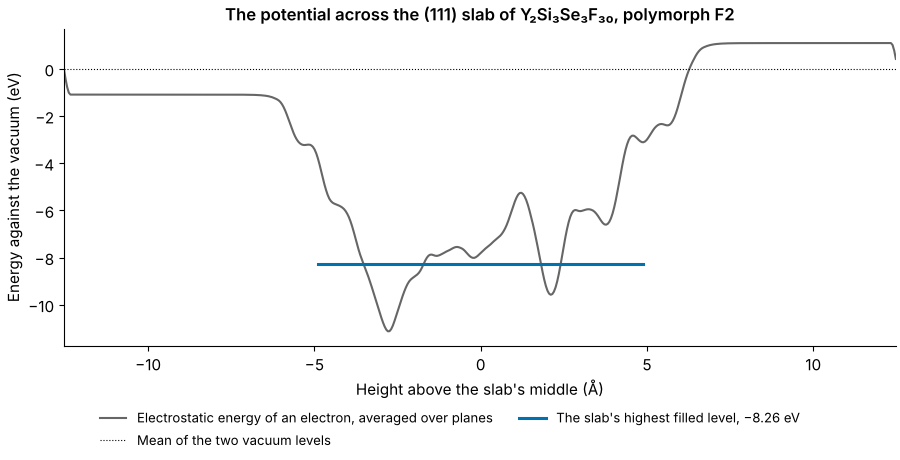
The potential across the (111) slab in r²SCAN+rVV10, with the slab's own highest filled level. The step at the cell's edge is the dipole correction.

VASP printed the potential at each atom's core, and the levels at the k-points of the slab's highest filled one and its lowest empty one:

```
 average (electrostatic) potential at core
       1-128.5648       2-128.6709       3-127.7462       4-128.5439       5-125.5137
       6-128.0385       7-126.2234       8-129.2488       9-129.2911      10-126.4768
      11-127.7977      12-128.4910      13-127.1419      14-127.9721      15-125.6859
      16-128.5561      17-127.9490      18-127.5155      19-127.6916      20-126.6352
      21-126.2561      22-125.6975      23-127.0305      24-126.1061      25-126.4183
      26-126.4355      27-126.6273      28-125.6681      29-125.9844      30-127.4052
      31-126.0046      32-127.8542      33-126.6575      34-126.1341      35-126.1051
      36-127.5017      37-126.0292      38-126.1407      39-125.9469      40-125.8062
      41-125.9501      42-126.5002      43-125.6387      44-126.8329      45-124.3382
      46-126.8257      47-126.5027      48-126.3074      49-126.3543      50-125.6307
      51-125.5992      52-123.9159      53-126.1536      54-124.3259      55-124.2944
      56-123.3199      57-124.8632      58-124.5700      59-122.7754      60-126.1880
      61 -98.9106      62 -97.9953      63 -96.9558      64 -96.7843      65 -96.6070
      66 -96.4256      67 -71.6535      68 -70.7633      69 -70.3838      70 -70.6056
      71 -69.4223      72 -69.0677      73 -48.1202      74 -48.2305      75 -46.1809
      76 -46.0105

 k-point     1 :       0.0000    0.0000    0.0000
  band No.  band energies     occupation 
    260      -5.3312      2.00000
    261      -5.2940      2.00000
    262      -5.2006      2.00000
    263      -1.8507      0.00000
    264      -1.1020      0.00000
    265      -0.9564      0.00000

 k-point     2 :       0.5000    0.0000    0.0000
  band No.  band energies     occupation 
    260      -5.3423      2.00000
    261      -5.2973      2.00000
    262      -5.2014      2.00000
    263      -1.8523      0.00000
    264      -1.1053      0.00000
    265      -0.9798      0.00000
```

The potential at each atom's core, in eV, is compared with that at the same site of the crystal. The atoms marked as inner give the shift between the two zeros, and the others show how far the face's influence reaches.

| Atom | Height (Å) | In the slab | In the crystal | Shift | Inner |
| --- | --- | --- | --- | --- | --- |
| F 4 | −5.46 | −128.544 | −121.499 | −7.045 |  |
| F 1 | −5.43 | −128.565 | −121.384 | −7.181 |  |
| F 2 | −4.60 | −128.671 | −123.230 | −5.441 |  |
| Si 61 | −4.60 | −98.911 | −92.219 | −6.691 |  |
| F 3 | −4.49 | −127.746 | −122.352 | −5.395 |  |
| F 5 | −4.35 | −125.514 | −121.689 | −3.825 |  |
| F 6 | −3.85 | −128.038 | −123.082 | −4.956 |  |
| F 7 | −3.85 | −126.223 | −121.746 | −4.477 |  |
| F 8 | −3.83 | −129.249 | −121.786 | −7.463 |  |
| F 9 | −3.46 | −129.291 | −121.799 | −7.492 |  |
| F 10 | −3.35 | −126.477 | −121.510 | −4.967 |  |
| Se 67 | −3.15 | −71.653 | −66.105 | −5.549 |  |
| Si 63 | −3.04 | −96.956 | −92.141 | −4.814 |  |
| Si 62 | −3.03 | −97.995 | −92.575 | −5.420 |  |
| F 11 | −3.01 | −127.798 | −123.011 | −4.787 |  |
| F 12 | −2.94 | −128.491 | −122.841 | −5.650 |  |
| F 14 | −2.74 | −127.972 | −122.684 | −5.288 |  |
| F 15 | −2.64 | −125.686 | −121.252 | −4.434 |  |
| F 17 | −2.56 | −127.949 | −123.141 | −4.808 |  |
| F 13 | −2.55 | −127.142 | −121.333 | −5.809 |  |
| F 16 | −2.46 | −128.556 | −122.351 | −6.205 |  |
| F 20 | −2.09 | −126.635 | −121.782 | −4.853 |  |
| F 18 | −2.06 | −127.516 | −122.823 | −4.693 |  |
| F 19 | −2.02 | −127.692 | −122.372 | −5.320 |  |
| Se 68 | −1.70 | −70.763 | −66.016 | −4.747 | yes |
| F 21 | −1.65 | −126.256 | −121.350 | −4.907 | yes |
| F 22 | −1.63 | −125.698 | −120.179 | −5.519 | yes |
| Y 73 | −1.57 | −48.120 | −42.938 | −5.182 | yes |
| Y 74 | −1.13 | −48.230 | −42.822 | −5.409 | yes |
| F 23 | −1.13 | −127.031 | −122.247 | −4.784 | yes |
| F 24 | −1.09 | −126.106 | −120.861 | −5.246 | yes |
| F 25 | −1.03 | −126.418 | −121.483 | −4.935 | yes |
| F 26 | −0.62 | −126.436 | −121.722 | −4.713 | yes |
| F 27 | −0.46 | −126.627 | −121.948 | −4.679 | yes |
| F 28 | −0.39 | −125.668 | −121.038 | −4.630 | yes |
| Se 69 | −0.34 | −70.384 | −65.761 | −4.623 | yes |
| F 29 | −0.24 | −125.984 | −121.192 | −4.793 | yes |
| F 30 | −0.10 | −127.405 | −122.836 | −4.569 | yes |
| F 31 | 0.10 | −126.005 | −121.384 | −4.621 | yes |
| F 32 | 0.12 | −127.854 | −123.230 | −4.624 | yes |
| Si 64 | 0.33 | −96.784 | −92.219 | −4.565 | yes |
| F 33 | 0.49 | −126.657 | −122.352 | −4.306 | yes |
| F 34 | 0.52 | −126.134 | −121.499 | −4.635 | yes |
| F 35 | 0.62 | −126.105 | −121.689 | −4.416 | yes |
| F 36 | 0.78 | −127.502 | −123.082 | −4.419 | yes |
| F 37 | 0.98 | −126.029 | −121.746 | −4.283 | yes |
| Se 70 | 1.29 | −70.606 | −66.105 | −4.501 | yes |
| F 38 | 1.31 | −126.141 | −121.786 | −4.355 | yes |
| F 39 | 1.69 | −125.947 | −121.799 | −4.147 | yes |
| F 40 | 1.80 | −125.806 | −121.510 | −4.296 | yes |
| Si 65 | 1.99 | −96.607 | −92.575 | −4.032 |  |
| Si 66 | 2.03 | −96.426 | −92.141 | −4.284 |  |
| F 47 | 2.03 | −126.503 | −123.141 | −3.362 |  |
| F 43 | 2.18 | −125.639 | −121.333 | −4.306 |  |
| F 45 | 2.19 | −124.338 | −121.252 | −3.086 |  |
| F 44 | 2.24 | −126.833 | −122.684 | −4.149 |  |
| F 42 | 2.24 | −126.500 | −122.841 | −3.660 |  |
| F 46 | 2.36 | −126.826 | −122.351 | −4.474 |  |
| F 41 | 2.62 | −125.950 | −123.011 | −2.939 |  |
| F 49 | 2.94 | −126.354 | −122.372 | −3.982 |  |
| F 50 | 2.99 | −125.631 | −121.782 | −3.848 |  |
| F 51 | 3.34 | −125.599 | −121.350 | −4.250 |  |
| Y 75 | 3.37 | −46.181 | −42.938 | −3.243 |  |
| Se 71 | 3.41 | −69.422 | −66.016 | −3.406 |  |
| F 52 | 3.68 | −123.916 | −120.179 | −3.737 |  |
| F 48 | 3.71 | −126.307 | −122.823 | −3.485 |  |
| F 54 | 3.93 | −124.326 | −120.861 | −3.465 |  |
| Y 76 | 3.97 | −46.011 | −42.822 | −3.189 |  |
| F 55 | 4.03 | −124.294 | −121.483 | −2.811 |  |
| F 53 | 4.17 | −126.154 | −122.247 | −3.907 |  |
| F 58 | 4.90 | −124.570 | −121.038 | −3.532 |  |
| F 56 | 4.95 | −123.320 | −121.722 | −1.598 |  |
| Se 72 | 5.30 | −69.068 | −65.761 | −3.307 |  |
| F 57 | 5.59 | −124.863 | −121.948 | −2.915 |  |
| F 59 | 5.71 | −122.775 | −121.192 | −1.584 |  |
| F 60 | 6.04 | −126.188 | −122.836 | −3.352 |  |

The 26 inner atoms' mean shift is −4.689 eV, with a scatter of 0.186 about a slope that, if it went on, would drop 1.33 eV from the middle to a side.

No band edges are taken from this face, since its two sides differ, and its middle holds a field of about 0.3 V/Å, in a slab 10 Å thick. Its own highest filled level lies 7.16 and 9.35 eV under the vacuum below and above.

### Limits

The faces are clean and in vacuum. Water, adsorbates or another termination add dipoles, which would move these levels. Spin–orbit coupling is left out, and would move an edge that lies on a heavy element. (001) gives no band edges, since its two sides differ, and its middle holds a field of about 0.1 V/Å, in a slab 22 Å thick. (011) gives no band edges, since its two sides differ, and its middle holds a field of about 0.3 V/Å, in a slab 15 Å thick. (100) gives no band edges, since its two sides differ, and its middle holds a field of about 0.4 V/Å, in a slab 13 Å thick. (111) gives no band edges, since its two sides differ, and its middle holds a field of about 0.3 V/Å, in a slab 10 Å thick.

## Adsorption of small molecules on Y₂Si₃Se₃F₃₀, polymorph F2

### Set-up

The slabs are cut from polymorph F2, in its state F2-1, as DFT relaxed it. Its indices are those of the surface energies.

The adsorption energy is E = E_both − E_slab − E_molecule, which is negative where the molecule binds. It bears on how the crystal takes to air, and on its use as a sensor or a catalyst.

The face is (100), on its best cut. It is the upper side of the (100) slab, whose other side differs and isn't searched. It is in a slab of 76 atoms whose surface cell is 7.63 by 12.02 Å at 75.9°, with one molecule in it. The sites are searched in PET-MAD, an open machine-learned potential trained on r²SCAN, with the D3 dispersion correction added. In each try the molecule is turned at random, lowered at a random place until it touches, and relaxed together with 21 of the slab's atoms. Those over 4 Å under the top are held. Water is also started split, as OH and H. A molecule counts as split if its own bonds have changed. After each try the molecule is taken away and the face relaxed again. If that lies over 0.05 eV under the clean face, the molecule has also set off a change of the face, and E_slab is the changed face's energy. A try doesn't count if it gains over 6 eV, if it only swaps an H with the slab, or if the molecule or a piece of it ends over 4.5 Å from the slab.

### The search

PET-MAD returned −435.2073 eV for the clean slab, and the following for the molecules alone.

| Molecule | Energy (eV) | Bonds (Å) |
| --- | --- | --- |
| H₂O | −15.3019 | O–H 0.96, O–H 0.96 |
| CO₂ | −24.7570 | C–O 1.16, C–O 1.16 |
| CO | −16.0395 | O–C 1.13 |
| NH₃ | −20.7768 | N–H 1.01, N–H 1.01, N–H 1.01 |

#### H₂O

The contacts are the shortest distance from each of the molecule's elements to the slab, and name the molecule's atom first. The height is its mean above the face's outermost atom.

| Started | Ended | Energy (eV) | E_slab (eV) | Adsorption energy (eV) | Its bonds (Å) | Closest contacts (Å) | Height (Å) | Face's largest move (Å) | Counts |
| --- | --- | --- | --- | --- | --- | --- | --- | --- | --- |
| whole | whole | −451.8112 | −435.2073 | −1.302 | O–H 0.96, O–H 0.97 | H–F 1.98, O–Y 2.35 | −0.46 | 1.09 | yes |
| whole | whole | −451.8107 | −435.2073 | −1.301 | O–H 0.96, O–H 0.97 | H–F 2.02, O–Y 2.35 | −0.44 | 1.08 | yes |
| whole | whole | −451.8105 | −435.2073 | −1.301 | O–H 0.97, O–H 0.97 | H–F 2.00, O–Y 2.35 | −0.48 | 1.09 | yes |
| split | whole | −451.8095 | −435.2073 | −1.300 | O–H 0.97, O–H 0.97 | H–F 1.99, O–Y 2.35 | −0.50 | 1.06 | yes |
| whole | whole | −451.8094 | −435.2073 | −1.300 | O–H 0.96, O–H 0.97 | H–F 2.00, O–Y 2.35 | −0.43 | 1.10 | yes |
| whole | whole | −451.8092 | −435.2073 | −1.300 | O–H 0.96, O–H 0.97 | H–F 2.00, O–Y 2.35 | −0.45 | 1.08 | yes |
| split | whole | −451.8075 | −435.2073 | −1.298 | O–H 0.97, O–H 0.97 | H–F 1.97, O–Y 2.35 | −0.37 | 1.12 | yes |
| whole | whole | −451.8027 | −435.2073 | −1.293 | O–H 0.97, O–H 0.97 | H–F 2.02, O–Y 2.35 | −0.38 | 1.14 | yes |
| whole | whole | −451.8024 | −435.2073 | −1.293 | O–H 0.97, O–H 0.97 | H–F 1.98, O–Y 2.35 | −0.35 | 1.16 | yes, though still falling |
| split | split | −451.3278 | −435.2073 | −0.819 | O–H 1.02 | H–F 0.98, O–Se 1.69 | −1.09 | 3.05 | yes |
| whole | whole | −451.2129 | −435.2073 | −0.704 | O–H 0.96, O–H 0.98 | H–F 1.78, O–Se 2.49 | 0.34 | 0.57 | yes |
| whole | whole | −451.2120 | −435.2073 | −0.703 | O–H 0.96, O–H 0.98 | H–F 1.75, O–Se 2.48 | 0.43 | 0.47 | yes |
| split | split | −451.2104 | −435.2073 | −0.701 | O–H 0.99 | H–F 0.94, O–Se 1.71 | −2.80 | 3.02 | yes |
| whole | whole | −451.2098 | −435.2073 | −0.701 | O–H 0.96, O–H 0.98 | H–F 1.74, O–Se 2.47 | 0.40 | 0.65 | yes |
| whole | whole | −451.2009 | −435.2073 | −0.692 | O–H 0.96, O–H 0.98 | H–F 1.77, O–Se 2.48 | 0.23 | 0.73 | yes |
| split | whole | −451.1855 | −435.2073 | −0.676 | O–H 0.96, O–H 0.98 | H–F 1.73, O–Se 2.48 | −2.25 | 1.47 | yes |
| split | whole | −451.1473 | −435.2073 | −0.638 | O–H 0.96, O–H 0.98 | H–F 1.75, O–Se 2.49 | −2.26 | 1.31 | yes, though still falling |
| whole | whole | −450.9895 | −435.2073 | −0.480 | O–H 0.96, O–H 0.97 | H–F 1.72, O–Se 2.51 | 0.33 | 1.41 | yes |
| whole | whole | −450.9009 | −435.2073 | −0.392 | O–H 0.96, O–H 0.97 | H–F 1.82, O–F 2.59 | 0.64 | 1.01 | yes |
| whole | whole | −450.8953 | −435.2073 | −0.386 | O–H 0.96, O–H 0.96 | H–F 2.55, O–Se 2.61 | −0.10 | 0.98 | yes |
| split | whole | −450.7815 | −435.2073 | −0.272 | O–H 0.96, O–H 0.96 | H–F 2.24, O–F 3.05 | −0.62 | 0.62 | yes |
| split | split | −450.7191 | −435.2073 | −0.210 | O–H 0.97 | H–F 1.07, O–Se 1.77 | −0.23 | 1.94 | yes |
| split | split | −450.6124 | −435.2073 | −0.103 | O–H 0.97 | H–F 0.93, O–Se 1.77 | −0.11 | 1.73 | yes |
| split | split | −450.5553 | −435.2073 | −0.046 | O–H 0.97 | H–F 0.94, O–Se 1.81 | −0.42 | 2.14 | yes |
| split | split | −450.5553 | −435.2073 | −0.046 | O–H 0.97 | H–F 0.94, O–Se 1.80 | −2.09 | 2.33 | yes |
| split | split | −450.3217 | −435.2073 | 0.188 | O–H 0.97 | H–F 0.93, O–Se 1.74 | −1.76 | 2.37 | yes |
| split | split | −449.8624 | −435.2073 | 0.647 | O–H 0.96 | H–F 0.93, O–Y 2.12 | −1.59 | 2.98 | yes, though still falling |
| split | split | −449.6115 | −435.2073 | 0.898 | O–H 0.96 | H–F 0.96, O–Y 2.09 | −1.74 | 0.57 | yes |

#### CO₂

| Started | Ended | Energy (eV) | E_slab (eV) | Adsorption energy (eV) | Its bonds (Å) | Closest contacts (Å) | Height (Å) | Face's largest move (Å) | Counts |
| --- | --- | --- | --- | --- | --- | --- | --- | --- | --- |
| whole | whole | −460.7993 | −435.2073 | −0.835 | C–O 1.15, C–O 1.17 | O–Y 2.48, C–F 2.96 | 0.27 | 0.52 | yes |
| whole | whole | −460.7978 | −435.2073 | −0.833 | C–O 1.15, C–O 1.17 | O–Y 2.48, C–F 2.97 | 0.17 | 0.44 | yes |
| whole | whole | −460.7964 | −435.2073 | −0.832 | C–O 1.15, C–O 1.17 | O–Y 2.48, C–F 3.01 | 0.25 | 0.60 | yes |
| whole | whole | −460.7420 | −435.2073 | −0.778 | C–O 1.15, C–O 1.17 | O–Y 2.48, C–F 2.98 | 0.77 | 0.58 | yes |
| whole | whole | −460.7417 | −435.2073 | −0.777 | C–O 1.15, C–O 1.17 | O–Y 2.48, C–F 2.93 | 0.77 | 0.55 | yes |
| whole | whole | −460.4722 | −435.2073 | −0.508 | C–O 1.16, C–O 1.16 | O–F 2.84, C–F 2.87 | 0.15 | 0.70 | yes |
| whole | whole | −460.4528 | −435.2073 | −0.488 | C–O 1.16, C–O 1.16 | O–F 2.81, C–F 2.88 | 0.16 | 0.67 | yes |
| whole | whole | −460.4485 | −435.2073 | −0.484 | C–O 1.16, C–O 1.17 | C–F 2.81, O–Se 2.88 | 1.01 | 0.39 | yes |
| whole | whole | −460.3782 | −435.2073 | −0.414 | C–O 1.16, C–O 1.16 | C–F 2.87, O–F 3.09 | 1.54 | 0.27 | yes |
| whole | whole | −460.3589 | −435.2073 | −0.395 | C–O 1.16, C–O 1.17 | C–F 2.78, O–F 2.85 | 1.51 | 0.23 | yes, though still falling |
| whole | whole | −460.3559 | −435.2073 | −0.392 | C–O 1.16, C–O 1.17 | O–Se 2.88, C–F 3.12 | 0.62 | 0.43 | yes |
| whole | whole | −460.3156 | −435.2073 | −0.351 | C–O 1.16, C–O 1.17 | O–Se 2.84, C–F 3.04 | 0.87 | 0.60 | yes |
| whole | whole | −460.3154 | −435.2073 | −0.351 | C–O 1.16, C–O 1.17 | O–Se 2.86, C–F 3.13 | 0.96 | 0.48 | yes |
| whole | whole | −460.2422 | −435.2073 | −0.278 | C–O 1.16, C–O 1.16 | C–F 3.06, O–F 3.15 | 1.55 | 0.39 | yes |

#### CO

| Started | Ended | Energy (eV) | E_slab (eV) | Adsorption energy (eV) | Its bonds (Å) | Closest contacts (Å) | Height (Å) | Face's largest move (Å) | Counts |
| --- | --- | --- | --- | --- | --- | --- | --- | --- | --- |
| whole | whole | −451.7595 | −435.2073 | −0.513 | O–C 1.12 | C–Y 2.77, O–F 3.22 | 0.11 | 0.34 | yes |
| whole | whole | −451.6341 | −435.2073 | −0.387 | O–C 1.13 | O–Y 2.62, C–F 3.21 | −0.07 | 0.56 | yes |
| whole | whole | −451.6310 | −435.2073 | −0.384 | O–C 1.13 | O–Y 2.62, C–F 3.28 | −0.09 | 0.60 | yes |
| whole | whole | −451.5874 | −435.2073 | −0.341 | O–C 1.13 | O–Y 2.66, C–F 3.21 | 0.39 | 0.19 | yes |
| whole | whole | −451.4792 | −435.2073 | −0.232 | O–C 1.12 | C–Se 3.01, O–F 3.26 | 1.17 | 0.56 | yes |
| whole | whole | −451.4594 | −435.2073 | −0.213 | O–C 1.12 | C–F 2.73, O–F 3.28 | 0.83 | 0.84 | yes, though still falling |
| whole | whole | −451.4141 | −435.2073 | −0.167 | O–C 1.13 | C–F 3.00, O–F 3.30 | 0.45 | 0.68 | yes |
| whole | whole | −451.4133 | −435.2073 | −0.167 | O–C 1.13 | O–F 2.92, C–F 3.29 | 0.43 | 0.45 | yes |
| whole | whole | −451.4129 | −435.2073 | −0.166 | O–C 1.13 | C–F 3.02, O–F 3.17 | 1.05 | 0.14 | yes |
| whole | whole | −451.3841 | −435.2073 | −0.137 | O–C 1.12 | C–F 2.97, O–F 3.35 | 0.99 | 0.54 | yes |
| whole | whole | −451.3605 | −435.2073 | −0.114 | O–C 1.13 | O–F 2.98, C–F 3.18 | 0.66 | 0.40 | yes |
| whole | whole | −451.3341 | −435.2073 | −0.087 | O–C 1.13 | C–F 3.19, O–F 3.39 | 1.79 | 0.44 | yes |
| whole | whole | −451.3242 | −435.2073 | −0.077 | O–C 1.13 | C–F 3.21, O–F 3.49 | 2.07 | 0.28 | yes |
| whole | whole | −451.3103 | −435.2073 | −0.064 | O–C 1.13 | O–F 3.10, C–F 3.16 | 0.72 | 0.38 | yes |

#### NH₃

| Started | Ended | Energy (eV) | E_slab (eV) | Adsorption energy (eV) | Its bonds (Å) | Closest contacts (Å) | Height (Å) | Face's largest move (Å) | Counts |
| --- | --- | --- | --- | --- | --- | --- | --- | --- | --- |
| whole | whole | −457.3554 | −435.2073 | −1.371 | N–H 1.01, N–H 1.01, N–H 1.02 | H–F 2.16, N–Y 2.49 | −0.27 | 0.69 | yes |
| whole | whole | −457.3528 | −435.2073 | −1.369 | N–H 1.01, N–H 1.02, N–H 1.02 | H–F 2.33, N–Y 2.49 | −0.58 | 0.69 | yes |
| whole | whole | −457.3525 | −435.2073 | −1.368 | N–H 1.01, N–H 1.02, N–H 1.02 | H–F 2.28, N–Y 2.49 | −0.49 | 0.83 | yes |
| whole | whole | −457.3506 | −435.2073 | −1.366 | N–H 1.02, N–H 1.02, N–H 1.02 | H–F 2.21, N–Y 2.49 | −0.29 | 0.86 | yes |
| whole | whole | −457.3334 | −435.2073 | −1.349 | N–H 1.01, N–H 1.01, N–H 1.02 | H–F 2.43, N–Y 2.49 | −0.20 | 0.81 | yes |
| whole | whole | −456.9440 | −435.2073 | −0.960 | N–H 1.01, N–H 1.01, N–H 1.02 | H–F 1.89, N–Se 2.34 | 0.47 | 0.64 | yes |
| whole | whole | −456.9435 | −435.2073 | −0.959 | N–H 1.01, N–H 1.01, N–H 1.02 | H–F 1.91, N–Se 2.34 | 0.33 | 0.55 | yes |
| whole | whole | −456.9402 | −435.2073 | −0.956 | N–H 1.01, N–H 1.01, N–H 1.02 | H–F 1.94, N–Se 2.35 | 0.24 | 0.65 | yes |
| whole | whole | −456.9276 | −435.2073 | −0.943 | N–H 1.01, N–H 1.01, N–H 1.02 | H–F 1.96, N–Se 2.37 | −1.72 | 1.75 | yes |
| whole | whole | −456.8438 | −435.2073 | −0.860 | N–H 1.01, N–H 1.01, N–H 1.01 | N–Se 2.45, H–F 2.50 | 0.15 | 0.91 | yes |
| whole | whole | −456.8306 | −435.2073 | −0.846 | N–H 1.01, N–H 1.01, N–H 1.01 | H–F 2.12, N–Se 2.29 | −1.64 | 1.58 | yes |
| whole | whole | −456.8267 | −435.2073 | −0.843 | N–H 1.01, N–H 1.02, N–H 1.02 | H–F 2.12, N–Se 2.29 | −1.61 | 1.59 | yes, though still falling |
| whole | whole | −456.3565 | −435.2073 | −0.372 | N–H 1.01, N–H 1.01, N–H 1.01 | H–F 2.48, N–F 3.19 | −0.20 | 0.72 | yes |
| whole | whole | −456.0838 | −435.2073 | −0.100 | N–H 1.01, N–H 1.01, N–H 1.01 | H–F 3.59, N–F 4.13 | 3.73 | 0.18 | yes |

For the most strongly bound try, NH₃, E = −457.3554 − (−435.2073) − (−20.7768) = −1.371 eV. The whole search took 14 minutes on a machine with 60 CPU cores.

### The check in DFT

These lowest tries are run as they are in r²SCAN+rVV10, with a dipole correction, a 600 eV cutoff and a 2×1×1 mesh. Forces remain, since DFT relaxes nothing here and the held atoms never moved. For the clean slab VASP printed:

```
       N       E                     dE             d eps       ncg     rms          rms(c)
DAV:   1    -0.610744239439E+03   -0.61074E+03   -0.12962E+01  1950   0.179E+01    0.570E+00
DAV:   2    -0.610594831400E+03    0.14941E+00   -0.16773E+00  2055   0.680E+00    0.449E+00
DAV:   3    -0.610579594564E+03    0.15237E-01   -0.17868E-01  2145   0.160E+00    0.235E+00
DAV:   4    -0.610578012029E+03    0.15825E-02   -0.35127E-02  2070   0.994E-01    0.846E-01
DAV:   5    -0.610573920603E+03    0.40914E-02   -0.91585E-03  2085   0.554E-01    0.174E-01
DAV:   6    -0.610573997760E+03   -0.77157E-04   -0.48718E-03  1995   0.292E-01    0.161E-01
DAV:   7    -0.610573985631E+03    0.12129E-04   -0.85508E-04  2055   0.152E-01    0.511E-02
DAV:   8    -0.610573998328E+03   -0.12697E-04   -0.10794E-04  1140   0.849E-02
   1 F= -.61057400E+03 E0= -.61057400E+03  d E =-.194739E-43

  FREE ENERGIE OF THE ION-ELECTRON SYSTEM (eV)
  ---------------------------------------------------
  free  energy   TOTEN  =      -610.57399833 eV

  energy  without entropy=     -610.57399833  energy(sigma->0) =     -610.57399833

 dipolmoment           0.000000      0.000000     -1.454394 electrons x Angstroem
```

With NH₃:

```
       N       E                     dE             d eps       ncg     rms          rms(c)
DAV:   1    -0.632342303951E+03   -0.63234E+03   -0.13598E+01  1980   0.177E+01    0.568E+00
DAV:   2    -0.632210295526E+03    0.13201E+00   -0.14049E+00  2070   0.579E+00    0.441E+00
DAV:   3    -0.632194973786E+03    0.15322E-01   -0.20099E-01  2100   0.165E+00    0.202E+00
DAV:   4    -0.632194576123E+03    0.39766E-03   -0.40143E-02  2145   0.103E+00    0.765E-01
DAV:   5    -0.632191526783E+03    0.30493E-02   -0.75838E-03  2040   0.477E-01    0.182E-01
DAV:   6    -0.632191557412E+03   -0.30629E-04   -0.36644E-03  1965   0.263E-01    0.139E-01
DAV:   7    -0.632191617871E+03   -0.60459E-04   -0.87326E-04  1965   0.145E-01    0.391E-02
DAV:   8    -0.632191649496E+03   -0.31625E-04   -0.12691E-04  1140   0.642E-02
   1 F= -.63219165E+03 E0= -.63219165E+03  d E =-.351732E-19

  FREE ENERGIE OF THE ION-ELECTRON SYSTEM (eV)
  ---------------------------------------------------
  free  energy   TOTEN  =      -632.19164950 eV

  energy  without entropy=     -632.19164950  energy(sigma->0) =     -632.19164950

 dipolmoment           0.000000      0.000000     -1.702705 electrons x Angstroem

 POSITION                                       TOTAL-FORCE (eV/Angst)
 -----------------------------------------------------------------------------------
      2.64008      3.51327     20.36275        -0.037907     -0.073758     -0.028227
      3.21522      4.52916     21.46153         0.013821      0.025294      0.068231
      4.16421      3.30709     20.93180         0.019957     -0.071609      0.054610
      3.48789      4.00374     20.63667        -0.003837      0.135205     -0.090264
      1.61153      3.61225      7.91642        -0.016224     -0.060083      0.063838
      7.70819      1.15817      7.76125        -0.042622      0.023607      0.114949
      2.00541      5.55837      9.22006        -0.004626     -0.021790      0.083283
      5.84809      2.31249      9.05384        -0.040619      0.162556      0.083477
      8.96693     11.44943      9.01714         0.006414     -0.022689     -0.016559
      3.48367      3.64939      9.49927         0.068829      0.000866      0.095604
      7.64901      7.31532      9.26129         0.051415     -0.133532      0.064034
      7.64401      4.25181      9.66436         0.010015      0.005898      0.096760
      2.53836      8.09169      9.21304        -0.050803     -0.077388      0.068023
      3.73298     11.25629      9.49306         0.025576     -0.039103     -0.011975
      1.47398      2.32753      9.91289         0.047266      0.044721      0.038696
      4.28850      5.78788     10.97057        -0.022786      0.041952      0.143721
      9.20762      6.82148     11.30630        -0.005022      0.056598      0.020505
      1.89819      4.23247     11.21427         0.002899      0.035863      0.166805
      5.00145      8.57944     11.55944        -0.004532     -0.008343      0.044134
      8.49446      9.11615     10.75863         0.026534     -0.012768      0.072809
      6.46030      2.41273     11.68393        -0.037973     -0.042977      0.182731
      4.34945      1.11662     11.90193        -0.014706      0.042946      0.045070
      6.73371      5.29353     11.91426         0.003286      0.021236      0.096937
      4.38028      3.66746     12.24555        -0.030588     -0.129537      0.363446
      6.40760      0.33966     13.00726        -0.109275      0.088209      0.170922
      3.24849      7.59359     13.03281         0.244491      0.086147      0.363509
      6.94545      7.39649     13.07111        -0.053282     -0.156422      0.227928
      3.70112     10.01778     13.15047        -0.067387      0.076102      0.081044
      6.11054     10.02570     13.15515         0.040567      0.062684      0.087908
      8.53347      5.61849     13.41971        -0.067622     -0.040869      0.378874
      5.14983      5.94171     13.61287         0.105892     -0.072591      0.279231
      6.68181      4.18363     14.01552        -0.030283     -0.193542      0.483852
      2.62448      3.39350     14.04735        -0.001560     -0.035632      0.401547
      1.13427      0.95238     14.24236        -0.059739      0.019771      0.332718
      4.33788      0.73525     14.26382        -0.093526     -0.075992      0.284775
      3.00441      5.38811     15.14333        -0.012811     -0.095461      0.418135
      6.98887      6.16413     15.15609        -0.013268     -0.124865      0.583807
      6.81598      2.02472     15.35908         0.112340      0.144479      0.489372
     10.05520     11.22216     15.56743         0.028113      0.043439      0.102617
      4.47663      3.54323     15.59382        -0.009553      0.098665      0.235646
      8.76881      8.43595     15.68768         0.117801     -0.068892      0.275896
      1.10501      4.04440     15.78366        -0.255477     -0.006068      0.210423
      3.69173      8.58092     15.78525        -0.159566     -0.024771      0.286309
      4.80887     11.16589     16.03815        -0.024370      0.038888      0.090624
      2.57875      2.19695     16.13929         0.025269      0.063695      0.204296
      5.16662      5.86023     16.98321         0.213620     -0.028299      0.145225
      2.50168      6.95182     17.28704        -0.012152     -0.162582      0.091136
      2.87954      4.27575     17.29875         0.005687      0.060154      0.312905
      5.88672      9.00942     17.80953         0.021471     -0.086975      0.099787
      9.91925      9.43938     17.75611         0.005328     -0.012785      0.068330
      7.57696      2.52656     17.85776        -0.087742      0.032323      0.224587
      5.92685      0.98966     18.84696        -0.030192      0.086612      0.037466
      7.72231      5.13173     18.15210         0.009901     -0.008176      0.039240
      5.23733      3.64726     18.22739         0.076614     -0.044328      0.148748
      0.40840      1.39323     20.09146        -0.007309      0.069208      0.019246
      4.30333      7.66678     19.24166         0.128746      0.024103      0.004998
      7.63805      7.34832     18.85074        -0.097958      0.107115      0.037647
      4.84765     10.11587     19.76171        -0.010536     -0.029089      0.056394
      7.27216     10.02507     19.53278         0.012763     -0.038170     -0.001096
      1.90303      5.96805     19.53310         0.001054      0.030012      0.003550
      6.07448      5.70573     19.80005         0.035063      0.029483     -0.012063
      8.01598      4.36703     20.40878        -0.047144     -0.067123     -0.028144
      5.79884      1.90300     21.09694         0.018125      0.033866     -0.047613
      7.83431      6.66780     21.12105        -0.005411      0.008814      0.009310
      1.76079      3.94492      9.48553        -0.011348      0.024089     -0.322070
      8.90864      7.76081     10.06898        -0.026255      0.286996     -0.215720
      6.85510      5.79409     13.51069         0.143769      0.387570     -0.968409
      2.77834      3.78806     15.68589        -0.002408     -0.090592     -1.204939
      2.38111      8.37247     16.62315         0.078126      0.337147     -0.767489
      7.82158      5.87578     19.69984        -0.021982     -0.021540     -0.041881
      7.29258      0.89712      9.37172        -0.022775     -0.099116     -0.051775
      5.33236      1.66465     13.17417         0.184773     -0.225981     -0.884238
      4.89031      8.80280     13.22283        -0.070894     -0.172862     -0.494207
      0.68912      0.76623     15.86208         0.034438     -0.192980     -0.728514
      6.68541      2.32417     19.58802         0.043925     -0.033065     -0.304759
      5.98781      8.86926     19.48736        -0.047482      0.001769     -0.175721
      5.52882      4.05273     10.40836        -0.074926     -0.079802     -0.525066
      3.05970      5.37116     12.77131        -0.122549      0.267425     -1.449243
      6.54963      4.20411     16.40244        -0.022158     -0.115912     -0.758113
      4.02853      5.52934     18.74332         0.027300     -0.007445     -0.127580
 -----------------------------------------------------------------------------------
    total drift:                               -0.008124     -0.046588      0.234360
```

For NH₃ alone:

```
  FREE ENERGIE OF THE ION-ELECTRON SYSTEM (eV)
  ---------------------------------------------------
  free  energy   TOTEN  =       -20.19720939 eV

  energy  without entropy=      -20.19720939  energy(sigma->0) =      -20.19720939
```

So E = −632.1916 − (−610.5740) − (−20.1972) = −1.420 eV, against PET-MAD's −1.371. The largest force on the molecule's atoms is 0.16 eV/Å.

With H₂O:

```
       N       E                     dE             d eps       ncg     rms          rms(c)
DAV:   1    -0.627153120336E+03   -0.62715E+03   -0.13501E+01  1950   0.177E+01    0.567E+00
DAV:   2    -0.627021468390E+03    0.13165E+00   -0.13986E+00  2085   0.573E+00    0.442E+00
DAV:   3    -0.627005826848E+03    0.15642E-01   -0.19332E-01  2115   0.162E+00    0.204E+00
DAV:   4    -0.627005395522E+03    0.43133E-03   -0.38338E-02  2100   0.101E+00    0.768E-01
DAV:   5    -0.627002621194E+03    0.27743E-02   -0.73958E-03  2055   0.465E-01    0.179E-01
DAV:   6    -0.627002630736E+03   -0.95425E-05   -0.34144E-03  1950   0.254E-01    0.136E-01
DAV:   7    -0.627002701778E+03   -0.71042E-04   -0.81805E-04  2055   0.141E-01    0.400E-02
DAV:   8    -0.627002725378E+03   -0.23600E-04   -0.13382E-04  1230   0.632E-02
   1 F= -.62700273E+03 E0= -.62700273E+03  d E =-.523844E-12

  FREE ENERGIE OF THE ION-ELECTRON SYSTEM (eV)
  ---------------------------------------------------
  free  energy   TOTEN  =      -627.00272538 eV

  energy  without entropy=     -627.00272538  energy(sigma->0) =     -627.00272538

 dipolmoment           0.000000      0.000000     -1.561210 electrons x Angstroem

 POSITION                                       TOTAL-FORCE (eV/Angst)
 -----------------------------------------------------------------------------------
      2.40395      4.02542     20.63793        -0.022680     -0.011332      0.026096
      3.78907      3.26761     20.77812         0.026480     -0.068743      0.035756
      3.35821      4.07146     20.46203         0.023087      0.071642     -0.052972
      1.61153      3.61225      7.91642        -0.016530     -0.060075      0.065127
      7.70819      1.15817      7.76125        -0.043252      0.023227      0.117647
      2.00541      5.55837      9.22006        -0.005090     -0.023115      0.084092
      5.84809      2.31249      9.05384        -0.041386      0.162564      0.083722
      8.96693     11.44943      9.01714         0.006233     -0.022876     -0.016695
      3.48367      3.64939      9.49927         0.068225      0.000361      0.096919
      7.64901      7.31532      9.26129         0.050956     -0.134040      0.066037
      7.64401      4.25181      9.66436         0.009395      0.005563      0.097313
      2.53836      8.09169      9.21304        -0.051612     -0.078000      0.068825
      3.73298     11.25629      9.49306         0.024530     -0.039092     -0.011984
      1.47398      2.32753      9.91289         0.046956      0.044840      0.038906
      4.28850      5.78788     10.97057        -0.022654      0.041130      0.144273
      9.20762      6.82148     11.30630        -0.006004      0.055747      0.021345
      1.89819      4.23247     11.21427         0.002166      0.035292      0.166272
      5.00145      8.57944     11.55944        -0.004880     -0.009543      0.044621
      8.49446      9.11615     10.75863         0.025914     -0.013797      0.073602
      6.46030      2.41273     11.68393        -0.037805     -0.041765      0.182475
      4.34945      1.11662     11.90193        -0.014741      0.043319      0.045227
      6.73371      5.29353     11.91426         0.003292      0.020616      0.101185
      4.38028      3.66746     12.24555        -0.030746     -0.128739      0.364522
      6.40760      0.33966     13.00726        -0.110196      0.089138      0.170258
      3.24849      7.59359     13.03281         0.243839      0.084655      0.363842
      6.94545      7.39649     13.07111        -0.052794     -0.161622      0.231319
      3.70112     10.01778     13.15047        -0.066884      0.073659      0.081311
      6.11054     10.02570     13.15515         0.039330      0.060242      0.088082
      8.53347      5.61849     13.41971        -0.072931     -0.041797      0.381562
      5.14983      5.94171     13.61287         0.110154     -0.074480      0.281689
      6.68181      4.18363     14.01552        -0.030636     -0.193771      0.497388
      2.62448      3.39350     14.04735        -0.001517     -0.033707      0.401177
      1.13427      0.95238     14.24236        -0.062360      0.018149      0.327712
      4.33788      0.73525     14.26382        -0.091777     -0.073913      0.282559
      3.00441      5.38811     15.14333        -0.010967     -0.105842      0.393043
      6.98887      6.16413     15.15609        -0.014810     -0.135231      0.599053
      6.81598      2.02472     15.35908         0.105479      0.163445      0.476514
     10.05520     11.22216     15.56743         0.021523      0.031393      0.109443
      4.47663      3.54323     15.59382         0.025319      0.096888      0.246174
      8.76881      8.43595     15.68768         0.119718     -0.057756      0.283941
      1.10501      4.04440     15.78366        -0.302980     -0.015199      0.226080
      3.69173      8.58092     15.78525        -0.160653      0.034602      0.292637
      4.80887     11.16589     16.03815        -0.033523      0.042866      0.086485
      2.57875      2.19695     16.13929         0.022915      0.070288      0.191198
      5.16662      5.86023     16.98321         0.160712     -0.068881      0.259076
      2.51456      6.94471     17.26747        -0.017893     -0.180432      0.125006
      2.87954      4.27575     17.29875         0.033260      0.104075      0.270163
      5.87956      9.07392     17.84117         0.011001     -0.106010      0.111791
      9.91127      9.42424     17.76901         0.021376     -0.009300      0.050844
      7.52283      2.48353     17.87757        -0.098287      0.047357      0.289403
      5.72937      1.10658     18.81876        -0.019994      0.065185      0.042285
      7.72965      5.09850     18.16247         0.018432      0.014104      0.066227
      5.22224      3.65542     18.23019         0.071802     -0.070700      0.232700
      7.73481      1.30017     20.22434        -0.007580      0.070081     -0.015996
      4.32696      7.66561     19.25014         0.122381      0.045708     -0.006478
      7.57666      7.33071     18.80704        -0.093349      0.103196      0.029040
      4.85759     10.13264     19.82122         0.025391     -0.063687      0.037553
      7.29209     10.03769     19.56447         0.014014     -0.029913      0.015579
      1.89198      6.04226     19.50596         0.039819      0.014976     -0.006841
      6.08274      5.64784     19.81015         0.022562     -0.004257     -0.021529
      8.10203      4.39883     20.43047        -0.044683     -0.038989     -0.035452
      5.43843      2.12589     20.99182         0.000002      0.051201     -0.076303
      7.81067      6.71307     21.09091        -0.023087      0.011389      0.015630
      1.76079      3.94492      9.48553        -0.011623      0.022794     -0.321760
      8.90864      7.76081     10.06898        -0.026516      0.287244     -0.215677
      6.85510      5.79409     13.51069         0.143165      0.393617     -0.986174
      2.77834      3.78806     15.68589         0.002375     -0.081158     -1.130686
      2.38111      8.37247     16.62315         0.087756      0.319948     -0.819812
      7.81967      5.88792     19.69252        -0.039808     -0.022330     -0.038377
      7.29258      0.89712      9.37172        -0.022939     -0.100175     -0.050914
      5.33236      1.66465     13.17417         0.181995     -0.232435     -0.879849
      4.89031      8.80280     13.22283        -0.072100     -0.168416     -0.492386
      0.68912      0.76623     15.86208         0.057326     -0.172733     -0.699127
      6.55585      2.37877     19.58745         0.026374     -0.028888     -0.369194
      5.99937      8.89335     19.51489        -0.078338     -0.000695     -0.199571
      5.52882      4.05273     10.40836        -0.075917     -0.081889     -0.525778
      3.05970      5.37116     12.77131        -0.123397      0.266518     -1.445494
      6.54963      4.20411     16.40244         0.027697     -0.126487     -0.838146
      4.01794      5.54487     18.75042         0.021970      0.024794     -0.223529
 -----------------------------------------------------------------------------------
    total drift:                                0.028845      0.000049      0.182364
```

For H₂O alone:

```
  FREE ENERGIE OF THE ION-ELECTRON SYSTEM (eV)
  ---------------------------------------------------
  free  energy   TOTEN  =       -15.06444121 eV

  energy  without entropy=      -15.06444121  energy(sigma->0) =      -15.06444121
```

So E = −627.0027 − (−610.5740) − (−15.0644) = −1.364 eV, against PET-MAD's −1.302. The largest force on the molecule's atoms is 0.09 eV/Å.

With CO₂:

```
       N       E                     dE             d eps       ncg     rms          rms(c)
DAV:   1    -0.636590205537E+03   -0.63659E+03   -0.13757E+01  1980   0.186E+01    0.578E+00
DAV:   2    -0.636438233908E+03    0.15197E+00   -0.17516E+00  2070   0.699E+00    0.449E+00
DAV:   3    -0.636423117312E+03    0.15117E-01   -0.20489E-01  2130   0.172E+00    0.221E+00
DAV:   4    -0.636422131612E+03    0.98570E-03   -0.41088E-02  2070   0.105E+00    0.830E-01
DAV:   5    -0.636418170473E+03    0.39611E-02   -0.93092E-03  2040   0.574E-01    0.181E-01
DAV:   6    -0.636418206878E+03   -0.36406E-04   -0.48333E-03  2010   0.303E-01    0.157E-01
DAV:   7    -0.636418216905E+03   -0.10026E-04   -0.93096E-04  2010   0.153E-01    0.529E-02
DAV:   8    -0.636418214415E+03    0.24899E-05   -0.11039E-04  1065   0.852E-02
   1 F= -.63641821E+03 E0= -.63641821E+03  d E =-.241418E-45

  FREE ENERGIE OF THE ION-ELECTRON SYSTEM (eV)
  ---------------------------------------------------
  free  energy   TOTEN  =      -636.41821441 eV

  energy  without entropy=     -636.41821441  energy(sigma->0) =     -636.41821441

 dipolmoment           0.000000      0.000000     -1.630673 electrons x Angstroem

 POSITION                                       TOTAL-FORCE (eV/Angst)
 -----------------------------------------------------------------------------------
      3.00421      3.46055     21.43089         0.028051     -0.004976     -0.115084
      3.68366      3.99985     20.64575         0.065031      0.058957     -0.037012
      2.36858      2.91150     22.21110        -0.118949     -0.101475      0.174748
      1.61153      3.61225      7.91642        -0.016923     -0.062075      0.065408
      7.70819      1.15817      7.76125        -0.042881      0.022350      0.115544
      2.00541      5.55837      9.22006        -0.004475     -0.018841      0.084109
      5.84809      2.31249      9.05384        -0.040138      0.160285      0.085359
      8.96693     11.44943      9.01714         0.005723     -0.024194     -0.015414
      3.48367      3.64939      9.49927         0.069524     -0.000689      0.096673
      7.64901      7.31532      9.26129         0.051634     -0.130873      0.064345
      7.64401      4.25181      9.66436         0.009028      0.004338      0.098004
      2.53836      8.09169      9.21304        -0.051162     -0.074660      0.069857
      3.73298     11.25629      9.49306         0.025837     -0.040765     -0.010643
      1.47398      2.32753      9.91289         0.046058      0.041469      0.042859
      4.28850      5.78788     10.97057        -0.023119      0.044505      0.146472
      9.20762      6.82148     11.30630        -0.004843      0.059506      0.023574
      1.89819      4.23247     11.21427         0.003037      0.034998      0.171416
      5.00145      8.57944     11.55944        -0.004785     -0.006381      0.048803
      8.49446      9.11615     10.75863         0.026252     -0.010829      0.075525
      6.46030      2.41273     11.68393        -0.037645     -0.045050      0.181813
      4.34945      1.11662     11.90193        -0.016079      0.038873      0.044886
      6.73371      5.29353     11.91426         0.002578      0.023671      0.098520
      4.38028      3.66746     12.24555        -0.030906     -0.129152      0.364739
      6.40760      0.33966     13.00726        -0.109212      0.084426      0.172239
      3.24849      7.59359     13.03281         0.245675      0.090877      0.367365
      6.94545      7.39649     13.07111        -0.055047     -0.151874      0.230499
      3.70112     10.01778     13.15047        -0.067008      0.076678      0.083618
      6.11054     10.02570     13.15515         0.039262      0.062295      0.089815
      8.53347      5.61849     13.41971        -0.068023     -0.037098      0.381050
      5.14983      5.94171     13.61287         0.102778     -0.068190      0.284959
      6.68181      4.18363     14.01552        -0.030883     -0.187121      0.479714
      2.62448      3.39350     14.04735         0.002224     -0.034618      0.400899
      1.13427      0.95238     14.24236        -0.056955      0.012637      0.332338
      4.33788      0.73525     14.26382        -0.095266     -0.080836      0.287388
      3.00441      5.38811     15.14333        -0.001645     -0.093119      0.419239
      6.98887      6.16413     15.15609        -0.020026     -0.107840      0.590083
      6.81598      2.02472     15.35908         0.117114      0.114793      0.435936
     10.05520     11.22216     15.56743         0.022481      0.024425      0.105983
      4.47663      3.54323     15.59382        -0.014153      0.105201      0.244627
      8.76881      8.43595     15.68768         0.118236     -0.053820      0.273952
      1.10501      4.04440     15.78366        -0.226547     -0.002675      0.195941
      3.69173      8.58092     15.78525        -0.157311      0.001617      0.313576
      4.80887     11.16589     16.03815        -0.010963      0.015396      0.091864
      2.57875      2.19695     16.13929         0.031135      0.069162      0.204738
      5.16662      5.86023     16.98321         0.123222      0.128840      0.119451
      2.50236      6.94504     17.27652        -0.005872     -0.145583      0.143261
      2.87954      4.27575     17.29875         0.029188      0.101739      0.347025
      5.96402      9.01803     17.81434         0.010401     -0.092432      0.147262
      9.91088      9.43030     17.76279         0.024698      0.014005      0.075956
      7.53325      2.54566     17.83589        -0.095951      0.015026      0.296052
      5.97106      0.92799     18.87774        -0.018127      0.122172      0.061213
      7.73209      5.15286     18.13223         0.019112      0.021465      0.097299
      5.22756      3.67450     18.23428         0.017636     -0.012868      0.183928
      0.50348      1.42763     20.02110        -0.031930      0.073449     -0.010559
      4.32468      7.65811     19.18760         0.149071      0.043243      0.017516
      7.70491      7.34938     18.89129        -0.109967      0.109182      0.039810
      4.87129     10.10001     19.75576         0.005673     -0.016029      0.045149
      7.30382     10.01271     19.58722        -0.011875     -0.037956      0.017765
      1.93827      5.90128     19.54150         0.063642      0.016534      0.007980
      6.08933      5.72212     19.78769         0.025320      0.016833      0.011888
      8.00847      4.32253     20.36747        -0.051310     -0.081079     -0.016074
      5.96736      1.78603     21.15727        -0.015511     -0.008543      0.001370
      7.87265      6.60036     21.13916        -0.001806      0.018802      0.011552
      1.76079      3.94492      9.48553        -0.011717      0.023024     -0.321641
      8.90864      7.76081     10.06898        -0.026322      0.284706     -0.217303
      6.85510      5.79409     13.51069         0.150425      0.370152     -0.975389
      2.77834      3.78806     15.68589        -0.048068     -0.128155     -1.224305
      2.38111      8.37247     16.62315         0.059720      0.238140     -0.772854
      7.84474      5.84973     19.69922        -0.024414     -0.024232     -0.116852
      7.29258      0.89712      9.37172        -0.023637     -0.095617     -0.050506
      5.33236      1.66465     13.17417         0.190944     -0.223594     -0.874020
      4.89031      8.80280     13.22283        -0.070993     -0.168429     -0.502866
      0.68912      0.76623     15.86208        -0.003758     -0.111167     -0.691599
      6.70259      2.28140     19.62033         0.128808     -0.086362     -0.444618
      6.02096      8.86229     19.49348        -0.057816     -0.026131     -0.207280
      5.52882      4.05273     10.40836        -0.074500     -0.082631     -0.524037
      3.05970      5.37116     12.77131        -0.126077      0.257825     -1.455006
      6.54963      4.20411     16.40244         0.053007     -0.284021     -0.719779
      4.05011      5.52440     18.73020         0.052068      0.090383     -0.360116
 -----------------------------------------------------------------------------------
    total drift:                                0.005447     -0.037374      0.225721
```

For CO₂ alone:

```
  FREE ENERGIE OF THE ION-ELECTRON SYSTEM (eV)
  ---------------------------------------------------
  free  energy   TOTEN  =       -25.19075556 eV

  energy  without entropy=      -25.19075556  energy(sigma->0) =      -25.19075556
```

So E = −636.4182 − (−610.5740) − (−25.1908) = −0.653 eV, against PET-MAD's −0.835. The largest force on the molecule's atoms is 0.23 eV/Å.

With H₂O, split:

```
       N       E                     dE             d eps       ncg     rms          rms(c)
DAV:   1    -0.626739123921E+03   -0.62674E+03   -0.13245E+01  1950   0.182E+01    0.571E+00
DAV:   2    -0.626594196069E+03    0.14493E+00   -0.17022E+00  2100   0.681E+00    0.449E+00
DAV:   3    -0.626577620982E+03    0.16575E-01   -0.18997E-01  2070   0.168E+00    0.230E+00
DAV:   4    -0.626576421752E+03    0.11992E-02   -0.37846E-02  2100   0.104E+00    0.855E-01
DAV:   5    -0.626572303224E+03    0.41185E-02   -0.97121E-03  2130   0.553E-01    0.178E-01
DAV:   6    -0.626572441554E+03   -0.13833E-03   -0.49081E-03  1995   0.303E-01    0.160E-01
DAV:   7    -0.626572425674E+03    0.15880E-04   -0.88471E-04  2070   0.153E-01    0.567E-02
DAV:   8    -0.626572454879E+03   -0.29205E-04   -0.92588E-05  1065   0.896E-02
   1 F= -.62657245E+03 E0= -.62657245E+03  d E =-.620632E-18

  FREE ENERGIE OF THE ION-ELECTRON SYSTEM (eV)
  ---------------------------------------------------
  free  energy   TOTEN  =      -626.57245488 eV

  energy  without entropy=     -626.57245488  energy(sigma->0) =     -626.57245488

 dipolmoment           0.000000      0.000000     -1.408157 electrons x Angstroem

 POSITION                                       TOTAL-FORCE (eV/Angst)
 -----------------------------------------------------------------------------------
      8.66698      9.33442     20.17302        -0.063687      0.008250     -0.003400
      3.07213      8.35310     20.10341        -0.015433      0.024632     -0.048825
      7.80127      9.85301     20.05563         0.067059     -0.067007     -0.015519
      1.61153      3.61225      7.91642        -0.016528     -0.060190      0.063707
      7.70819      1.15817      7.76125        -0.043304      0.021110      0.117198
      2.00541      5.55837      9.22006        -0.004815     -0.018406      0.082919
      5.84809      2.31249      9.05384        -0.040254      0.160719      0.084128
      8.96693     11.44943      9.01714         0.005799     -0.024957     -0.014832
      3.48367      3.64939      9.49927         0.069816     -0.000454      0.097166
      7.64901      7.31532      9.26129         0.051725     -0.129980      0.070428
      7.64401      4.25181      9.66436         0.008552      0.005179      0.098088
      2.53836      8.09169      9.21304        -0.051734     -0.074430      0.072850
      3.73298     11.25629      9.49306         0.026315     -0.042249     -0.010498
      1.47398      2.32753      9.91289         0.046150      0.042277      0.040025
      4.28850      5.78788     10.97057        -0.024801      0.046551      0.147690
      9.20762      6.82148     11.30630        -0.004221      0.060972      0.027152
      1.89819      4.23247     11.21427         0.003694      0.037161      0.171124
      5.00145      8.57944     11.55944        -0.005828     -0.007556      0.054044
      8.49446      9.11615     10.75863         0.026150     -0.010655      0.077478
      6.46030      2.41273     11.68393        -0.035740     -0.041617      0.176555
      4.34945      1.11662     11.90193        -0.017066      0.036984      0.041738
      6.73371      5.29353     11.91426         0.002590      0.026673      0.103244
      4.38028      3.66746     12.24555        -0.032197     -0.123120      0.363983
      6.40760      0.33966     13.00726        -0.108759      0.083645      0.171117
      3.24849      7.59359     13.03281         0.241282      0.091911      0.374472
      6.94545      7.39649     13.07111        -0.055354     -0.150334      0.235203
      3.70112     10.01778     13.15047        -0.067789      0.073459      0.086425
      6.11054     10.02570     13.15515         0.034082      0.054113      0.090829
      8.53347      5.61849     13.41971        -0.069272     -0.031692      0.383664
      5.14983      5.94171     13.61287         0.102003     -0.064236      0.289722
      6.68181      4.18363     14.01552        -0.030338     -0.178254      0.484344
      2.62448      3.39350     14.04735         0.010203     -0.022073      0.392344
      1.13427      0.95238     14.24236        -0.059462      0.011043      0.321218
      4.33788      0.73525     14.26382        -0.090177     -0.077947      0.282873
      3.00441      5.38811     15.14333         0.002294     -0.031792      0.415518
      6.98887      6.16413     15.15609        -0.019702     -0.103263      0.593853
      6.81598      2.02472     15.35908         0.093663      0.105481      0.384416
     10.05520     11.22216     15.56743         0.002774     -0.002087      0.098474
      4.47663      3.54323     15.59382         0.040319      0.108370      0.278127
      8.76881      8.43595     15.68768         0.164870     -0.108686      0.313056
      1.10501      4.04440     15.78366        -0.249337      0.018058      0.153840
      3.69173      8.58092     15.78525        -0.207214     -0.059742      0.393790
      4.80887     11.16589     16.03815        -0.025264      0.014795      0.080713
      2.57875      2.19695     16.13929         0.026094      0.056612      0.174083
      5.16662      5.86023     16.98321         0.134335      0.290369     -0.064605
      2.49951      6.95693     17.30962         0.003393     -0.140605      0.125691
      2.87954      4.27575     17.29875         0.084379      0.143796      0.243954
      6.21948      9.13747     18.14846         0.023051     -0.077412      0.126881
      9.90312      9.43787     17.75838         0.030745     -0.008042      0.084985
      7.52419      2.57555     17.79987        -0.081263     -0.024883      0.221430
      6.19656      0.68069     18.69029        -0.019679      0.085756      0.075833
      7.73466      5.17384     18.11605         0.009230      0.014623      0.080407
      5.21391      3.70637     18.32320         0.046487      0.066125      0.078196
      0.68223      1.37276     19.83667        -0.050614      0.055640     -0.011829
      4.12132      7.61708     19.42422        -0.046371     -0.000698      0.017414
      7.89558      7.30387     19.01561        -0.020909      0.108077      0.032326
      2.40807      8.84773     20.62050         0.027706     -0.031024     -0.003241
      5.38905     10.18323     20.20011        -0.021343     -0.051020      0.021284
      1.96509      5.63439     19.61420        -0.000892      0.034080     -0.021681
      6.09500      5.80225     19.75915         0.052554      0.058060      0.001426
      7.82701      4.17872     20.31042        -0.035598     -0.042765     -0.018218
      6.19327      1.32008     21.05835         0.029115     -0.033652     -0.046528
      7.91761      6.42102     21.20044        -0.013664      0.013510     -0.032183
      1.76079      3.94492      9.48553        -0.011697      0.019582     -0.321818
      8.90864      7.76081     10.06898        -0.026567      0.284262     -0.221928
      6.85510      5.79409     13.51069         0.154115      0.352304     -0.989049
      2.77834      3.78806     15.68589        -0.092083     -0.159854     -1.033326
      2.38111      8.37247     16.62315         0.031435      0.307438     -0.870515
      7.85401      5.73186     19.73001        -0.000170     -0.023371     -0.044536
      7.29258      0.89712      9.37172        -0.024138     -0.094009     -0.048937
      5.33236      1.66465     13.17417         0.190395     -0.230712     -0.853193
      4.89031      8.80280     13.22283        -0.054353     -0.146901     -0.517406
      0.68912      0.76623     15.86208         0.048020     -0.092757     -0.651975
      6.76880      2.04180     19.55962         0.094118     -0.008759     -0.310065
      6.44205      8.88230     19.82314         0.036268      0.034547     -0.165574
      5.52882      4.05273     10.40836        -0.074342     -0.089750     -0.523870
      3.05970      5.37116     12.77131        -0.128134      0.237064     -1.464922
      6.54963      4.20411     16.40244        -0.019390     -0.384874     -0.499636
      4.05981      5.56792     18.71670         0.038703     -0.121418     -0.189315
 -----------------------------------------------------------------------------------
    total drift:                                0.007855     -0.003979      0.214934
```

So E = −626.5725 − (−610.5740) − (−15.0644) = −0.934 eV, against PET-MAD's −0.819. The largest force on the molecule's atoms is 0.10 eV/Å.

### Result

| Molecule | PET-MAD (eV) | DFT at that geometry, where checked (eV) | Closest contacts (Å) |
| --- | --- | --- | --- |
| NH₃ | −1.37 | −1.42 | H–F 2.16, N–Y 2.49 |
| H₂O | −1.30 | −1.36 | H–F 1.98, O–Y 2.35 |
| CO₂ | −0.83 | −0.65 | O–Y 2.48, C–F 2.96 |
| H₂O, split | −0.82 | −0.93 | H–F 0.98, O–Se 1.69 |
| CO | −0.51 |  | C–Y 2.77, O–F 3.22 |

DFT differs from PET-MAD by −0.05, −0.06, +0.18 and −0.12 eV. The largest in size, 0.18 eV, is taken as PET-MAD's error bar for the molecules that were checked.

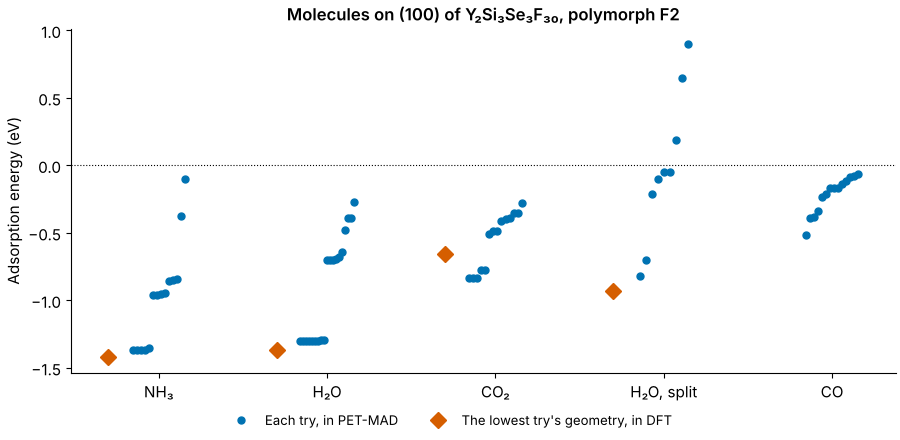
The adsorption energy at the end of each try that counts. Below zero the molecule is bound.

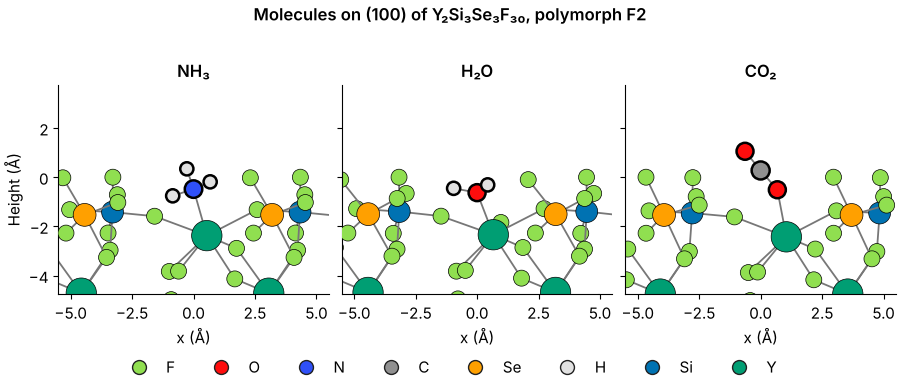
The geometries of the most strongly bound molecules in PET-MAD, seen along y, with a slice of the slab 7.2 Å deep. The molecule's atoms have heavy outlines and are drawn in front, and heights are from the face's outermost atom, which can lie outside the slice.

### Limits

These are static energies at 0 K for one molecule in each cell, with no zero-point energy or entropy. No barrier to splitting was calculated, and a search from random starts can miss the lowest site. Molecules with a spin, such as O₂, were left out, as PET-MAD has none. CO₂ was only started straight, and its lowest try stayed nearly so. Bent and bonded to the face, it might bind far more strongly. Under H₂O an atom of the face moves 1.1 Å. Under H₂O, split, an atom of the face moves 3.0 Å.

## Native point defects in polymorph F2 of Y₂Si₃Se₃F₃₀

### The set-up

The host is state F2-1, which belongs to polymorph F2. Its space group is P1, with 38 atoms in its smallest cell.

Each defect is put in a supercell of 114 atoms, whose edges are 10.56, 12.02 and 13.31 Å and whose angles are 94.9°, 79.8° and 77.9°. A defect lies 10.56 Å from its nearest image. The supercell's vectors are the rows (1, 1, 0), (0, 0, 1) and (2, −1, 0) in the small cell's. The cell is held at the perfect crystal's size and shape, as suits a dilute defect, and all the atoms move, with no symmetry imposed.

The energies are from VASP in r²SCAN+rVV10, with plane waves to 420 eV and lighter PAW datasets than the crystal's own relaxation had, as is usual for supercells. The supercell has one k-point, (0.230, −0.230, 0.208), chosen so that the waves of the shortest lattice vectors are small there, which is meant to average a defect level's dispersion. A second point, (0.188, 0.478, 0.167), is used to measure the error of that choice. VASP's output for the small cell, with these settings, ended as follows.

```
       N       E                     dE             d eps       ncg     rms          rms(c)
...
DAV:   6    -0.306608750495E+03   -0.35192E-04   -0.16096E-03  5620   0.132E-01    0.165E-01
DAV:   7    -0.306608478652E+03    0.27184E-03   -0.23295E-04  5550   0.769E-02    0.484E-02
DAV:   8    -0.306608272590E+03    0.20606E-03   -0.13339E-04  5030   0.943E-02    0.509E-02
DAV:   9    -0.306608202418E+03    0.70172E-04   -0.15580E-04  5130   0.759E-02    0.267E-02
DAV:  10    -0.306608149034E+03    0.53384E-04   -0.39628E-05  3640   0.222E-02    0.111E-02
DAV:  11    -0.306608213504E+03   -0.64470E-04   -0.12173E-05  3230   0.238E-02    0.708E-03
DAV:  12    -0.306608242747E+03   -0.29243E-04   -0.79334E-06  3310   0.149E-02    0.481E-03
DAV:  13    -0.306608254247E+03   -0.11500E-04   -0.33896E-06  2960   0.667E-03
   1 F= -.30660825E+03 E0= -.30660825E+03  d E =-.301232E-12

  free  energy   TOTEN  =      -306.60825425 eV
  energy  without entropy=     -306.60825425  energy(sigma->0) =     -306.60825425
```

The perfect supercell's runs took 11 min of wall time on 60 CPU cores. VASP's last iterations for it, and its energy in eV, were these.

```
       N       E                     dE             d eps       ncg     rms          rms(c)
DAV:   1    -0.919924405152E+03   -0.91992E+03   -0.14125E+00   810   0.279E+00    0.118E+00
DAV:   2    -0.919905606961E+03    0.18798E-01   -0.78872E-02   840   0.602E-01    0.654E-01
DAV:   3    -0.919894223647E+03    0.11383E-01   -0.27897E-02   825   0.525E-01    0.158E-01
DAV:   4    -0.919894782575E+03   -0.55893E-03   -0.90669E-03   840   0.192E-01    0.122E-01
DAV:   5    -0.919894600198E+03    0.18238E-03   -0.14780E-03   780   0.105E-01
   1 F= -.91989460E+03 E0= -.91989460E+03  d E =-.316201E-30

  free  energy   TOTEN  =      -919.89460020 eV
  energy  without entropy=     -919.89460020  energy(sigma->0) =     -919.89460020
```

With the second sampling of k, which measures the error of the first, it gave this.

```
   1 F= -.91998172E+03 E0= -.91998172E+03  d E =-.228627E-45
```

Its levels round the gap, in eV, were these.

```
 k-point     1 :       0.2300   -0.2300    0.2080
  band No.  band energies     occupation
    388      -2.8002      2.00000
    389      -2.7790      2.00000
    390      -2.7706      2.00000
    391      -2.4260      2.00000
    392      -2.4171      2.00000
    393      -2.4087      2.00000
    394       3.0605      0.00000
    395       3.0980      0.00000
    396       3.1089      0.00000
    397       3.1180      0.00000
    398       3.1833      0.00000
    399       3.1924      0.00000
```

It printed this electrostatic potential at each atom, as an electron's energy in eV. Its atoms are F 1 to 90, Si 91 to 99, Se 100 to 108 and Y 109 to 114.

```
       1 -83.0572       2 -83.5328       3 -83.9049       4 -83.5949       5 -84.9502
       6 -83.7795       7 -85.0837       8 -83.4211       9 -85.1750      10 -84.9580
      11 -83.4600      12 -84.4057      13 -83.2447      14 -83.8122      15 -84.4131
      16 -85.0197      17 -84.7503      18 -82.2120      19 -84.7763      20 -84.2855
      21 -83.8874      22 -83.8396      23 -83.8740      24 -83.8610      25 -82.8782
      26 -83.5689      27 -83.2698      28 -84.2170      29 -83.4138      30 -84.7452
      31 -83.0703      32 -83.5332      33 -83.9199      34 -83.6011      35 -84.9494
      36 -83.7781      37 -85.0962      38 -83.4117      39 -85.1749      40 -84.9724
      41 -83.4655      42 -84.4038      43 -83.2433      44 -83.8141      45 -84.4126
      46 -85.0245      47 -84.7570      48 -82.2112      49 -84.7899      50 -84.2945
      51 -83.8736      52 -83.8439      53 -83.8766      54 -83.8689      55 -82.8709
      56 -83.5621      57 -83.2785      58 -84.2287      59 -83.4143      60 -84.7511
      61 -83.0796      62 -83.5343      63 -83.9136      64 -83.5985      65 -84.9515
      66 -83.7771      67 -85.0902      68 -83.4189      69 -85.1721      70 -84.9618
      71 -83.4693      72 -84.4048      73 -83.2314      74 -83.8169      75 -84.4237
      76 -85.0325      77 -84.7762      78 -82.2209      79 -84.7943      80 -84.2791
      81 -83.8731      82 -83.8395      83 -83.8740      84 -83.8578      85 -82.8794
      86 -83.5744      87 -83.2730      88 -84.2253      89 -83.4154      90 -84.7450
      91 -92.8094      92 -92.8771      93 -93.2831      94 -92.8087      95 -92.8776
      96 -93.2832      97 -92.8095      98 -92.8840      99 -93.2883     100 -66.5707
     101 -66.3105     102 -66.6531     103 -66.5832     104 -66.3213     105 -66.6566
     106 -66.5768     107 -66.3262     108 -66.6494     109 -43.3612     110 -43.4657
     111 -43.3705     112 -43.4675     113 -43.3710     114 -43.4728
```

With these settings the largest force in the small cell was 0.409 eV/Å, so its atoms were relaxed again, which left 0.015 eV/Å on a 4×3×2 mesh. All the work on the small cell took 8 min of wall time on 60 CPU cores. The perfect supercell's energy is −919.8946 eV, or −8.0693 eV per atom, against −306.6083/38 = −8.0686 from the small cell on that mesh. Defects are compared with the perfect supercell, and the second sampling shows how much of that difference cancels.

A defect's formation energy is

E_f = E_defect − E_perfect + E_corr − Σ n_i μ_i + q (E_v + E_F),

where n_i atoms of element i are added from a reservoir at the chemical potential μ_i, q is the defect's charge, E_v is the top of the valence band, E_F is the Fermi level above it, and E_corr removes what the charge owes to the cell's finite size. The sections that follow find each term.

### The band edges and the screening

These are the small cell's levels, in eV, at the k-points that hold the valence band's top and the conduction band's bottom.

```
 k-point     1 :       0.0000    0.0000    0.0000
  band No.  band energies     occupation
    128      -2.9619      2.00000
    129      -2.9237      2.00000
    130      -2.7810      2.00000
    131      -2.4169      2.00000
    132       3.1328      0.00000
    133       3.2245      0.00000
    134       3.2976      0.00000

 k-point     3 :       0.5000    0.0000    0.0000
  band No.  band energies     occupation
    129      -2.9359      2.00000
    130      -2.7580      2.00000
    131      -2.4322      2.00000
    132       3.0637      0.00000
    133       3.1023      0.00000
    134       3.3648      0.00000
    135       4.0970      0.00000
```

In the small cell the valence band's top is at −2.417 eV and the conduction band's bottom at 3.064 eV, from the cell's mean electrostatic potential. That is a gap of 5.48 eV, against 5.53 eV with the fuller PAW datasets and cutoff of the crystal's own relaxation.

A semilocal gap is too narrow, and it's mostly the edges that are wrong, while a localised level stays nearly put against the mean potential. So the edges were also calculated in HSE06, at the same geometry, and both functionals were given the same 2×2×1 mesh. Together the two took 4 min of wall time on 60 CPU cores.

r²SCAN+rVV10 gave these levels at the two edges.

```
 k-point     1 :       0.0000    0.0000    0.0000
  band No.  band energies     occupation
    128      -2.9726      2.00000
    129      -2.9505      2.00000
    130      -2.8017      2.00000
    131      -2.4484      2.00000
    132       3.0328      0.00000
    133       3.1433      0.00000
    134       3.3022      0.00000

 k-point     2 :       0.5000    0.0000    0.0000
  band No.  band energies     occupation
    129      -2.9389      2.00000
    130      -2.7800      2.00000
    131      -2.4584      2.00000
    132       2.9470      0.00000
    133       3.1774      0.00000
    134       3.2378      0.00000
    135       4.0743      0.00000
```

HSE06 gave these levels at the two edges.

```
 k-point     1 :       0.0000    0.0000    0.0000
  band No.  band energies     occupation
    128      -4.0698      2.00000
    129      -3.8665      2.00000
    130      -3.7059      2.00000
    131      -3.2288      2.00000
    132       3.5135      0.00000
    133       3.6095      0.00000
    134       3.7934      0.00000

 k-point     2 :       0.5000    0.0000    0.0000
  band No.  band energies     occupation
    129      -3.7901      2.00000
    130      -3.6232      2.00000
    131      -3.2701      2.00000
    132       3.4153      0.00000
    133       3.6519      0.00000
    134       3.7108      0.00000
    135       4.5305      0.00000
```

| Edge on that mesh | r²SCAN+rVV10 (eV) | HSE06 (eV) | Shift (eV) |
|---|---|---|---|
| Valence top | −2.448 | −3.229 | −0.780 |
| Conduction bottom | 2.947 | 3.415 | +0.468 |

With those shifts E_v = −2.417 + (−0.780) = −3.197 eV, and the gap is 3.064 + (0.468) − (−3.197) = 6.73 eV. All Fermi levels and transition levels below are measured from this E_v. The defects' own energies stay those of r²SCAN+rVV10. Spin–orbit coupling is left out.

A charged defect is screened by both the electrons and the relaxed ions, so its correction needs the static permittivity.

The tensor is the one that DFT gave for this polymorph's dielectric response, and its principal values are 4.1, 4.8 and 5.3.

| Static permittivity | x | y | z |
|---|---|---|---|
| x | 4.67 | 0.10 | −0.45 |
| y | 0.10 | 5.08 | −0.27 |
| z | −0.45 | −0.27 | 4.50 |

### The chemical potentials

The potentials must add up to the crystal's energy, and mustn't be so high that another phase would grow instead. From the competing phases that the structure search had relaxed in its learned potential, those that bound this region were picked, with the pure elements, and calculated with the supercells' settings. Each takes the form that that potential puts lowest at 0 K, or a nearly equal one, so molecular elements are solids or lone molecules with no thermal energy. A phase whose cell had already been relaxed in DFT, for the crystal's stability, keeps that cell, and only its atoms move.

VASP's last line for each phase is this, with the cell that it's for.

```
F4              1 F= -.11426469E+02 E0= -.11426469E+02  d E =-.148604E-58
Y2              1 F= -.40089948E+02 E0= -.40082093E+02  d E =-.157094E-01
F16Se4          1 F= -.13776822E+03 E0= -.13776822E+03  d E =-.819024E-43
Si1F4           1 F= -.36670177E+02 E0= -.36670177E+02  d E =-.100669E-19
F12Y4           1 F= -.18673643E+03 E0= -.18673643E+03  d E =-.747830E-50
Se3             1 F= -.42476266E+02 E0= -.42476266E+02  d E =-.316101E-14
Si2             1 F= -.17405182E+02 E0= -.17405182E+02  d E =-.170225E-09
Se4F24          1 F= -.17319391E+03 E0= -.17319391E+03  d E =-.467088E-20
F28Si4Y4        1 F= -.33512532E+03 E0= -.33512532E+03  d E =-.163140E-62
```

A phase's energy is its E0 over its atoms, and its formation energy is that less the pure elements' in the same proportions. For the crystal that is −8.0686 − (0.0526 × (−20.0410) + 0.0789 × (−8.7026) + 0.0789 × (−14.1588) + 0.7895 × (−2.8566)) = −2.954 eV per atom.

| Phase | Space group | Energy (eV/atom) | Formation energy (eV/atom) | In the learned potential | Source |
|---|---|---|---|---|---|
| F | C2/c | −2.8566 | 0.000 | 0.000 | DFT |
| Y | P6_3/mmc | −20.0410 | 0.000 | 0.000 | DFT |
| SeF₄ | P2_12_12_1 | −6.8884 | −1.771 | −1.703 | DFT |
| SiF₄ | I-43m | −7.3340 | −3.308 | −3.398 | DFT |
| YF₃ | Pnma | −11.6710 | −4.518 | −4.463 | DFT |
| Se | P3_221 | −14.1588 | 0.000 | 0.000 | DFT |
| Si | Fd-3m | −8.7026 | 0.000 | 0.000 | DFT |
| SeF₆ | Pnma | −6.1855 | −1.714 | −1.689 | DFT |
| YSiF₇ | P2_1/c | −9.3090 | −3.893 | −3.899 | DFT |
| Y₂Si₃Se₃F₃₀ | P1 | −8.0686 | −2.954 |  | DFT |

With these settings the crystal lies 25 meV per atom above a mixture of SeF₄, SiF₄ and YSiF₇, so no chemical potentials make it stable. A choice has to be made, and the one made here is to raise every other phase by those 25 meV per atom. The crystal then just touches that mixture, and the potentials can move only as far as the mixture's own can. This describes a metastable crystal that is kept from splitting, and a potential can exceed its pure element's by that much.

Writing Δμ for a potential less the pure element's, the crystal requires 0.0526 Δμ(Y) + 0.0789 Δμ(Si) + 0.0789 Δμ(Se) + 0.7895 Δμ(F) = −2.954 eV. The region's corners are these, in eV.

| Δμ(Y) | Δμ(Si) | Δμ(Se) | Δμ(F) | Phases that it touches |
|---|---|---|---|---|
| −13.76 | −10.23 | −2.55 | −1.55 | SeF₄, SiF₄, SeF₆, YSiF₇ |
| −11.83 | −7.66 | 0.03 | −2.19 | SeF₄, SiF₄, Se, YSiF₇ |

Two conditions are followed in full, each the mean of the corners at one extreme. F-rich, where the crystal touches SeF₄, SiF₄, SeF₆ and YSiF₇, has Δμ = −13.76 eV for Y, −10.23 eV for Si, −2.55 eV for Se and −1.55 eV for F. F-poor, where the crystal touches SeF₄, SiF₄, Se and YSiF₇, has Δμ = −11.83 eV for Y, −7.66 eV for Si, 0.03 eV for Se and −2.19 eV for F.

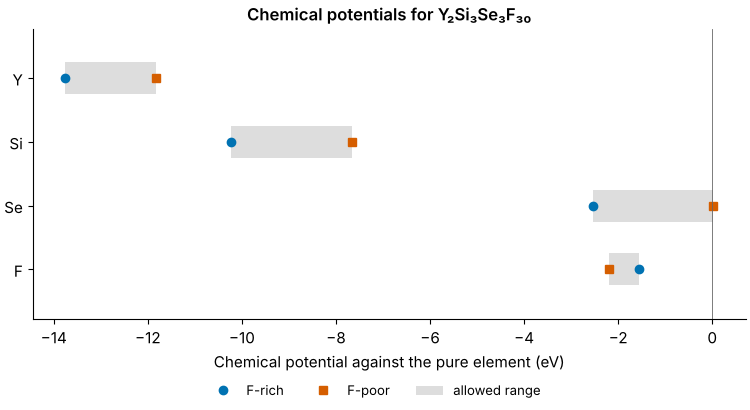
The range over which each element's chemical potential can vary, and its values under the two conditions that are used. The ranges aren't independent, since the potentials must add up to the crystal's own energy.

### Choosing each defect's site

The small cell has 38 distinct sites, and the widest corners of the atoms' Voronoi cells give 8 distinct voids. Its vectors are (6.129, −0.016, −0.007), (1.298, 7.517, 0.002) and (0.725, 2.837, 11.662) Å.

| Site | Fractional coordinates | In the small cell | Nearest atom (Å) |
|---|---|---|---|
| Y1 | 0.471 0.032 0.446 | 1 |  |
| Y2 | 0.072 0.449 0.340 | 1 |  |
| Si1 | 0.593 0.500 0.481 | 1 |  |
| Si2 | 0.953 0.984 0.306 | 1 |  |
| Si3 | 0.109 0.761 0.697 | 1 |  |
| Se1 | 0.983 0.806 0.047 | 1 |  |
| Se2 | 0.538 0.443 0.128 | 1 |  |
| Se3 | 0.546 0.150 0.740 | 1 |  |
| F1 | 0.299 0.601 0.199 | 1 |  |
| F2 | 0.682 0.012 0.275 | 1 |  |
| F3 | 0.718 0.320 0.046 | 1 |  |
| F4 | 0.677 0.519 0.342 | 1 |  |
| F5 | 0.215 0.806 0.574 | 1 |  |
| F6 | 0.326 0.533 0.442 | 1 |  |
| F7 | 0.715 0.893 0.065 | 1 |  |
| F8 | 0.866 0.469 0.510 | 1 |  |
| F9 | 0.269 0.208 0.723 | 1 |  |
| F10 | 0.934 0.696 0.943 | 1 |  |
| F11 | 0.029 0.000 0.169 | 1 |  |
| F12 | 0.954 0.617 0.704 | 1 |  |
| F13 | 0.514 0.978 0.636 | 1 |  |
| F14 | 0.970 0.754 0.328 | 1 |  |
| F15 | 0.293 0.689 0.788 | 1 |  |
| F16 | 0.534 0.955 0.844 | 1 |  |
| F17 | 0.323 0.364 0.082 | 1 |  |
| F18 | 0.168 0.201 0.481 | 1 |  |
| F19 | 0.510 0.631 0.015 | 1 |  |
| F20 | 0.535 0.271 0.845 | 1 |  |
| F21 | 0.220 0.951 0.345 | 1 |  |
| F22 | 0.610 0.269 0.494 | 1 |  |
| F23 | 0.578 0.728 0.466 | 1 |  |
| F24 | 0.938 0.217 0.285 | 1 |  |
| F25 | 0.384 0.273 0.301 | 1 |  |
| F26 | 0.864 0.973 0.444 | 1 |  |
| F27 | 0.899 0.578 0.155 | 1 |  |
| F28 | 0.012 0.000 0.938 | 1 |  |
| F29 | 0.521 0.468 0.619 | 1 |  |
| F30 | 0.970 0.944 0.717 | 1 |  |
| void 1 | 0.077 0.357 0.901 | 1 | 2.74 |
| void 2 | 0.347 0.082 0.009 | 1 | 2.5 |
| void 3 | 0.916 0.337 0.858 | 1 | 2.49 |
| void 4 | 0.867 0.310 0.715 | 1 | 2.46 |
| void 5 | 0.663 0.551 0.843 | 1 | 2.39 |
| void 6 | 0.329 0.909 0.053 | 1 | 2.36 |
| void 7 | 0.400 0.044 0.144 | 1 | 2.35 |
| void 8 | 0.402 0.884 0.182 | 1 | 2.31 |

Every vacancy, interstitial and antisite was first relaxed, shaken and neutral, in the potential PET-MAD, with the far atoms held, and the lowest site of each kind went on to DFT. Cations and anions were put on one another's sites only where their electronegativities are close. Such a potential knows no charge states, so a charged defect may prefer another site. The table gives the energy that it returned for each, in eV, with a star where the relaxation hadn't ended. The perfect supercell's was −653.497.

| Defect | Sites | Chosen |
|---|---|---|
| Y vacancy | Y1 −629.549; Y2 −630.026 | Y2 |
| Y interstitial | void 1 −664.669; void 2 −664.862*; void 3 −663.869*; void 4 −665.806*; void 5 −665.012*; void 6 −664.730*; void 7 −665.102*; void 8 −666.402* | void 8 |
| Y-on-Si antisite | Si1 −652.852; Si2 −653.014; Si3 −652.708 | Si2 |
| Y-on-Se antisite | Se1 −662.851*; Se2 −662.461; Se3 −661.970* | Se1 |
| Si vacancy | Si1 −628.284*; Si2 −629.716*; Si3 −630.754* | Si3 |
| Si interstitial | void 1 −658.582; void 2 −659.212*; void 3 −656.110*; void 4 −658.864; void 5 −659.481*; void 6 −660.298*; void 7 −659.271*; void 8 −658.854* | void 6 |
| Si-on-Y antisite | Y1 −648.737*; Y2 −648.361* | Y1 |
| Si-on-Se antisite | Se1 −662.779*; Se2 −662.713; Se3 −662.794 | Se3 |
| Se vacancy | Se1 −641.290*; Se2 −639.223*; Se3 −640.050* | Se1 |
| Se interstitial | void 1 −654.155*; void 2 −654.232; void 3 −654.269*; void 4 −655.359*; void 5 −653.795*; void 6 −654.264*; void 7 −654.177*; void 8 −653.649 | void 4 |
| Se-on-Y antisite | Y1 −639.512; Y2 −638.839 | Y1 |
| Se-on-Si antisite | Si1 −641.888; Si2 −642.098; Si3 −643.516* | Si3 |
| F vacancy | F1 −648.783; F2 −647.926; F3 −648.656*; F4 −647.914*; F5 −647.529*; F6 −647.496; F7 −647.837; F8 −647.956; F9 −647.814; F10 −647.650; F11 −647.656; F12 −647.995*; F13 −648.018; F14 −647.503; F15 −647.567*; F16 −647.683; F17 −647.602; F18 −648.291; F19 −647.581; F20 −647.854; F21 −647.363; F22 −647.703; F23 −647.324; F24 −647.669*; F25 −648.763*; F26 −647.906; F27 −648.663*; F28 −648.470; F29 −647.586; F30 −646.988 | F1 |
| F interstitial | void 1 −654.424; void 2 −656.350; void 3 −654.651*; void 4 −656.367*; void 5 −654.491*; void 6 −656.345; void 7 −656.324*; void 8 −656.315* | void 4 |

Together these 86 relaxations took 5 min of wall time on 60 CPU cores.

### How a charged supercell is read

A charged supercell has a neutralising background, and its charge meets its own images. The correction is that of Kumagai and Oba: the energy of a point charge's lattice in the permittivity above is taken away, and so is q times the constant by which the potential at the far atoms differs from that point charge's. The scatter about that constant, to which strain, shifted layers and any carrier held far from the defect also add, goes into the error bar. One thing is added to their method. A host atom whose potential misses the far atoms' median by over 1.5 V, and five times their median miss, has usually changed its charge or its bonds. So it and its nearest neighbours aren't counted among the far atoms.

Each defect's orbitals are measured from the perfect supercell's highest filled level, −2.409 eV, after aligning the two cells' mean potentials. Those well inside its gap, which ends at 5.47 eV on this scale, are listed, with the last filled and first empty ones. That highest level isn't E_v, since the supercell's one k-point misses the true band edges. In the same functional those lie at −0.01 and 5.47 eV on this scale. Atoms are numbered as in each supercell.

An orbital spans 1/Σw² atoms, where w are its shares in the atoms' spheres. The perfect supercell's highest filled and lowest empty orbitals span 13 and 16.9. A carrier counts as gone to a band if its orbital spans over 40% as many atoms as that band's, and lies no more than 0.35 eV into the gap from it. If the orbital closely resembles the band's own, twice that depth is allowed. An orbital that spans at most 12 atoms, and is centred within 3.2 Å of the defect, always counts as the defect's own. So does one that is mostly on a single ion, or whose band's edge is itself a level of single ions.

### The defects, one by one

Each energy's error bar adds these in quadrature, in this order: its change with the second sampling of k, the charge times the scatter of the far atoms' potentials, and the energy that the optimiser still expected to gain, or that of the last three steps where a large force was left. The sum goes up to the next 0.01 eV, unless it's within 0.003 eV of the one below, and is never under 0.01 eV. In VASP's lines F is the free energy and E0 the energy without smearing, which is the one used, and the count of steps starts again whenever the program did. Each defect's first charges were guessed from its ions' nominal charges or valence electrons, and go up to three steps towards neutral or just past it. The cheaper defects at least got a further charge where the last had a half-filled level or lost a carrier to a band, and some a second start where two charges had relaxed to different structures. Where a cation can lose or gain a lone pair, a charge two away from the nominal one was also started that way, though its carriers may have ended elsewhere, as its orbitals show. A transition level's error bar is found in the same way, from the difference of its two states' changes with k and from their other parts, over the change of charge.

The nominal charges, +3 for Y, +4 for Si, +4 for Se and −1 for F, balance the formula and choose the charges and dopants that are tried. They needn't be the ions' real ones.

#### The Y vacancy, on site Y2

##### Charge +1, started with one Se oxidised by two

VASP printed this energy after each step of the relaxation, in eV, and then these last iterations.

```
   1 F= -.87727392E+03 E0= -.87727392E+03  d E =-.231365E-26
   1 F= -.87992618E+03 E0= -.87992618E+03  d E =-.879926E+03
   2 F= -.88001185E+03 E0= -.88001185E+03  d E =-.880012E+03
   3 F= -.88044195E+03 E0= -.88044195E+03  d E =-.880442E+03
   4 F= -.88045218E+03 E0= -.88045218E+03  d E =-.880452E+03
   5 F= -.88095270E+03 E0= -.88095270E+03  d E =-.880953E+03
   6 F= -.88081691E+03 E0= -.88081691E+03  d E =-.880817E+03
   7 F= -.88125030E+03 E0= -.88125030E+03  d E =-.881250E+03
   8 F= -.88117880E+03 E0= -.88117880E+03  d E =-.881179E+03
   9 F= -.88134002E+03 E0= -.88134002E+03  d E =-.881340E+03
  10 F= -.88136436E+03 E0= -.88136436E+03  d E =-.881364E+03
  11 F= -.88141334E+03 E0= -.88141334E+03  d E =-.881413E+03
  12 F= -.88142448E+03 E0= -.88142448E+03  d E =-.881424E+03
  13 F= -.88147345E+03 E0= -.88147345E+03  d E =-.881473E+03
  14 F= -.88149049E+03 E0= -.88149049E+03  d E =-.881490E+03
  15 F= -.88153236E+03 E0= -.88153236E+03  d E =-.881532E+03
  16 F= -.88154987E+03 E0= -.88154987E+03  d E =-.881550E+03
  17 F= -.88159276E+03 E0= -.88159276E+03  d E =-.881593E+03
  18 F= -.88160801E+03 E0= -.88160801E+03  d E =-.881608E+03
  19 F= -.88164802E+03 E0= -.88164802E+03  d E =-.881648E+03
  20 F= -.88166294E+03 E0= -.88166294E+03  d E =-.881663E+03
  21 F= -.88158863E+03 E0= -.88158863E+03  d E =-.881589E+03
  22 F= -.88165469E+03 E0= -.88165469E+03  d E =-.881655E+03
  23 F= -.88170679E+03 E0= -.88170679E+03  d E =-.881707E+03
  24 F= -.88171209E+03 E0= -.88171209E+03  d E =-.881712E+03
  25 F= -.88174219E+03 E0= -.88174219E+03  d E =-.881742E+03
  26 F= -.88174958E+03 E0= -.88174958E+03  d E =-.881750E+03
  27 F= -.88176353E+03 E0= -.88176353E+03  d E =-.881764E+03
  28 F= -.88176931E+03 E0= -.88176931E+03  d E =-.881769E+03
  29 F= -.88177937E+03 E0= -.88177937E+03  d E =-.881779E+03
  30 F= -.88178509E+03 E0= -.88178509E+03  d E =-.881785E+03
  31 F= -.88179618E+03 E0= -.88179618E+03  d E =-.881796E+03
  32 F= -.88180179E+03 E0= -.88180179E+03  d E =-.881802E+03
  33 F= -.88180786E+03 E0= -.88180786E+03  d E =-.881808E+03
  34 F= -.88181605E+03 E0= -.88181605E+03  d E =-.881816E+03
  35 F= -.88182810E+03 E0= -.88182810E+03  d E =-.881828E+03
  36 F= -.88183409E+03 E0= -.88183409E+03  d E =-.881834E+03
  37 F= -.88183895E+03 E0= -.88183895E+03  d E =-.881839E+03
  38 F= -.88184625E+03 E0= -.88184625E+03  d E =-.881846E+03
  39 F= -.88186711E+03 E0= -.88186711E+03  d E =-.881867E+03
  40 F= -.88189175E+03 E0= -.88189175E+03  d E =-.881892E+03
  41 F= -.88192266E+03 E0= -.88192266E+03  d E =-.881923E+03
  42 F= -.88194738E+03 E0= -.88194738E+03  d E =-.881947E+03
  43 F= -.88197043E+03 E0= -.88197043E+03  d E =-.881970E+03
  44 F= -.88198754E+03 E0= -.88198754E+03  d E =-.881988E+03
  45 F= -.88202333E+03 E0= -.88202333E+03  d E =-.882023E+03
  46 F= -.88206305E+03 E0= -.88206305E+03  d E =-.882063E+03
  47 F= -.88206567E+03 E0= -.88206567E+03  d E =-.882066E+03
  48 F= -.88206588E+03 E0= -.88206588E+03  d E =-.882066E+03
  49 F= -.88206779E+03 E0= -.88206779E+03  d E =-.882068E+03
  50 F= -.88216742E+03 E0= -.88216742E+03  d E =-.882167E+03
  51 F= -.88216563E+03 E0= -.88216563E+03  d E =-.882166E+03
  52 F= -.88222112E+03 E0= -.88222112E+03  d E =-.882221E+03
  53 F= -.88222485E+03 E0= -.88222485E+03  d E =-.882225E+03
  54 F= -.88226205E+03 E0= -.88226205E+03  d E =-.882262E+03
  55 F= -.88226518E+03 E0= -.88226518E+03  d E =-.882265E+03
  56 F= -.88229822E+03 E0= -.88229822E+03  d E =-.882298E+03
  57 F= -.88229844E+03 E0= -.88229844E+03  d E =-.882298E+03
  58 F= -.88232682E+03 E0= -.88232682E+03  d E =-.882327E+03
  59 F= -.88233928E+03 E0= -.88233928E+03  d E =-.882339E+03
   1 F= -.88233927E+03 E0= -.88233927E+03  d E =-.154642E-17

       N       E                     dE             d eps       ncg     rms          rms(c)
DAV:   1    -0.882339238733E+03   -0.88234E+03   -0.11763E-04   450   0.743E-02    0.128E-02
DAV:   2    -0.882339243302E+03   -0.45691E-05   -0.99547E-05   450   0.208E-02    0.149E-02
DAV:   3    -0.882339255499E+03   -0.12197E-04   -0.12557E-05   450   0.803E-03    0.124E-02
DAV:   4    -0.882339274722E+03   -0.19223E-04   -0.50638E-06   450   0.127E-02
   1 F= -.88233927E+03 E0= -.88233927E+03  d E =-.154642E-17

  free  energy   TOTEN  =      -882.33927472 eV
  energy  without entropy=     -882.33927472  energy(sigma->0) =     -882.33927472
```

It has 4 holes more than the nominal charges would give. It started from the atoms of charge −1, with that cation's neighbours drawn in. In 61 steps F fell by 5.07 eV, E0 ended at −882.3393 eV, and the largest force ended at 0.380 eV/Å. The relaxation hadn't ended, with about 0.14 eV still to gain, so the energy is an upper bound. Its electrons are even in number, and this run had no unpaired spins. The relaxation and the second sampling of k took 54 min of wall time on 60 CPU cores.

Its atoms are F 1 to 90, Si 91 to 99, Se 100 to 108 and Y 109 to 113. These are the relaxed atoms nearest to the defect, and any others that moved far.

| Atom | From the defect (Å) | Offset x, y, z (Å) | Moved (Å) |
|---|---|---|---|
| F64 | 2.22 | −1.94 0.73 −0.80 | 0.99 |
| F84 | 2.25 | −0.93 −1.97 −0.56 | 0.21 |
| F6 | 2.37 | 1.83 1.14 0.98 | 0.38 |
| F74 | 2.45 | −0.22 2.44 −0.05 | 0.21 |
| F68 | 2.46 | −1.77 0.40 1.67 | 0.81 |
| F25 | 2.51 | 2.00 −0.66 −1.38 | 1.32 |
| F18 | 2.64 | 0.40 −1.58 2.08 | 0.38 |
| Si97 | 3.05 | −2.90 0.75 0.56 | 1.17 |
| Se106 | 3.12 | −0.63 1.72 −2.52 | 0.92 |
| F82 | 3.41 | −3.26 −0.95 0.37 | 1.53 |
| F22 | 3.53 | 3.01 −0.89 1.61 | 0.32 |
| F70 | 3.69 | −1.38 0.45 −3.39 | 1.35 |
| Si92 | 3.73 | −1.15 −3.54 −0.24 | 0.21 |
| Si91 | 3.73 | 3.25 0.80 1.65 | 0.16 |
| F83 | 3.74 | −2.73 2.41 0.86 | 0.71 |
| Y109 | 3.79 | 1.89 −2.84 1.67 | 0.38 |
| F17 | 3.81 | 1.06 −0.64 −3.61 | 1.06 |
| F1 | 3.97 | 2.51 1.15 −2.86 | 1.68 |
| F87 | 4.00 | −2.73 −1.59 −2.46 | 2.68 |
| Se101 | 4.01 | 2.65 −0.57 −2.95 | 0.57 |
| F67 | 4.27 | −2.01 2.68 −2.65 | 0.57 |
| F29 | 4.29 | 2.68 0.89 3.23 | 0.33 |
| F66 | 4.41 | −4.27 1.02 −0.50 | 1.77 |
| F2 | 4.44 | 3.06 −3.20 −0.34 | 0.47 |

VASP's levels round the last filled one were these, in eV.

```
 k-point     1 :       0.2300   -0.2300    0.2080
  band No.  band energies     occupation
    382      -2.6690      2.00000
    383      -2.5076      2.00000
    384      -2.4215      2.00000
    385      -1.9569      2.00000
    386      -1.6198      2.00000
    387      -1.5741      2.00000
    388       1.0799      0.00000
    389       1.1412      0.00000
    390       2.6231      0.00000
    391       2.6970      0.00000
    392       2.7222      0.00000
    393       2.8336      0.00000
```

The mean potential at the atoms differs from the perfect cell's so that +0.276 eV is added to each, and the perfect cell's highest filled level, −2.409 eV, is taken away. The shares are from VASP's projections on the atoms.

| Band | Level (eV) | Filling | Atoms spanned | Largest shares |
|---|---|---|---|---|
| 383 | 0.18 | 1.00 | 2.1 | F6 68%, F22 10%, F23 9% |
| 384 | 0.26 | 1.00 | 2.2 | F6 64%, F29 18%, F4 7% |
| 385 | 0.73 | 1.00 | 1.7 | F18 74%, Y109 22% |
| 386 | 1.07 | 1.00 | 1.3 | F18 88%, Y109 6% |
| 387 | 1.11 | 1.00 | 1.3 | F18 88%, Y109 5% |
| 388 | 3.77 | 0.00 | 11.3 | Se107 18%, Se101 13%, F77 7% |
| 389 | 3.83 | 0.00 | 11.4 | Se101 18%, Se107 13%, F25 7% |
| 390 | 5.31 | 0.00 | 3.1 | Se106 54%, F67 17%, Se100 5% |

VASP's potentials at the atoms were these, in eV.

```
       1 -85.2592       2 -83.6746       3 -85.1963       4 -83.3927       5 -85.3222
       6 -82.0882       7 -85.1299       8 -83.4391       9 -84.9492      10 -85.0847
      11 -84.2179      12 -84.2512      13 -83.5807      14 -83.8078      15 -84.5492
      16 -85.0505      17 -85.2331      18 -80.6582      19 -85.0713      20 -84.1866
      21 -84.0580      22 -83.6857      23 -83.8078      24 -83.9201      25 -85.1743
      26 -83.7007      27 -85.2653      28 -85.5020      29 -83.2238      30 -84.2809
      31 -83.7152      32 -83.7439      33 -85.0728      34 -83.9293      35 -84.8884
      36 -84.2156      37 -85.3821      38 -83.9399      39 -85.3133      40 -85.2953
      41 -83.6187      42 -84.4523      43 -83.2204      44 -84.0005      45 -84.1978
      46 -84.8192      47 -85.6020      48 -82.4468      49 -85.2951      50 -84.4411
      51 -83.8972      52 -83.9003      53 -83.9214      54 -83.9658      55 -83.2359
      56 -83.3872      57 -83.6484      58 -84.6436      59 -83.4957      60 -84.7244
      61 -85.3401      62 -83.7471      63 -85.2372      64 -83.4201      65 -85.1998
      66 -83.8582      67 -85.7407      68 -82.6724      69 -85.1809      70 -85.2157
      71 -83.6758      72 -84.5584      73 -83.3118      74 -82.7246      75 -84.5567
      76 -85.2502      77 -85.2239      78 -82.8886      79 -85.2533      80 -84.5438
      81 -83.8732      82 -83.8156      83 -83.7012      84 -82.3577      85 -85.4900
      86 -83.6383      87 -85.1776      88 -85.3014      89 -83.7779      90 -85.0351
      91 -92.3631      92 -92.7504      93 -93.4842      94 -93.0448      95 -92.9051
      96 -92.9816      97 -92.7706      98 -92.7867      99 -93.3994     100 -67.0691
     101 -68.4881     102 -66.4464     103 -66.9339     104 -67.1159     105 -66.7799
     106 -67.2606     107 -68.5642     108 -66.7324     109 -42.7779     110 -43.6633
     111 -43.5249     112 -43.5853     113 -43.8637
```

F85, 5.5 Å away, lies 2.3 V from the far atoms' median. So the alignment leaves out F85 and Se107. F61, 5.3 Å away, lies 2.0 V from the far atoms' median. So the alignment leaves out F61. Se107, 5.5 Å away, lies 2.0 V from the far atoms' median. So the alignment leaves out F63, F77 and F79. Se101, 4.0 Å away, lies 1.7 V from the far atoms' median. So the alignment leaves out F19.

The point-charge model gives +0.365 eV for the images. Beyond 5.28 Å the 59 remaining far atoms' potentials differ from the model's by +0.337 V, with a scatter of 0.325 V. So E_corr = 0.365 − (+1)(0.337) = +0.028 eV.

E_defect − E_perfect = −882.3393 − (−919.8946) = 37.555 eV.

With the second sampling of k the same atoms gave this.

```
   1 F= -.88242715E+03 E0= -.88242715E+03  d E =-.335026E-15
```

There the difference is −882.4271 − (−919.9817) = 37.555 eV. The error bar is √(0.001² + 0.325² + 0.136²), which is rounded to 0.35 eV.

Against the pure elements, with E_F = 0, E_f = 37.555 + (0.028) + (−20.041) + (+1)(−3.197) = 14.35 ± 0.35 eV. It becomes 14.35 + (−13.76) = 0.58 eV when F-rich and 14.35 + (−11.83) = 2.51 eV when F-poor.

##### Charge +1, another start

VASP printed this energy after each step of the relaxation, in eV, and then these last iterations.

```
   1 F= -.87350916E+03 E0= -.87350494E+03  d E =-.844098E-02  mag=     4.0000
   1 F= -.87539168E+03 E0= -.87538930E+03  d E =-.875392E+03  mag=     4.0000
   2 F= -.87566583E+03 E0= -.87566253E+03  d E =-.875666E+03  mag=     4.0000
   3 F= -.87634988E+03 E0= -.87634690E+03  d E =-.876350E+03  mag=     4.0000
   4 F= -.87651869E+03 E0= -.87651579E+03  d E =-.876519E+03  mag=     3.8119
   5 F= -.87684390E+03 E0= -.87683848E+03  d E =-.876844E+03  mag=     3.2540
   6 F= -.87727752E+03 E0= -.87727172E+03  d E =-.877278E+03  mag=     2.3539
   7 F= -.87753074E+03 E0= -.87752701E+03  d E =-.877531E+03  mag=     2.0000
   8 F= -.87785562E+03 E0= -.87785248E+03  d E =-.877856E+03  mag=     2.0000
   9 F= -.87808949E+03 E0= -.87808589E+03  d E =-.878089E+03  mag=     2.0000
  10 F= -.87723983E+03 E0= -.87723602E+03  d E =-.877240E+03  mag=     2.0000
  11 F= -.87861023E+03 E0= -.87860696E+03  d E =-.878610E+03  mag=     2.0000
  12 F= -.87848010E+03 E0= -.87847603E+03  d E =-.878480E+03  mag=     2.0000
  13 F= -.87881933E+03 E0= -.87881598E+03  d E =-.878819E+03  mag=     2.0000
  14 F= -.87903515E+03 E0= -.87903127E+03  d E =-.879035E+03  mag=     2.0000
  15 F= -.87901739E+03 E0= -.87901334E+03  d E =-.879017E+03  mag=     2.0000
  16 F= -.87903835E+03 E0= -.87903373E+03  d E =-.879038E+03  mag=     2.0000
  17 F= -.87901597E+03 E0= -.87901169E+03  d E =-.879016E+03  mag=     2.0000
  18 F= -.87910250E+03 E0= -.87909804E+03  d E =-.879102E+03  mag=     2.0000
  19 F= -.87917859E+03 E0= -.87917445E+03  d E =-.879179E+03  mag=     2.0000
  20 F= -.87919021E+03 E0= -.87918577E+03  d E =-.879190E+03  mag=     2.0000
  21 F= -.87922372E+03 E0= -.87921935E+03  d E =-.879224E+03  mag=     2.0000
  22 F= -.87917520E+03 E0= -.87917119E+03  d E =-.879175E+03  mag=     2.0000
  23 F= -.87925242E+03 E0= -.87924814E+03  d E =-.879252E+03  mag=     2.0000
  24 F= -.87924406E+03 E0= -.87923997E+03  d E =-.879244E+03  mag=     2.0000
  25 F= -.87923645E+03 E0= -.87923219E+03  d E =-.879236E+03  mag=     2.0000
  26 F= -.87913142E+03 E0= -.87912713E+03  d E =-.879131E+03  mag=     2.0000
  27 F= -.87926476E+03 E0= -.87926054E+03  d E =-.879265E+03  mag=     2.0000
  28 F= -.87926200E+03 E0= -.87925777E+03  d E =-.879262E+03  mag=     2.0000
  29 F= -.87927718E+03 E0= -.87927295E+03  d E =-.879277E+03  mag=     2.0000
  30 F= -.87911200E+03 E0= -.87910800E+03  d E =-.879112E+03  mag=     2.0000
  31 F= -.87928827E+03 E0= -.87928419E+03  d E =-.879288E+03  mag=     2.0000
  32 F= -.87928546E+03 E0= -.87928140E+03  d E =-.879285E+03  mag=     2.0000
  33 F= -.87930569E+03 E0= -.87930167E+03  d E =-.879306E+03  mag=     2.0000
  34 F= -.87930180E+03 E0= -.87929791E+03  d E =-.879302E+03  mag=     2.0000
  35 F= -.87928285E+03 E0= -.87927954E+03  d E =-.879283E+03  mag=     2.0000
  36 F= -.87933888E+03 E0= -.87933553E+03  d E =-.879339E+03  mag=     2.0000
  37 F= -.87935012E+03 E0= -.87934693E+03  d E =-.879350E+03  mag=     2.0000
  38 F= -.87937309E+03 E0= -.87937007E+03  d E =-.879373E+03  mag=     2.0000
  39 F= -.87939075E+03 E0= -.87938858E+03  d E =-.879391E+03  mag=     2.0000
   1 F= -.87939120E+03 E0= -.87938909E+03  d E =-.420617E-02  mag=     2.0000
   1 F= -.87939130E+03 E0= -.87938957E+03  d E =-.346889E-02  mag=     2.0000
   1 F= -.87936142E+03 E0= -.87935991E+03  d E =-.879361E+03  mag=     2.0000
   2 F= -.87941785E+03 E0= -.87941596E+03  d E =-.879418E+03  mag=     2.0000
   3 F= -.87944458E+03 E0= -.87944325E+03  d E =-.879445E+03  mag=     2.0000
   4 F= -.87945644E+03 E0= -.87945583E+03  d E =-.879456E+03  mag=     2.0000
   5 F= -.87947619E+03 E0= -.87947604E+03  d E =-.879476E+03  mag=     2.0000
   6 F= -.87949381E+03 E0= -.87949381E+03  d E =-.879494E+03  mag=     2.0000
   7 F= -.87952414E+03 E0= -.87952414E+03  d E =-.879524E+03  mag=     2.0000
   8 F= -.87954375E+03 E0= -.87954375E+03  d E =-.879544E+03  mag=     2.0000
   9 F= -.87956999E+03 E0= -.87956999E+03  d E =-.879570E+03  mag=     2.0000
  10 F= -.87959361E+03 E0= -.87959361E+03  d E =-.879594E+03  mag=     2.0000
  11 F= -.87960530E+03 E0= -.87960530E+03  d E =-.879605E+03  mag=     2.0000
  12 F= -.87962160E+03 E0= -.87962160E+03  d E =-.879622E+03  mag=     2.0000
  13 F= -.87964645E+03 E0= -.87964645E+03  d E =-.879646E+03  mag=     2.0000
  14 F= -.87966257E+03 E0= -.87966257E+03  d E =-.879663E+03  mag=     2.0000
  15 F= -.87967402E+03 E0= -.87967402E+03  d E =-.879674E+03  mag=     2.0000
  16 F= -.87968414E+03 E0= -.87968414E+03  d E =-.879684E+03  mag=     2.0000
  17 F= -.87969925E+03 E0= -.87969925E+03  d E =-.879699E+03  mag=     2.0000
  18 F= -.87971001E+03 E0= -.87971001E+03  d E =-.879710E+03  mag=     2.0000
  19 F= -.87972090E+03 E0= -.87972090E+03  d E =-.879721E+03  mag=     2.0000
  20 F= -.87972238E+03 E0= -.87972238E+03  d E =-.879722E+03  mag=     2.0000
  21 F= -.87973694E+03 E0= -.87973694E+03  d E =-.879737E+03  mag=     2.0000
  22 F= -.87975988E+03 E0= -.87975988E+03  d E =-.879760E+03  mag=     2.0000
  23 F= -.87976501E+03 E0= -.87976501E+03  d E =-.879765E+03  mag=     2.0000
  24 F= -.87977630E+03 E0= -.87977630E+03  d E =-.879776E+03  mag=     2.0000
  25 F= -.87978320E+03 E0= -.87978320E+03  d E =-.879783E+03  mag=     2.0000
  26 F= -.87979677E+03 E0= -.87979677E+03  d E =-.879797E+03  mag=     2.0000
  27 F= -.87980368E+03 E0= -.87980368E+03  d E =-.879804E+03  mag=     2.0000
  28 F= -.87981017E+03 E0= -.87981017E+03  d E =-.879810E+03  mag=     2.0000
  29 F= -.87981197E+03 E0= -.87981197E+03  d E =-.879812E+03  mag=     2.0000
  30 F= -.87983348E+03 E0= -.87983348E+03  d E =-.879833E+03  mag=     2.0000
  31 F= -.87983635E+03 E0= -.87983635E+03  d E =-.879836E+03  mag=     2.0000
  32 F= -.87985318E+03 E0= -.87985318E+03  d E =-.879853E+03  mag=     2.0000
  33 F= -.87985527E+03 E0= -.87985527E+03  d E =-.879855E+03  mag=     2.0000
  34 F= -.87986705E+03 E0= -.87986705E+03  d E =-.879867E+03  mag=     2.0000
  35 F= -.87987233E+03 E0= -.87987233E+03  d E =-.879872E+03  mag=     2.0000
  36 F= -.87988318E+03 E0= -.87988318E+03  d E =-.879883E+03  mag=     2.0000
  37 F= -.87989334E+03 E0= -.87989334E+03  d E =-.879893E+03  mag=     2.0000
  38 F= -.87990617E+03 E0= -.87990617E+03  d E =-.879906E+03  mag=     2.0000
  39 F= -.87991385E+03 E0= -.87991385E+03  d E =-.879914E+03  mag=     2.0000
  40 F= -.87992062E+03 E0= -.87992062E+03  d E =-.879921E+03  mag=     2.0000
  41 F= -.87992563E+03 E0= -.87992563E+03  d E =-.879926E+03  mag=     2.0000
  42 F= -.87993202E+03 E0= -.87993202E+03  d E =-.879932E+03  mag=     2.0000
  43 F= -.87994185E+03 E0= -.87994185E+03  d E =-.879942E+03  mag=     2.0000
  44 F= -.87995432E+03 E0= -.87995432E+03  d E =-.879954E+03  mag=     2.0000
  45 F= -.87997256E+03 E0= -.87997256E+03  d E =-.879973E+03  mag=     2.0000
  46 F= -.87998276E+03 E0= -.87998276E+03  d E =-.879983E+03  mag=     2.0000
  47 F= -.88000290E+03 E0= -.88000290E+03  d E =-.880003E+03  mag=     2.0000
  48 F= -.88001252E+03 E0= -.88001252E+03  d E =-.880013E+03  mag=     2.0000
  49 F= -.88002559E+03 E0= -.88002559E+03  d E =-.880026E+03  mag=     2.0000
  50 F= -.88003211E+03 E0= -.88003211E+03  d E =-.880032E+03  mag=     2.0000
  51 F= -.88004140E+03 E0= -.88004140E+03  d E =-.880041E+03  mag=     2.0000
  52 F= -.88004636E+03 E0= -.88004636E+03  d E =-.880046E+03  mag=     2.0000
  53 F= -.88005633E+03 E0= -.88005633E+03  d E =-.880056E+03  mag=     2.0000
  54 F= -.88005970E+03 E0= -.88005970E+03  d E =-.880060E+03  mag=     2.0000
  55 F= -.88006225E+03 E0= -.88006225E+03  d E =-.880062E+03  mag=     2.0000
  56 F= -.88006539E+03 E0= -.88006539E+03  d E =-.880065E+03  mag=     2.0000
  57 F= -.88006782E+03 E0= -.88006782E+03  d E =-.880068E+03  mag=     2.0000
  58 F= -.88007097E+03 E0= -.88007097E+03  d E =-.880071E+03  mag=     2.0000
  59 F= -.88007318E+03 E0= -.88007318E+03  d E =-.880073E+03  mag=     2.0000
   1 F= -.88007665E+03 E0= -.88007665E+03  d E =-.117777E-12  mag=     2.0000

       N       E                     dE             d eps       ncg     rms          rms(c)
DAV:   1    -0.880076632132E+03   -0.88008E+03   -0.56684E-04  1335   0.412E-02    0.143E-02
DAV:   2    -0.880076636933E+03   -0.48007E-05   -0.56660E-05   900   0.125E-02    0.134E-02
DAV:   3    -0.880076644714E+03   -0.77812E-05   -0.22856E-05   900   0.687E-03    0.133E-02
DAV:   4    -0.880076646040E+03   -0.13266E-05   -0.11668E-05   900   0.489E-03
   1 F= -.88007665E+03 E0= -.88007665E+03  d E =-.117777E-12  mag=     2.0000

  free  energy   TOTEN  =      -880.07664604 eV
  energy  without entropy=     -880.07664604  energy(sigma->0) =     -880.07664604
```

It has 4 holes more than the nominal charges would give. It started from the perfect crystal's positions, with the bonds round one or two ions bent to hold the extra charge, slightly shaken. In 102 steps F fell by 6.57 eV, E0 ended at −880.0766 eV, and the largest force ended at 0.077 eV/Å. The cell's moment is 2.00 μB. The last 61 of those steps, a run of their own, and the second sampling of k took 77 min of wall time on 60 CPU cores.

Its atoms are F 1 to 90, Si 91 to 99, Se 100 to 108 and Y 109 to 113. These are the relaxed atoms nearest to the defect, and any others that moved far or hold much spin, with the moments that VASP found in their spheres.

| Atom | From the defect (Å) | Offset x, y, z (Å) | Moved (Å) | Moment (μB) |
|---|---|---|---|---|
| F68 | 2.01 | −1.11 0.49 1.60 | 0.41 | 0.02 |
| F25 | 2.06 | 1.48 −1.42 0.13 | 0.60 | 0.43 |
| F64 | 2.42 | −2.32 0.49 −0.45 | 0.48 | 0.13 |
| F84 | 2.43 | −1.11 −2.10 −0.47 | 0.26 | 0.00 |
| F18 | 2.46 | 0.43 −1.59 1.82 | 0.23 | 0.50 |
| F74 | 2.62 | 0.01 2.46 −0.91 | 0.85 | 0.00 |
| F6 | 2.63 | 1.81 0.87 1.70 | 0.53 | 0.00 |
| Si97 | 3.01 | −2.67 0.62 1.26 | 0.43 | 0.00 |
| F82 | 3.40 | −2.95 −1.06 1.32 | 0.50 | 0.00 |
| F1 | 3.54 | 0.19 1.40 −3.25 | 2.16 | 0.00 |
| F17 | 3.55 | 1.59 −1.71 −2.67 | 0.57 | 0.00 |
| F83 | 3.65 | −2.57 2.32 1.14 | 0.36 | 0.00 |
| F4 | 3.78 | 3.75 0.39 0.33 | 0.32 | 0.00 |
| Se101 | 3.81 | 3.01 −0.87 −2.17 | 0.48 | 0.00 |
| Y109 | 3.93 | 1.99 −3.04 1.50 | 0.32 | −0.03 |
| Si91 | 3.97 | 3.37 0.61 1.99 | 0.38 | 0.00 |
| F22 | 4.01 | 3.22 −1.10 2.12 | 0.37 | 0.00 |
| F63 | 4.04 | −2.46 −1.65 −2.74 | 0.71 | 0.16 |
| Se107 | 4.07 | −3.40 −0.28 −2.22 | 0.45 | 0.23 |
| F79 | 4.11 | −2.49 0.84 −3.16 | 1.24 | 0.10 |
| F26 | 4.12 | −1.73 −3.44 1.47 | 0.32 | 0.00 |
| F19 | 4.16 | 2.64 0.43 −3.19 | 0.61 | 0.00 |
| F86 | 4.22 | −0.39 3.95 1.42 | 0.37 | 0.00 |
| F72 | 4.32 | −0.60 2.34 3.58 | 0.71 | 0.00 |
| F85 | 4.89 | −4.57 −1.35 −1.12 | 0.69 | 0.15 |
| F61 | 4.99 | −4.56 1.08 −1.71 | 0.37 | 0.12 |

VASP's levels round the last filled one were these, in eV.

```
 spin component 1
 k-point     1 :       0.2300   -0.2300    0.2080
  band No.  band energies     occupation
    383      -2.5885      1.00000
    384      -2.4839      1.00000
    385      -2.4523      1.00000
    386      -2.4038      1.00000
    387      -2.3735      1.00000
    388      -2.0225      1.00000
    389       1.2420      0.00000
    390       2.5805      0.00000
    391       2.6547      0.00000
    392       2.7605      0.00000
    393       2.9211      0.00000
    394       2.9420      0.00000
 spin component 2
 k-point     1 :       0.2300   -0.2300    0.2080
  band No.  band energies     occupation
    381      -2.6222      1.00000
    382      -2.5188      1.00000
    383      -2.4561      1.00000
    384      -2.4138      1.00000
    385      -2.3599      1.00000
    386      -2.3422      1.00000
    387      -0.9593      0.00000
    388      -0.3232      0.00000
    389       1.2428      0.00000
    390       2.5936      0.00000
    391       2.6584      0.00000
    392       2.7637      0.00000
```

The mean potential at the atoms differs from the perfect cell's so that +0.279 eV is added to each, and the perfect cell's highest filled level, −2.409 eV, is taken away. The shares are from VASP's projections on the atoms.

| Spin | Band | Level (eV) | Filling | Atoms spanned | Largest shares |
|---|---|---|---|---|---|
| up | 384 | 0.20 | 1.00 | 2.4 | F84 63%, F62 8%, F51 6% |
| up | 385 | 0.24 | 1.00 | 3.7 | F84 46%, F6 24%, F11 5% |
| up | 386 | 0.28 | 1.00 | 2.8 | F6 56%, F29 15%, F84 11% |
| up | 387 | 0.31 | 1.00 | 2.9 | F6 55%, F84 14%, F23 10% |
| up | 388 | 0.67 | 1.00 | 7 | Se107 24%, F64 16%, F63 13% |
| up | 389 | 3.93 | 0.00 | 5.7 | Se106 31%, F67 12%, F87 12% |
| up | 390 | 5.27 | 0.00 | 2.8 | Se101 56%, F3 13%, F19 12% |
| up | 391 | 5.34 | 0.00 | 3.8 | Se103 48%, F37 14%, F40 6% |
| down | 382 | 0.17 | 1.00 | 2.4 | F68 63%, F18 8%, F84 6% |
| down | 383 | 0.23 | 1.00 | 5.1 | F84 37%, F6 22%, F29 5% |
| down | 384 | 0.27 | 1.00 | 3.2 | F84 53%, F6 12%, F18 6% |
| down | 385 | 0.33 | 1.00 | 4.2 | F6 44%, F84 15%, F25 9% |
| down | 386 | 0.35 | 1.00 | 3.4 | F6 50%, F25 12%, F84 12% |
| down | 387 | 1.73 | 0.00 | 6.2 | Se107 27%, F63 16%, F85 14% |
| down | 388 | 2.36 | 0.00 | 2.2 | F18 52%, F25 44% |
| down | 389 | 3.93 | 0.00 | 5.7 | Se106 31%, F67 12%, F87 12% |
| down | 390 | 5.28 | 0.00 | 2.9 | Se101 55%, F3 13%, F19 12% |
| down | 391 | 5.35 | 0.00 | 3.9 | Se103 47%, F37 14%, F40 6% |

VASP's potentials at the atoms were these, in eV.

```
       1 -85.0785       2 -83.9527       3 -85.4627       4 -83.4752       5 -85.2712
       6 -82.0492       7 -85.4766       8 -83.2128       9 -85.1264      10 -85.0545
      11 -83.7700      12 -84.3617      13 -83.2953      14 -83.6769      15 -84.4155
      16 -84.8809      17 -84.8251      18 -83.1032      19 -85.5500      20 -84.3173
      21 -84.2356      22 -83.4064      23 -83.6331      24 -84.3411      25 -82.9666
      26 -83.4634      27 -83.5234      28 -85.1315      29 -83.2371      30 -84.7661
      31 -83.5937      32 -84.0461      33 -84.1880      34 -84.0659      35 -85.0421
      36 -84.0292      37 -85.5999      38 -83.8868      39 -85.3667      40 -85.4380
      41 -83.8405      42 -84.4845      43 -82.9874      44 -84.3878      45 -84.4052
      46 -84.8452      47 -85.1512      48 -82.4726      49 -85.0940      50 -84.5131
      51 -83.6124      52 -84.0985      53 -83.9701      54 -84.9589      55 -82.9240
      56 -83.9647      57 -83.7362      58 -84.8142      59 -83.6286      60 -84.7437
      61 -84.7232      62 -83.5391      63 -84.8055      64 -83.9975      65 -85.1704
      66 -83.9816      67 -85.1326      68 -82.2718      69 -85.1166      70 -85.2336
      71 -85.2156      72 -84.4330      73 -83.4430      74 -83.7007      75 -84.5226
      76 -85.2457      77 -85.2366      78 -82.9685      79 -85.0981      80 -84.3962
      81 -84.1876      82 -83.8265      83 -83.9078      84 -82.1608      85 -84.7531
      86 -84.7346      87 -85.1258      88 -85.1396      89 -83.5838      90 -84.6726
      91 -92.2755      92 -92.5251      93 -93.3463      94 -93.1316      95 -93.2615
      96 -93.2792      97 -92.6960      98 -93.3927      99 -93.3787     100 -66.9848
     101 -67.0784     102 -66.5820     103 -67.1013     104 -66.6384     105 -66.8601
     106 -68.4448     107 -67.4276     108 -66.6193     109 -43.3961     110 -43.6557
     111 -43.4856     112 -43.5938     113 -44.0705
```

Se106, 5.0 Å away, lies 1.5 V from the far atoms' median. So the alignment leaves out F67, F70 and F88.

The point-charge model gives +0.365 eV for the images. Beyond 5.28 Å the 61 remaining far atoms' potentials differ from the model's by +0.399 V, with a scatter of 0.308 V. So E_corr = 0.365 − (+1)(0.399) = −0.034 eV.

E_defect − E_perfect = −880.0766 − (−919.8946) = 39.818 eV.

With the second sampling of k the same atoms gave this.

```
   1 F= -.88016418E+03 E0= -.88016418E+03  d E =-.429540E-17  mag=     2.0000
```

There the difference is −880.1642 − (−919.9817) = 39.818 eV. The error bar is √(0.000² + 0.308² + 0.003²), which is rounded to 0.31 eV.

Against the pure elements, with E_F = 0, E_f = 39.818 + (−0.034) + (−20.041) + (+1)(−3.197) = 16.55 ± 0.31 eV. It becomes 16.55 + (−13.76) = 2.79 eV when F-rich and 16.55 + (−11.83) = 4.71 eV when F-poor. The first start shown for this charge has a formation energy lower by 2.201 eV, and that one counts.

##### Charge 0

VASP printed this energy after each step of the relaxation, in eV, and then these last iterations.

```
   1 F= -.87640140E+03 E0= -.87639388E+03  d E =-.150278E-01  mag=     1.3025
   1 F= -.87874193E+03 E0= -.87873610E+03  d E =-.878742E+03  mag=     1.6329
   2 F= -.87872735E+03 E0= -.87872304E+03  d E =-.878727E+03  mag=     1.0839
   3 F= -.87937794E+03 E0= -.87937630E+03  d E =-.879378E+03  mag=     1.1165
   4 F= -.87926581E+03 E0= -.87926571E+03  d E =-.879266E+03  mag=     1.0000
   5 F= -.87970073E+03 E0= -.87970051E+03  d E =-.879701E+03  mag=     1.0096
   6 F= -.87969563E+03 E0= -.87969448E+03  d E =-.879696E+03  mag=     0.9254
   7 F= -.87994853E+03 E0= -.87994652E+03  d E =-.879949E+03  mag=     0.8498
   8 F= -.88043934E+03 E0= -.88043642E+03  d E =-.880439E+03  mag=     0.7484
   9 F= -.88076789E+03 E0= -.88076449E+03  d E =-.880768E+03  mag=     0.6865
  10 F= -.88103114E+03 E0= -.88102742E+03  d E =-.881031E+03  mag=     0.6386
  11 F= -.88127722E+03 E0= -.88127362E+03  d E =-.881277E+03  mag=     0.6559
  12 F= -.88118434E+03 E0= -.88118162E+03  d E =-.881184E+03  mag=     0.7739
  13 F= -.88151684E+03 E0= -.88151343E+03  d E =-.881517E+03  mag=     0.6849
  14 F= -.88139601E+03 E0= -.88139282E+03  d E =-.881396E+03  mag=     0.7144
  15 F= -.88162709E+03 E0= -.88162370E+03  d E =-.881627E+03  mag=     0.6870
  16 F= -.88152861E+03 E0= -.88152483E+03  d E =-.881529E+03  mag=     0.6299
  17 F= -.88168676E+03 E0= -.88168319E+03  d E =-.881687E+03  mag=     0.6612
  18 F= -.88169290E+03 E0= -.88168913E+03  d E =-.881693E+03  mag=     0.6295
  19 F= -.88171456E+03 E0= -.88171073E+03  d E =-.881715E+03  mag=     0.6219
  20 F= -.88173720E+03 E0= -.88173342E+03  d E =-.881737E+03  mag=     0.6291
  21 F= -.88175004E+03 E0= -.88174606E+03  d E =-.881750E+03  mag=     0.5962
  22 F= -.88176115E+03 E0= -.88175731E+03  d E =-.881761E+03  mag=     0.6208
  23 F= -.88177133E+03 E0= -.88176763E+03  d E =-.881771E+03  mag=     0.6415
  24 F= -.88178515E+03 E0= -.88178134E+03  d E =-.881785E+03  mag=     0.6238
  25 F= -.88178729E+03 E0= -.88178337E+03  d E =-.881787E+03  mag=     0.6063
  26 F= -.88180977E+03 E0= -.88180596E+03  d E =-.881810E+03  mag=     0.6259
  27 F= -.88181270E+03 E0= -.88180898E+03  d E =-.881813E+03  mag=     0.6389
  28 F= -.88182874E+03 E0= -.88182495E+03  d E =-.881829E+03  mag=     0.6289
  29 F= -.88158958E+03 E0= -.88158583E+03  d E =-.881590E+03  mag=     0.6330
  30 F= -.88182456E+03 E0= -.88182087E+03  d E =-.881825E+03  mag=     0.6427
  31 F= -.88182361E+03 E0= -.88181988E+03  d E =-.881824E+03  mag=     0.6372
  32 F= -.88183857E+03 E0= -.88183520E+03  d E =-.881839E+03  mag=     0.6900
  33 F= -.88113111E+03 E0= -.88113084E+03  d E =-.881131E+03  mag=     1.0000
  34 F= -.88181709E+03 E0= -.88181541E+03  d E =-.881817E+03  mag=     1.0000
  35 F= -.88183732E+03 E0= -.88183573E+03  d E =-.881837E+03  mag=     1.0000
  36 F= -.88182659E+03 E0= -.88182518E+03  d E =-.881827E+03  mag=     1.0000
  37 F= -.88185686E+03 E0= -.88185523E+03  d E =-.881857E+03  mag=     1.0000
  38 F= -.88185025E+03 E0= -.88184857E+03  d E =-.881850E+03  mag=     1.0000
  39 F= -.88187679E+03 E0= -.88187514E+03  d E =-.881877E+03  mag=     1.0000
  40 F= -.88187487E+03 E0= -.88187323E+03  d E =-.881875E+03  mag=     1.0000
  41 F= -.88189485E+03 E0= -.88189338E+03  d E =-.881895E+03  mag=     1.0000
  42 F= -.88188737E+03 E0= -.88188596E+03  d E =-.881887E+03  mag=     1.0000
  43 F= -.88191902E+03 E0= -.88191762E+03  d E =-.881919E+03  mag=     1.0000
  44 F= -.88190077E+03 E0= -.88189928E+03  d E =-.881901E+03  mag=     1.0000
  45 F= -.88193198E+03 E0= -.88193045E+03  d E =-.881932E+03  mag=     1.0000
  46 F= -.88164233E+03 E0= -.88164085E+03  d E =-.881642E+03  mag=     1.0000
   1 F= -.88193295E+03 E0= -.88193143E+03  d E =-.303240E-02  mag=     1.0000
   1 F= -.88193272E+03 E0= -.88193098E+03  d E =-.348181E-02  mag=     1.0000
   1 F= -.88193079E+03 E0= -.88192937E+03  d E =-.881931E+03  mag=     1.0000
   2 F= -.88189177E+03 E0= -.88189013E+03  d E =-.881892E+03  mag=     1.0000
   3 F= -.88196109E+03 E0= -.88195975E+03  d E =-.881961E+03  mag=     1.0000
   4 F= -.88198035E+03 E0= -.88197908E+03  d E =-.881980E+03  mag=     1.0000
   5 F= -.88199795E+03 E0= -.88199654E+03  d E =-.881998E+03  mag=     1.0000
   6 F= -.88162150E+03 E0= -.88161991E+03  d E =-.881621E+03  mag=     1.0000
   7 F= -.88199723E+03 E0= -.88199610E+03  d E =-.881997E+03  mag=     1.0000
   8 F= -.88189204E+03 E0= -.88189095E+03  d E =-.881892E+03  mag=     1.0000
   9 F= -.88201103E+03 E0= -.88200993E+03  d E =-.882011E+03  mag=     1.0000
  10 F= -.88202691E+03 E0= -.88202602E+03  d E =-.882027E+03  mag=     1.0000
  11 F= -.88205248E+03 E0= -.88205162E+03  d E =-.882052E+03  mag=     1.0000
  12 F= -.88204674E+03 E0= -.88204577E+03  d E =-.882047E+03  mag=     1.0000
  13 F= -.88206564E+03 E0= -.88206469E+03  d E =-.882066E+03  mag=     1.0000
  14 F= -.88205960E+03 E0= -.88205871E+03  d E =-.882060E+03  mag=     1.0000
  15 F= -.88207517E+03 E0= -.88207422E+03  d E =-.882075E+03  mag=     1.0000
  16 F= -.88206548E+03 E0= -.88206463E+03  d E =-.882065E+03  mag=     1.0000
  17 F= -.88207796E+03 E0= -.88207712E+03  d E =-.882078E+03  mag=     1.0000
  18 F= -.88205549E+03 E0= -.88205479E+03  d E =-.882055E+03  mag=     1.0000
  19 F= -.88208355E+03 E0= -.88208276E+03  d E =-.882084E+03  mag=     1.0000
  20 F= -.88208009E+03 E0= -.88207914E+03  d E =-.882080E+03  mag=     1.0000
  21 F= -.88204761E+03 E0= -.88204633E+03  d E =-.882048E+03  mag=     1.0000
  22 F= -.88207894E+03 E0= -.88207784E+03  d E =-.882079E+03  mag=     1.0000
  23 F= -.88208156E+03 E0= -.88208054E+03  d E =-.882082E+03  mag=     1.0000
  24 F= -.88196701E+03 E0= -.88196621E+03  d E =-.881967E+03  mag=     1.0000
   1 F= -.88208169E+03 E0= -.88208063E+03  d E =-.211702E-02  mag=     1.0000

       N       E                     dE             d eps       ncg     rms          rms(c)
DAV:   1    -0.882083039087E+03   -0.88208E+03   -0.23932E-02  2130   0.151E-01    0.890E-01
DAV:   2    -0.882079814910E+03    0.32242E-02   -0.76585E-03  1590   0.139E-01    0.194E-01
DAV:   3    -0.882081583000E+03   -0.17681E-02   -0.15193E-03  1380   0.729E-02    0.170E-01
DAV:   4    -0.882081691047E+03   -0.10805E-03   -0.28026E-04   990   0.366E-02
   1 F= -.88208169E+03 E0= -.88208063E+03  d E =-.211702E-02  mag=     1.0000

  free  energy   TOTEN  =      -882.08169105 eV
  energy  without entropy=     -882.07957402  energy(sigma->0) =     -882.08063254
```

It has 3 holes more than the nominal charges would give. It started from PET-MAD's structure, with the bonds round one or two ions bent to hold the extra charge, slightly shaken. In 74 steps F fell by 5.68 eV, E0 ended at −882.0806 eV, and the largest force ended at 0.177 eV/Å. The cell's moment is 1.00 μB. The last 26 of those steps, a run of their own, and the second sampling of k took 126 min of wall time on 60 CPU cores.

Its atoms are F 1 to 90, Si 91 to 99, Se 100 to 108 and Y 109 to 113. These are the relaxed atoms nearest to the defect, and any others that moved far or hold much spin, with the moments that VASP found in their spheres.

| Atom | From the defect (Å) | Offset x, y, z (Å) | Moved (Å) | Moment (μB) |
|---|---|---|---|---|
| F6 | 2.31 | 1.87 1.00 0.91 | 0.36 | 0.01 |
| F74 | 2.32 | −0.24 2.30 −0.23 | 0.15 | 0.04 |
| F64 | 2.40 | −2.34 0.52 0.05 | 0.05 | 0.13 |
| F25 | 2.40 | 1.82 −0.99 −1.22 | 0.95 | 0.00 |
| F68 | 2.42 | −1.12 0.54 2.08 | 0.11 | 0.26 |
| F84 | 2.48 | −1.33 −1.96 −0.74 | 0.25 | 0.00 |
| F18 | 2.54 | 0.53 −1.50 1.98 | 0.32 | 0.29 |
| F87 | 2.94 | −1.37 0.88 −2.45 | 0.66 | 0.02 |
| Si97 | 3.26 | −2.72 0.74 1.63 | 0.09 | −0.01 |
| F1 | 3.43 | 2.08 1.01 −2.53 | 1.13 | 0.00 |
| F17 | 3.45 | 0.61 −0.75 −3.31 | 0.99 | 0.00 |
| F51 | 3.51 | 0.36 −3.49 0.04 | 0.25 | 0.00 |
| F22 | 3.63 | 3.18 −0.95 1.47 | 0.38 | 0.00 |
| F82 | 3.64 | −3.01 −0.94 1.83 | 0.08 | 0.00 |
| Se101 | 3.69 | 2.26 −0.67 −2.85 | 0.65 | 0.00 |
| F4 | 4.12 | 4.07 0.68 −0.04 | 0.31 | 0.00 |
| Se106 | 4.22 | −0.59 2.12 −3.60 | 0.48 | 0.01 |
| F29 | 4.28 | 2.81 0.76 3.13 | 0.31 | 0.00 |
| F63 | 4.49 | −2.38 −1.52 −3.50 | 0.32 | 0.01 |
| F3 | 4.61 | 2.44 −2.33 −3.14 | 1.31 | 0.00 |
| F27 | 4.63 | 3.91 −0.56 −2.41 | 1.61 | 0.00 |
| F72 | 4.72 | −0.55 2.55 3.93 | 0.53 | 0.00 |
| F67 | 4.93 | −2.02 3.01 −3.34 | 0.53 | 0.00 |
| F70 | 5.15 | −1.17 1.12 −4.88 | 0.64 | 0.00 |

VASP's levels round the last filled one were these, in eV.

```
 spin component 1
 k-point     1 :       0.2300   -0.2300    0.2080
  band No.  band energies     occupation
    383      -2.8394      1.00000
    384      -2.7381      1.00000
    385      -2.6975      1.00000
    386      -2.6059      1.00000
    387      -2.5003      1.00000
    388      -2.3829      1.00000
    389       0.9965      0.00000
    390       2.4259      0.00000
    391       2.6439      0.00000
    392       2.7722      0.00000
    393       2.8932      0.00000
    394       2.9478      0.00000
 spin component 2
 k-point     1 :       0.2300   -0.2300    0.2080
  band No.  band energies     occupation
    382      -2.7259      1.00000
    383      -2.6645      1.00000
    384      -2.4986      1.00000
    385      -2.4779      1.00000
    386      -2.3947      1.00000
    387      -2.3029      0.96633
    388      -2.2512      0.03367
    389       0.9970      0.00000
    390       2.4259      0.00000
    391       2.6439      0.00000
    392       2.7728      0.00000
    393       2.8936      0.00000
```

The mean potential at the atoms differs from the perfect cell's so that +0.213 eV is added to each, and the perfect cell's highest filled level, −2.409 eV, is taken away. The shares are from VASP's projections on the atoms.

| Spin | Band | Level (eV) | Filling | Atoms spanned | Largest shares |
|---|---|---|---|---|---|
| up | 387 | 0.12 | 1.00 | 2.4 | F74 63%, F32 10%, F21 7% |
| up | 388 | 0.24 | 1.00 | 11.8 | F87 15%, F71 11%, Se106 10% |
| up | 389 | 3.62 | 0.00 | 5.7 | Se101 31%, F1 11%, F25 11% |
| up | 390 | 5.05 | 0.00 | 4.5 | Se104 38%, Se100 24%, F33 8% |
| up | 391 | 5.27 | 0.00 | 5 | Se100 31%, Se104 29%, F28 11% |
| down | 384 | 0.12 | 1.00 | 4.5 | F74 45%, F71 7%, F86 6% |
| down | 385 | 0.14 | 1.00 | 5.2 | F74 39%, F18 13%, F64 9% |
| down | 386 | 0.23 | 1.00 | 7.2 | F74 25%, F18 20%, F64 13% |
| down | 387 | 0.32 | 0.97 | 11.8 | F74 15%, F18 13%, F87 11% |
| down | 388 | 0.37 | 0.03 | 5 | F18 30%, F68 28%, F64 14% |
| down | 389 | 3.62 | 0.00 | 5.7 | Se101 31%, F1 11%, F25 11% |
| down | 390 | 5.05 | 0.00 | 4.5 | Se104 38%, Se100 24%, F33 8% |
| down | 391 | 5.27 | 0.00 | 5 | Se100 31%, Se104 29%, F28 11% |

E_defect − E_perfect = −882.0806 − (−919.8946) = 37.814 eV.

With the second sampling of k the same atoms gave this.

```
   1 F= -.88216785E+03 E0= -.88216687E+03  d E =-.195391E-02  mag=     1.0000
```

There the difference is −882.1669 − (−919.9817) = 37.815 eV. The error bar is √(0.001² + 0.007²), which is rounded to 0.01 eV.

Against the pure elements, with E_F = 0, E_f = 37.814 + (−20.041) = 17.77 ± 0.01 eV. It becomes 17.77 + (−13.76) = 4.01 eV when F-rich and 17.77 + (−11.83) = 5.94 eV when F-poor.

##### Charge −1, started with one Se oxidised by two

VASP printed this energy after each step of the relaxation, in eV, and then these last iterations.

```
   1 F= -.88149667E+03 E0= -.88149667E+03  d E =-.354120E-30
   1 F= -.88302363E+03 E0= -.88302363E+03  d E =-.883024E+03
   2 F= -.88283251E+03 E0= -.88283251E+03  d E =-.882833E+03
   3 F= -.88338833E+03 E0= -.88338833E+03  d E =-.883388E+03
   4 F= -.88354946E+03 E0= -.88354946E+03  d E =-.883549E+03
   5 F= -.88361555E+03 E0= -.88361555E+03  d E =-.883616E+03
   6 F= -.88365529E+03 E0= -.88365529E+03  d E =-.883655E+03
   7 F= -.88371303E+03 E0= -.88371303E+03  d E =-.883713E+03
   8 F= -.88373899E+03 E0= -.88373899E+03  d E =-.883739E+03
   9 F= -.88376957E+03 E0= -.88376957E+03  d E =-.883770E+03
  10 F= -.88378498E+03 E0= -.88378498E+03  d E =-.883785E+03
  11 F= -.88380227E+03 E0= -.88380227E+03  d E =-.883802E+03
  12 F= -.88380936E+03 E0= -.88380936E+03  d E =-.883809E+03
  13 F= -.88382038E+03 E0= -.88382038E+03  d E =-.883820E+03
  14 F= -.88383042E+03 E0= -.88383042E+03  d E =-.883830E+03
  15 F= -.88384345E+03 E0= -.88384345E+03  d E =-.883843E+03
  16 F= -.88385735E+03 E0= -.88385735E+03  d E =-.883857E+03
  17 F= -.88386337E+03 E0= -.88386337E+03  d E =-.883863E+03
  18 F= -.88387151E+03 E0= -.88387151E+03  d E =-.883872E+03
  19 F= -.88387578E+03 E0= -.88387578E+03  d E =-.883876E+03
  20 F= -.88389017E+03 E0= -.88389017E+03  d E =-.883890E+03
  21 F= -.88389219E+03 E0= -.88389219E+03  d E =-.883892E+03
  22 F= -.88391325E+03 E0= -.88391325E+03  d E =-.883913E+03
  23 F= -.88391278E+03 E0= -.88391278E+03  d E =-.883913E+03
  24 F= -.88394234E+03 E0= -.88394234E+03  d E =-.883942E+03
  25 F= -.88394507E+03 E0= -.88394507E+03  d E =-.883945E+03
  26 F= -.88396079E+03 E0= -.88396079E+03  d E =-.883961E+03
  27 F= -.88396891E+03 E0= -.88396891E+03  d E =-.883969E+03
  28 F= -.88399139E+03 E0= -.88399139E+03  d E =-.883991E+03
  29 F= -.88398384E+03 E0= -.88398384E+03  d E =-.883984E+03
  30 F= -.88402184E+03 E0= -.88402184E+03  d E =-.884022E+03
  31 F= -.88402915E+03 E0= -.88402915E+03  d E =-.884029E+03
  32 F= -.88405733E+03 E0= -.88405733E+03  d E =-.884057E+03
  33 F= -.88406432E+03 E0= -.88406432E+03  d E =-.884064E+03
  34 F= -.88407835E+03 E0= -.88407835E+03  d E =-.884078E+03
  35 F= -.88408242E+03 E0= -.88408242E+03  d E =-.884082E+03
  36 F= -.88408903E+03 E0= -.88408903E+03  d E =-.884089E+03
  37 F= -.88407893E+03 E0= -.88407893E+03  d E =-.884079E+03
  38 F= -.88409584E+03 E0= -.88409584E+03  d E =-.884096E+03
  39 F= -.88409535E+03 E0= -.88409535E+03  d E =-.884095E+03
  40 F= -.88410277E+03 E0= -.88410277E+03  d E =-.884103E+03
  41 F= -.88410247E+03 E0= -.88410247E+03  d E =-.884102E+03
  42 F= -.88410598E+03 E0= -.88410598E+03  d E =-.884106E+03
  43 F= -.88410717E+03 E0= -.88410717E+03  d E =-.884107E+03
   1 F= -.88411013E+03 E0= -.88411013E+03  d E =-.167899E-17

       N       E                     dE             d eps       ncg     rms          rms(c)
...
DAV:   3    -0.884111646664E+03    0.17530E+00   -0.28519E-01   840   0.196E+00    0.634E-01
DAV:   4    -0.884113404081E+03   -0.17574E-02   -0.16870E-01   870   0.910E-01    0.477E-01
DAV:   5    -0.884111353372E+03    0.20507E-02   -0.24908E-02   855   0.423E-01    0.187E-01
DAV:   6    -0.884110604600E+03    0.74877E-03   -0.23917E-03   870   0.168E-01    0.135E-01
DAV:   7    -0.884110354639E+03    0.24996E-03   -0.13953E-03   855   0.208E-01    0.479E-02
DAV:   8    -0.884110130867E+03    0.22377E-03   -0.10843E-03   795   0.142E-01
   1 F= -.88411013E+03 E0= -.88411013E+03  d E =-.167899E-17

  free  energy   TOTEN  =      -884.11013087 eV
  energy  without entropy=     -884.11013087  energy(sigma->0) =     -884.11013087
```

It has 2 holes more than the nominal charges would give. It started from the atoms of charge −2, with that cation's neighbours drawn in. In 45 steps F fell by 2.61 eV, E0 ended at −884.1101 eV, and the largest force ended at 0.086 eV/Å. Its electrons are even in number, and this run had no unpaired spins. The relaxation and the second sampling of k took 23 min of wall time on 60 CPU cores.

Its atoms are F 1 to 90, Si 91 to 99, Se 100 to 108 and Y 109 to 113. These are the relaxed atoms nearest to the defect, and any others that moved far.

| Atom | From the defect (Å) | Offset x, y, z (Å) | Moved (Å) |
|---|---|---|---|
| F6 | 2.27 | 1.86 0.94 0.89 | 0.38 |
| F74 | 2.32 | −0.28 2.30 −0.18 | 0.13 |
| F25 | 2.38 | 1.59 −0.96 −1.49 | 1.21 |
| F64 | 2.47 | −2.40 0.59 −0.02 | 0.16 |
| F84 | 2.47 | −1.30 −1.99 −0.67 | 0.20 |
| F68 | 2.48 | −1.18 0.54 2.11 | 0.13 |
| F18 | 2.72 | 0.56 −1.68 2.06 | 0.45 |
| F87 | 2.95 | −1.03 0.90 −2.61 | 0.69 |
| Si97 | 3.20 | −2.69 0.71 1.58 | 0.16 |
| F82 | 3.59 | −3.00 −0.99 1.71 | 0.17 |
| F51 | 3.61 | 0.37 −3.59 0.06 | 0.18 |
| F1 | 3.61 | 1.95 0.97 −2.88 | 1.39 |
| F22 | 3.68 | 3.21 −0.98 1.50 | 0.36 |
| Si91 | 3.73 | 3.31 0.75 1.54 | 0.18 |
| Se101 | 3.85 | 2.24 −0.71 −3.04 | 0.81 |
| F17 | 3.93 | 0.71 −0.93 −3.75 | 1.10 |
| F4 | 4.13 | 4.08 0.65 −0.02 | 0.31 |
| F29 | 4.26 | 2.78 0.73 3.14 | 0.33 |
| Se106 | 4.43 | −0.63 2.22 −3.78 | 0.67 |
| F27 | 4.50 | 3.80 −0.48 −2.36 | 1.63 |
| F3 | 4.73 | 2.56 −2.38 −3.19 | 1.20 |
| F72 | 4.84 | −0.51 2.57 4.07 | 0.46 |
| F67 | 4.87 | −2.10 2.92 −3.28 | 0.50 |
| F70 | 5.28 | −1.25 1.15 −5.00 | 0.78 |

VASP's levels round the last filled one were these, in eV.

```
 k-point     1 :       0.2300   -0.2300    0.2080
  band No.  band energies     occupation
    383      -2.2110      2.00000
    384      -2.1706      2.00000
    385      -2.0114      2.00000
    386      -1.9051      2.00000
    387      -1.8813      2.00000
    388      -1.7183      2.00000
    389       0.9747      0.00000
    390       2.3199      0.00000
    391       2.5576      0.00000
    392       2.6315      0.00000
    393       2.8234      0.00000
    394       2.8868      0.00000
```

The mean potential at the atoms differs from the perfect cell's so that +0.165 eV is added to each, and the perfect cell's highest filled level, −2.409 eV, is taken away. The shares are from VASP's projections on the atoms.

| Band | Level (eV) | Filling | Atoms spanned | Largest shares |
|---|---|---|---|---|
| 383 | 0.36 | 1.00 | 3.2 | F74 53%, F71 12%, F18 11% |
| 384 | 0.40 | 1.00 | 2.9 | F74 55%, F64 19%, F32 5% |
| 385 | 0.56 | 1.00 | 2.4 | F18 59%, F68 23%, Y109 5% |
| 386 | 0.67 | 1.00 | 1.4 | F18 86%, Y109 5% |
| 387 | 0.69 | 1.00 | 3.4 | F18 39%, F68 37%, Y109 6% |
| 388 | 0.86 | 1.00 | 2.9 | F68 53%, F64 23%, F89 9% |
| 389 | 3.55 | 0.00 | 5.7 | Se101 31%, F25 12%, F17 11% |
| 390 | 4.89 | 0.00 | 4.3 | Se104 41%, Se100 21%, F49 9% |
| 391 | 5.13 | 0.00 | 5 | Se100 34%, Se104 24%, F28 12% |
| 392 | 5.21 | 0.00 | 3.3 | Se103 52%, F37 13%, Se104 8% |

VASP's potentials at the atoms were these, in eV.

```
       1 -85.4778       2 -83.8228       3 -85.3877       4 -83.6780       5 -84.8283
       6 -82.2302       7 -85.3602       8 -83.6642       9 -85.3568      10 -85.3208
      11 -84.4501      12 -84.7791      13 -83.0714      14 -83.9826      15 -84.4868
      16 -84.6916      17 -85.4093      18 -80.9734      19 -85.3007      20 -84.5668
      21 -83.6253      22 -83.9331      23 -83.7893      24 -84.0547      25 -85.3744
      26 -83.6573      27 -85.4648      28 -85.7969      29 -83.4930      30 -85.0369
      31 -83.8245      32 -83.4364      33 -85.4723      34 -83.8512      35 -85.2040
      36 -84.2825      37 -85.5531      38 -83.7213      39 -85.3350      40 -85.4098
      41 -83.6891      42 -84.6044      43 -83.5926      44 -83.9138      45 -84.7497
      46 -85.1670      47 -85.7055      48 -82.6587      49 -85.6584      50 -84.5234
      51 -84.0981      52 -83.9732      53 -84.1595      54 -83.5828      55 -83.2929
      56 -83.6337      57 -83.7393      58 -84.6146      59 -83.7402      60 -84.9423
      61 -83.3916      62 -83.6488      63 -84.0878      64 -82.0082      65 -85.0762
      66 -83.1713      67 -85.0197      68 -81.5479      69 -85.1030      70 -84.8932
      71 -83.1014      72 -84.3270      73 -83.2773      74 -81.8700      75 -84.5878
      76 -85.2929      77 -84.8442      78 -82.3202      79 -84.8205      80 -84.2830
      81 -83.9439      82 -83.3255      83 -83.4774      84 -82.6954      85 -82.8671
      86 -83.4595      87 -83.6756      88 -83.5456      89 -83.0039      90 -84.5891
      91 -92.5996      92 -92.9037      93 -93.2193      94 -93.1035      95 -93.0890
      96 -93.6103      97 -91.9031      98 -92.3537      99 -93.4652     100 -67.3534
     101 -68.7110     102 -66.8828     103 -67.0221     104 -67.4327     105 -66.9103
     106 -66.4354     107 -66.4809     108 -66.5497     109 -43.1119     110 -43.6245
     111 -43.6815     112 -43.2798     113 -43.5270
```

Se101, 3.8 Å away, lies 2.4 V from the far atoms' median. So the alignment leaves out F19.

The point-charge model gives +0.365 eV for the images. Beyond 5.28 Å the 64 remaining far atoms' potentials differ from the model's by +0.143 V, with a scatter of 0.355 V. So E_corr = 0.365 − (−1)(0.143) = +0.508 eV.

E_defect − E_perfect = −884.1101 − (−919.8946) = 35.784 eV.

With the second sampling of k the same atoms gave this.

```
   1 F= -.88419697E+03 E0= -.88419697E+03  d E =-.866307E-18
```

There the difference is −884.1970 − (−919.9817) = 35.785 eV. The error bar is √(0.000² + 0.355² + 0.007²), which is rounded to 0.36 eV.

Against the pure elements, with E_F = 0, E_f = 35.784 + (0.508) + (−20.041) + (−1)(−3.197) = 19.45 ± 0.36 eV. It becomes 19.45 + (−13.76) = 5.69 eV when F-rich and 19.45 + (−11.83) = 7.62 eV when F-poor.

##### Charge −1, another start

VASP printed this energy after each step of the relaxation, in eV, and then these last iterations.

```
   1 F= -.87906760E+03 E0= -.87906760E+03  d E =-.219576E-05  mag=     2.0000
   1 F= -.88024678E+03 E0= -.88024526E+03  d E =-.880247E+03  mag=     2.0000
   2 F= -.88064414E+03 E0= -.88063910E+03  d E =-.880644E+03  mag=     2.0000
   3 F= -.88110719E+03 E0= -.88110399E+03  d E =-.881107E+03  mag=     2.0000
   4 F= -.88137184E+03 E0= -.88136969E+03  d E =-.881372E+03  mag=     2.0000
   5 F= -.88143712E+03 E0= -.88143320E+03  d E =-.881437E+03  mag=     2.0000
   6 F= -.88158562E+03 E0= -.88158177E+03  d E =-.881586E+03  mag=     2.0000
   7 F= -.88161336E+03 E0= -.88160996E+03  d E =-.881613E+03  mag=     2.0000
   8 F= -.88167094E+03 E0= -.88166696E+03  d E =-.881671E+03  mag=     2.0000
   9 F= -.88168907E+03 E0= -.88168520E+03  d E =-.881689E+03  mag=     2.0000
  10 F= -.88164734E+03 E0= -.88164344E+03  d E =-.881647E+03  mag=     2.0000
  11 F= -.88172828E+03 E0= -.88172459E+03  d E =-.881728E+03  mag=     2.0000
  12 F= -.88172102E+03 E0= -.88171760E+03  d E =-.881721E+03  mag=     2.0000
  13 F= -.88097286E+03 E0= -.88097267E+03  d E =-.880973E+03  mag=     2.0000
  14 F= -.88173525E+03 E0= -.88173312E+03  d E =-.881735E+03  mag=     2.0000
  15 F= -.88177224E+03 E0= -.88177047E+03  d E =-.881772E+03  mag=     2.0000
  16 F= -.88170506E+03 E0= -.88170506E+03  d E =-.881705E+03  mag=     2.0000
  17 F= -.88182840E+03 E0= -.88182777E+03  d E =-.881828E+03  mag=     2.0000
  18 F= -.88186280E+03 E0= -.88186280E+03  d E =-.881863E+03  mag=     2.0000
  19 F= -.88187905E+03 E0= -.88187905E+03  d E =-.881879E+03  mag=     2.0000
  20 F= -.88191889E+03 E0= -.88191889E+03  d E =-.881919E+03  mag=     2.0000
  21 F= -.88195168E+03 E0= -.88195168E+03  d E =-.881952E+03  mag=     2.0000
  22 F= -.88197476E+03 E0= -.88197476E+03  d E =-.881975E+03  mag=     2.0000
  23 F= -.88202326E+03 E0= -.88202326E+03  d E =-.882023E+03  mag=     2.0000
  24 F= -.88204661E+03 E0= -.88204661E+03  d E =-.882047E+03  mag=     2.0000
  25 F= -.88209570E+03 E0= -.88209570E+03  d E =-.882096E+03  mag=     2.0000
  26 F= -.88212808E+03 E0= -.88212808E+03  d E =-.882128E+03  mag=     2.0000
  27 F= -.88215113E+03 E0= -.88215113E+03  d E =-.882151E+03  mag=     2.0000
  28 F= -.88217462E+03 E0= -.88217462E+03  d E =-.882175E+03  mag=     2.0000
  29 F= -.88219382E+03 E0= -.88219382E+03  d E =-.882194E+03  mag=     2.0000
  30 F= -.88220678E+03 E0= -.88220678E+03  d E =-.882207E+03  mag=     2.0000
  31 F= -.88221182E+03 E0= -.88221182E+03  d E =-.882212E+03  mag=     2.0000
  32 F= -.88222089E+03 E0= -.88222089E+03  d E =-.882221E+03  mag=     2.0000
  33 F= -.88222533E+03 E0= -.88222533E+03  d E =-.882225E+03  mag=     2.0000
  34 F= -.88223127E+03 E0= -.88223127E+03  d E =-.882231E+03  mag=     2.0000
  35 F= -.88223557E+03 E0= -.88223557E+03  d E =-.882236E+03  mag=     2.0000
  36 F= -.88224283E+03 E0= -.88224283E+03  d E =-.882243E+03  mag=     2.0000
  37 F= -.88224801E+03 E0= -.88224801E+03  d E =-.882248E+03  mag=     2.0000
  38 F= -.88225241E+03 E0= -.88225241E+03  d E =-.882252E+03  mag=     2.0000
  39 F= -.88225478E+03 E0= -.88225478E+03  d E =-.882255E+03  mag=     2.0000
  40 F= -.88225806E+03 E0= -.88225806E+03  d E =-.882258E+03  mag=     2.0000
  41 F= -.88226032E+03 E0= -.88226032E+03  d E =-.882260E+03  mag=     2.0000
  42 F= -.88226166E+03 E0= -.88226166E+03  d E =-.882262E+03  mag=     2.0000
   1 F= -.88226327E+03 E0= -.88226327E+03  d E =-.890712E-16  mag=     2.0000

       N       E                     dE             d eps       ncg     rms          rms(c)
DAV:   1    -0.882263261248E+03   -0.88226E+03   -0.53426E-04  1230   0.430E-02    0.139E-02
DAV:   2    -0.882263267537E+03   -0.62890E-05   -0.43287E-05   900   0.114E-02    0.136E-02
DAV:   3    -0.882263266148E+03    0.13887E-05   -0.15553E-05   900   0.596E-03    0.134E-02
DAV:   4    -0.882263268770E+03   -0.26211E-05   -0.77820E-06   900   0.426E-03
   1 F= -.88226327E+03 E0= -.88226327E+03  d E =-.890712E-16  mag=     2.0000

  free  energy   TOTEN  =      -882.26326877 eV
  energy  without entropy=     -882.26326877  energy(sigma->0) =     -882.26326877
```

It has 2 holes more than the nominal charges would give. It started from the perfect crystal's positions, with the bonds round one or two ions bent to hold the extra charge, slightly shaken. In 44 steps F fell by 3.20 eV, E0 ended at −882.2633 eV, and the largest force ended at 0.099 eV/Å. The cell's moment is 2.00 μB. The relaxation and the second sampling of k took 138 min of wall time on 60 CPU cores.

Its atoms are F 1 to 90, Si 91 to 99, Se 100 to 108 and Y 109 to 113. These are the relaxed atoms nearest to the defect, and any others that moved far or hold much spin, with the moments that VASP found in their spheres.

| Atom | From the defect (Å) | Offset x, y, z (Å) | Moved (Å) | Moment (μB) |
|---|---|---|---|---|
| F18 | 1.67 | 0.39 −1.21 1.08 | 0.65 | 0.60 |
| F25 | 2.23 | 1.72 −1.34 −0.46 | 0.15 | 0.28 |
| F74 | 2.32 | −0.22 2.30 −0.14 | 0.09 | 0.00 |
| F6 | 2.46 | 1.79 1.02 1.33 | 0.21 | 0.00 |
| F64 | 2.46 | −2.38 0.62 0.06 | 0.14 | 0.00 |
| F84 | 2.63 | −1.39 −2.04 −0.91 | 0.38 | 0.00 |
| F68 | 2.63 | −1.25 0.55 2.25 | 0.28 | 0.02 |
| F87 | 2.81 | −1.24 1.14 −2.25 | 0.77 | 0.17 |
| F1 | 2.95 | 1.38 1.17 −2.33 | 0.86 | 0.13 |
| Si97 | 3.29 | −2.75 0.75 1.64 | 0.03 | 0.00 |
| F17 | 3.47 | 1.12 −1.35 −3.00 | 0.15 | 0.00 |
| Y109 | 3.62 | 1.94 −2.83 1.16 | 0.12 | −0.02 |
| F82 | 3.64 | −3.05 −0.95 1.75 | 0.11 | 0.00 |
| F51 | 3.67 | 0.24 −3.66 −0.10 | 0.19 | 0.00 |
| Se106 | 3.85 | −0.06 2.04 −3.26 | 0.35 | 0.23 |
| F71 | 4.28 | 0.31 3.76 −2.00 | 0.16 | 0.12 |
| F63 | 4.44 | −2.35 −1.47 −3.46 | 0.41 | 0.00 |
| F70 | 4.45 | −0.16 0.74 −4.38 | 0.67 | 0.02 |
| F43 | 4.70 | 2.02 −2.58 3.37 | 0.35 | 0.00 |
| F19 | 4.98 | 2.87 0.00 −4.07 | 0.52 | 0.01 |
| F3 | 4.99 | 3.45 −2.08 −2.95 | 0.52 | 0.01 |
| F67 | 5.16 | −1.36 2.91 −4.03 | 1.02 | 0.09 |
| F88 | 5.28 | 1.11 2.82 −4.32 | 1.11 | 0.14 |
| F16 | 7.04 | −3.28 −2.24 5.81 | 0.32 | 0.00 |
| F76 | 7.09 | −3.33 2.47 −5.76 | 0.34 | 0.00 |

VASP's levels round the last filled one were these, in eV.

```
 spin component 1
 k-point     1 :       0.2300   -0.2300    0.2080
  band No.  band energies     occupation
    384      -2.5577      1.00000
    385      -2.4958      1.00000
    386      -2.4206      1.00000
    387      -2.3309      1.00000
    388      -2.0128      1.00000
    389      -1.7186      1.00000
    390       2.6727      0.00000
    391       2.7324      0.00000
    392       2.8541      0.00000
    393       2.9169      0.00000
    394       2.9616      0.00000
    395       3.0216      0.00000
 spin component 2
 k-point     1 :       0.2300   -0.2300    0.2080
  band No.  band energies     occupation
    382      -2.6011      1.00000
    383      -2.5487      1.00000
    384      -2.4719      1.00000
    385      -2.3939      1.00000
    386      -2.3162      1.00000
    387      -1.9849      1.00000
    388      -1.0758      0.00000
    389      -0.6514      0.00000
    390       2.6748      0.00000
    391       2.7333      0.00000
    392       2.8610      0.00000
    393       2.9185      0.00000
```

The mean potential at the atoms differs from the perfect cell's so that +0.153 eV is added to each, and the perfect cell's highest filled level, −2.409 eV, is taken away. The shares are from VASP's projections on the atoms.

| Spin | Band | Level (eV) | Filling | Atoms spanned | Largest shares |
|---|---|---|---|---|---|
| up | 386 | 0.14 | 1.00 | 2.8 | F68 57%, F82 13%, F83 7% |
| up | 387 | 0.23 | 1.00 | 4.8 | F64 36%, F74 23%, F68 14% |
| up | 388 | 0.55 | 1.00 | 3 | F68 44%, F64 35%, F89 11% |
| up | 389 | 0.84 | 1.00 | 7 | Se106 25%, F87 14%, F71 13% |
| up | 390 | 5.24 | 0.00 | 4.5 | Se105 42%, Se103 17%, F39 11% |
| up | 391 | 5.29 | 0.00 | 4.9 | Se103 39%, Se105 18%, F37 10% |
| down | 385 | 0.17 | 1.00 | 3.8 | F68 47%, F82 12%, F64 11% |
| down | 386 | 0.25 | 1.00 | 5 | F64 30%, F68 25%, F74 19% |
| down | 387 | 0.58 | 1.00 | 3 | F68 46%, F64 33%, F89 11% |
| down | 388 | 1.49 | 0.00 | 2.4 | F18 60%, F25 25%, F68 3% |
| down | 389 | 1.91 | 0.00 | 7.3 | Se106 25%, F87 14%, F88 13% |
| down | 390 | 5.24 | 0.00 | 4.4 | Se105 42%, Se103 17%, F39 11% |
| down | 391 | 5.30 | 0.00 | 4.8 | Se103 39%, Se105 18%, F37 10% |

VASP's potentials at the atoms were these, in eV.

```
       1 -84.5905       2 -84.0094       3 -85.3014       4 -83.5720       5 -84.9357
       6 -82.2032       7 -85.3688       8 -83.4506       9 -85.5079      10 -85.1255
      11 -83.7187      12 -84.6875      13 -83.0901      14 -83.7435      15 -84.4787
      16 -84.7617      17 -85.4788      18 -83.8734      19 -85.3449      20 -84.7771
      21 -83.8665      22 -83.7211      23 -83.6836      24 -84.1584      25 -83.5437
      26 -83.5347      27 -83.4463      28 -84.6031      29 -83.6139      30 -85.0322
      31 -83.4996      32 -83.6197      33 -84.2230      34 -83.7946      35 -85.2842
      36 -84.0092      37 -85.4385      38 -83.6367      39 -85.5278      40 -85.3293
      41 -83.7984      42 -84.7503      43 -83.5211      44 -84.0998      45 -84.7292
      46 -85.2056      47 -85.1268      48 -82.3883      49 -85.0931      50 -84.5812
      51 -83.8496      52 -84.0241      53 -84.1000      54 -83.8622      55 -83.1108
      56 -83.9448      57 -83.7093      58 -84.4763      59 -83.6788      60 -85.0810
      61 -83.3553      62 -83.3526      63 -84.0343      64 -82.1108      65 -85.1700
      66 -83.2663      67 -84.8361      68 -81.9947      69 -85.1331      70 -85.2064
      71 -84.2668      72 -84.4483      73 -83.6572      74 -82.2563      75 -84.7574
      76 -85.3600      77 -84.9547      78 -82.3085      79 -84.8650      80 -84.2589
      81 -84.1925      82 -83.4713      83 -83.5757      84 -82.5514      85 -82.8441
      86 -83.6616      87 -84.4825      88 -84.5500      89 -83.0734      90 -84.8551
      91 -92.5068      92 -92.6563      93 -93.3539      94 -93.0557      95 -93.2411
      96 -93.6050      97 -92.0634      98 -92.7082      99 -93.6081     100 -66.8408
     101 -67.2213     102 -66.9963     103 -66.9267     104 -66.6761     105 -67.0149
     106 -67.2916     107 -66.5237     108 -66.5581     109 -43.9106     110 -43.5447
     111 -43.6474     112 -43.2455     113 -43.5466
```

The point-charge model gives +0.365 eV for the images. Beyond 5.28 Å the 63 far atoms' potentials differ from the model's by +0.107 V, with a scatter of 0.131 V. So E_corr = 0.365 − (−1)(0.107) = +0.472 eV.

E_defect − E_perfect = −882.2633 − (−919.8946) = 37.631 eV.

With the second sampling of k the same atoms gave this.

```
   1 F= -.88235062E+03 E0= -.88235062E+03  d E =-.715012E-13  mag=     2.0000
```

There the difference is −882.3506 − (−919.9817) = 37.631 eV. The error bar is √(0.000² + 0.131² + 0.005²), which is rounded to 0.13 eV.

Against the pure elements, with E_F = 0, E_f = 37.631 + (0.472) + (−20.041) + (−1)(−3.197) = 21.26 ± 0.13 eV. It becomes 21.26 + (−13.76) = 7.50 eV when F-rich and 21.26 + (−11.83) = 9.43 eV when F-poor. The first start shown for this charge has a formation energy lower by 1.811 eV, and that one counts.

##### Charge −2

VASP printed this energy after each step of the relaxation, in eV, and then these last iterations.

```
   1 F= -.88111479E+03 E0= -.88111400E+03  d E =-.157298E-02  mag=     1.0000
   1 F= -.88184679E+03 E0= -.88184679E+03  d E =-.881847E+03  mag=     1.0000
   2 F= -.88281849E+03 E0= -.88281849E+03  d E =-.882818E+03  mag=     1.0000
   3 F= -.88309959E+03 E0= -.88309959E+03  d E =-.883100E+03  mag=     1.0000
   4 F= -.88358636E+03 E0= -.88358636E+03  d E =-.883586E+03  mag=     1.0000
   5 F= -.88351105E+03 E0= -.88351105E+03  d E =-.883511E+03  mag=     1.0000
   6 F= -.88378351E+03 E0= -.88378351E+03  d E =-.883784E+03  mag=     1.0000
   7 F= -.88379514E+03 E0= -.88379514E+03  d E =-.883795E+03  mag=     1.0000
   8 F= -.88386744E+03 E0= -.88386744E+03  d E =-.883867E+03  mag=     1.0000
   9 F= -.88388455E+03 E0= -.88388455E+03  d E =-.883885E+03  mag=     1.0000
  10 F= -.88395765E+03 E0= -.88395765E+03  d E =-.883958E+03  mag=     1.0000
  11 F= -.88405194E+03 E0= -.88405194E+03  d E =-.884052E+03  mag=     1.0000
  12 F= -.88408595E+03 E0= -.88408595E+03  d E =-.884086E+03  mag=     1.0000
  13 F= -.88405550E+03 E0= -.88405550E+03  d E =-.884055E+03  mag=     1.0000
  14 F= -.88416779E+03 E0= -.88416779E+03  d E =-.884168E+03  mag=     1.0000
  15 F= -.88414986E+03 E0= -.88414986E+03  d E =-.884150E+03  mag=     1.0000
  16 F= -.88421285E+03 E0= -.88421285E+03  d E =-.884213E+03  mag=     1.0000
  17 F= -.88414103E+03 E0= -.88414103E+03  d E =-.884141E+03  mag=     1.0000
  18 F= -.88423299E+03 E0= -.88423299E+03  d E =-.884233E+03  mag=     1.0000
  19 F= -.88422558E+03 E0= -.88422558E+03  d E =-.884226E+03  mag=     1.0000
  20 F= -.88424194E+03 E0= -.88424194E+03  d E =-.884242E+03  mag=     1.0000
  21 F= -.88423998E+03 E0= -.88423998E+03  d E =-.884240E+03  mag=     1.0000
  22 F= -.88424862E+03 E0= -.88424862E+03  d E =-.884249E+03  mag=     1.0000
  23 F= -.88424791E+03 E0= -.88424791E+03  d E =-.884248E+03  mag=     1.0000
  24 F= -.88425284E+03 E0= -.88425284E+03  d E =-.884253E+03  mag=     1.0000
  25 F= -.88425258E+03 E0= -.88425258E+03  d E =-.884253E+03  mag=     1.0000
  26 F= -.88425660E+03 E0= -.88425660E+03  d E =-.884257E+03  mag=     1.0000
  27 F= -.88425744E+03 E0= -.88425744E+03  d E =-.884257E+03  mag=     1.0000
  28 F= -.88426225E+03 E0= -.88426225E+03  d E =-.884262E+03  mag=     1.0000
  29 F= -.88426508E+03 E0= -.88426508E+03  d E =-.884265E+03  mag=     1.0000
  30 F= -.88426856E+03 E0= -.88426856E+03  d E =-.884269E+03  mag=     1.0000
  31 F= -.88426878E+03 E0= -.88426878E+03  d E =-.884269E+03  mag=     1.0000
   1 F= -.88427058E+03 E0= -.88427058E+03  d E =-.418817E-44  mag=     1.0000

       N       E                     dE             d eps       ncg     rms          rms(c)
DAV:   1    -0.884270604499E+03   -0.88427E+03   -0.39431E-04  1215   0.292E-02    0.165E-02
DAV:   2    -0.884270578930E+03    0.25570E-04   -0.40812E-05   900   0.106E-02    0.162E-02
DAV:   3    -0.884270575397E+03    0.35324E-05   -0.15540E-05   900   0.580E-03    0.157E-02
DAV:   4    -0.884270583704E+03   -0.83065E-05   -0.87079E-06   900   0.547E-03
   1 F= -.88427058E+03 E0= -.88427058E+03  d E =-.418817E-44  mag=     1.0000

  free  energy   TOTEN  =      -884.27058370 eV
  energy  without entropy=     -884.27058370  energy(sigma->0) =     -884.27058370
```

It has 1 hole more than the nominal charges would give. It started from the perfect crystal's positions, with the bonds round one or two ions bent to hold the extra charge, slightly shaken. In 33 steps F fell by 3.16 eV, E0 ended at −884.2706 eV, and the largest force ended at 0.088 eV/Å. The cell's moment is 1.00 μB. The relaxation and the second sampling of k took 45 min of wall time on 60 CPU cores.

Its atoms are F 1 to 90, Si 91 to 99, Se 100 to 108 and Y 109 to 113. These are the relaxed atoms nearest to the defect, and any others that moved far or hold much spin, with the moments that VASP found in their spheres.

| Atom | From the defect (Å) | Offset x, y, z (Å) | Moved (Å) | Moment (μB) |
|---|---|---|---|---|
| F74 | 2.33 | −0.23 2.30 −0.28 | 0.16 | 0.01 |
| F25 | 2.34 | 1.85 −1.25 −0.70 | 0.37 | 0.13 |
| F6 | 2.42 | 1.82 0.96 1.28 | 0.14 | 0.00 |
| F64 | 2.42 | −2.35 0.57 0.06 | 0.09 | 0.00 |
| F18 | 2.59 | 0.44 −1.70 1.90 | 0.34 | 0.01 |
| F84 | 2.60 | −1.36 −2.03 −0.88 | 0.34 | 0.00 |
| F68 | 2.63 | −1.22 0.61 2.25 | 0.28 | 0.00 |
| F1 | 2.63 | 1.70 1.05 −1.71 | 0.40 | 0.18 |
| F87 | 2.88 | −1.32 0.82 −2.43 | 0.57 | 0.00 |
| F17 | 3.12 | 0.81 −0.96 −2.86 | 0.66 | 0.00 |
| Si97 | 3.25 | −2.71 0.74 1.64 | 0.05 | 0.00 |
| Se101 | 3.30 | 2.33 −0.49 −2.28 | 0.48 | 0.24 |
| F82 | 3.63 | −3.01 −0.96 1.80 | 0.07 | 0.00 |
| Y109 | 3.65 | 1.93 −2.83 1.26 | 0.08 | 0.00 |
| F63 | 4.50 | −2.33 −1.54 −3.53 | 0.35 | 0.00 |
| F3 | 4.63 | 3.05 −1.99 −2.87 | 0.81 | 0.18 |
| F19 | 4.67 | 2.65 0.26 −3.84 | 0.17 | 0.12 |
| F67 | 4.88 | −1.86 2.94 −3.42 | 0.46 | 0.00 |
| F70 | 5.01 | −0.93 1.00 −4.82 | 0.38 | 0.00 |

VASP's levels round the last filled one were these, in eV.

```
 spin component 1
 k-point     1 :       0.2300   -0.2300    0.2080
  band No.  band energies     occupation
    384      -2.3460      1.00000
    385      -2.3114      1.00000
    386      -2.1468      1.00000
    387      -2.0379      1.00000
    388      -1.9596      1.00000
    389      -1.8662      1.00000
    390       2.6597      0.00000
    391       2.7426      0.00000
    392       2.8064      0.00000
    393       2.8824      0.00000
    394       2.9114      0.00000
    395       3.0373      0.00000
 spin component 2
 k-point     1 :       0.2300   -0.2300    0.2080
  band No.  band energies     occupation
    383      -2.3804      1.00000
    384      -2.3169      1.00000
    385      -2.1415      1.00000
    386      -2.0210      1.00000
    387      -1.9503      1.00000
    388      -1.8628      1.00000
    389      -1.0759      0.00000
    390       2.6597      0.00000
    391       2.7431      0.00000
    392       2.8075      0.00000
    393       2.8833      0.00000
    394       2.9139      0.00000
```

The mean potential at the atoms differs from the perfect cell's so that +0.115 eV is added to each, and the perfect cell's highest filled level, −2.409 eV, is taken away. The shares are from VASP's projections on the atoms.

| Spin | Band | Level (eV) | Filling | Atoms spanned | Largest shares |
|---|---|---|---|---|---|
| up | 384 | 0.18 | 1.00 | 14.9 | F74 16%, F64 11%, F71 9% |
| up | 385 | 0.21 | 1.00 | 5 | F64 32%, F74 30%, F82 5% |
| up | 386 | 0.38 | 1.00 | 3.4 | F18 38%, F68 38%, Y109 7% |
| up | 387 | 0.49 | 1.00 | 2.4 | F18 63%, F68 12%, F64 8% |
| up | 388 | 0.56 | 1.00 | 1.4 | F18 83%, Y109 5% |
| up | 389 | 0.66 | 1.00 | 3.3 | F68 47%, F64 24%, F18 13% |
| up | 390 | 5.18 | 0.00 | 2.8 | Se105 56%, F39 15%, F76 8% |
| up | 391 | 5.27 | 0.00 | 5.7 | Se103 36%, Se104 16%, F37 9% |
| up | 392 | 5.33 | 0.00 | 9.9 | Se102 19%, Se104 14%, Se103 13% |
| down | 383 | 0.14 | 1.00 | 8.4 | F74 27%, F71 14%, F18 9% |
| down | 384 | 0.21 | 1.00 | 4 | F64 42%, F74 24%, F82 7% |
| down | 385 | 0.38 | 1.00 | 3.3 | F68 39%, F18 37%, Y109 8% |
| down | 386 | 0.50 | 1.00 | 2.3 | F18 64%, F68 11%, F64 9% |
| down | 387 | 0.57 | 1.00 | 1.4 | F18 83%, Y109 4% |
| down | 388 | 0.66 | 1.00 | 3.4 | F68 46%, F64 22%, F18 15% |
| down | 389 | 1.45 | 0.00 | 5.3 | Se101 30%, F3 18%, F1 18% |
| down | 390 | 5.18 | 0.00 | 2.8 | Se105 56%, F39 15%, F76 8% |
| down | 391 | 5.27 | 0.00 | 5.6 | Se103 36%, Se104 16%, F37 9% |
| down | 392 | 5.33 | 0.00 | 9.8 | Se102 20%, Se104 15%, Se103 13% |

VASP's potentials at the atoms were these, in eV.

```
       1 -84.8907       2 -83.7877       3 -84.8683       4 -83.6441       5 -85.0318
       6 -82.2334       7 -85.4120       8 -83.4909       9 -85.4648      10 -85.1873
      11 -83.6994      12 -84.7931      13 -83.1738      14 -83.7971      15 -84.6744
      16 -84.8622      17 -85.4671      18 -81.0742      19 -84.8312      20 -84.5314
      21 -83.7337      22 -83.8102      23 -83.7467      24 -84.1223      25 -84.8383
      26 -83.5033      27 -83.6026      28 -84.5181      29 -83.4905      30 -85.0448
      31 -83.5116      32 -83.5457      33 -84.2623      34 -83.8777      35 -85.1931
      36 -84.1202      37 -85.4847      38 -83.7204      39 -85.6136      40 -85.3683
      41 -83.8218      42 -84.8321      43 -83.5076      44 -84.0329      45 -84.8393
      46 -85.2534      47 -85.2163      48 -82.4457      49 -85.1896      50 -84.6698
      51 -83.8177      52 -84.0975      53 -84.1033      54 -83.7422      55 -83.1761
      56 -83.6975      57 -83.7753      58 -84.5313      59 -83.8475      60 -85.1549
      61 -83.2343      62 -83.3882      63 -84.1199      64 -82.0483      65 -85.1727
      66 -83.2842      67 -85.1002      68 -81.7714      69 -85.2343      70 -84.9165
      71 -83.3132      72 -84.5678      73 -83.6878      74 -82.1751      75 -84.7849
      76 -85.4450      77 -84.7408      78 -82.3002      79 -84.8708      80 -84.3733
      81 -84.1311      82 -83.4321      83 -83.5686      84 -82.6406      85 -82.8086
      86 -83.5165      87 -83.5150      88 -83.8494      89 -83.1051      90 -84.9941
      91 -92.5497      92 -92.6907      93 -93.4997      94 -93.1448      95 -93.1545
      96 -93.6431      97 -92.0190      98 -92.5179      99 -93.6602     100 -66.8875
     101 -67.5316     102 -66.9471     103 -66.9731     104 -66.7612     105 -67.0983
     106 -66.5141     107 -66.4903     108 -66.6876     109 -43.2721     110 -43.5813
     111 -43.7061     112 -43.3144     113 -43.5273
```

The point-charge model gives +1.460 eV for the images. Beyond 5.28 Å the 63 far atoms' potentials differ from the model's by +0.010 V, with a scatter of 0.129 V. So E_corr = 1.460 − (−2)(0.010) = +1.479 eV.

E_defect − E_perfect = −884.2706 − (−919.8946) = 35.624 eV.

With the second sampling of k the same atoms gave this.

```
   1 F= -.88435723E+03 E0= -.88435723E+03  d E =-.392501E-60  mag=     1.0000
```

There the difference is −884.3572 − (−919.9817) = 35.624 eV. The error bar is √(0.000² + 0.259² + 0.005²), which is rounded to 0.26 eV.

Against the pure elements, with E_F = 0, E_f = 35.624 + (1.479) + (−20.041) + (−2)(−3.197) = 23.46 ± 0.26 eV. It becomes 23.46 + (−13.76) = 9.70 eV when F-rich and 23.46 + (−11.83) = 11.62 eV when F-poor.

##### Charge −3

VASP printed this energy after each step of the relaxation, in eV, and then these last iterations.

```
   1 F= -.88111247E+03 E0= -.88111247E+03  d E =-.443643E-26
   1 F= -.88461323E+03 E0= -.88461323E+03  d E =-.884613E+03
   2 F= -.88492315E+03 E0= -.88492315E+03  d E =-.884923E+03
   3 F= -.88498924E+03 E0= -.88498924E+03  d E =-.884989E+03
   4 F= -.88524213E+03 E0= -.88524213E+03  d E =-.885242E+03
   5 F= -.88525124E+03 E0= -.88525124E+03  d E =-.885251E+03
   6 F= -.88538866E+03 E0= -.88538866E+03  d E =-.885389E+03
   7 F= -.88539779E+03 E0= -.88539779E+03  d E =-.885398E+03
   8 F= -.88549216E+03 E0= -.88549216E+03  d E =-.885492E+03
   9 F= -.88549647E+03 E0= -.88549647E+03  d E =-.885496E+03
  10 F= -.88553688E+03 E0= -.88553688E+03  d E =-.885537E+03
  11 F= -.88555069E+03 E0= -.88555069E+03  d E =-.885551E+03
  12 F= -.88557311E+03 E0= -.88557311E+03  d E =-.885573E+03
  13 F= -.88558378E+03 E0= -.88558378E+03  d E =-.885584E+03
  14 F= -.88560022E+03 E0= -.88560022E+03  d E =-.885600E+03
  15 F= -.88561137E+03 E0= -.88561137E+03  d E =-.885611E+03
  16 F= -.88562013E+03 E0= -.88562013E+03  d E =-.885620E+03
  17 F= -.88563225E+03 E0= -.88563225E+03  d E =-.885632E+03
  18 F= -.88563364E+03 E0= -.88563364E+03  d E =-.885634E+03
  19 F= -.88564186E+03 E0= -.88564186E+03  d E =-.885642E+03
  20 F= -.88564592E+03 E0= -.88564592E+03  d E =-.885646E+03
  21 F= -.88565280E+03 E0= -.88565280E+03  d E =-.885653E+03
  22 F= -.88565945E+03 E0= -.88565945E+03  d E =-.885659E+03
  23 F= -.88566207E+03 E0= -.88566207E+03  d E =-.885662E+03
  24 F= -.88566900E+03 E0= -.88566900E+03  d E =-.885669E+03
  25 F= -.88567238E+03 E0= -.88567238E+03  d E =-.885672E+03
  26 F= -.88567752E+03 E0= -.88567752E+03  d E =-.885678E+03
  27 F= -.88567976E+03 E0= -.88567976E+03  d E =-.885680E+03
  28 F= -.88568272E+03 E0= -.88568272E+03  d E =-.885683E+03
  29 F= -.88568083E+03 E0= -.88568083E+03  d E =-.885681E+03
  30 F= -.88568693E+03 E0= -.88568693E+03  d E =-.885687E+03
  31 F= -.88568802E+03 E0= -.88568802E+03  d E =-.885688E+03
  32 F= -.88569069E+03 E0= -.88569069E+03  d E =-.885691E+03
  33 F= -.88569359E+03 E0= -.88569359E+03  d E =-.885694E+03
  34 F= -.88569691E+03 E0= -.88569691E+03  d E =-.885697E+03
  35 F= -.88569923E+03 E0= -.88569923E+03  d E =-.885699E+03
  36 F= -.88570082E+03 E0= -.88570082E+03  d E =-.885701E+03
  37 F= -.88570328E+03 E0= -.88570328E+03  d E =-.885703E+03
  38 F= -.88570496E+03 E0= -.88570496E+03  d E =-.885705E+03
   1 F= -.88570653E+03 E0= -.88570653E+03  d E =-.100494E-60

       N       E                     dE             d eps       ncg     rms          rms(c)
...
DAV:   3    -0.885709533256E+03    0.13939E+00   -0.22977E-01   840   0.177E+00    0.598E-01
DAV:   4    -0.885709163451E+03    0.36981E-03   -0.13957E-01   855   0.871E-01    0.428E-01
DAV:   5    -0.885707759282E+03    0.14042E-02   -0.19228E-02   840   0.363E-01    0.169E-01
DAV:   6    -0.885707006990E+03    0.75229E-03   -0.17773E-03   870   0.151E-01    0.119E-01
DAV:   7    -0.885706591758E+03    0.41523E-03   -0.12671E-03   840   0.210E-01    0.427E-02
DAV:   8    -0.885706525275E+03    0.66483E-04   -0.10220E-03   750   0.121E-01
   1 F= -.88570653E+03 E0= -.88570653E+03  d E =-.100494E-60

  free  energy   TOTEN  =      -885.70652528 eV
  energy  without entropy=     -885.70652528  energy(sigma->0) =     -885.70652528
```

At this charge every ion could keep its nominal one. It started from the perfect crystal's positions, slightly shaken. In 40 steps F fell by 4.59 eV, E0 ended at −885.7065 eV, and the largest force ended at 0.070 eV/Å. Its electrons are even in number, and this run had no unpaired spins. The relaxation and the second sampling of k took 27 min of wall time on 60 CPU cores.

Its atoms are F 1 to 90, Si 91 to 99, Se 100 to 108 and Y 109 to 113. These are the relaxed atoms nearest to the defect, and any others that moved far.

| Atom | From the defect (Å) | Offset x, y, z (Å) | Moved (Å) |
|---|---|---|---|
| F25 | 2.33 | 1.79 −1.35 −0.63 | 0.25 |
| F6 | 2.40 | 1.74 1.02 1.30 | 0.18 |
| F64 | 2.42 | −2.34 0.59 0.19 | 0.19 |
| F74 | 2.44 | −0.27 2.40 −0.36 | 0.30 |
| F84 | 2.66 | −1.49 −1.99 −0.96 | 0.48 |
| F68 | 2.76 | −1.25 0.65 2.38 | 0.41 |
| F87 | 2.97 | −1.65 0.82 −2.33 | 0.79 |
| F18 | 3.12 | 0.34 −2.14 2.24 | 0.87 |
| F1 | 3.12 | 1.54 1.07 −2.49 | 0.93 |
| Si97 | 3.34 | −2.73 0.80 1.75 | 0.10 |
| F17 | 3.37 | 0.89 −1.26 −2.99 | 0.42 |
| Y109 | 3.46 | 1.88 −2.69 1.09 | 0.28 |
| F51 | 3.58 | 0.16 −3.58 −0.17 | 0.32 |
| Se101 | 3.61 | 2.45 −0.70 −2.56 | 0.31 |
| Se106 | 3.86 | −0.22 2.10 −3.24 | 0.34 |
| Se107 | 4.10 | −3.20 −0.44 −2.54 | 0.32 |
| F71 | 4.50 | 0.42 4.00 −2.01 | 0.39 |
| F63 | 4.51 | −2.23 −1.31 −3.69 | 0.65 |
| F70 | 4.59 | −0.39 0.90 −4.49 | 0.45 |
| F11 | 4.71 | −1.18 −4.02 −2.15 | 0.31 |
| F9 | 4.81 | 1.33 −1.02 4.51 | 0.31 |
| F3 | 4.85 | 3.08 −2.29 −2.97 | 0.83 |
| F19 | 5.06 | 2.78 −0.24 −4.21 | 0.77 |
| F72 | 5.12 | −0.37 2.47 4.47 | 0.37 |

VASP's levels round the last filled one were these, in eV.

```
 k-point     1 :       0.2300   -0.2300    0.2080
  band No.  band energies     occupation
    384      -2.4056      2.00000
    385      -2.2979      2.00000
    386      -2.1480      2.00000
    387      -2.0205      2.00000
    388      -1.9632      2.00000
    389      -1.7956      2.00000
    390       2.4807      0.00000
    391       2.6744      0.00000
    392       2.8406      0.00000
    393       2.8675      0.00000
    394       2.8809      0.00000
    395       2.9426      0.00000
```

The mean potential at the atoms differs from the perfect cell's so that +0.073 eV is added to each, and the perfect cell's highest filled level, −2.409 eV, is taken away. The shares are from VASP's projections on the atoms.

| Band | Level (eV) | Filling | Atoms spanned | Largest shares |
|---|---|---|---|---|
| 385 | 0.18 | 1.00 | 14.9 | F25 13%, F61 11%, Se101 9% |
| 386 | 0.33 | 1.00 | 1.6 | F18 77%, F68 5%, Y109 5% |
| 387 | 0.46 | 1.00 | 3.2 | F68 43%, F64 34%, F89 8% |
| 388 | 0.52 | 1.00 | 1.5 | F18 82%, F43 5%, Y109 4% |
| 389 | 0.69 | 1.00 | 12.7 | F1 15%, F87 12%, Se106 10% |
| 390 | 4.96 | 0.00 | 2.4 | Se105 61%, F39 17%, F76 8% |
| 391 | 5.16 | 0.00 | 3.6 | Se104 50%, F47 9%, F49 9% |
| 392 | 5.32 | 0.00 | 4.2 | Se103 46%, F37 10%, F40 8% |
| 393 | 5.35 | 0.00 | 5 | Se100 40%, Se108 13%, F7 11% |
| 394 | 5.36 | 0.00 | 6.4 | Se108 35%, F69 10%, Se103 9% |

VASP's potentials at the atoms were these, in eV.

```
       1 -83.2387       2 -83.6635       3 -83.8222       4 -83.5811       5 -85.0217
       6 -82.3375       7 -85.4698       8 -83.5702       9 -85.3196      10 -85.2711
      11 -83.8471      12 -84.6462      13 -83.3980      14 -83.8755      15 -84.6566
      16 -85.0848      17 -84.5951      18 -81.1512      19 -83.9913      20 -84.1486
      21 -83.9787      22 -83.8848      23 -83.9049      24 -84.1761      25 -82.4398
      26 -83.5840      27 -83.7427      28 -84.5978      29 -83.2995      30 -84.9836
      31 -83.6311      32 -83.7988      33 -84.2894      34 -83.9165      35 -84.6669
      36 -84.2096      37 -85.3978      38 -83.7922      39 -85.8142      40 -85.3614
      41 -83.8777      42 -85.0032      43 -83.3780      44 -84.1361      45 -84.7812
      46 -85.1568      47 -85.3093      48 -82.6093      49 -85.2977      50 -84.9279
      51 -83.7337      52 -84.1583      53 -84.0897      54 -83.9332      55 -83.2895
      56 -83.7166      57 -83.6963      58 -84.5513      59 -83.9911      60 -85.2759
      61 -82.7800      62 -83.3278      63 -84.0836      64 -82.0905      65 -85.2997
      66 -83.3903      67 -84.5158      68 -82.0009      69 -85.4277      70 -84.7877
      71 -83.4802      72 -84.6902      73 -83.9768      74 -82.4908      75 -84.8994
      76 -85.5995      77 -83.8353      78 -82.3052      79 -84.6623      80 -84.5251
      81 -84.3053      82 -83.5733      83 -83.6519      84 -82.7433      85 -82.7278
      86 -83.7891      87 -83.2105      88 -84.3336      89 -83.2226      90 -85.1915
      91 -92.5976      92 -92.7503      93 -93.5887      94 -93.2463      95 -93.1850
      96 -93.4551      97 -92.1571      98 -92.7331      99 -93.8112     100 -66.9651
     101 -66.0380     102 -66.7609     103 -66.9466     104 -66.8633     105 -67.3180
     106 -66.3603     107 -66.1157     108 -66.8894     109 -43.0441     110 -43.7459
     111 -43.8294     112 -43.3802     113 -43.4497
```

The point-charge model gives +3.285 eV for the images. Beyond 5.28 Å the 65 far atoms' potentials differ from the model's by −0.056 V, with a scatter of 0.207 V. So E_corr = 3.285 − (−3)(−0.056) = +3.116 eV.

E_defect − E_perfect = −885.7065 − (−919.8946) = 34.188 eV.

With the second sampling of k the same atoms gave this.

```
   1 F= -.88579283E+03 E0= -.88579283E+03  d E =-.355035E-13
```

There the difference is −885.7928 − (−919.9817) = 34.189 eV. The error bar is √(0.001² + 0.622² + 0.002²), which is rounded to 0.62 eV.

Against the pure elements, with E_F = 0, E_f = 34.188 + (3.116) + (−20.041) + (−3)(−3.197) = 26.86 ± 0.62 eV. It becomes 26.86 + (−13.76) = 13.09 eV when F-rich and 26.86 + (−11.83) = 15.02 eV when F-poor.

##### Its transition levels

Its lowest states cross where E_F = (19.45 − (14.35))/2 = 2.55 eV, from +1 to −1 and E_F = (26.86 − (19.45))/2 = 3.70 eV, from −1 to −3.

#### The Y interstitial, from void 8

##### Charge +3

VASP printed this energy after each step of the relaxation, in eV, and then these last iterations.

```
   1 F= -.94427312E+03 E0= -.94426369E+03  d E =-.188625E-01
   1 F= -.94546053E+03 E0= -.94545400E+03  d E =-.945461E+03
   2 F= -.94629856E+03 E0= -.94629331E+03  d E =-.946299E+03
   3 F= -.94708579E+03 E0= -.94708579E+03  d E =-.947086E+03
   4 F= -.94734366E+03 E0= -.94734366E+03  d E =-.947344E+03
   1 F= -.94717776E+03 E0= -.94717776E+03  d E =-.123310E-27
   1 F= -.94775043E+03 E0= -.94775043E+03  d E =-.153391E-14
   1 F= -.94816844E+03 E0= -.94816844E+03  d E =-.128340E-25
   1 F= -.94842488E+03 E0= -.94842488E+03  d E =-.636842E-41
   1 F= -.94866552E+03 E0= -.94866552E+03  d E =-.912836E-46
   1 F= -.94859737E+03 E0= -.94859737E+03  d E =-.182244E-26
   1 F= -.94899950E+03 E0= -.94899950E+03  d E =-.773860E-12
   1 F= -.94911884E+03 E0= -.94911884E+03  d E =-.176097E-24
   1 F= -.94918694E+03 E0= -.94918694E+03  d E =-.427436E-27
   1 F= -.94920741E+03 E0= -.94920741E+03  d E =-.190608E-30
   1 F= -.94909795E+03 E0= -.94909795E+03  d E =-.354075E-18
   1 F= -.94929584E+03 E0= -.94929584E+03  d E =-.456704E-38
   1 F= -.94928916E+03 E0= -.94928916E+03  d E =-.905204E-18
   1 F= -.94933832E+03 E0= -.94933832E+03  d E =-.469214E-35
   1 F= -.94932683E+03 E0= -.94932683E+03  d E =-.614779E-35
   1 F= -.94936542E+03 E0= -.94936542E+03  d E =-.285449E-29
   1 F= -.94936059E+03 E0= -.94936059E+03  d E =-.797151E-38
   1 F= -.94938617E+03 E0= -.94938617E+03  d E =-.228667E-34
   1 F= -.94939094E+03 E0= -.94939094E+03  d E =-.362802E-28
   1 F= -.94940696E+03 E0= -.94940696E+03  d E =-.188967E-26
   1 F= -.94940888E+03 E0= -.94940888E+03  d E =-.228216E-31
   1 F= -.94942776E+03 E0= -.94942776E+03  d E =-.378917E-21
   1 F= -.94942702E+03 E0= -.94942702E+03  d E =-.144059E-12
   1 F= -.94944298E+03 E0= -.94944298E+03  d E =-.119637E-65
   1 F= -.94943913E+03 E0= -.94943913E+03  d E =-.665272E-11
   1 F= -.94945869E+03 E0= -.94945869E+03  d E =-.104709E-12
   1 F= -.94945609E+03 E0= -.94945609E+03  d E =-.526836E-12
   1 F= -.94948015E+03 E0= -.94948015E+03  d E =-.722502E-14
   1 F= -.94948511E+03 E0= -.94948511E+03  d E =-.103461E-11
   1 F= -.94949793E+03 E0= -.94949793E+03  d E =-.127563E-11
   1 F= -.94949127E+03 E0= -.94949127E+03  d E =-.102759E-13
   1 F= -.94951453E+03 E0= -.94951453E+03  d E =-.604493E-47
   1 F= -.94951546E+03 E0= -.94951546E+03  d E =-.342348E-13
   1 F= -.94953822E+03 E0= -.94953822E+03  d E =-.431903E-14
   1 F= -.94953565E+03 E0= -.94953565E+03  d E =-.322956E-54
   1 F= -.94955196E+03 E0= -.94955196E+03  d E =-.418070E-56
   1 F= -.94954204E+03 E0= -.94954204E+03  d E =-.642854E-12
   1 F= -.94956096E+03 E0= -.94956096E+03  d E =-.465544E-15
   1 F= -.94955340E+03 E0= -.94955340E+03  d E =-.259684E-11
   1 F= -.94956543E+03 E0= -.94956543E+03  d E =-.663513E-51
   1 F= -.94956154E+03 E0= -.94956154E+03  d E =-.764385E-15
   1 F= -.94956753E+03 E0= -.94956753E+03  d E =-.649011E-17
   1 F= -.94956363E+03 E0= -.94956363E+03  d E =-.207106E-55
   1 F= -.94957043E+03 E0= -.94957043E+03  d E =-.216097E-11
   1 F= -.94956999E+03 E0= -.94956999E+03  d E =-.172633E-18
   1 F= -.94957365E+03 E0= -.94957365E+03  d E =-.118975E-13
   1 F= -.94957520E+03 E0= -.94957520E+03  d E =-.504794E-14
   1 F= -.94957696E+03 E0= -.94957696E+03  d E =-.371222E-11
   1 F= -.94957654E+03 E0= -.94957654E+03  d E =-.658674E-15
   1 F= -.94957633E+03 E0= -.94957633E+03  d E =-.140219E-64
   1 F= -.94958016E+03 E0= -.94958016E+03  d E =-.194315E-16

       N       E                     dE             d eps       ncg     rms          rms(c)
...
DAV:   5    -0.949592891873E+03    0.82009E-02   -0.10461E-01   900   0.809E-01    0.431E-01
DAV:   6    -0.949587516969E+03    0.53749E-02   -0.10196E-02   900   0.380E-01    0.299E-01
DAV:   7    -0.949581652568E+03    0.58644E-02   -0.81928E-03  1110   0.555E-01    0.121E-01
DAV:   8    -0.949580099306E+03    0.15533E-02   -0.87506E-03   915   0.398E-01    0.127E-01
DAV:   9    -0.949580388304E+03   -0.28900E-03   -0.50004E-03   900   0.156E-01    0.116E-01
DAV:  10    -0.949580164963E+03    0.22334E-03   -0.50745E-04   525   0.491E-02
   1 F= -.94958016E+03 E0= -.94958016E+03  d E =-.194315E-16

  free  energy   TOTEN  =      -949.58016496 eV
  energy  without entropy=     -949.58016496  energy(sigma->0) =     -949.58016496
```

At this charge every ion could keep its nominal one. It started from PET-MAD's structure, slightly shaken. In 56 steps F fell by 5.31 eV, E0 ended at −949.5802 eV, and the largest force ended at 0.146 eV/Å. Its electrons are even in number, and this run had no unpaired spins. The relaxation and the second sampling of k took 42 min of wall time on 60 CPU cores.

Its atoms are F 1 to 90, Si 91 to 99, Se 100 to 108 and Y 109 to 115. These are the relaxed atoms nearest to the defect, and any others that moved far.

| Atom | From the defect (Å) | Offset x, y, z (Å) | Moved (Å) |
|---|---|---|---|
| Y115 (the defect's) | 0.00 | 0.00 0.00 0.00 |  |
| F7 | 1.99 | −0.60 −0.14 −1.90 | 2.33 |
| F1 | 2.10 | −1.27 −1.65 0.27 | 0.36 |
| F62 | 2.28 | 1.74 1.22 0.82 | 0.25 |
| F71 | 2.38 | −2.15 1.00 −0.09 | 0.20 |
| F21 | 2.42 | −1.02 1.04 1.93 | 0.12 |
| F27 | 2.47 | 2.03 −0.59 −1.27 | 1.93 |
| F4 | 2.56 | 1.07 −1.74 1.54 | 0.51 |
| F77 | 3.12 | 0.01 2.99 −0.92 | 0.57 |
| Si98 | 3.35 | −2.69 1.30 1.51 | 0.14 |
| F23 | 3.36 | 0.83 −0.11 3.26 | 0.17 |
| F6 | 3.39 | −1.00 −1.60 2.82 | 0.25 |
| F74 | 3.45 | −3.00 −0.32 1.67 | 0.17 |
| F14 | 3.68 | 3.29 −0.42 1.60 | 0.05 |
| Se106 | 3.75 | −3.17 −0.87 −1.81 | 0.31 |
| F19 | 3.87 | −0.91 −3.31 −1.78 | 1.46 |
| F16 | 3.94 | 1.05 0.02 −3.80 | 0.65 |
| Y113 | 4.10 | 0.64 2.15 3.43 | 0.45 |
| Se100 | 4.17 | 3.71 −0.86 −1.70 | 0.49 |
| F31 | 4.20 | 3.51 −2.30 −0.32 | 1.58 |
| F88 | 4.33 | −3.10 0.38 −3.01 | 0.55 |
| F25 | 4.40 | −1.18 −4.14 0.90 | 0.48 |
| Se101 | 4.52 | −0.02 −4.44 −0.86 | 1.12 |
| F22 | 4.67 | 0.49 −3.47 3.09 | 0.50 |

VASP's levels round the last filled one were these, in eV.

```
 k-point     1 :       0.2300   -0.2300    0.2080
  band No.  band energies     occupation
    392      -2.7098      2.00000
    393      -2.6556      2.00000
    394      -2.5987      2.00000
    395      -2.5091      2.00000
    396      -2.4305      2.00000
    397      -2.2463      2.00000
    398       2.3454      0.00000
    399       2.7814      0.00000
    400       2.9697      0.00000
    401       3.0862      0.00000
    402       3.1552      0.00000
    403       3.3805      0.00000
```

The mean potential at the atoms differs from the perfect cell's so that −0.093 eV is added to each, and the perfect cell's highest filled level, −2.409 eV, is taken away. The shares are from VASP's projections on the atoms.

| Band | Level (eV) | Filling | Atoms spanned | Largest shares |
|---|---|---|---|---|
| 397 | 0.07 | 1.00 | 11.1 | F7 17%, F61 12%, F87 12% |
| 398 | 4.66 | 0.00 | 3.2 | Se100 52%, F27 15%, Se104 8% |
| 399 | 5.10 | 0.00 | 2.8 | Se101 57%, F17 13%, F19 10% |
| 400 | 5.29 | 0.00 | 3.2 | Se104 52%, F49 15%, F33 9% |

VASP's potentials at the atoms were these, in eV.

```
       1 -82.8793       2 -83.9889       3 -84.6058       4 -84.0013       5 -84.8651
       6 -83.8748       7 -81.8630       8 -83.8454       9 -84.7497      10 -85.1585
      11 -83.7729      12 -83.8548      13 -82.7438      14 -83.9587      15 -84.0071
      16 -84.3547      17 -85.2714      18 -82.3188      19 -85.1721      20 -84.0185
      21 -84.7555      22 -84.0118      23 -84.0746      24 -83.8240      25 -83.2352
      26 -83.7705      27 -85.7831      28 -84.5640      29 -83.4766      30 -84.0551
      31 -83.6251      32 -84.1251      33 -85.0601      34 -83.2575      35 -84.6170
      36 -83.6249      37 -85.0039      38 -83.0694      39 -84.5854      40 -84.8562
      41 -83.1979      42 -83.5812      43 -82.9943      44 -83.7001      45 -83.8452
      46 -84.7306      47 -84.9282      48 -82.4379      49 -85.4145      50 -83.8149
      51 -83.9405      52 -83.5205      53 -83.5933      54 -84.2835      55 -82.8220
      56 -83.4685      57 -83.0317      58 -84.1844      59 -82.9374      60 -83.9146
      61 -82.9706      62 -84.3960      63 -83.7495      64 -83.3760      65 -84.4146
      66 -83.5449      67 -84.8936      68 -83.0375      69 -84.5432      70 -84.9536
      71 -84.2711      72 -83.8952      73 -82.6808      74 -83.9885      75 -83.6348
      76 -84.4761      77 -84.7321      78 -82.1263      79 -84.6567      80 -83.8507
      81 -83.8086      82 -83.5906      83 -83.6109      84 -83.9042      85 -82.5167
      86 -83.8634      87 -83.0336      88 -84.1887      89 -82.9035      90 -84.2058
      91 -93.0138      92 -93.0942      93 -92.8643      94 -92.4407      95 -92.8184
      96 -92.7035      97 -92.4539      98 -93.2858      99 -92.5090     100 -66.9608
     101 -66.7742     102 -66.2943     103 -66.4394     104 -66.8631     105 -66.0719
     106 -66.4476     107 -66.1771     108 -66.0235     109 -43.3841     110 -43.2125
     111 -43.3411     112 -43.3374     113 -43.2072     114 -43.2508     115 -43.8641
```

The point-charge model gives +3.285 eV for the images. Beyond 5.28 Å the 65 far atoms' potentials differ from the model's by +0.123 V, with a scatter of 0.318 V. So E_corr = 3.285 − (+3)(0.123) = +2.916 eV.

E_defect − E_perfect = −949.5802 − (−919.8946) = −29.686 eV.

With the second sampling of k the same atoms gave this.

```
   1 F= -.94966681E+03 E0= -.94966681E+03  d E =-.457217E-11
```

There the difference is −949.6668 − (−919.9817) = −29.685 eV. The error bar is √(0.000² + 0.955² + 0.004²), which is rounded to 0.96 eV.

Against the pure elements, with E_F = 0, E_f = −29.686 + (2.916) − (−20.041) + (+3)(−3.197) = −16.32 ± 0.96 eV. It becomes −16.32 − (−13.76) = −2.56 eV when F-rich and −16.32 − (−11.83) = −4.49 eV when F-poor.

##### Charge +2

VASP printed this energy after each step of the relaxation, in eV, and then these last iterations.

```
   1 F= -.94655041E+03 E0= -.94655016E+03  d E =-.513697E-03  mag=     0.9959
   1 F= -.94802850E+03 E0= -.94802850E+03  d E =-.948029E+03  mag=     1.0000
   2 F= -.94837110E+03 E0= -.94837110E+03  d E =-.948371E+03  mag=     1.0000
   3 F= -.94833223E+03 E0= -.94833223E+03  d E =-.948332E+03  mag=     1.0000
   4 F= -.94861724E+03 E0= -.94861724E+03  d E =-.948617E+03  mag=     1.0000
   5 F= -.94853644E+03 E0= -.94853644E+03  d E =-.948536E+03  mag=     1.0000
   6 F= -.94872008E+03 E0= -.94872008E+03  d E =-.948720E+03  mag=     1.0000
   7 F= -.94878034E+03 E0= -.94878034E+03  d E =-.948780E+03  mag=     1.0000
   8 F= -.94881139E+03 E0= -.94881139E+03  d E =-.948811E+03  mag=     1.0000
   9 F= -.94884535E+03 E0= -.94884535E+03  d E =-.948845E+03  mag=     1.0000
  10 F= -.94886730E+03 E0= -.94886730E+03  d E =-.948867E+03  mag=     1.0000
  11 F= -.94887918E+03 E0= -.94887918E+03  d E =-.948879E+03  mag=     1.0000
  12 F= -.94889357E+03 E0= -.94889357E+03  d E =-.948894E+03  mag=     1.0000
  13 F= -.94890245E+03 E0= -.94890245E+03  d E =-.948902E+03  mag=     1.0000
  14 F= -.94890976E+03 E0= -.94890976E+03  d E =-.948910E+03  mag=     1.0000
  15 F= -.94891670E+03 E0= -.94891670E+03  d E =-.948917E+03  mag=     1.0000
  16 F= -.94892065E+03 E0= -.94892065E+03  d E =-.948921E+03  mag=     1.0000
  17 F= -.94892456E+03 E0= -.94892456E+03  d E =-.948925E+03  mag=     1.0000
  18 F= -.94892737E+03 E0= -.94892737E+03  d E =-.948927E+03  mag=     1.0000
  19 F= -.94893251E+03 E0= -.94893251E+03  d E =-.948933E+03  mag=     1.0000
  20 F= -.94893530E+03 E0= -.94893530E+03  d E =-.948935E+03  mag=     1.0000
  21 F= -.94893835E+03 E0= -.94893835E+03  d E =-.948938E+03  mag=     1.0000
  22 F= -.94893950E+03 E0= -.94893950E+03  d E =-.948940E+03  mag=     1.0000
  23 F= -.94894055E+03 E0= -.94894055E+03  d E =-.948941E+03  mag=     1.0000
  24 F= -.94894256E+03 E0= -.94894256E+03  d E =-.948943E+03  mag=     1.0000
  25 F= -.94894317E+03 E0= -.94894317E+03  d E =-.948943E+03  mag=     1.0000
   1 F= -.94894423E+03 E0= -.94894423E+03  d E =-.250068E-61  mag=     1.0000

       N       E                     dE             d eps       ncg     rms          rms(c)
DAV:   1    -0.948944214489E+03   -0.94894E+03   -0.46866E-04  1215   0.276E-02    0.159E-02
DAV:   2    -0.948944219483E+03   -0.49937E-05   -0.43735E-05   930   0.103E-02    0.144E-02
DAV:   3    -0.948944216634E+03    0.28484E-05   -0.16468E-05   930   0.568E-03    0.136E-02
DAV:   4    -0.948944229827E+03   -0.13192E-04   -0.12245E-05   930   0.898E-03
   1 F= -.94894423E+03 E0= -.94894423E+03  d E =-.250068E-61  mag=     1.0000

  free  energy   TOTEN  =      -948.94422983 eV
  energy  without entropy=     -948.94422983  energy(sigma->0) =     -948.94422983
```

It has 1 electron more than the nominal charges would give. It started from PET-MAD's structure, with the bonds round one or two ions bent to hold the extra charge, slightly shaken. In 27 steps F fell by 2.39 eV, E0 ended at −948.9442 eV, and the largest force ended at 0.074 eV/Å. The cell's moment is 1.00 μB. The relaxation and the second sampling of k took 85 min of wall time on 60 CPU cores.

Its atoms are F 1 to 90, Si 91 to 99, Se 100 to 108 and Y 109 to 115. These are the relaxed atoms nearest to the defect, and any others that moved far or hold much spin, with the moments that VASP found in their spheres.

| Atom | From the defect (Å) | Offset x, y, z (Å) | Moved (Å) | Moment (μB) |
|---|---|---|---|---|
| Y115 (the defect's) | 0.00 | 0.00 0.00 0.00 |  | 0.00 |
| F7 | 2.04 | 0.40 0.66 −1.89 | 0.74 | 0.09 |
| F1 | 2.11 | −1.67 −1.28 −0.19 | 0.25 | 0.00 |
| F27 | 2.26 | 1.21 −1.70 −0.88 | 0.66 | 0.02 |
| F62 | 2.29 | 1.14 1.93 0.45 | 0.10 | 0.00 |
| F4 | 2.32 | 0.52 −1.78 1.40 | 0.17 | 0.00 |
| F21 | 2.49 | −1.50 1.52 1.27 | 0.21 | 0.00 |
| F23 | 2.58 | 0.31 0.26 2.55 | 0.19 | 0.00 |
| F14 | 2.61 | 2.44 0.05 0.93 | 0.29 | 0.00 |
| F71 | 3.15 | −2.75 1.37 −0.71 | 0.20 | 0.00 |
| F6 | 3.23 | −1.48 −1.27 2.57 | 0.11 | 0.00 |
| Si91 | 3.39 | 0.13 −1.41 3.08 | 0.16 | 0.00 |
| Si92 | 3.45 | 2.85 1.76 0.83 | 0.05 | 0.00 |
| F19 | 3.52 | −0.83 −2.34 −2.50 | 0.67 | 0.00 |
| Se100 | 3.61 | 2.67 −0.15 −2.43 | 0.33 | 0.52 |
| Se101 | 3.71 | −0.27 −3.45 −1.32 | 0.70 | 0.00 |
| F31 | 4.31 | 3.93 −1.64 −0.62 | 0.54 | 0.00 |
| F16 | 4.41 | −0.34 0.46 −4.37 | 0.34 | 0.00 |
| F28 | 4.50 | 2.57 1.17 −3.51 | 0.53 | 0.06 |
| F3 | 4.82 | 0.91 −4.11 −2.36 | 0.60 | 0.00 |
| F17 | 5.12 | −1.48 −4.57 −1.76 | 1.14 | 0.00 |
| F80 | 5.25 | 0.11 2.86 −4.40 | 0.32 | 0.00 |
| F47 | 5.98 | 4.18 −3.90 −1.76 | 0.34 | 0.00 |
| F49 | 6.38 | 5.44 −1.97 −2.70 | 0.31 | 0.00 |

VASP's levels round the last filled one were these, in eV.

```
 spin component 1
 k-point     1 :       0.2300   -0.2300    0.2080
  band No.  band energies     occupation
    393      -2.6322      1.00000
    394      -2.6089      1.00000
    395      -2.5438      1.00000
    396      -2.4010      1.00000
    397      -2.2657      1.00000
    398      -0.7351      1.00000
    399       2.7589      0.00000
    400       3.0509      0.00000
    401       3.2398      0.00000
    402       3.3239      0.00000
    403       3.3672      0.00000
    404       3.4686      0.00000
 spin component 2
 k-point     1 :       0.2300   -0.2300    0.2080
  band No.  band energies     occupation
    392      -2.7473      1.00000
    393      -2.6296      1.00000
    394      -2.6026      1.00000
    395      -2.5438      1.00000
    396      -2.3991      1.00000
    397      -2.2653      1.00000
    398       1.0485      0.00000
    399       2.7666      0.00000
    400       3.2383      0.00000
    401       3.2897      0.00000
    402       3.3373      0.00000
    403       3.3697      0.00000
```

The mean potential at the atoms differs from the perfect cell's so that −0.125 eV is added to each, and the perfect cell's highest filled level, −2.409 eV, is taken away. The shares are from VASP's projections on the atoms.

| Spin | Band | Level (eV) | Filling | Atoms spanned | Largest shares |
|---|---|---|---|---|---|
| up | 398 | 1.55 | 1.00 | 2.7 | Se100 58%, F7 15%, F28 10% |
| up | 399 | 5.04 | 0.00 | 2.6 | Se101 59%, F19 15%, F3 10% |
| up | 400 | 5.33 | 0.00 | 3.3 | Se100 52%, F28 13%, F10 9% |
| down | 397 | 0.02 | 1.00 | 8.1 | F61 22%, Se107 16%, F63 15% |
| down | 398 | 3.33 | 0.00 | 2.1 | Se100 67%, F7 10%, F28 8% |
| down | 399 | 5.05 | 0.00 | 2.5 | Se101 60%, F19 15%, F3 10% |

VASP's potentials at the atoms were these, in eV.

```
       1 -83.1680       2 -83.5214       3 -85.2120       4 -84.6573       5 -84.9600
       6 -83.9749       7 -82.3631       8 -83.6454       9 -84.9058      10 -85.0403
      11 -83.6576      12 -83.9757      13 -82.9326      14 -84.5002      15 -84.1148
      16 -84.6772      17 -84.9592      18 -82.1316      19 -85.2611      20 -84.0144
      21 -84.4576      22 -84.0571      23 -84.4654      24 -83.9675      25 -82.6953
      26 -83.8649      27 -83.0116      28 -85.0526      29 -83.4783      30 -84.2477
      31 -82.9149      32 -83.4482      33 -84.1466      34 -83.2798      35 -84.6200
      36 -83.7140      37 -84.7480      38 -83.1051      39 -84.6810      40 -84.6328
      41 -83.1102      42 -83.8517      43 -83.0261      44 -83.6604      45 -83.9824
      46 -84.9010      47 -84.7028      48 -82.2260      49 -84.7121      50 -83.8478
      51 -84.0767      52 -83.5613      53 -83.7002      54 -83.7972      55 -82.7984
      56 -83.4419      57 -82.9623      58 -83.7747      59 -82.9859      60 -84.2682
      61 -82.8659      62 -84.5721      63 -83.6605      64 -83.3857      65 -84.5243
      66 -83.4693      67 -84.9560      68 -83.1526      69 -84.8317      70 -84.8941
      71 -83.5535      72 -84.0352      73 -82.7217      74 -83.7848      75 -83.8913
      76 -84.5534      77 -84.5638      78 -82.1940      79 -84.5800      80 -84.1364
      81 -83.6427      82 -83.7698      83 -83.6956      84 -84.0897      85 -82.6098
      86 -83.4672      87 -83.1485      88 -84.0842      89 -83.0964      90 -84.3541
      91 -93.1369      92 -93.2986      93 -92.9937      94 -92.5138      95 -92.7131
      96 -92.8377      97 -92.5601      98 -92.9311      99 -92.7600     100 -65.6145
     101 -66.8854     102 -66.4058     103 -66.1899     104 -66.3045     105 -66.1610
     106 -66.4477     107 -66.0680     108 -66.3371     109 -43.4113     110 -43.2848
     111 -43.2043     112 -43.5253     113 -43.4561     114 -43.2372     115 -43.7346
```

The point-charge model gives +1.460 eV for the images. Beyond 5.28 Å the 66 far atoms' potentials differ from the model's by −0.017 V, with a scatter of 0.133 V. So E_corr = 1.460 − (+2)(−0.017) = +1.493 eV.

E_defect − E_perfect = −948.9442 − (−919.8946) = −29.050 eV.

With the second sampling of k the same atoms gave this.

```
   1 F= -.94903075E+03 E0= -.94903075E+03  d E =-.283028E-18  mag=     1.0000
```

There the difference is −949.0308 − (−919.9817) = −29.049 eV. The error bar is √(0.001² + 0.266² + 0.001²), which is rounded to 0.27 eV.

Against the pure elements, with E_F = 0, E_f = −29.050 + (1.493) − (−20.041) + (+2)(−3.197) = −13.91 ± 0.27 eV. It becomes −13.91 − (−13.76) = −0.15 eV when F-rich and −13.91 − (−11.83) = −2.08 eV when F-poor.

##### Charge +1

VASP printed this energy after each step of the relaxation, in eV, and then these last iterations.

```
   1 F= -.94808917E+03 E0= -.94808917E+03  d E =-.116496E-29
   1 F= -.94753924E+03 E0= -.94753924E+03  d E =-.947539E+03
   2 F= -.94838191E+03 E0= -.94838191E+03  d E =-.948382E+03
   3 F= -.94831875E+03 E0= -.94831875E+03  d E =-.948319E+03
   4 F= -.94842911E+03 E0= -.94842911E+03  d E =-.948429E+03
   5 F= -.94846912E+03 E0= -.94846912E+03  d E =-.948469E+03
   6 F= -.94847956E+03 E0= -.94847956E+03  d E =-.948480E+03
   7 F= -.94850112E+03 E0= -.94850112E+03  d E =-.948501E+03
   8 F= -.94851399E+03 E0= -.94851399E+03  d E =-.948514E+03
   9 F= -.94853456E+03 E0= -.94853456E+03  d E =-.948535E+03
  10 F= -.94854664E+03 E0= -.94854664E+03  d E =-.948547E+03
  11 F= -.94855777E+03 E0= -.94855777E+03  d E =-.948558E+03
  12 F= -.94856875E+03 E0= -.94856875E+03  d E =-.948569E+03
  13 F= -.94857852E+03 E0= -.94857852E+03  d E =-.948579E+03
  14 F= -.94858487E+03 E0= -.94858487E+03  d E =-.948585E+03
  15 F= -.94857334E+03 E0= -.94857334E+03  d E =-.948573E+03
  16 F= -.94859542E+03 E0= -.94859542E+03  d E =-.948595E+03
  17 F= -.94860057E+03 E0= -.94860057E+03  d E =-.948601E+03
  18 F= -.94861439E+03 E0= -.94861439E+03  d E =-.948614E+03
  19 F= -.94861336E+03 E0= -.94861336E+03  d E =-.948613E+03
  20 F= -.94862306E+03 E0= -.94862306E+03  d E =-.948623E+03
  21 F= -.94862086E+03 E0= -.94862086E+03  d E =-.948621E+03
  22 F= -.94862568E+03 E0= -.94862568E+03  d E =-.948626E+03
   1 F= -.94862512E+03 E0= -.94862512E+03  d E =-.621548E-27

       N       E                     dE             d eps       ncg     rms          rms(c)
...
DAV:   3    -0.948626413434E+03    0.10990E+00   -0.20757E-01   855   0.162E+00    0.552E-01
DAV:   4    -0.948627124015E+03   -0.71058E-03   -0.10179E-01   885   0.713E-01    0.396E-01
DAV:   5    -0.948625809032E+03    0.13150E-02   -0.13822E-02   900   0.306E-01    0.177E-01
DAV:   6    -0.948625367308E+03    0.44172E-03   -0.12634E-03   840   0.141E-01    0.107E-01
DAV:   7    -0.948625092998E+03    0.27431E-03   -0.58925E-04   570   0.143E-01    0.338E-02
DAV:   8    -0.948625118632E+03   -0.25634E-04   -0.93871E-04   735   0.905E-02
   1 F= -.94862512E+03 E0= -.94862512E+03  d E =-.621548E-27

  free  energy   TOTEN  =      -948.62511863 eV
  energy  without entropy=     -948.62511863  energy(sigma->0) =     -948.62511863
```

It has 2 electrons more than the nominal charges would give. It started from PET-MAD's structure, slightly shaken. In 24 steps F fell by 0.54 eV, E0 ended at −948.6251 eV, and the largest force ended at 0.149 eV/Å. Its electrons are even in number, and this run had no unpaired spins. The relaxation and the second sampling of k took 10 min of wall time on 60 CPU cores.

Its atoms are F 1 to 90, Si 91 to 99, Se 100 to 108 and Y 109 to 115. These are the relaxed atoms nearest to the defect, and any others that moved far.

| Atom | From the defect (Å) | Offset x, y, z (Å) | Moved (Å) |
|---|---|---|---|
| Y115 (the defect's) | 0.00 | 0.00 0.00 0.00 |  |
| F7 | 2.00 | −1.04 0.64 −1.58 | 1.99 |
| F1 | 2.12 | −1.82 −0.99 0.45 | 0.45 |
| F27 | 2.17 | 0.74 −1.94 −0.64 | 1.07 |
| F62 | 2.29 | 1.01 1.95 0.65 | 0.39 |
| F4 | 2.40 | 0.42 −1.51 1.82 | 0.04 |
| F14 | 2.70 | 2.35 0.16 1.32 | 0.38 |
| F21 | 3.05 | −1.73 1.71 1.84 | 0.09 |
| Se100 | 3.17 | 2.39 0.05 −2.08 | 0.53 |
| F23 | 3.19 | 0.15 0.40 3.16 | 0.12 |
| F19 | 3.41 | −1.46 −2.54 −1.76 | 1.21 |
| F71 | 3.48 | −3.06 1.65 −0.14 | 0.09 |
| Si92 | 3.50 | 2.70 1.88 1.18 | 0.23 |
| F11 | 3.60 | 3.17 1.65 −0.38 | 0.23 |
| F10 | 3.75 | 1.66 −1.13 −3.17 | 0.49 |
| Se101 | 3.80 | −0.50 −3.66 −0.89 | 0.98 |
| F28 | 3.87 | 1.90 1.42 −3.06 | 1.06 |
| F31 | 3.96 | 3.59 −1.65 −0.15 | 0.77 |
| F26 | 4.03 | 2.08 2.10 2.74 | 0.32 |
| F16 | 4.06 | −0.67 0.52 −3.97 | 0.46 |
| F3 | 4.62 | 0.53 −4.03 −2.19 | 0.67 |
| F80 | 4.92 | −0.27 2.94 −3.94 | 0.49 |
| F17 | 5.32 | −1.63 −4.90 −1.29 | 1.53 |
| F47 | 5.70 | 3.97 −3.92 −1.18 | 0.45 |

VASP's levels round the last filled one were these, in eV.

```
 k-point     1 :       0.2300   -0.2300    0.2080
  band No.  band energies     occupation
    393      -2.5991      2.00000
    394      -2.5804      2.00000
    395      -2.5184      2.00000
    396      -2.4924      2.00000
    397      -2.2596      2.00000
    398       0.0653      2.00000
    399       3.1172      0.00000
    400       3.1571      0.00000
    401       3.2959      0.00000
    402       3.3425      0.00000
    403       3.3595      0.00000
    404       3.3899      0.00000
```

The mean potential at the atoms differs from the perfect cell's so that −0.156 eV is added to each, and the perfect cell's highest filled level, −2.409 eV, is taken away. The shares are from VASP's projections on the atoms.

| Band | Level (eV) | Filling | Atoms spanned | Largest shares |
|---|---|---|---|---|
| 398 | 2.32 | 1.00 | 2.3 | Se100 63%, F28 13%, F10 13% |
| 399 | 5.37 | 0.00 | 4.9 | Se103 40%, Se101 16%, F37 9% |

VASP's potentials at the atoms were these, in eV.

```
       1 -82.5880       2 -83.7734       3 -84.7868       4 -84.4869       5 -84.9406
       6 -83.8509       7 -81.8011       8 -83.7848       9 -84.9446      10 -83.7058
      11 -83.3774      12 -83.9835      13 -82.8672      14 -84.2975      15 -84.1197
      16 -84.6420      17 -84.3252      18 -82.2244      19 -85.0044      20 -84.1185
      21 -84.0605      22 -84.0235      23 -84.2079      24 -84.0302      25 -82.7370
      26 -83.9538      27 -83.1382      28 -83.8734      29 -83.5194      30 -84.2095
      31 -83.0356      32 -83.4938      33 -84.1244      34 -83.3307      35 -84.5437
      36 -83.8946      37 -84.9445      38 -83.2404      39 -84.9026      40 -84.8675
      41 -83.2679      42 -84.1251      43 -83.0996      44 -83.8278      45 -83.9456
      46 -84.8606      47 -84.8358      48 -82.3617      49 -84.7680      50 -84.0596
      51 -84.0536      52 -83.6712      53 -83.8046      54 -83.7670      55 -82.9405
      56 -83.4482      57 -83.2497      58 -83.9019      59 -83.1454      60 -84.4932
      61 -82.9277      62 -84.3920      63 -83.7843      64 -83.4070      65 -84.7976
      66 -83.5523      67 -84.7083      68 -83.1131      69 -84.8086      70 -84.6277
      71 -83.4153      72 -84.1251      73 -82.9560      74 -83.6595      75 -84.1660
      76 -84.7498      77 -84.6066      78 -82.2661      79 -84.7038      80 -84.1481
      81 -83.8293      82 -83.6586      83 -83.7137      84 -83.8958      85 -82.6621
      86 -83.4859      87 -82.7177      88 -84.1489      89 -83.1687      90 -84.4558
      91 -93.0981      92 -93.1959      93 -93.0537      94 -92.6527      95 -92.8635
      96 -92.8186      97 -92.5839      98 -92.8081      99 -93.0336     100 -63.5530
     101 -66.4569     102 -66.4553     103 -66.3938     104 -66.3755     105 -66.3872
     106 -66.2831     107 -66.1820     108 -66.3381     109 -43.4443     110 -43.1099
     111 -43.2759     112 -43.6016     113 -43.3638     114 -43.3047     115 -43.2904
```

The point-charge model gives +0.365 eV for the images. Beyond 5.28 Å the 69 far atoms' potentials differ from the model's by −0.049 V, with a scatter of 0.164 V. So E_corr = 0.365 − (+1)(−0.049) = +0.414 eV.

E_defect − E_perfect = −948.6251 − (−919.8946) = −28.731 eV.

With the second sampling of k the same atoms gave this.

```
   1 F= -.94871300E+03 E0= -.94871300E+03  d E =-.481797E-17
```

There the difference is −948.7130 − (−919.9817) = −28.731 eV. The error bar is √(0.001² + 0.164² + 0.003²), which is rounded to 0.17 eV.

Against the pure elements, with E_F = 0, E_f = −28.731 + (0.414) − (−20.041) + (+1)(−3.197) = −11.47 ± 0.17 eV. It becomes −11.47 − (−13.76) = 2.29 eV when F-rich and −11.47 − (−11.83) = 0.36 eV when F-poor.

##### Its transition levels

Its lowest states cross where E_F = (−13.91 − (−16.32))/1 = 2.41 eV, from +3 to +2 and E_F = (−11.47 − (−13.91))/1 = 2.44 eV, from +2 to +1.

#### The Y-on-Si antisite, on site Si2

##### Charge +1

VASP printed this energy after each step of the relaxation, in eV, and then these last iterations.

```
   1 F= -.90090134E+03 E0= -.90090134E+03  d E =-.107048E-11  mag=     2.0000
   1 F= -.91974548E+03 E0= -.91974376E+03  d E =-.919745E+03  mag=     2.0000
   2 F= -.92305484E+03 E0= -.92305085E+03  d E =-.923055E+03  mag=     2.0000
   3 F= -.92564171E+03 E0= -.92563794E+03  d E =-.925642E+03  mag=     2.0000
   4 F= -.92672373E+03 E0= -.92671943E+03  d E =-.926724E+03  mag=     2.0000
   5 F= -.92737597E+03 E0= -.92737126E+03  d E =-.927376E+03  mag=     2.0000
   6 F= -.92764145E+03 E0= -.92763749E+03  d E =-.927641E+03  mag=     2.0000
   7 F= -.92788275E+03 E0= -.92787811E+03  d E =-.927883E+03  mag=     2.0000
   8 F= -.92799890E+03 E0= -.92799335E+03  d E =-.927999E+03  mag=     1.8304
   9 F= -.92818881E+03 E0= -.92818273E+03  d E =-.928189E+03  mag=     1.6423
  10 F= -.92835410E+03 E0= -.92834733E+03  d E =-.928354E+03  mag=     1.0728
  11 F= -.92883682E+03 E0= -.92883682E+03  d E =-.928837E+03  mag=    -0.0000
  12 F= -.92826187E+03 E0= -.92826187E+03  d E =-.928262E+03  mag=    -0.0000
  13 F= -.92897914E+03 E0= -.92897914E+03  d E =-.928979E+03  mag=     0.0000
  14 F= -.92933838E+03 E0= -.92933838E+03  d E =-.929338E+03  mag=    -0.0000
  15 F= -.92944120E+03 E0= -.92944120E+03  d E =-.929441E+03  mag=    -0.0000
  16 F= -.92911856E+03 E0= -.92911856E+03  d E =-.929119E+03  mag=     0.0000
  17 F= -.92997249E+03 E0= -.92997249E+03  d E =-.929972E+03  mag=     0.0000
  18 F= -.92988911E+03 E0= -.92988911E+03  d E =-.929889E+03  mag=     0.0000
  19 F= -.93025738E+03 E0= -.93025738E+03  d E =-.930257E+03  mag=     0.0000
  20 F= -.93033505E+03 E0= -.93033505E+03  d E =-.930335E+03  mag=     0.0000
  21 F= -.93041244E+03 E0= -.93041244E+03  d E =-.930412E+03  mag=     0.0000
  22 F= -.93047128E+03 E0= -.93047128E+03  d E =-.930471E+03  mag=    -0.0000
  23 F= -.93058776E+03 E0= -.93058776E+03  d E =-.930588E+03  mag=    -0.0000
  24 F= -.93064985E+03 E0= -.93064985E+03  d E =-.930650E+03  mag=     0.0000
  25 F= -.93073383E+03 E0= -.93073383E+03  d E =-.930734E+03  mag=     0.0000
  26 F= -.93080363E+03 E0= -.93080363E+03  d E =-.930804E+03  mag=     0.0000
  27 F= -.93085341E+03 E0= -.93085341E+03  d E =-.930853E+03  mag=    -0.0000
  28 F= -.93089908E+03 E0= -.93089908E+03  d E =-.930899E+03  mag=     0.0000
  29 F= -.93095581E+03 E0= -.93095581E+03  d E =-.930956E+03  mag=     0.0000
  30 F= -.93094718E+03 E0= -.93094718E+03  d E =-.930947E+03  mag=    -0.0000
  31 F= -.93102313E+03 E0= -.93102313E+03  d E =-.931023E+03  mag=    -0.0000
  32 F= -.93099478E+03 E0= -.93099478E+03  d E =-.930995E+03  mag=     0.0000
  33 F= -.93105729E+03 E0= -.93105729E+03  d E =-.931057E+03  mag=    -0.0000
  34 F= -.93109441E+03 E0= -.93109441E+03  d E =-.931094E+03  mag=    -0.0000
  35 F= -.93113364E+03 E0= -.93113364E+03  d E =-.931134E+03  mag=    -0.0000
  36 F= -.93112813E+03 E0= -.93112813E+03  d E =-.931128E+03  mag=     0.0000
  37 F= -.93115872E+03 E0= -.93115872E+03  d E =-.931159E+03  mag=    -0.0000
  38 F= -.93113672E+03 E0= -.93113672E+03  d E =-.931137E+03  mag=     0.0000
  39 F= -.93117429E+03 E0= -.93117429E+03  d E =-.931174E+03  mag=    -0.0000
  40 F= -.93118722E+03 E0= -.93118722E+03  d E =-.931187E+03  mag=     0.0000
  41 F= -.93119574E+03 E0= -.93119574E+03  d E =-.931196E+03  mag=     0.0000
  42 F= -.93120029E+03 E0= -.93120029E+03  d E =-.931200E+03  mag=    -0.0000
  43 F= -.93120433E+03 E0= -.93120433E+03  d E =-.931204E+03  mag=     0.0000
  44 F= -.93120718E+03 E0= -.93120718E+03  d E =-.931207E+03  mag=     0.0000
  45 F= -.93121018E+03 E0= -.93121018E+03  d E =-.931210E+03  mag=    -0.0000
  46 F= -.93121497E+03 E0= -.93121497E+03  d E =-.931215E+03  mag=     0.0000
  47 F= -.93121698E+03 E0= -.93121698E+03  d E =-.931217E+03  mag=     0.0000
  48 F= -.93122236E+03 E0= -.93122236E+03  d E =-.931222E+03  mag=    -0.0000
  49 F= -.93122449E+03 E0= -.93122449E+03  d E =-.931224E+03  mag=    -0.0000
  50 F= -.93122964E+03 E0= -.93122964E+03  d E =-.931230E+03  mag=    -0.0000
  51 F= -.93123327E+03 E0= -.93123327E+03  d E =-.931233E+03  mag=     0.0000
  52 F= -.93123964E+03 E0= -.93123964E+03  d E =-.931240E+03  mag=     0.0000
  53 F= -.93124364E+03 E0= -.93124364E+03  d E =-.931244E+03  mag=     0.0000
  54 F= -.93124997E+03 E0= -.93124997E+03  d E =-.931250E+03  mag=     0.0000
  55 F= -.93125305E+03 E0= -.93125305E+03  d E =-.931253E+03  mag=     0.0000
  56 F= -.93126227E+03 E0= -.93126227E+03  d E =-.931262E+03  mag=    -0.0000
  57 F= -.93126609E+03 E0= -.93126609E+03  d E =-.931266E+03  mag=    -0.0000
  58 F= -.93127095E+03 E0= -.93127095E+03  d E =-.931271E+03  mag=    -0.0000
  59 F= -.93127038E+03 E0= -.93127038E+03  d E =-.931270E+03  mag=     0.0000
   1 F= -.93127053E+03 E0= -.93127053E+03  d E =-.269442E-13  mag=    -0.0000

       N       E                     dE             d eps       ncg     rms          rms(c)
DAV:   1    -0.931270527742E+03   -0.93127E+03   -0.10050E-05   930   0.414E-03    0.402E-03
DAV:   2    -0.931270529985E+03   -0.22425E-05   -0.22869E-06   930   0.205E-03    0.395E-03
DAV:   3    -0.931270530392E+03   -0.40742E-06   -0.66700E-07   930   0.103E-03    0.393E-03
DAV:   4    -0.931270529828E+03    0.56441E-06   -0.30257E-07   930   0.114E-03
   1 F= -.93127053E+03 E0= -.93127053E+03  d E =-.269442E-13  mag=    -0.0000

  free  energy   TOTEN  =      -931.27052983 eV
  energy  without entropy=     -931.27052983  energy(sigma->0) =     -931.27052983
```

It has 2 holes more than the nominal charges would give. It started from the perfect crystal's positions, with the bonds round one or two ions bent to hold the extra charge, slightly shaken. In 61 steps F fell by 30.37 eV, E0 ended at −931.2705 eV, and the largest force ended at 0.213 eV/Å. The relaxation hadn't ended, with about 0.12 eV still to gain, so the energy is an upper bound. The cell's moment is 0.00 μB. The relaxation and the second sampling of k took 109 min of wall time on 60 CPU cores.

Its atoms are F 1 to 90, Si 91 to 98, Se 99 to 107 and Y 108 to 114. These are the relaxed atoms nearest to the defect, and any others that moved far or hold much spin, with the moments that VASP found in their spheres.

| Atom | From the defect (Å) | Offset x, y, z (Å) | Moved (Å) | Moment (μB) |
|---|---|---|---|---|
| Y108 (the defect's) | 0.00 | 0.00 0.00 0.00 | 0.64 | 0.00 |
| F14 | 2.12 | 0.26 −1.92 0.84 | 0.54 | 0.00 |
| F62 | 2.15 | −2.14 −0.04 0.24 | 0.46 | 0.00 |
| F84 | 2.18 | 0.36 2.15 −0.04 | 0.70 | 0.00 |
| F51 | 2.20 | 2.10 0.06 0.66 | 0.72 | 0.00 |
| F26 | 2.24 | −0.55 0.52 2.11 | 0.30 | 0.00 |
| F11 | 2.37 | 1.15 −0.86 −1.88 | 1.34 | 0.00 |
| F63 | 2.38 | −1.03 0.95 −1.92 | 0.95 | 0.00 |
| F7 | 2.74 | −1.03 −1.80 −1.79 | 0.95 | 0.00 |
| Y113 | 3.60 | −2.74 0.74 2.22 | 0.13 | 0.00 |
| Se106 | 3.63 | −1.96 2.61 −1.59 | 0.38 | 0.00 |
| Se99 | 3.63 | 0.20 −2.08 −2.97 | 0.75 | 0.00 |
| F18 | 3.73 | 2.02 2.19 2.25 | 0.56 | 0.00 |
| F35 | 3.83 | 1.58 −0.26 3.48 | 0.44 | 0.00 |
| F4 | 3.91 | −1.98 −3.24 0.91 | 0.42 | 0.00 |
| F85 | 3.98 | −3.12 2.42 0.53 | 0.30 | 0.00 |
| F31 | 3.98 | 0.89 −3.75 −0.98 | 0.88 | 0.00 |
| F28 | 4.04 | −0.09 −0.73 −3.97 | 0.43 | 0.00 |
| Y112 | 4.21 | 0.20 −3.99 1.31 | 0.33 | 0.00 |
| F25 | 4.28 | 3.29 2.67 −0.56 | 1.31 | 0.00 |
| F17 | 4.36 | 2.28 2.50 −2.74 | 0.90 | 0.00 |
| F77 | 4.37 | −3.38 1.82 −2.08 | 0.43 | 0.00 |
| F36 | 4.39 | 1.85 −3.03 2.58 | 0.38 | 0.00 |
| F79 | 4.62 | −1.46 3.01 −3.18 | 1.28 | 0.00 |
| Se100 | 5.20 | 3.89 2.67 −2.20 | 0.81 | 0.00 |

VASP's levels round the last filled one were these, in eV. The second spin's were the same.

```
 spin component 1
 k-point     1 :       0.2300   -0.2300    0.2080
  band No.  band energies     occupation
    391      -2.7506      1.00000
    392      -2.7352      1.00000
    393      -2.6995      1.00000
    394      -2.6368      1.00000
    395      -2.4134      1.00000
    396      -2.3746      1.00000
    397       1.1104      0.00000
    398       2.5937      0.00000
    399       2.9683      0.00000
    400       3.0431      0.00000
    401       3.0895      0.00000
    402       3.1163      0.00000
```

The mean potential at the atoms differs from the perfect cell's so that +0.009 eV is added to each, and the perfect cell's highest filled level, −2.409 eV, is taken away. The shares are from VASP's projections on the atoms.

| Band | Level (eV) | Filling | Atoms spanned | Largest shares |
|---|---|---|---|---|
| 396 | 0.04 | 1.00 | 9.2 | F63 17%, F85 15%, Se106 15% |
| 397 | 3.53 | 0.00 | 5.8 | Se100 31%, F27 12%, F1 12% |
| 398 | 5.01 | 0.00 | 2.7 | Se99 58%, F7 15%, F28 10% |

VASP's potentials at the atoms were these, in eV.

```
       1 -85.2577       2 -83.7159       3 -85.1413       4 -83.4152       5 -84.4348
       6 -84.0059       7 -85.5905       8 -83.5016       9 -85.1907      10 -84.2709
      11 -84.0325      12 -84.4708      13 -83.0186      14 -82.5619      15 -84.0777
      16 -84.8702      17 -85.1507      18 -82.7695      19 -85.0688      20 -84.3033
      21 -83.6774      22 -83.7991      23 -83.6451      24 -83.8132      25 -85.3777
      26 -82.0206      27 -85.1844      28 -85.3637      29 -83.4397      30 -84.7502
      31 -83.4107      32 -83.4246      33 -84.2139      34 -83.5150      35 -85.1873
      36 -83.7194      37 -85.0942      38 -83.4649      39 -84.9664      40 -85.0202
      41 -83.2692      42 -84.1813      43 -83.5739      44 -83.8374      45 -84.6309
      46 -85.0789      47 -85.0530      48 -82.2912      49 -85.0508      50 -84.0710
      51 -82.3480      52 -83.7272      53 -83.9884      54 -83.8258      55 -82.9148
      56 -83.4867      57 -83.3282      58 -84.1642      59 -83.2414      60 -84.5178
      61 -83.7154      62 -81.9798      63 -83.2908      64 -83.6766      65 -84.8269
      66 -83.7364      67 -85.0547      68 -83.6468      69 -84.9721      70 -84.9583
      71 -83.4854      72 -84.0273      73 -82.9574      74 -83.9207      75 -84.2304
      76 -84.8245      77 -84.8217      78 -82.1207      79 -84.5696      80 -83.9910
      81 -83.8086      82 -83.7486      83 -83.8800      84 -83.0234      85 -82.6320
      86 -83.6035      87 -83.5040      88 -84.2066      89 -83.3000      90 -84.2889
      91 -92.8069      92 -92.8540      93 -92.7184      94 -92.8027      95 -93.4037
      96 -92.8198      97 -92.7434      98 -93.0845      99 -66.9130     100 -68.4907
     101 -66.7042     102 -66.5724     103 -66.6175     104 -66.4539     105 -66.5846
     106 -66.2376     107 -66.4486     108 -42.6057     109 -43.2513     110 -43.3706
     111 -43.2737     112 -43.0076     113 -42.8663     114 -43.2310
```

F1, 5.3 Å away, lies 2.1 V from the far atoms' median. So the alignment leaves out F1. Se100, 5.2 Å away, lies 2.1 V from the far atoms' median. So the alignment leaves out F19 and F27.

The point-charge model gives +0.365 eV for the images. Beyond 5.28 Å the 68 remaining far atoms' potentials differ from the model's by +0.064 V, with a scatter of 0.183 V. So E_corr = 0.365 − (+1)(0.064) = +0.301 eV.

E_defect − E_perfect = −931.2705 − (−919.8946) = −11.376 eV.

With the second sampling of k the same atoms gave this.

```
   1 F= -.93135912E+03 E0= -.93135912E+03  d E =-.964573E-14  mag=     0.0000
```

There the difference is −931.3591 − (−919.9817) = −11.377 eV. The error bar is √(0.001² + 0.183² + 0.121²), which is rounded to 0.22 eV.

Against the pure elements, with E_F = 0, E_f = −11.376 + (0.301) − (−20.041) + (−8.703) + (+1)(−3.197) = −2.93 ± 0.22 eV. It becomes −2.93 − (−13.76) + (−10.23) = 0.60 eV when F-rich and −2.93 − (−11.83) + (−7.66) = 1.24 eV when F-poor.

##### Charge +1, another start, started with one Se oxidised by two

VASP printed this energy after each step of the relaxation, in eV, and then these last iterations.

```
   1 F= -.92897075E+03 E0= -.92897075E+03  d E =-.545793E-23
   1 F= -.93016476E+03 E0= -.93016476E+03  d E =-.930165E+03
   2 F= -.92968799E+03 E0= -.92968799E+03  d E =-.929688E+03
   3 F= -.93053704E+03 E0= -.93053704E+03  d E =-.930537E+03
   4 F= -.93036555E+03 E0= -.93036555E+03  d E =-.930366E+03
   5 F= -.93068754E+03 E0= -.93068754E+03  d E =-.930688E+03
   6 F= -.93068409E+03 E0= -.93068409E+03  d E =-.930684E+03
   7 F= -.93076453E+03 E0= -.93076453E+03  d E =-.930765E+03
   8 F= -.93077321E+03 E0= -.93077321E+03  d E =-.930773E+03
   9 F= -.93084468E+03 E0= -.93084468E+03  d E =-.930845E+03
  10 F= -.93085536E+03 E0= -.93085536E+03  d E =-.930855E+03
  11 F= -.93093083E+03 E0= -.93093083E+03  d E =-.930931E+03
  12 F= -.93094885E+03 E0= -.93094885E+03  d E =-.930949E+03
  13 F= -.93100100E+03 E0= -.93100100E+03  d E =-.931001E+03
  14 F= -.93101046E+03 E0= -.93101046E+03  d E =-.931010E+03
  15 F= -.93104716E+03 E0= -.93104716E+03  d E =-.931047E+03
  16 F= -.93101093E+03 E0= -.93101093E+03  d E =-.931011E+03
  17 F= -.93107119E+03 E0= -.93107119E+03  d E =-.931071E+03
  18 F= -.93107478E+03 E0= -.93107478E+03  d E =-.931075E+03
  19 F= -.93108745E+03 E0= -.93108745E+03  d E =-.931087E+03
  20 F= -.93107618E+03 E0= -.93107618E+03  d E =-.931076E+03
  21 F= -.93109824E+03 E0= -.93109824E+03  d E =-.931098E+03
  22 F= -.93109474E+03 E0= -.93109474E+03  d E =-.931095E+03
  23 F= -.93111006E+03 E0= -.93111006E+03  d E =-.931110E+03
  24 F= -.93111073E+03 E0= -.93111073E+03  d E =-.931111E+03
  25 F= -.93111683E+03 E0= -.93111683E+03  d E =-.931117E+03
  26 F= -.93111849E+03 E0= -.93111849E+03  d E =-.931118E+03
  27 F= -.93112155E+03 E0= -.93112155E+03  d E =-.931122E+03
  28 F= -.93112534E+03 E0= -.93112534E+03  d E =-.931125E+03
  29 F= -.93112775E+03 E0= -.93112775E+03  d E =-.931128E+03
  30 F= -.93113014E+03 E0= -.93113014E+03  d E =-.931130E+03
  31 F= -.93113310E+03 E0= -.93113310E+03  d E =-.931133E+03
   1 F= -.93113497E+03 E0= -.93113497E+03  d E =-.198234E-22

       N       E                     dE             d eps       ncg     rms          rms(c)
...
DAV:   2    -0.931414741952E+03    0.44244E+00   -0.19247E+00   870   0.290E+00    0.292E+00
DAV:   3    -0.931129097284E+03    0.28564E+00   -0.46568E-01   885   0.231E+00    0.682E-01
DAV:   4    -0.931136942378E+03   -0.78451E-02   -0.23996E-01   870   0.989E-01    0.537E-01
DAV:   5    -0.931135406222E+03    0.15362E-02   -0.24883E-02   885   0.408E-01    0.223E-01
DAV:   6    -0.931135050191E+03    0.35603E-03   -0.24641E-03   900   0.157E-01    0.151E-01
DAV:   7    -0.931134969475E+03    0.80717E-04   -0.14971E-03   900   0.197E-01
   1 F= -.93113497E+03 E0= -.93113497E+03  d E =-.198234E-22

  free  energy   TOTEN  =      -931.13496947 eV
  energy  without entropy=     -931.13496947  energy(sigma->0) =     -931.13496947
```

It has 2 holes more than the nominal charges would give. It started from the atoms of charge 0, with that cation's neighbours drawn in. In 33 steps F fell by 2.16 eV, E0 ended at −931.1350 eV, and the largest force ended at 0.121 eV/Å. Its electrons are even in number, and this run had no unpaired spins. The relaxation and the second sampling of k took 22 min of wall time on 60 CPU cores.

Its atoms are F 1 to 90, Si 91 to 98, Se 99 to 107 and Y 108 to 114. These are the relaxed atoms nearest to the defect, and any others that moved far.

| Atom | From the defect (Å) | Offset x, y, z (Å) | Moved (Å) |
|---|---|---|---|
| Y108 (the defect's) | 0.00 | 0.00 0.00 0.00 | 0.46 |
| F14 | 2.11 | −0.30 −2.03 0.52 | 0.52 |
| F62 | 2.14 | −2.12 0.01 −0.32 | 0.11 |
| F51 | 2.17 | 2.04 −0.72 0.21 | 0.99 |
| F26 | 2.19 | −0.96 0.27 1.95 | 0.41 |
| F84 | 2.20 | −0.12 2.00 −0.92 | 0.75 |
| F11 | 2.32 | 0.46 −0.74 −2.16 | 0.79 |
| F18 | 2.47 | 1.49 1.67 1.05 | 1.02 |
| F35 | 3.14 | 1.22 −0.47 2.85 | 0.29 |
| F7 | 3.47 | −1.75 −1.61 −2.52 | 0.59 |
| Y113 | 3.56 | −3.15 0.57 1.57 | 0.12 |
| Y109 | 3.64 | 3.24 0.34 1.62 | 0.46 |
| Y110 | 3.72 | 0.85 3.62 0.11 | 0.27 |
| F82 | 3.79 | −2.00 2.54 1.98 | 0.16 |
| F63 | 3.83 | −1.97 1.37 −2.99 | 0.48 |
| Se99 | 3.95 | −0.36 −1.83 −3.48 | 0.61 |
| F31 | 4.02 | 0.50 −3.72 −1.44 | 0.75 |
| F36 | 4.13 | 1.59 −3.21 2.05 | 0.59 |
| F25 | 4.15 | 2.91 2.65 −1.30 | 1.38 |
| Si95 | 4.17 | 0.32 −0.31 4.15 | 0.53 |
| Y112 | 4.19 | −0.12 −4.12 0.77 | 0.51 |
| F4 | 4.31 | −2.39 −3.57 0.30 | 0.33 |
| F2 | 4.39 | 4.37 0.26 −0.34 | 0.42 |
| F12 | 4.45 | −0.86 −1.32 4.16 | 0.62 |
| Se100 | 5.40 | 3.60 2.76 −2.92 | 0.80 |

VASP's levels round the last filled one were these, in eV.

```
 k-point     1 :       0.2300   -0.2300    0.2080
  band No.  band energies     occupation
    391      -2.6655      2.00000
    392      -2.6203      2.00000
    393      -2.5724      2.00000
    394      -2.5554      2.00000
    395      -2.5140      2.00000
    396      -2.0632      2.00000
    397       0.9015      0.00000
    398       2.6815      0.00000
    399       3.0388      0.00000
    400       3.0572      0.00000
    401       3.0885      0.00000
    402       3.2887      0.00000
```

The mean potential at the atoms differs from the perfect cell's so that +0.007 eV is added to each, and the perfect cell's highest filled level, −2.409 eV, is taken away. The shares are from VASP's projections on the atoms.

| Band | Level (eV) | Filling | Atoms spanned | Largest shares |
|---|---|---|---|---|
| 396 | 0.35 | 1.00 | 6.9 | F85 20%, F78 18%, Se106 16% |
| 397 | 3.32 | 0.00 | 5.8 | Se100 31%, F27 12%, F17 12% |
| 398 | 5.10 | 0.00 | 2.5 | Se99 60%, F7 15%, F28 13% |

An extra carrier sits on Se100, 5.4 Å away, so this state is a polaron at a distance from the defect, and a nearer ion might bind it more strongly.

VASP's potentials at the atoms were these, in eV.

```
       1 -85.4586       2 -83.6864       3 -85.3495       4 -83.4723       5 -84.8310
       6 -84.1774       7 -85.3932       8 -83.5808       9 -85.2132      10 -84.3067
      11 -84.0453      12 -84.3157      13 -83.0928      14 -82.5414      15 -84.2665
      16 -84.8675      17 -85.3430      18 -83.6068      19 -85.2881      20 -84.4516
      21 -83.6659      22 -84.0734      23 -83.7049      24 -83.7753      25 -85.6125
      26 -82.3794      27 -85.3737      28 -85.3742      29 -83.5491      30 -84.5287
      31 -83.1478      32 -83.3133      33 -84.0905      34 -83.3697      35 -85.2162
      36 -83.5884      37 -84.9904      38 -83.1647      39 -84.8454      40 -84.8691
      41 -83.1672      42 -84.1366      43 -83.5939      44 -83.7412      45 -84.1971
      46 -85.1007      47 -84.8880      48 -82.2913      49 -84.8945      50 -84.0314
      51 -82.5394      52 -83.5827      53 -83.9530      54 -83.7102      55 -82.8056
      56 -83.6428      57 -83.2444      58 -83.9434      59 -83.2634      60 -84.5385
      61 -82.8278      62 -82.0263      63 -83.6039      64 -83.7446      65 -84.7614
      66 -83.6700      67 -85.1746      68 -83.7116      69 -84.9151      70 -85.0294
      71 -83.5245      72 -84.2016      73 -82.7140      74 -83.9364      75 -84.1771
      76 -84.6796      77 -84.5201      78 -81.8683      79 -84.2922      80 -83.9476
      81 -83.7590      82 -83.6942      83 -83.9083      84 -82.9927      85 -82.7348
      86 -83.5462      87 -83.6949      88 -84.4520      89 -83.3545      90 -84.3945
      91 -92.8942      92 -93.0589      93 -92.6039      94 -92.7956      95 -93.2632
      96 -92.8476      97 -92.7451      98 -93.0452      99 -66.9162     100 -68.6890
     101 -66.7341     102 -66.4283     103 -66.4324     104 -66.3321     105 -66.7261
     106 -65.9790     107 -66.4044     108 -42.6971     109 -43.4393     110 -43.7307
     111 -43.2797     112 -42.9439     113 -42.8338     114 -43.2227
```

F25, 4.1 Å away, lies 2.6 V from the far atoms' median. So the alignment leaves out Se100. F1, 5.9 Å away, lies 2.4 V from the far atoms' median. So the alignment leaves out F1. Se100, 5.4 Å away, lies 2.4 V from the far atoms' median. So the alignment leaves out F19 and F27.

The point-charge model gives +0.365 eV for the images. Beyond 5.28 Å the 64 remaining far atoms' potentials differ from the model's by −0.001 V, with a scatter of 0.177 V. So E_corr = 0.365 − (+1)(−0.001) = +0.366 eV.

E_defect − E_perfect = −931.1350 − (−919.8946) = −11.240 eV.

With the second sampling of k the same atoms gave this.

```
   1 F= -.93122254E+03 E0= -.93122254E+03  d E =-.218351E-26
```

There the difference is −931.2225 − (−919.9817) = −11.241 eV. The error bar is √(0.000² + 0.177² + 0.007²), which is rounded to 0.18 eV.

Against the pure elements, with E_F = 0, E_f = −11.240 + (0.366) − (−20.041) + (−8.703) + (+1)(−3.197) = −2.73 ± 0.18 eV. It becomes −2.73 − (−13.76) + (−10.23) = 0.80 eV when F-rich and −2.73 − (−11.83) + (−7.66) = 1.44 eV when F-poor. The first start shown for this charge has a formation energy lower by 0.201 eV, and that one counts.

##### Charge 0

VASP printed this energy after each step of the relaxation, in eV, and then these last iterations.

```
   1 F= -.92871789E+03 E0= -.92871444E+03  d E =-.690601E-02  mag=     1.0000
   1 F= -.92955902E+03 E0= -.92955540E+03  d E =-.929559E+03  mag=     1.0000
   2 F= -.92981965E+03 E0= -.92981904E+03  d E =-.929820E+03  mag=     1.0000
   3 F= -.93009034E+03 E0= -.93009034E+03  d E =-.930090E+03  mag=     1.0000
   4 F= -.93013467E+03 E0= -.93013465E+03  d E =-.930135E+03  mag=     1.0000
   5 F= -.93036997E+03 E0= -.93036997E+03  d E =-.930370E+03  mag=     1.0000
   6 F= -.93043208E+03 E0= -.93043208E+03  d E =-.930432E+03  mag=     1.0000
   7 F= -.93055492E+03 E0= -.93055492E+03  d E =-.930555E+03  mag=     1.0000
   8 F= -.93059488E+03 E0= -.93059488E+03  d E =-.930595E+03  mag=     1.0000
   9 F= -.93067223E+03 E0= -.93067223E+03  d E =-.930672E+03  mag=     1.0000
  10 F= -.93076759E+03 E0= -.93076759E+03  d E =-.930768E+03  mag=     1.0000
  11 F= -.93072262E+03 E0= -.93072262E+03  d E =-.930723E+03  mag=     1.0000
  12 F= -.93088138E+03 E0= -.93088138E+03  d E =-.930881E+03  mag=     1.0000
  13 F= -.93088283E+03 E0= -.93088283E+03  d E =-.930883E+03  mag=     1.0000
  14 F= -.93100464E+03 E0= -.93100464E+03  d E =-.931005E+03  mag=     1.0000
  15 F= -.93099801E+03 E0= -.93099801E+03  d E =-.930998E+03  mag=     1.0000
  16 F= -.93104338E+03 E0= -.93104338E+03  d E =-.931043E+03  mag=     1.0000
  17 F= -.93103766E+03 E0= -.93103766E+03  d E =-.931038E+03  mag=     1.0000
  18 F= -.93106108E+03 E0= -.93106108E+03  d E =-.931061E+03  mag=     1.0000
  19 F= -.93106260E+03 E0= -.93106260E+03  d E =-.931063E+03  mag=     1.0000
  20 F= -.93107512E+03 E0= -.93107512E+03  d E =-.931075E+03  mag=     1.0000
  21 F= -.93107608E+03 E0= -.93107608E+03  d E =-.931076E+03  mag=     1.0000
  22 F= -.93108535E+03 E0= -.93108535E+03  d E =-.931085E+03  mag=     1.0000
  23 F= -.93108833E+03 E0= -.93108833E+03  d E =-.931088E+03  mag=     1.0000
  24 F= -.93109481E+03 E0= -.93109481E+03  d E =-.931095E+03  mag=     1.0000
  25 F= -.93109613E+03 E0= -.93109613E+03  d E =-.931096E+03  mag=     1.0000
  26 F= -.93110222E+03 E0= -.93110222E+03  d E =-.931102E+03  mag=     1.0000
  27 F= -.93110856E+03 E0= -.93110856E+03  d E =-.931109E+03  mag=     1.0000
  28 F= -.93110893E+03 E0= -.93110893E+03  d E =-.931109E+03  mag=     1.0000
  29 F= -.93111343E+03 E0= -.93111343E+03  d E =-.931113E+03  mag=     1.0000
  30 F= -.93111487E+03 E0= -.93111487E+03  d E =-.931115E+03  mag=     1.0000
  31 F= -.93111611E+03 E0= -.93111611E+03  d E =-.931116E+03  mag=     1.0000
  32 F= -.93111656E+03 E0= -.93111656E+03  d E =-.931117E+03  mag=     1.0000
  33 F= -.93111848E+03 E0= -.93111848E+03  d E =-.931118E+03  mag=     1.0000
  34 F= -.93111906E+03 E0= -.93111906E+03  d E =-.931119E+03  mag=     1.0000
  35 F= -.93112168E+03 E0= -.93112168E+03  d E =-.931122E+03  mag=     1.0000
  36 F= -.93112332E+03 E0= -.93112332E+03  d E =-.931123E+03  mag=     1.0000
  37 F= -.93112409E+03 E0= -.93112409E+03  d E =-.931124E+03  mag=     1.0000
   1 F= -.93112454E+03 E0= -.93112454E+03  d E =-.383743E-15  mag=     1.0000

       N       E                     dE             d eps       ncg     rms          rms(c)
DAV:   1    -0.931124548712E+03   -0.93112E+03   -0.41859E-04  1275   0.317E-02    0.115E-02
DAV:   2    -0.931124531884E+03    0.16827E-04   -0.33379E-05   930   0.930E-03    0.111E-02
DAV:   3    -0.931124542488E+03   -0.10603E-04   -0.12216E-05   930   0.493E-03    0.110E-02
DAV:   4    -0.931124537112E+03    0.53763E-05   -0.64016E-06   930   0.383E-03
   1 F= -.93112454E+03 E0= -.93112454E+03  d E =-.383743E-15  mag=     1.0000

  free  energy   TOTEN  =      -931.12453711 eV
  energy  without entropy=     -931.12453711  energy(sigma->0) =     -931.12453711
```

It has 1 hole more than the nominal charges would give. It started from PET-MAD's structure, with the bonds round one or two ions bent to hold the extra charge, slightly shaken. In 39 steps F fell by 2.41 eV, E0 ended at −931.1245 eV, and the largest force ended at 0.063 eV/Å. The cell's moment is 1.00 μB. The relaxation and the second sampling of k took 54 min of wall time on 60 CPU cores.

Its atoms are F 1 to 90, Si 91 to 98, Se 99 to 107 and Y 108 to 114. These are the relaxed atoms nearest to the defect, and any others that moved far or hold much spin, with the moments that VASP found in their spheres.

| Atom | From the defect (Å) | Offset x, y, z (Å) | Moved (Å) | Moment (μB) |
|---|---|---|---|---|
| Y108 (the defect's) | 0.00 | 0.00 0.00 0.00 | 0.39 | 0.00 |
| F14 | 2.12 | −0.31 −2.08 0.25 | 0.42 | 0.00 |
| F62 | 2.14 | −2.10 0.02 −0.41 | 0.18 | 0.00 |
| F51 | 2.15 | 2.06 −0.60 −0.05 | 0.91 | 0.00 |
| F26 | 2.17 | −1.00 0.17 1.93 | 0.54 | 0.00 |
| F84 | 2.18 | 0.00 1.96 −0.96 | 0.65 | 0.00 |
| F11 | 2.33 | 0.08 −0.75 −2.20 | 0.56 | 0.00 |
| F18 | 2.42 | 1.31 1.61 1.25 | 0.74 | 0.01 |
| F35 | 3.03 | 1.21 −0.68 2.69 | 0.24 | 0.00 |
| Y113 | 3.50 | −3.12 0.60 1.47 | 0.07 | 0.00 |
| Y109 | 3.57 | 3.28 0.52 1.31 | 0.35 | 0.00 |
| F82 | 3.66 | −1.85 2.53 1.89 | 0.16 | 0.00 |
| F23 | 3.69 | −2.82 −1.69 1.67 | 0.13 | 0.00 |
| F25 | 3.70 | 2.96 2.16 −0.47 | 0.38 | 0.14 |
| F36 | 3.97 | 1.65 −3.18 1.71 | 0.37 | 0.00 |
| F7 | 4.01 | −2.12 −1.11 −3.21 | 0.40 | 0.00 |
| Se99 | 4.05 | −0.66 −1.92 −3.50 | 0.39 | 0.00 |
| Si95 | 4.08 | 0.40 −0.44 4.04 | 0.44 | 0.00 |
| F31 | 4.12 | 0.71 −3.74 −1.57 | 0.69 | 0.00 |
| F17 | 4.18 | 2.10 2.18 −2.88 | 0.21 | 0.10 |
| Y112 | 4.19 | −0.10 −4.15 0.56 | 0.41 | 0.00 |
| F53 | 4.32 | 3.50 −1.61 1.96 | 0.36 | 0.00 |
| F30 | 4.34 | 0.02 1.07 4.20 | 0.49 | 0.00 |
| F68 | 4.44 | 0.09 3.93 2.05 | 0.31 | 0.00 |
| F12 | 4.44 | −0.83 −1.39 4.14 | 0.54 | 0.00 |
| F27 | 4.89 | −2.13 −3.81 −2.21 | 0.91 | 0.17 |
| Se100 | 5.27 | 3.67 2.87 −2.47 | 0.23 | 0.22 |
| F1 | 5.43 | 2.77 4.35 −1.69 | 0.39 | 0.13 |
| F3 | 5.68 | 4.49 1.49 −3.14 | 0.24 | 0.13 |

VASP's levels round the last filled one were these, in eV.

```
 spin component 1
 k-point     1 :       0.2300   -0.2300    0.2080
  band No.  band energies     occupation
    392      -2.7700      1.00000
    393      -2.7136      1.00000
    394      -2.6152      1.00000
    395      -2.5570      1.00000
    396      -2.3146      1.00000
    397      -1.7655      1.00000
    398       2.7822      0.00000
    399       2.9871      0.00000
    400       3.0521      0.00000
    401       3.1537      0.00000
    402       3.2073      0.00000
    403       3.2306      0.00000
 spin component 2
 k-point     1 :       0.2300   -0.2300    0.2080
  band No.  band energies     occupation
    391      -2.7991      1.00000
    392      -2.7697      1.00000
    393      -2.7129      1.00000
    394      -2.6141      1.00000
    395      -2.5563      1.00000
    396      -2.3144      1.00000
    397      -0.6503      0.00000
    398       2.8047      0.00000
    399       2.9876      0.00000
    400       3.0539      0.00000
    401       3.1541      0.00000
    402       3.2075      0.00000
```

The mean potential at the atoms differs from the perfect cell's so that −0.036 eV is added to each, and the perfect cell's highest filled level, −2.409 eV, is taken away. The shares are from VASP's projections on the atoms.

| Spin | Band | Level (eV) | Filling | Atoms spanned | Largest shares |
|---|---|---|---|---|---|
| up | 397 | 0.61 | 1.00 | 6.3 | Se100 26%, F25 16%, F27 15% |
| up | 398 | 5.15 | 0.00 | 2.6 | Se99 59%, F7 14%, F28 12% |
| up | 399 | 5.36 | 0.00 | 2.7 | Se102 58%, F37 15%, F40 10% |
| down | 396 | 0.06 | 1.00 | 7.6 | F85 21%, F78 19%, F61 13% |
| down | 397 | 1.72 | 0.00 | 6.1 | Se100 27%, F27 16%, F3 13% |
| down | 398 | 5.18 | 0.00 | 2.7 | Se99 58%, F7 14%, F28 12% |
| down | 399 | 5.36 | 0.00 | 2.7 | Se102 58%, F37 15%, F40 10% |

E_defect − E_perfect = −931.1245 − (−919.8946) = −11.230 eV.

With the second sampling of k the same atoms gave this.

```
   1 F= -.93121211E+03 E0= -.93121211E+03  d E =-.526882E-12  mag=     1.0000
```

There the difference is −931.2121 − (−919.9817) = −11.230 eV. The error bar is √(0.000² + 0.001²), which is rounded to 0.01 eV.

Against the pure elements, with E_F = 0, E_f = −11.230 − (−20.041) + (−8.703) = 0.11 ± 0.01 eV. It becomes 0.11 − (−13.76) + (−10.23) = 3.64 eV when F-rich and 0.11 − (−11.83) + (−7.66) = 4.28 eV when F-poor.

##### Charge −1

VASP printed this energy after each step of the relaxation, in eV, and then these last iterations.

```
   1 F= -.91278630E+03 E0= -.91278630E+03  d E =-.601935E-18
   1 F= -.92856776E+03 E0= -.92856776E+03  d E =-.928568E+03
   2 F= -.93101079E+03 E0= -.93101079E+03  d E =-.931011E+03
   3 F= -.93126194E+03 E0= -.93126194E+03  d E =-.931262E+03
   4 F= -.93176112E+03 E0= -.93176112E+03  d E =-.931761E+03
   5 F= -.93177754E+03 E0= -.93177754E+03  d E =-.931778E+03
   6 F= -.93221894E+03 E0= -.93221894E+03  d E =-.932219E+03
   7 F= -.93210495E+03 E0= -.93210495E+03  d E =-.932105E+03
   8 F= -.93248330E+03 E0= -.93248330E+03  d E =-.932483E+03
   9 F= -.93242846E+03 E0= -.93242846E+03  d E =-.932428E+03
  10 F= -.93253637E+03 E0= -.93253637E+03  d E =-.932536E+03
  11 F= -.93253774E+03 E0= -.93253774E+03  d E =-.932538E+03
  12 F= -.93256378E+03 E0= -.93256378E+03  d E =-.932564E+03
  13 F= -.93256466E+03 E0= -.93256466E+03  d E =-.932565E+03
  14 F= -.93257956E+03 E0= -.93257956E+03  d E =-.932580E+03
  15 F= -.93258239E+03 E0= -.93258239E+03  d E =-.932582E+03
  16 F= -.93259277E+03 E0= -.93259277E+03  d E =-.932593E+03
  17 F= -.93259670E+03 E0= -.93259670E+03  d E =-.932597E+03
  18 F= -.93260269E+03 E0= -.93260269E+03  d E =-.932603E+03
  19 F= -.93260717E+03 E0= -.93260717E+03  d E =-.932607E+03
  20 F= -.93261327E+03 E0= -.93261327E+03  d E =-.932613E+03
  21 F= -.93261808E+03 E0= -.93261808E+03  d E =-.932618E+03
  22 F= -.93262614E+03 E0= -.93262614E+03  d E =-.932626E+03
  23 F= -.93262571E+03 E0= -.93262571E+03  d E =-.932626E+03
  24 F= -.93263278E+03 E0= -.93263278E+03  d E =-.932633E+03
  25 F= -.93263513E+03 E0= -.93263513E+03  d E =-.932635E+03
  26 F= -.93263832E+03 E0= -.93263832E+03  d E =-.932638E+03
  27 F= -.93263936E+03 E0= -.93263936E+03  d E =-.932639E+03
  28 F= -.93264194E+03 E0= -.93264194E+03  d E =-.932642E+03
  29 F= -.93264322E+03 E0= -.93264322E+03  d E =-.932643E+03
   1 F= -.93264440E+03 E0= -.93264440E+03  d E =-.432329E-62

       N       E                     dE             d eps       ncg     rms          rms(c)
...
DAV:   3    -0.932646691519E+03    0.77270E-01   -0.13362E-01   900   0.134E+00    0.463E-01
DAV:   4    -0.932646612483E+03    0.79036E-04   -0.78581E-02   885   0.617E-01    0.338E-01
DAV:   5    -0.932645380795E+03    0.12317E-02   -0.11328E-02   885   0.283E-01    0.124E-01
DAV:   6    -0.932644931365E+03    0.44943E-03   -0.11645E-03   750   0.120E-01    0.790E-02
DAV:   7    -0.932644457158E+03    0.47421E-03   -0.78643E-04   690   0.147E-01    0.330E-02
DAV:   8    -0.932644396713E+03    0.60445E-04   -0.84996E-04   705   0.103E-01
   1 F= -.93264440E+03 E0= -.93264440E+03  d E =-.432329E-62

  free  energy   TOTEN  =      -932.64439671 eV
  energy  without entropy=     -932.64439671  energy(sigma->0) =     -932.64439671
```

At this charge every ion could keep its nominal one. It started from the perfect crystal's positions, slightly shaken. In 31 steps F fell by 19.86 eV, E0 ended at −932.6444 eV, and the largest force ended at 0.055 eV/Å. Its electrons are even in number, and this run had no unpaired spins. The relaxation and the second sampling of k took 17 min of wall time on 60 CPU cores.

Its atoms are F 1 to 90, Si 91 to 98, Se 99 to 107 and Y 108 to 114. These are the relaxed atoms nearest to the defect, and any others that moved far.

| Atom | From the defect (Å) | Offset x, y, z (Å) | Moved (Å) |
|---|---|---|---|
| Y108 (the defect's) | 0.00 | 0.00 0.00 0.00 | 0.63 |
| F14 | 2.12 | −0.07 −1.94 0.84 | 0.25 |
| F62 | 2.13 | −2.12 −0.11 0.23 | 0.52 |
| F51 | 2.16 | 2.00 −0.17 0.80 | 0.45 |
| F84 | 2.16 | 0.43 2.12 0.05 | 0.63 |
| F11 | 2.19 | 0.73 −1.01 −1.81 | 1.12 |
| F26 | 2.25 | −0.53 0.50 2.13 | 0.28 |
| F63 | 2.62 | −1.13 1.35 −1.94 | 0.61 |
| F7 | 3.26 | −1.58 −1.69 −2.29 | 0.34 |
| Y113 | 3.57 | −2.68 0.65 2.27 | 0.11 |
| Se106 | 3.72 | −2.00 2.85 −1.31 | 0.15 |
| F85 | 3.74 | −2.92 2.24 0.64 | 0.23 |
| Se99 | 3.77 | −0.16 −2.54 −2.78 | 0.56 |
| F17 | 3.80 | 2.53 2.14 −1.85 | 0.15 |
| F28 | 4.40 | −0.03 −1.45 −4.15 | 0.70 |
| F87 | 4.56 | 0.19 4.39 −1.24 | 0.45 |
| Si95 | 4.92 | 0.78 −0.46 4.84 | 0.41 |
| F79 | 5.00 | −1.94 3.61 −2.86 | 0.42 |
| F30 | 5.06 | 0.26 1.02 4.95 | 0.51 |
| F12 | 5.09 | −0.42 −1.45 4.86 | 0.51 |
| F10 | 5.35 | −1.13 −3.60 −3.80 | 0.57 |
| F45 | 6.32 | 1.76 −0.78 6.02 | 0.39 |
| F67 | 6.83 | −0.46 6.39 −2.36 | 0.35 |

VASP's levels round the last filled one were these, in eV.

```
 k-point     1 :       0.2300   -0.2300    0.2080
  band No.  band energies     occupation
    392      -2.5668      2.00000
    393      -2.5078      2.00000
    394      -2.3961      2.00000
    395      -2.3724      2.00000
    396      -2.3576      2.00000
    397      -2.1989      2.00000
    398       2.9192      0.00000
    399       2.9908      0.00000
    400       3.1028      0.00000
    401       3.1405      0.00000
    402       3.2533      0.00000
    403       3.2766      0.00000
```

The mean potential at the atoms differs from the perfect cell's so that −0.084 eV is added to each, and the perfect cell's highest filled level, −2.409 eV, is taken away. The shares are from VASP's projections on the atoms.

| Band | Level (eV) | Filling | Atoms spanned | Largest shares |
|---|---|---|---|---|
| 397 | 0.13 | 1.00 | 9.3 | F27 23%, Se99 12%, F11 10% |
| 398 | 5.24 | 0.00 | 4.2 | Se102 43%, Se104 16%, F37 12% |
| 399 | 5.32 | 0.00 | 4.5 | Se104 42%, Se102 15%, F39 12% |

VASP's potentials at the atoms were these, in eV.

```
       1 -83.1115       2 -83.5283       3 -83.8812       4 -83.3839       5 -84.8436
       6 -83.7841       7 -84.7056       8 -83.2295       9 -85.2008      10 -83.9948
      11 -83.0881      12 -84.3861      13 -83.2336      14 -82.4262      15 -84.4390
      16 -85.0280      17 -84.7399      18 -82.2620      19 -84.6602      20 -84.2326
      21 -83.8209      22 -83.6532      23 -83.6793      24 -83.9379      25 -82.8430
      26 -81.9995      27 -82.7288      28 -84.0177      29 -83.3006      30 -84.6647
      31 -83.1272      32 -83.6287      33 -83.6679      34 -83.6875      35 -84.9422
      36 -83.6443      37 -85.2507      38 -83.5318      39 -85.2972      40 -85.1355
      41 -83.6394      42 -84.5940      43 -83.2138      44 -84.0271      45 -84.4702
      46 -85.0006      47 -84.7768      48 -82.1973      49 -84.7530      50 -84.4301
      51 -82.2659      52 -83.8687      53 -83.8503      54 -83.9607      55 -82.8543
      56 -83.6052      57 -83.4483      58 -84.3754      59 -83.4962      60 -84.9299
      61 -83.6617      62 -81.9373      63 -83.8885      64 -83.5773      65 -85.1013
      66 -83.8223      67 -84.8422      68 -83.4129      69 -85.1731      70 -84.8304
      71 -83.4398      72 -84.4497      73 -83.3523      74 -83.8914      75 -84.5977
      76 -85.1531      77 -84.8595      78 -82.1906      79 -84.7850      80 -84.1966
      81 -83.9791      82 -83.6813      83 -83.9626      84 -82.8938      85 -83.3148
      86 -83.6488      87 -83.3764      88 -83.6858      89 -83.3835      90 -84.7439
      91 -92.6786      92 -93.2848      93 -92.8416      94 -92.9564      95 -93.2793
      96 -92.8145      97 -92.8845      98 -93.4723      99 -66.1362     100 -66.2924
     101 -66.6463     102 -66.7594     103 -66.2598     104 -66.7971     105 -66.3249
     106 -66.4629     107 -66.6399     108 -42.3906     109 -43.0732     110 -43.1965
     111 -43.3360     112 -43.0514     113 -42.9470     114 -43.6697
```

The point-charge model gives +0.365 eV for the images. Beyond 5.28 Å the 71 far atoms' potentials differ from the model's by −0.102 V, with a scatter of 0.175 V. So E_corr = 0.365 − (−1)(−0.102) = +0.263 eV.

E_defect − E_perfect = −932.6444 − (−919.8946) = −12.750 eV.

With the second sampling of k the same atoms gave this.

```
   1 F= -.93273333E+03 E0= -.93273333E+03  d E =-.308488E-66
```

There the difference is −932.7333 − (−919.9817) = −12.752 eV. The error bar is √(0.002² + 0.175² + 0.001²), which is rounded to 0.18 eV.

Against the pure elements, with E_F = 0, E_f = −12.750 + (0.263) − (−20.041) + (−8.703) + (−1)(−3.197) = 2.05 ± 0.18 eV. It becomes 2.05 − (−13.76) + (−10.23) = 5.58 eV when F-rich and 2.05 − (−11.83) + (−7.66) = 6.22 eV when F-poor.

##### Its transition levels

Its lowest states cross where E_F = (2.05 − (−2.93))/2 = 2.49 eV, from +1 to −1.

#### The Y-on-Se antisite, on site Se1

##### Charge +1, started with one Se oxidised by two

VASP printed this energy after each step of the relaxation, in eV, and then these last iterations.

```
   1 F= -.93113680E+03 E0= -.93113680E+03  d E =-.231383E-17
   1 F= -.93181763E+03 E0= -.93181763E+03  d E =-.931818E+03
   2 F= -.93181436E+03 E0= -.93181436E+03  d E =-.931814E+03
   3 F= -.93234360E+03 E0= -.93234360E+03  d E =-.932344E+03
   4 F= -.93220006E+03 E0= -.93220006E+03  d E =-.932200E+03
   5 F= -.93244595E+03 E0= -.93244595E+03  d E =-.932446E+03
   6 F= -.93253448E+03 E0= -.93253448E+03  d E =-.932534E+03
   7 F= -.93254896E+03 E0= -.93254896E+03  d E =-.932549E+03
   8 F= -.93261378E+03 E0= -.93261378E+03  d E =-.932614E+03
   9 F= -.93263595E+03 E0= -.93263595E+03  d E =-.932636E+03
  10 F= -.93265825E+03 E0= -.93265825E+03  d E =-.932658E+03
  11 F= -.93267125E+03 E0= -.93267125E+03  d E =-.932671E+03
  12 F= -.93268516E+03 E0= -.93268516E+03  d E =-.932685E+03
  13 F= -.93269270E+03 E0= -.93269270E+03  d E =-.932693E+03
  14 F= -.93269951E+03 E0= -.93269951E+03  d E =-.932700E+03
  15 F= -.93270539E+03 E0= -.93270539E+03  d E =-.932705E+03
  16 F= -.93270674E+03 E0= -.93270674E+03  d E =-.932707E+03
  17 F= -.93271045E+03 E0= -.93271045E+03  d E =-.932710E+03
  18 F= -.93271276E+03 E0= -.93271276E+03  d E =-.932713E+03
  19 F= -.93271669E+03 E0= -.93271669E+03  d E =-.932717E+03
  20 F= -.93271897E+03 E0= -.93271897E+03  d E =-.932719E+03
  21 F= -.93272119E+03 E0= -.93272119E+03  d E =-.932721E+03
   1 F= -.93272220E+03 E0= -.93272220E+03  d E =-.180466E-45

       N       E                     dE             d eps       ncg     rms          rms(c)
...
DAV:   3    -0.932725008573E+03    0.21719E+00   -0.39240E-01   900   0.223E+00    0.703E-01
DAV:   4    -0.932726820043E+03   -0.18115E-02   -0.19994E-01   870   0.924E-01    0.562E-01
DAV:   5    -0.932723671996E+03    0.31480E-02   -0.24883E-02   885   0.413E-01    0.216E-01
DAV:   6    -0.932722807176E+03    0.86482E-03   -0.28201E-03   885   0.180E-01    0.129E-01
DAV:   7    -0.932722187130E+03    0.62005E-03   -0.19756E-03   930   0.229E-01    0.491E-02
DAV:   8    -0.932722202743E+03   -0.15613E-04   -0.16023E-03   810   0.142E-01
   1 F= -.93272220E+03 E0= -.93272220E+03  d E =-.180466E-45

  free  energy   TOTEN  =      -932.72220274 eV
  energy  without entropy=     -932.72220274  energy(sigma->0) =     -932.72220274
```

It has 2 holes more than the nominal charges would give. It started from the atoms of charge 0, with that cation's neighbours drawn in. In 23 steps F fell by 1.59 eV, E0 ended at −932.7222 eV, and the largest force ended at 0.076 eV/Å. Its electrons are even in number, and this run had no unpaired spins. The relaxation and the second sampling of k took 15 min of wall time on 60 CPU cores.

Its atoms are F 1 to 90, Si 91 to 99, Se 100 to 107 and Y 108 to 114. These are the relaxed atoms nearest to the defect, and any others that moved far.

| Atom | From the defect (Å) | Offset x, y, z (Å) | Moved (Å) |
|---|---|---|---|
| Y108 (the defect's) | 0.00 | 0.00 0.00 0.00 | 0.50 |
| F7 | 1.99 | −1.94 0.43 0.07 | 0.32 |
| F28 | 2.00 | 1.04 1.27 −1.13 | 1.18 |
| F10 | 2.27 | −0.27 −1.38 −1.78 | 1.00 |
| F11 | 2.29 | 0.34 1.50 1.70 | 0.32 |
| F31 | 2.34 | 0.63 −1.43 1.74 | 0.72 |
| F49 | 2.83 | 2.30 −1.64 −0.20 | 0.24 |
| F27 | 3.38 | −2.21 −2.33 1.08 | 1.33 |
| F30 | 3.58 | −0.61 0.14 −3.53 | 0.25 |
| F45 | 3.63 | 1.76 −1.29 −2.90 | 0.81 |
| Si96 | 3.65 | 0.26 −1.21 −3.44 | 0.64 |
| F14 | 3.68 | −0.23 0.28 3.66 | 0.32 |
| Si92 | 3.80 | −0.10 1.92 3.27 | 0.20 |
| Se103 | 3.85 | 2.48 −2.71 1.15 | 0.13 |
| F47 | 3.95 | 1.20 −3.71 0.66 | 0.41 |
| F19 | 4.05 | −3.09 −2.35 −1.15 | 1.34 |
| F46 | 4.16 | 3.48 0.68 −2.17 | 0.59 |
| F1 | 4.30 | −4.15 −0.98 0.56 | 1.52 |
| F4 | 4.32 | −2.25 −1.32 3.45 | 0.31 |
| Y112 | 4.37 | −0.09 −1.98 3.90 | 0.37 |
| F9 | 4.48 | 1.75 1.71 −3.75 | 0.37 |
| Se100 | 4.59 | −3.74 −2.64 0.39 | 0.71 |
| F12 | 4.66 | −0.48 −2.53 −3.88 | 0.68 |
| F20 | 5.01 | 3.17 3.09 −2.34 | 0.36 |

VASP's levels round the last filled one were these, in eV.

```
 k-point     1 :       0.2300   -0.2300    0.2080
  band No.  band energies     occupation
    390      -2.4767      2.00000
    391      -2.3867      2.00000
    392      -2.0747      2.00000
    393      -1.9985      2.00000
    394      -1.9397      2.00000
    395      -1.7723      2.00000
    396       0.9349      0.00000
    397       2.5235      0.00000
    398       2.8640      0.00000
    399       2.9914      0.00000
    400       3.1545      0.00000
    401       3.2383      0.00000
```

The mean potential at the atoms differs from the perfect cell's so that +0.060 eV is added to each, and the perfect cell's highest filled level, −2.409 eV, is taken away. The shares are from VASP's projections on the atoms.

| Band | Level (eV) | Filling | Atoms spanned | Largest shares |
|---|---|---|---|---|
| 392 | 0.39 | 1.00 | 2.5 | F7 50%, F28 39%, Y108 6% |
| 393 | 0.47 | 1.00 | 2.7 | F28 47%, F7 37%, Y108 11% |
| 394 | 0.53 | 1.00 | 2.4 | F28 52%, F7 38%, Y108 5% |
| 395 | 0.70 | 1.00 | 2.3 | F28 50%, F7 42%, Y108 7% |
| 396 | 3.40 | 0.00 | 5.8 | Se100 31%, F3 12%, F27 12% |
| 397 | 4.99 | 0.00 | 2.5 | Se103 61%, F49 16%, F33 8% |
| 398 | 5.33 | 0.00 | 2.6 | Se105 59%, F67 17%, F70 8% |

VASP's potentials at the atoms were these, in eV.

```
       1 -85.4324       2 -83.6288       3 -85.3301       4 -83.7525       5 -84.8458
       6 -84.1930       7 -81.0462       8 -83.7441       9 -84.8963      10 -83.4003
      11 -83.8318      12 -83.1234      13 -83.0213      14 -83.8473      15 -84.2975
      16 -84.7752      17 -85.2757      18 -82.9991      19 -85.2342      20 -84.1527
      21 -83.9139      22 -83.9032      23 -84.0017      24 -83.8113      25 -85.5569
      26 -83.4972      27 -85.4040      28 -80.9990      29 -83.5062      30 -83.5496
      31 -83.6214      32 -83.6326      33 -85.2833      34 -83.6376      35 -83.4106
      36 -83.9504      37 -85.2148      38 -83.4680      39 -85.0291      40 -85.0602
      41 -83.4604      42 -84.0872      43 -83.3459      44 -83.8054      45 -83.0869
      46 -84.8280      47 -85.4789      48 -82.5419      49 -85.6639      50 -84.2344
      51 -83.8685      52 -83.8432      53 -84.0838      54 -84.0864      55 -83.1433
      56 -83.5374      57 -83.3207      58 -84.4299      59 -83.4316      60 -84.3168
      61 -83.1804      62 -83.5338      63 -84.0173      64 -83.9623      65 -84.8141
      66 -83.9668      67 -85.5019      68 -83.8462      69 -84.8490      70 -85.2784
      71 -83.7597      72 -84.2550      73 -83.0145      74 -84.1392      75 -84.0838
      76 -84.9032      77 -84.8855      78 -82.2245      79 -84.7297      80 -84.0625
      81 -83.7882      82 -83.9613      83 -84.0702      84 -84.0777      85 -82.9850
      86 -83.7664      87 -83.6505      88 -84.7905      89 -83.3385      90 -84.5358
      91 -92.9903      92 -92.9702      93 -93.1209      94 -92.8374      95 -92.8760
      96 -92.3585      97 -92.9894      98 -93.0521      99 -92.9701     100 -68.6572
     101 -66.4410     102 -66.6777     103 -67.2588     104 -66.5449     105 -66.9885
     106 -66.3720     107 -66.3713     108 -42.4708     109 -43.4584     110 -43.8983
     111 -43.5468     112 -43.5008     113 -43.3484     114 -43.5606
```

F25, 5.6 Å away, lies 2.5 V from the far atoms' median. So the alignment leaves out F25.

The point-charge model gives +0.365 eV for the images. Beyond 5.28 Å the 73 remaining far atoms' potentials differ from the model's by +0.208 V, with a scatter of 0.218 V. So E_corr = 0.365 − (+1)(0.208) = +0.157 eV.

E_defect − E_perfect = −932.7222 − (−919.8946) = −12.828 eV.

With the second sampling of k the same atoms gave this.

```
   1 F= -.93280836E+03 E0= -.93280836E+03  d E =-.496937E-47
```

There the difference is −932.8084 − (−919.9817) = −12.827 eV. The error bar is √(0.001² + 0.218² + 0.002²), which is rounded to 0.22 eV.

Against the pure elements, with E_F = 0, E_f = −12.828 + (0.157) − (−20.041) + (−14.159) + (+1)(−3.197) = −9.99 ± 0.22 eV. It becomes −9.99 − (−13.76) + (−2.55) = 1.23 eV when F-rich and −9.99 − (−11.83) + (0.03) = 1.87 eV when F-poor.

##### Charge +1, another start

VASP printed this energy after each step of the relaxation, in eV, and then these last iterations.

```
   1 F= -.91833439E+03 E0= -.91833051E+03  d E =-.774564E-02  mag=     2.0000
   1 F= -.92827240E+03 E0= -.92826751E+03  d E =-.928272E+03  mag=     2.0000
   2 F= -.92940064E+03 E0= -.92939684E+03  d E =-.929401E+03  mag=     2.0000
   3 F= -.92988289E+03 E0= -.92988006E+03  d E =-.929883E+03  mag=     2.0000
   4 F= -.92994369E+03 E0= -.92994088E+03  d E =-.929944E+03  mag=     2.0000
   5 F= -.93018148E+03 E0= -.93017800E+03  d E =-.930181E+03  mag=     2.0000
   6 F= -.93019354E+03 E0= -.93019036E+03  d E =-.930194E+03  mag=     2.0000
   7 F= -.93030639E+03 E0= -.93030344E+03  d E =-.930306E+03  mag=     2.0000
   8 F= -.93035434E+03 E0= -.93035195E+03  d E =-.930354E+03  mag=     2.0000
   9 F= -.93046206E+03 E0= -.93046128E+03  d E =-.930462E+03  mag=     2.0000
  10 F= -.93053285E+03 E0= -.93053285E+03  d E =-.930533E+03  mag=     2.0000
  11 F= -.93065802E+03 E0= -.93065802E+03  d E =-.930658E+03  mag=     2.0000
  12 F= -.93066572E+03 E0= -.93066572E+03  d E =-.930666E+03  mag=     2.0000
  13 F= -.93075192E+03 E0= -.93075192E+03  d E =-.930752E+03  mag=     2.0000
  14 F= -.93078054E+03 E0= -.93078054E+03  d E =-.930781E+03  mag=     2.0000
  15 F= -.93080774E+03 E0= -.93080774E+03  d E =-.930808E+03  mag=     2.0000
  16 F= -.93082248E+03 E0= -.93082248E+03  d E =-.930822E+03  mag=     2.0000
  17 F= -.93084495E+03 E0= -.93084495E+03  d E =-.930845E+03  mag=     2.0000
  18 F= -.93085975E+03 E0= -.93085975E+03  d E =-.930860E+03  mag=     2.0000
  19 F= -.93089001E+03 E0= -.93089001E+03  d E =-.930890E+03  mag=     2.0000
  20 F= -.93093413E+03 E0= -.93093413E+03  d E =-.930934E+03  mag=     2.0000
  21 F= -.93096464E+03 E0= -.93096464E+03  d E =-.930965E+03  mag=     2.0000
  22 F= -.93099889E+03 E0= -.93099889E+03  d E =-.930999E+03  mag=     2.0000
  23 F= -.93101485E+03 E0= -.93101485E+03  d E =-.931015E+03  mag=     2.0000
  24 F= -.93103015E+03 E0= -.93103015E+03  d E =-.931030E+03  mag=     2.0000
  25 F= -.93102342E+03 E0= -.93102342E+03  d E =-.931023E+03  mag=     2.0000
  26 F= -.93103090E+03 E0= -.93103090E+03  d E =-.931031E+03  mag=     2.0000
  27 F= -.93108169E+03 E0= -.93108169E+03  d E =-.931082E+03  mag=     2.0000
  28 F= -.93107457E+03 E0= -.93107457E+03  d E =-.931075E+03  mag=     2.0000
  29 F= -.93110998E+03 E0= -.93110998E+03  d E =-.931110E+03  mag=     2.0000
  30 F= -.93108836E+03 E0= -.93108836E+03  d E =-.931088E+03  mag=     2.0000
  31 F= -.93112503E+03 E0= -.93112503E+03  d E =-.931125E+03  mag=     2.0000
  32 F= -.93111792E+03 E0= -.93111792E+03  d E =-.931118E+03  mag=     2.0000
  33 F= -.93113383E+03 E0= -.93113383E+03  d E =-.931134E+03  mag=     2.0000
  34 F= -.93113360E+03 E0= -.93113360E+03  d E =-.931134E+03  mag=     2.0000
  35 F= -.93114064E+03 E0= -.93114064E+03  d E =-.931141E+03  mag=     2.0000
   1 F= -.93114070E+03 E0= -.93114070E+03  d E =-.282351E-38  mag=     2.0000

       N       E                     dE             d eps       ncg     rms          rms(c)
DAV:   1    -0.931140706236E+03   -0.93114E+03   -0.45208E-05   915   0.993E-03    0.184E-02
DAV:   2    -0.931140684374E+03    0.21861E-04   -0.64257E-06   930   0.497E-03    0.159E-02
DAV:   3    -0.931140693264E+03   -0.88902E-05   -0.50704E-06   930   0.850E-03    0.674E-03
DAV:   4    -0.931140696662E+03   -0.33974E-05   -0.45785E-06   930   0.488E-03
   1 F= -.93114070E+03 E0= -.93114070E+03  d E =-.282351E-38  mag=     2.0000

  free  energy   TOTEN  =      -931.14069666 eV
  energy  without entropy=     -931.14069666  energy(sigma->0) =     -931.14069666
```

It has 2 holes more than the nominal charges would give. It started from the perfect crystal's positions, with the bonds round one or two ions bent to hold the extra charge, slightly shaken. In 37 steps F fell by 12.81 eV, E0 ended at −931.1407 eV, and the largest force ended at 0.101 eV/Å. The cell's moment is 2.00 μB. The relaxation and the second sampling of k took 137 min of wall time on 60 CPU cores.

Its atoms are F 1 to 90, Si 91 to 99, Se 100 to 107 and Y 108 to 114. These are the relaxed atoms nearest to the defect, and any others that moved far or hold much spin, with the moments that VASP found in their spheres.

| Atom | From the defect (Å) | Offset x, y, z (Å) | Moved (Å) | Moment (μB) |
|---|---|---|---|---|
| Y108 (the defect's) | 0.00 | 0.00 0.00 0.00 | 0.15 | −0.02 |
| F10 | 2.15 | 0.49 −1.02 −1.84 | 1.12 | 0.00 |
| F7 | 2.16 | −1.88 1.06 0.02 | 0.45 | 0.48 |
| F27 | 2.17 | −1.12 −1.58 0.99 | 0.56 | 0.12 |
| F28 | 2.20 | −0.67 1.48 −1.48 | 1.08 | 0.46 |
| F11 | 2.27 | 0.70 1.70 1.33 | 0.25 | 0.00 |
| F31 | 2.29 | 1.35 −1.08 1.50 | 0.51 | 0.00 |
| F19 | 3.22 | −2.54 −1.68 −1.03 | 0.93 | 0.07 |
| F14 | 3.31 | 0.17 0.46 3.27 | 0.14 | 0.00 |
| F49 | 3.33 | 2.97 −1.43 −0.46 | 0.16 | 0.00 |
| F62 | 3.65 | −1.29 2.23 2.59 | 0.15 | 0.00 |
| Si92 | 3.67 | 0.35 2.13 2.97 | 0.12 | 0.00 |
| F30 | 3.73 | 0.33 0.42 −3.69 | 0.56 | 0.01 |
| F47 | 3.82 | 1.71 −3.40 0.36 | 0.33 | 0.00 |
| Se100 | 3.88 | −3.14 −2.21 0.51 | 0.42 | 0.23 |
| F1 | 3.90 | −3.76 −0.55 0.87 | 1.11 | 0.17 |
| Si96 | 3.90 | 0.88 −1.08 −3.65 | 0.66 | 0.00 |
| F16 | 4.16 | −3.31 0.75 −2.40 | 0.62 | 0.00 |
| F45 | 4.22 | 2.34 −1.45 −3.19 | 0.78 | 0.00 |
| F46 | 4.34 | 3.59 1.00 −2.23 | 0.40 | 0.00 |
| F12 | 4.42 | −0.19 −2.23 −3.81 | 0.55 | 0.00 |
| F3 | 4.61 | −2.54 −3.84 0.30 | 0.57 | 0.17 |
| F80 | 4.82 | −2.79 3.14 −2.36 | 0.52 | 0.00 |
| F9 | 4.89 | 2.17 2.47 −3.62 | 0.33 | 0.00 |
| F25 | 5.35 | −4.08 −2.70 2.17 | 0.87 | 0.14 |

VASP's levels round the last filled one were these, in eV.

```
 spin component 1
 k-point     1 :       0.2300   -0.2300    0.2080
  band No.  band energies     occupation
    391      -2.8777      1.00000
    392      -2.8167      1.00000
    393      -2.7488      1.00000
    394      -2.7218      1.00000
    395      -2.4365      1.00000
    396      -1.8577      1.00000
    397       2.8715      0.00000
    398       2.9810      0.00000
    399       3.0853      0.00000
    400       3.1596      0.00000
    401       3.3142      0.00000
    402       3.3328      0.00000
 spin component 2
 k-point     1 :       0.2300   -0.2300    0.2080
  band No.  band energies     occupation
    389      -2.8808      1.00000
    390      -2.8762      1.00000
    391      -2.8114      1.00000
    392      -2.7477      1.00000
    393      -2.7213      1.00000
    394      -2.4332      1.00000
    395      -0.7196      0.00000
    396      -0.6365      0.00000
    397       2.8721      0.00000
    398       2.9884      0.00000
    399       3.0860      0.00000
    400       3.1600      0.00000
```

The mean potential at the atoms differs from the perfect cell's so that +0.002 eV is added to each, and the perfect cell's highest filled level, −2.409 eV, is taken away. The shares are from VASP's projections on the atoms.

| Spin | Band | Level (eV) | Filling | Atoms spanned | Largest shares |
|---|---|---|---|---|---|
| up | 396 | 0.55 | 1.00 | 6.2 | Se100 27%, F3 15%, F1 15% |
| up | 397 | 5.28 | 0.00 | 2.6 | Se103 60%, F49 15%, F47 7% |
| down | 394 | −0.02 | 1.00 | 7.2 | F85 19%, F78 18%, F61 15% |
| down | 395 | 1.69 | 0.00 | 7.7 | Se100 18%, F7 18%, F28 17% |
| down | 396 | 1.78 | 0.00 | 4.7 | F7 32%, F28 29%, Se100 11% |
| down | 397 | 5.28 | 0.00 | 2.6 | Se103 60%, F49 15%, F47 7% |

VASP's potentials at the atoms were these, in eV.

```
       1 -84.5448       2 -83.6171       3 -84.6244       4 -83.7133       5 -84.8589
       6 -83.9923       7 -83.7090       8 -83.6194       9 -85.0032      10 -83.6782
      11 -84.1770      12 -83.2936      13 -82.8837      14 -83.9725      15 -84.2536
      16 -84.8733      17 -84.9346      18 -82.9359      19 -84.6958      20 -84.2631
      21 -83.7983      22 -83.7767      23 -83.8904      24 -83.8787      25 -84.1253
      26 -83.5759      27 -83.7843      28 -83.7066      29 -83.6496      30 -83.4924
      31 -83.6473      32 -83.5661      33 -85.0208      34 -83.5433      35 -83.5451
      36 -83.8724      37 -85.1373      38 -83.3541      39 -84.9320      40 -84.9515
      41 -83.4035      42 -84.1442      43 -83.3641      44 -83.7845      45 -83.2112
      46 -84.9529      47 -85.2650      48 -82.3963      49 -85.3474      50 -84.1122
      51 -83.8935      52 -83.8455      53 -84.0440      54 -83.9634      55 -83.0017
      56 -83.5493      57 -83.3070      58 -84.2705      59 -83.3579      60 -84.4560
      61 -83.1400      62 -83.5512      63 -83.9462      64 -83.7832      65 -84.7910
      66 -83.7949      67 -85.2870      68 -83.5941      69 -84.8595      70 -85.0863
      71 -83.5680      72 -84.2187      73 -82.9350      74 -84.0063      75 -84.1448
      76 -84.7938      77 -84.8150      78 -82.1870      79 -84.7079      80 -84.1086
      81 -83.8128      82 -83.8085      83 -83.9391      84 -84.0096      85 -82.8474
      86 -83.5686      87 -83.4219      88 -84.5515      89 -83.2793      90 -84.5370
      91 -92.9081      92 -93.1057      93 -93.0984      94 -92.7635      95 -92.8814
      96 -92.4448      97 -92.8469      98 -92.9252      99 -93.0291     100 -67.1707
     101 -66.5819     102 -66.5944     103 -67.0065     104 -66.4258     105 -66.7830
     106 -66.3135     107 -66.4558     108 -44.0794     109 -43.5783     110 -43.7150
     111 -43.4239     112 -43.6069     113 -43.3763     114 -43.4492
```

The point-charge model gives +0.365 eV for the images. Beyond 5.28 Å the 78 far atoms' potentials differ from the model's by +0.133 V, with a scatter of 0.290 V. So E_corr = 0.365 − (+1)(0.133) = +0.232 eV.

E_defect − E_perfect = −931.1407 − (−919.8946) = −11.246 eV.

With the second sampling of k the same atoms gave this.

```
   1 F= -.93122699E+03 E0= -.93122699E+03  d E =-.213784E-11  mag=     2.0000
```

There the difference is −931.2270 − (−919.9817) = −11.245 eV. The error bar is √(0.001² + 0.290² + 0.028²), which is rounded to 0.29 eV.

Against the pure elements, with E_F = 0, E_f = −11.246 + (0.232) − (−20.041) + (−14.159) + (+1)(−3.197) = −8.33 ± 0.29 eV. It becomes −8.33 − (−13.76) + (−2.55) = 2.89 eV when F-rich and −8.33 − (−11.83) + (0.03) = 3.53 eV when F-poor. The first start shown for this charge has a formation energy lower by 1.656 eV, and that one counts.

##### Charge 0

VASP printed this energy after each step of the relaxation, in eV, and then these last iterations.

```
   1 F= -.93167374E+03 E0= -.93166966E+03  d E =-.816341E-02  mag=     1.0000
   1 F= -.93171450E+03 E0= -.93170948E+03  d E =-.931715E+03  mag=     1.0000
   2 F= -.93226057E+03 E0= -.93225583E+03  d E =-.932261E+03  mag=     1.0000
   3 F= -.93211705E+03 E0= -.93211219E+03  d E =-.932117E+03  mag=     1.0000
   4 F= -.93243908E+03 E0= -.93243416E+03  d E =-.932439E+03  mag=     1.0000
   5 F= -.93242129E+03 E0= -.93241607E+03  d E =-.932421E+03  mag=     0.9998
   6 F= -.93249159E+03 E0= -.93248666E+03  d E =-.932492E+03  mag=     1.0000
   7 F= -.93249102E+03 E0= -.93248644E+03  d E =-.932491E+03  mag=     1.0000
   8 F= -.93253866E+03 E0= -.93253577E+03  d E =-.932539E+03  mag=     1.0000
   9 F= -.93250806E+03 E0= -.93250523E+03  d E =-.932508E+03  mag=     1.0000
  10 F= -.93256485E+03 E0= -.93256256E+03  d E =-.932565E+03  mag=     1.0000
  11 F= -.93256579E+03 E0= -.93256440E+03  d E =-.932566E+03  mag=     1.0000
  12 F= -.93258690E+03 E0= -.93258593E+03  d E =-.932587E+03  mag=     1.0000
  13 F= -.93259258E+03 E0= -.93259217E+03  d E =-.932593E+03  mag=     1.0000
  14 F= -.93260981E+03 E0= -.93260963E+03  d E =-.932610E+03  mag=     1.0000
  15 F= -.93260159E+03 E0= -.93260159E+03  d E =-.932602E+03  mag=     1.0000
  16 F= -.93264885E+03 E0= -.93264885E+03  d E =-.932649E+03  mag=     1.0000
  17 F= -.93260486E+03 E0= -.93260486E+03  d E =-.932605E+03  mag=     1.0000
   1 F= -.93264894E+03 E0= -.93264894E+03  d E =-.634296E-29  mag=     1.0000
   1 F= -.93264895E+03 E0= -.93264895E+03  d E =-.642982E-12  mag=     1.0000
   1 F= -.93262818E+03 E0= -.93262818E+03  d E =-.932628E+03  mag=     1.0000
   2 F= -.93269177E+03 E0= -.93269177E+03  d E =-.932692E+03  mag=     1.0000
   3 F= -.93273299E+03 E0= -.93273299E+03  d E =-.932733E+03  mag=     1.0000
   4 F= -.93274305E+03 E0= -.93274305E+03  d E =-.932743E+03  mag=     1.0000
   5 F= -.93276407E+03 E0= -.93276407E+03  d E =-.932764E+03  mag=     1.0000
   6 F= -.93277261E+03 E0= -.93277261E+03  d E =-.932773E+03  mag=     1.0000
   7 F= -.93278809E+03 E0= -.93278809E+03  d E =-.932788E+03  mag=     1.0000
   8 F= -.93280248E+03 E0= -.93280248E+03  d E =-.932802E+03  mag=     1.0000
   9 F= -.93281594E+03 E0= -.93281594E+03  d E =-.932816E+03  mag=     1.0000
  10 F= -.93282672E+03 E0= -.93282672E+03  d E =-.932827E+03  mag=     1.0000
  11 F= -.93283653E+03 E0= -.93283653E+03  d E =-.932837E+03  mag=     1.0000
  12 F= -.93284505E+03 E0= -.93284505E+03  d E =-.932845E+03  mag=     1.0000
  13 F= -.93285853E+03 E0= -.93285853E+03  d E =-.932859E+03  mag=     1.0000
  14 F= -.93286430E+03 E0= -.93286430E+03  d E =-.932864E+03  mag=     1.0000
  15 F= -.93286988E+03 E0= -.93286988E+03  d E =-.932870E+03  mag=     1.0000
  16 F= -.93287573E+03 E0= -.93287573E+03  d E =-.932876E+03  mag=     1.0000
  17 F= -.93288126E+03 E0= -.93288126E+03  d E =-.932881E+03  mag=     1.0000
  18 F= -.93288759E+03 E0= -.93288759E+03  d E =-.932888E+03  mag=     1.0000
  19 F= -.93288909E+03 E0= -.93288909E+03  d E =-.932889E+03  mag=     1.0000
  20 F= -.93289394E+03 E0= -.93289394E+03  d E =-.932894E+03  mag=     1.0000
  21 F= -.93289542E+03 E0= -.93289542E+03  d E =-.932895E+03  mag=     1.0000
  22 F= -.93289867E+03 E0= -.93289867E+03  d E =-.932899E+03  mag=     1.0000
   1 F= -.93289827E+03 E0= -.93289827E+03  d E =-.223582E-25  mag=     1.0000

       N       E                     dE             d eps       ncg     rms          rms(c)
DAV:   1    -0.932898268770E+03   -0.93290E+03   -0.89322E-04  1380   0.422E-02    0.201E-02
DAV:   2    -0.932898278591E+03   -0.98216E-05   -0.44951E-05   930   0.109E-02    0.192E-02
DAV:   3    -0.932898273189E+03    0.54025E-05   -0.17748E-05   885   0.595E-03    0.180E-02
DAV:   4    -0.932898272281E+03    0.90772E-06   -0.13095E-05   885   0.898E-03
   1 F= -.93289827E+03 E0= -.93289827E+03  d E =-.223582E-25  mag=     1.0000

  free  energy   TOTEN  =      -932.89827228 eV
  energy  without entropy=     -932.89827228  energy(sigma->0) =     -932.89827228
```

It has 1 hole more than the nominal charges would give. It started from PET-MAD's structure, with the bonds round one or two ions bent to hold the extra charge, slightly shaken. In 43 steps F fell by 1.22 eV, E0 ended at −932.8983 eV, and the largest force ended at 0.070 eV/Å. The cell's moment is 1.00 μB. The last 24 of those steps, a run of their own, and the second sampling of k took 51 min of wall time on 60 CPU cores.

Its atoms are F 1 to 90, Si 91 to 99, Se 100 to 107 and Y 108 to 114. These are the relaxed atoms nearest to the defect, and any others that moved far or hold much spin, with the moments that VASP found in their spheres.

| Atom | From the defect (Å) | Offset x, y, z (Å) | Moved (Å) | Moment (μB) |
|---|---|---|---|---|
| Y108 (the defect's) | 0.00 | 0.00 0.00 0.00 | 0.19 | 0.00 |
| F7 | 1.99 | −1.77 0.91 0.00 | 0.36 | 0.00 |
| F28 | 2.01 | 1.19 1.06 −1.22 | 1.01 | 0.00 |
| F10 | 2.29 | −0.16 −1.31 −1.87 | 0.91 | 0.00 |
| F11 | 2.32 | 0.55 1.60 1.58 | 0.22 | 0.00 |
| F31 | 2.40 | 1.26 −1.19 1.66 | 0.38 | 0.01 |
| F27 | 2.47 | −1.16 −1.75 1.30 | 0.40 | 0.16 |
| F49 | 3.17 | 2.75 −1.52 −0.35 | 0.09 | 0.00 |
| F19 | 3.18 | −2.56 −1.73 −0.75 | 0.93 | 0.05 |
| F14 | 3.48 | −0.08 0.32 3.46 | 0.14 | 0.00 |
| F30 | 3.65 | −0.34 0.22 −3.63 | 0.23 | 0.00 |
| Si96 | 3.73 | 0.43 −1.19 −3.50 | 0.58 | 0.00 |
| F47 | 3.73 | 1.40 −3.43 0.42 | 0.17 | 0.00 |
| Si92 | 3.73 | 0.13 1.98 3.16 | 0.12 | 0.00 |
| F45 | 3.80 | 1.90 −1.42 −2.96 | 0.58 | 0.00 |
| Se100 | 3.96 | −3.17 −2.25 0.77 | 0.41 | 0.22 |
| F1 | 4.02 | −3.80 −0.60 1.16 | 1.13 | 0.17 |
| F46 | 4.29 | 3.65 0.61 −2.17 | 0.44 | 0.00 |
| F12 | 4.68 | −0.41 −2.45 −3.97 | 0.45 | 0.00 |
| F3 | 4.74 | −2.65 −3.90 0.51 | 0.53 | 0.16 |
| F35 | 5.29 | 1.07 −0.94 −5.09 | 0.59 | 0.00 |
| F17 | 5.33 | −4.66 −2.59 −0.03 | 0.86 | 0.03 |
| F25 | 5.64 | −4.25 −2.81 2.41 | 0.82 | 0.13 |
| F2 | 5.78 | 4.41 2.21 3.03 | 0.34 | 0.00 |

VASP's levels round the last filled one were these, in eV.

```
 spin component 1
 k-point     1 :       0.2300   -0.2300    0.2080
  band No.  band energies     occupation
    391      -2.2181      1.00000
    392      -1.8876      1.00000
    393      -1.8429      1.00000
    394      -1.7688      1.00000
    395      -1.7591      1.00000
    396      -1.5827      1.00000
    397       2.8347      0.00000
    398       2.8837      0.00000
    399       3.0151      0.00000
    400       3.1317      0.00000
    401       3.1594      0.00000
    402       3.3403      0.00000
 spin component 2
 k-point     1 :       0.2300   -0.2300    0.2080
  band No.  band energies     occupation
    390      -2.2882      1.00000
    391      -2.1874      1.00000
    392      -1.8754      1.00000
    393      -1.8398      1.00000
    394      -1.7636      1.00000
    395      -1.5801      1.00000
    396      -0.6332      0.00000
    397       2.8397      0.00000
    398       2.8845      0.00000
    399       3.0155      0.00000
    400       3.1320      0.00000
    401       3.1595      0.00000
```

The mean potential at the atoms differs from the perfect cell's so that +0.018 eV is added to each, and the perfect cell's highest filled level, −2.409 eV, is taken away. The shares are from VASP's projections on the atoms.

| Spin | Band | Level (eV) | Filling | Atoms spanned | Largest shares |
|---|---|---|---|---|---|
| up | 391 | 0.21 | 1.00 | 2.7 | F28 55%, Y108 19%, F7 17% |
| up | 392 | 0.54 | 1.00 | 2.9 | F7 41%, F28 40%, Y108 12% |
| up | 393 | 0.58 | 1.00 | 2.5 | F28 52%, F7 36%, Y108 5% |
| up | 394 | 0.66 | 1.00 | 4.3 | F7 40%, F28 24%, Se100 8% |
| up | 395 | 0.67 | 1.00 | 8.5 | F28 17%, Se100 17%, F7 12% |
| up | 396 | 0.84 | 1.00 | 2.3 | F7 48%, F28 45%, Y108 4% |
| up | 397 | 5.26 | 0.00 | 2.8 | Se105 57%, F67 15%, F70 8% |
| up | 398 | 5.31 | 0.00 | 2.9 | Se103 56%, F49 12%, F47 10% |
| down | 390 | 0.14 | 1.00 | 2.4 | F7 58%, F28 21%, Y108 18% |
| down | 391 | 0.24 | 1.00 | 2.7 | F28 53%, F7 21%, Y108 20% |
| down | 392 | 0.55 | 1.00 | 2.7 | F28 46%, F7 38%, Y108 13% |
| down | 393 | 0.59 | 1.00 | 2.5 | F28 50%, F7 38%, Y108 5% |
| down | 394 | 0.66 | 1.00 | 2.4 | F7 53%, F28 38%, Y108 5% |
| down | 395 | 0.85 | 1.00 | 2.3 | F7 48%, F28 46%, Y108 4% |
| down | 396 | 1.79 | 0.00 | 6.1 | Se100 27%, F1 16%, F3 16% |
| down | 397 | 5.27 | 0.00 | 2.9 | Se105 56%, F67 15%, F70 8% |
| down | 398 | 5.31 | 0.00 | 3 | Se103 56%, F49 12%, F47 10% |

E_defect − E_perfect = −932.8983 − (−919.8946) = −13.004 eV.

With the second sampling of k the same atoms gave this.

```
   1 F= -.93298503E+03 E0= -.93298503E+03  d E =-.238030E-43  mag=     1.0000
```

There the difference is −932.9850 − (−919.9817) = −13.003 eV. The error bar is √(0.000² + 0.002²), which is rounded to 0.01 eV.

Against the pure elements, with E_F = 0, E_f = −13.004 − (−20.041) + (−14.159) = −7.12 ± 0.01 eV. It becomes −7.12 − (−13.76) + (−2.55) = 4.09 eV when F-rich and −7.12 − (−11.83) + (0.03) = 4.74 eV when F-poor.

##### Charge −1

VASP printed this energy after each step of the relaxation, in eV, and then these last iterations.

```
   1 F= -.92885236E+03 E0= -.92885236E+03  d E =-.103489E-38
   1 F= -.93324789E+03 E0= -.93324789E+03  d E =-.933248E+03
   2 F= -.93372224E+03 E0= -.93372224E+03  d E =-.933722E+03
   3 F= -.93389458E+03 E0= -.93389458E+03  d E =-.933895E+03
   4 F= -.93407245E+03 E0= -.93407245E+03  d E =-.934072E+03
   5 F= -.93425582E+03 E0= -.93425582E+03  d E =-.934256E+03
   6 F= -.93432063E+03 E0= -.93432063E+03  d E =-.934321E+03
   7 F= -.93433732E+03 E0= -.93433732E+03  d E =-.934337E+03
   8 F= -.93433171E+03 E0= -.93433171E+03  d E =-.934332E+03
   9 F= -.93458667E+03 E0= -.93458667E+03  d E =-.934587E+03
  10 F= -.93450545E+03 E0= -.93450545E+03  d E =-.934505E+03
  11 F= -.93462923E+03 E0= -.93462923E+03  d E =-.934629E+03
  12 F= -.93466615E+03 E0= -.93466615E+03  d E =-.934666E+03
  13 F= -.93467179E+03 E0= -.93467179E+03  d E =-.934672E+03
  14 F= -.93469154E+03 E0= -.93469154E+03  d E =-.934692E+03
  15 F= -.93469851E+03 E0= -.93469851E+03  d E =-.934699E+03
  16 F= -.93471131E+03 E0= -.93471131E+03  d E =-.934711E+03
  17 F= -.93471781E+03 E0= -.93471781E+03  d E =-.934718E+03
  18 F= -.93472586E+03 E0= -.93472586E+03  d E =-.934726E+03
  19 F= -.93472930E+03 E0= -.93472930E+03  d E =-.934729E+03
  20 F= -.93473447E+03 E0= -.93473447E+03  d E =-.934734E+03
  21 F= -.93473715E+03 E0= -.93473715E+03  d E =-.934737E+03
  22 F= -.93473887E+03 E0= -.93473887E+03  d E =-.934739E+03
  23 F= -.93474164E+03 E0= -.93474164E+03  d E =-.934742E+03
   1 F= -.93474315E+03 E0= -.93474315E+03  d E =-.440466E-13

       N       E                     dE             d eps       ncg     rms          rms(c)
...
DAV:   4    -0.934748356633E+03    0.37217E-02   -0.22710E-01   855   0.104E+00    0.536E-01
DAV:   5    -0.934745273121E+03    0.30835E-02   -0.29058E-02   870   0.430E-01    0.208E-01
DAV:   6    -0.934744070804E+03    0.12023E-02   -0.23921E-03   900   0.211E-01    0.145E-01
DAV:   7    -0.934743149554E+03    0.92125E-03   -0.20784E-03   945   0.280E-01    0.645E-02
DAV:   8    -0.934743043623E+03    0.10593E-03   -0.25266E-03   885   0.178E-01    0.685E-02
DAV:   9    -0.934743147054E+03   -0.10343E-03   -0.61720E-04   615   0.609E-02
   1 F= -.93474315E+03 E0= -.93474315E+03  d E =-.440466E-13

  free  energy   TOTEN  =      -934.74314705 eV
  energy  without entropy=     -934.74314705  energy(sigma->0) =     -934.74314705
```

At this charge every ion could keep its nominal one. It started from the perfect crystal's positions, slightly shaken. In 25 steps F fell by 5.89 eV, E0 ended at −934.7432 eV, and the largest force ended at 0.066 eV/Å. Its electrons are even in number, and this run had no unpaired spins. The relaxation and the second sampling of k took 16 min of wall time on 60 CPU cores.

Its atoms are F 1 to 90, Si 91 to 99, Se 100 to 107 and Y 108 to 114. These are the relaxed atoms nearest to the defect, and any others that moved far.

| Atom | From the defect (Å) | Offset x, y, z (Å) | Moved (Å) |
|---|---|---|---|
| Y108 (the defect's) | 0.00 | 0.00 0.00 0.00 | 0.15 |
| F7 | 2.00 | −1.78 0.91 0.06 | 0.33 |
| F28 | 2.02 | 1.23 1.03 −1.24 | 1.00 |
| F10 | 2.30 | −0.28 −1.24 −1.92 | 0.86 |
| F27 | 2.33 | −0.90 −1.67 1.35 | 0.24 |
| F11 | 2.34 | 0.53 1.69 1.52 | 0.10 |
| F31 | 2.43 | 1.51 −1.04 1.59 | 0.30 |
| F49 | 3.33 | 2.95 −1.49 −0.43 | 0.17 |
| F14 | 3.35 | −0.15 0.35 3.33 | 0.07 |
| F19 | 3.50 | −3.14 −1.51 −0.27 | 0.16 |
| F47 | 3.58 | 1.44 −3.26 0.33 | 0.16 |
| Si92 | 3.70 | 0.09 2.02 3.10 | 0.02 |
| F16 | 3.71 | −2.83 0.45 −2.36 | 0.11 |
| F30 | 3.73 | −0.31 0.28 −3.71 | 0.24 |
| F45 | 3.76 | 1.81 −1.48 −2.95 | 0.44 |
| Si96 | 3.77 | 0.38 −1.18 −3.56 | 0.51 |
| F46 | 4.36 | 3.68 0.52 −2.27 | 0.40 |
| F35 | 5.32 | 1.05 −1.00 −5.12 | 0.51 |
| F43 | 5.80 | 3.45 0.09 −4.66 | 0.42 |

VASP's levels round the last filled one were these, in eV.

```
 k-point     1 :       0.2300   -0.2300    0.2080
  band No.  band energies     occupation
    391      -2.2367      2.00000
    392      -2.0444      2.00000
    393      -1.7785      2.00000
    394      -1.7633      2.00000
    395      -1.6573      2.00000
    396      -1.5188      2.00000
    397       2.8746      0.00000
    398       2.9280      0.00000
    399       2.9669      0.00000
    400       3.0216      0.00000
    401       3.1116      0.00000
    402       3.2752      0.00000
```

The mean potential at the atoms differs from the perfect cell's so that −0.027 eV is added to each, and the perfect cell's highest filled level, −2.409 eV, is taken away. The shares are from VASP's projections on the atoms.

| Band | Level (eV) | Filling | Atoms spanned | Largest shares |
|---|---|---|---|---|
| 391 | 0.14 | 1.00 | 2.5 | F7 58%, F28 19%, Y108 17% |
| 392 | 0.34 | 1.00 | 3.3 | F7 37%, F28 37%, Y108 16% |
| 393 | 0.60 | 1.00 | 2.5 | F28 56%, F7 27%, Y108 12% |
| 394 | 0.62 | 1.00 | 2 | F7 67%, F28 21%, Y108 6% |
| 395 | 0.72 | 1.00 | 1.9 | F28 68%, F7 23%, Y108 4% |
| 396 | 0.86 | 1.00 | 2.2 | F28 53%, F7 40%, Y108 5% |
| 397 | 5.26 | 0.00 | 4.3 | Se105 45%, F67 11%, Se106 9% |
| 398 | 5.31 | 0.00 | 9.9 | Se103 19%, Se102 16%, Se104 13% |
| 399 | 5.35 | 0.00 | 5.7 | Se104 33%, Se103 22%, F39 9% |

VASP's potentials at the atoms were these, in eV.

```
       1 -82.9891       2 -83.4519       3 -84.0275       4 -83.6830       5 -85.0555
       6 -83.8658       7 -80.7946       8 -83.4640       9 -84.9454      10 -83.1645
      11 -83.6700      12 -83.0835      13 -83.2303      14 -83.9786      15 -84.5314
      16 -84.9610      17 -84.6424      18 -82.2283      19 -84.8105      20 -84.0423
      21 -84.0877      22 -83.8130      23 -83.9727      24 -84.0160      25 -82.5869
      26 -83.6212      27 -82.5713      28 -80.6850      29 -83.3504      30 -83.6493
      31 -83.4952      32 -83.8525      33 -84.5573      34 -83.7715      35 -83.0641
      36 -83.9122      37 -85.2972      38 -83.5976      39 -85.3764      40 -85.1684
      41 -83.7092      42 -84.5564      43 -83.0817      44 -84.0439      45 -83.0305
      46 -84.8302      47 -85.1830      48 -82.4234      49 -85.1558      50 -84.5563
      51 -83.9331      52 -84.1048      53 -83.9974      54 -84.1674      55 -83.1639
      56 -83.5921      57 -83.5152      58 -84.5197      59 -83.6331      60 -84.8275
      61 -83.2254      62 -83.6182      63 -84.1883      64 -83.7118      65 -85.1048
      66 -83.9507      67 -85.2880      68 -83.5020      69 -85.0714      70 -85.1687
      71 -83.7012      72 -84.5380      73 -83.4389      74 -84.0201      75 -84.5650
      76 -85.1997      77 -85.0330      78 -82.4123      79 -85.0592      80 -84.2919
      81 -84.0735      82 -83.9502      83 -84.0468      84 -83.9908      85 -83.0458
      86 -83.8111      87 -83.4638      88 -84.4185      89 -83.4319      90 -84.9401
      91 -92.8347      92 -92.9945      93 -93.4322      94 -92.9953      95 -92.9825
      96 -92.3233      97 -92.9299      98 -93.1431      99 -93.4297     100 -66.3106
     101 -66.4306     102 -66.8133     103 -66.8060     104 -66.8817     105 -66.7970
     106 -66.5918     107 -66.5911     108 -42.2621     109 -43.3831     110 -43.4814
     111 -43.6186     112 -43.5869     113 -43.4616     114 -43.6580
```

F35, 5.3 Å away, lies 1.9 V from the far atoms' median. So the alignment leaves out F35.

The point-charge model gives +0.365 eV for the images. Beyond 5.28 Å the 75 remaining far atoms' potentials differ from the model's by +0.017 V, with a scatter of 0.124 V. So E_corr = 0.365 − (−1)(0.017) = +0.382 eV.

E_defect − E_perfect = −934.7432 − (−919.8946) = −14.849 eV.

With the second sampling of k the same atoms gave this.

```
   1 F= -.93482967E+03 E0= -.93482967E+03  d E =-.158693E-14
```

There the difference is −934.8297 − (−919.9817) = −14.848 eV. The error bar is √(0.001² + 0.124² + 0.001²), which is rounded to 0.13 eV.

Against the pure elements, with E_F = 0, E_f = −14.849 + (0.382) − (−20.041) + (−14.159) + (−1)(−3.197) = −5.39 ± 0.13 eV. It becomes −5.39 − (−13.76) + (−2.55) = 5.83 eV when F-rich and −5.39 − (−11.83) + (0.03) = 6.47 eV when F-poor.

##### Its transition levels

Its lowest states cross where E_F = (−5.39 − (−9.99))/2 = 2.30 eV, from +1 to −1.

#### The Si vacancy, on site Si3

##### Charge 0

VASP printed this energy after each step of the relaxation, in eV, and then these last iterations.

```
   1 F= -.89423828E+03 E0= -.89423828E+03  d E =-.624208E-15  mag=    -0.0000
   1 F= -.89422802E+03 E0= -.89422802E+03  d E =-.894228E+03  mag=     0.0000
   2 F= -.89430299E+03 E0= -.89430299E+03  d E =-.894303E+03  mag=     0.0000
   3 F= -.89428922E+03 E0= -.89428922E+03  d E =-.894289E+03  mag=     0.0000
   4 F= -.89432512E+03 E0= -.89432512E+03  d E =-.894325E+03  mag=    -0.0000
   5 F= -.89431988E+03 E0= -.89431988E+03  d E =-.894320E+03  mag=     0.0000
   6 F= -.89433302E+03 E0= -.89433302E+03  d E =-.894333E+03  mag=     0.0000
   7 F= -.89433282E+03 E0= -.89433282E+03  d E =-.894333E+03  mag=     0.0000
   8 F= -.89433817E+03 E0= -.89433817E+03  d E =-.894338E+03  mag=     0.0000
   9 F= -.89433919E+03 E0= -.89433919E+03  d E =-.894339E+03  mag=     0.0000
  10 F= -.89434323E+03 E0= -.89434323E+03  d E =-.894343E+03  mag=     0.0000
  11 F= -.89434312E+03 E0= -.89434312E+03  d E =-.894343E+03  mag=     0.0000
  12 F= -.89434550E+03 E0= -.89434550E+03  d E =-.894346E+03  mag=    -0.0000
  13 F= -.89434737E+03 E0= -.89434737E+03  d E =-.894347E+03  mag=     0.0000
  14 F= -.89434606E+03 E0= -.89434606E+03  d E =-.894346E+03  mag=    -0.0000
  15 F= -.89434809E+03 E0= -.89434809E+03  d E =-.894348E+03  mag=    -0.0000
  16 F= -.89434672E+03 E0= -.89434672E+03  d E =-.894347E+03  mag=     0.0000
  17 F= -.89434977E+03 E0= -.89434977E+03  d E =-.894350E+03  mag=     0.0000
  18 F= -.89434945E+03 E0= -.89434945E+03  d E =-.894349E+03  mag=     0.0000
   1 F= -.89434696E+03 E0= -.89434696E+03  d E =-.101256E-30  mag=     0.0000

       N       E                     dE             d eps       ncg     rms          rms(c)
DAV:   1    -0.894346970357E+03   -0.89435E+03   -0.32313E-04  1110   0.218E-02    0.126E-02
DAV:   2    -0.894346954621E+03    0.15736E-04   -0.37797E-05   900   0.975E-03    0.118E-02
DAV:   3    -0.894346949561E+03    0.50609E-05   -0.12654E-05   900   0.490E-03    0.106E-02
DAV:   4    -0.894346963210E+03   -0.13649E-04   -0.74870E-06   900   0.566E-03
   1 F= -.89434696E+03 E0= -.89434696E+03  d E =-.101256E-30  mag=     0.0000

  free  energy   TOTEN  =      -894.34696321 eV
  energy  without entropy=     -894.34696321  energy(sigma->0) =     -894.34696321
```

It has 4 holes more than the nominal charges would give. It started from PET-MAD's structure, slightly shaken. In 20 steps F fell by 0.11 eV, E0 ended at −894.3470 eV, and the largest force ended at 0.095 eV/Å. The cell's moment is 0.00 μB. The relaxation and the second sampling of k took 37 min of wall time on 60 CPU cores.

Its atoms are F 1 to 90, Si 91 to 98, Se 99 to 107 and Y 108 to 113. These are the relaxed atoms nearest to the defect, and any others that moved far or hold much spin, with the moments that VASP found in their spheres.

| Atom | From the defect (Å) | Offset x, y, z (Å) | Moved (Å) | Moment (μB) |
|---|---|---|---|---|
| F15 | 1.02 | 0.94 −0.37 0.15 | 0.92 | 0.00 |
| F5 | 1.24 | 0.45 −0.11 −1.15 | 0.37 | 0.00 |
| F90 | 1.71 | −1.34 0.99 0.41 | 0.87 | 0.00 |
| F72 | 2.03 | −1.99 −0.26 0.28 | 1.19 | 0.00 |
| F70 | 3.03 | −0.77 0.08 2.93 | 0.24 | 0.00 |
| F13 | 3.20 | 2.78 1.40 −0.75 | 0.10 | 0.00 |
| F86 | 3.35 | −1.42 0.87 −2.90 | 0.04 | 0.00 |
| F29 | 3.42 | 2.13 −2.52 −0.89 | 0.11 | 0.00 |
| F88 | 3.64 | 0.01 2.38 2.76 | 0.16 | 0.00 |
| F69 | 3.65 | 1.51 3.31 0.25 | 0.15 | 0.00 |
| F78 | 3.77 | 0.82 2.68 −2.52 | 0.05 | 0.00 |
| F16 | 3.78 | 2.90 1.74 1.69 | 0.15 | 0.00 |
| F23 | 3.81 | 2.62 −0.91 −2.61 | 0.10 | 0.00 |
| F6 | 3.93 | 0.85 −2.47 −2.94 | 0.04 | 0.00 |
| F73 | 4.13 | −3.74 1.64 −0.64 | 0.37 | 0.00 |
| Se104 | 4.53 | −3.18 3.18 0.57 | 0.30 | 0.00 |
| F76 | 4.55 | −3.62 2.08 1.80 | 0.50 | 0.00 |
| F39 | 6.05 | −4.76 3.73 0.27 | 0.35 | 0.00 |

These pairs are much closer than any of their kind in the perfect crystal: F–F at 1.41 Å and F–F at 1.41 Å.

VASP's levels round the last filled one were these, in eV. The second spin's were the same.

```
 spin component 1
 k-point     1 :       0.2300   -0.2300    0.2080
  band No.  band energies     occupation
    386      -2.9495      1.00000
    387      -2.9253      1.00000
    388      -2.8738      1.00000
    389      -2.5740      1.00000
    390      -2.5631      1.00000
    391      -2.5481      1.00000
    392       0.7363      0.00000
    393       0.9636      0.00000
    394       2.9077      0.00000
    395       2.9404      0.00000
    396       2.9819      0.00000
    397       3.0053      0.00000
```

The mean potential at the atoms differs from the perfect cell's so that +0.172 eV is added to each, and the perfect cell's highest filled level, −2.409 eV, is taken away. The shares are from VASP's projections on the atoms.

| Band | Level (eV) | Filling | Atoms spanned | Largest shares |
|---|---|---|---|---|
| 391 | 0.03 | 1.00 | 17 | F61 11%, Se106 10%, F63 9% |
| 392 | 3.32 | 0.00 | 2.1 | F72 51%, F90 48% |
| 393 | 3.54 | 0.00 | 2 | F15 51%, F5 49% |

E_defect − E_perfect = −894.3470 − (−919.8946) = 25.548 eV.

With the second sampling of k the same atoms gave this.

```
   1 F= -.89443423E+03 E0= -.89443423E+03  d E =-.133434E-51  mag=     0.0000
```

There the difference is −894.4342 − (−919.9817) = 25.547 eV. The error bar is √(0.000² + 0.005²), which is rounded to 0.01 eV.

Against the pure elements, with E_F = 0, E_f = 25.548 + (−8.703) = 16.85 ± 0.01 eV. It becomes 16.85 + (−10.23) = 6.62 eV when F-rich and 16.85 + (−7.66) = 9.19 eV when F-poor.

##### Charge −1

VASP printed this energy after each step of the relaxation, in eV, and then these last iterations.

```
   1 F= -.89221621E+03 E0= -.89221621E+03  d E =-.669380E-20  mag=     3.0000
   1 F= -.89340347E+03 E0= -.89340347E+03  d E =-.893403E+03  mag=     3.0000
   2 F= -.89407244E+03 E0= -.89407244E+03  d E =-.894072E+03  mag=     3.0000
   3 F= -.89461519E+03 E0= -.89461519E+03  d E =-.894615E+03  mag=     3.0000
   4 F= -.89455864E+03 E0= -.89455864E+03  d E =-.894559E+03  mag=     3.0000
   5 F= -.89488585E+03 E0= -.89488585E+03  d E =-.894886E+03  mag=     3.0000
   6 F= -.89487383E+03 E0= -.89487383E+03  d E =-.894874E+03  mag=     3.0000
   7 F= -.89495388E+03 E0= -.89495388E+03  d E =-.894954E+03  mag=     3.0000
   8 F= -.89494962E+03 E0= -.89494962E+03  d E =-.894950E+03  mag=     3.0000
   9 F= -.89499090E+03 E0= -.89499090E+03  d E =-.894991E+03  mag=     3.0000
  10 F= -.89498717E+03 E0= -.89498717E+03  d E =-.894987E+03  mag=     3.0000
  11 F= -.89500920E+03 E0= -.89500920E+03  d E =-.895009E+03  mag=     3.0000
  12 F= -.89501163E+03 E0= -.89501163E+03  d E =-.895012E+03  mag=     3.0000
  13 F= -.89502412E+03 E0= -.89502412E+03  d E =-.895024E+03  mag=     3.0000
  14 F= -.89503309E+03 E0= -.89503309E+03  d E =-.895033E+03  mag=     3.0000
  15 F= -.89490254E+03 E0= -.89490254E+03  d E =-.894903E+03  mag=     3.0000
  16 F= -.89503260E+03 E0= -.89503260E+03  d E =-.895033E+03  mag=     3.0000
  17 F= -.89505158E+03 E0= -.89505158E+03  d E =-.895052E+03  mag=     3.0000
  18 F= -.89505916E+03 E0= -.89505916E+03  d E =-.895059E+03  mag=     3.0000
  19 F= -.89506331E+03 E0= -.89506331E+03  d E =-.895063E+03  mag=     3.0000
  20 F= -.89506391E+03 E0= -.89506391E+03  d E =-.895064E+03  mag=     3.0000
  21 F= -.89506815E+03 E0= -.89506815E+03  d E =-.895068E+03  mag=     3.0000
  22 F= -.89506805E+03 E0= -.89506805E+03  d E =-.895068E+03  mag=     3.0000
  23 F= -.89507080E+03 E0= -.89507080E+03  d E =-.895071E+03  mag=     3.0000
  24 F= -.89507263E+03 E0= -.89507263E+03  d E =-.895073E+03  mag=     3.0000
  25 F= -.89507352E+03 E0= -.89507352E+03  d E =-.895074E+03  mag=     3.0000
   1 F= -.89507365E+03 E0= -.89507365E+03  d E =-.583554E-25  mag=     3.0000

       N       E                     dE             d eps       ncg     rms          rms(c)
DAV:   1    -0.895073802381E+03   -0.89507E+03   -0.91472E-04  1455   0.476E-02    0.130E-01
DAV:   2    -0.895073641869E+03    0.16051E-03   -0.84250E-05   930   0.223E-02    0.889E-02
DAV:   3    -0.895073588271E+03    0.53599E-04   -0.80349E-05   945   0.284E-02    0.404E-02
DAV:   4    -0.895073650371E+03   -0.62100E-04   -0.41207E-05   930   0.147E-02
   1 F= -.89507365E+03 E0= -.89507365E+03  d E =-.583554E-25  mag=     3.0000

  free  energy   TOTEN  =      -895.07365037 eV
  energy  without entropy=     -895.07365037  energy(sigma->0) =     -895.07365037
```

It has 3 holes more than the nominal charges would give. It started from the perfect crystal's positions, with the bonds round one or two ions bent to hold the extra charge, slightly shaken. In 27 steps F fell by 2.86 eV, E0 ended at −895.0737 eV, and the largest force ended at 0.064 eV/Å. The cell's moment is 3.00 μB. The relaxation and the second sampling of k took 39 min of wall time on 60 CPU cores.

Its atoms are F 1 to 90, Si 91 to 98, Se 99 to 107 and Y 108 to 113. These are the relaxed atoms nearest to the defect, and any others that moved far or hold much spin, with the moments that VASP found in their spheres.

| Atom | From the defect (Å) | Offset x, y, z (Å) | Moved (Å) | Moment (μB) |
|---|---|---|---|---|
| F15 | 0.99 | 0.94 −0.03 0.31 | 0.82 | 0.87 |
| F72 | 1.03 | −0.91 −0.28 0.37 | 0.88 | 0.81 |
| F5 | 1.76 | 0.76 0.27 −1.56 | 0.32 | 0.46 |
| F90 | 2.41 | −1.42 1.91 0.36 | 0.95 | 0.23 |
| F70 | 3.03 | −0.75 0.07 2.93 | 0.25 | 0.00 |
| F29 | 3.39 | 2.12 −2.48 −0.91 | 0.07 | 0.00 |
| F13 | 3.42 | 3.05 1.41 −0.65 | 0.33 | 0.00 |
| F86 | 3.43 | −1.43 0.90 −2.99 | 0.06 | 0.00 |
| F69 | 3.60 | 1.60 3.22 0.23 | 0.23 | 0.00 |
| F88 | 3.66 | 0.14 2.34 2.81 | 0.27 | 0.00 |
| F78 | 3.82 | 0.76 2.76 −2.52 | 0.08 | 0.00 |
| Y112 | 3.85 | 2.32 1.28 −2.79 | 0.13 | 0.00 |
| F16 | 3.93 | 3.04 1.77 1.76 | 0.13 | 0.00 |
| F23 | 3.96 | 2.71 −0.97 −2.72 | 0.07 | 0.00 |
| F73 | 4.06 | −3.73 1.47 −0.67 | 0.32 | 0.08 |
| Se104 | 4.15 | −2.95 2.87 0.54 | 0.20 | 0.13 |
| F50 | 4.87 | −2.29 3.94 1.74 | 0.56 | 0.05 |
| F39 | 5.86 | −4.56 3.63 0.65 | 0.36 | 0.13 |

These pairs are much closer than any of their kind in the perfect crystal: F–F at 1.87 Å and F–F at 1.90 Å.

VASP's levels round the last filled one were these, in eV.

```
 spin component 1
 k-point     1 :       0.2300   -0.2300    0.2080
  band No.  band energies     occupation
    388      -2.7048      1.00000
    389      -2.6562      1.00000
    390      -2.5998      1.00000
    391      -2.5260      1.00000
    392      -2.4648      1.00000
    393      -2.0756      1.00000
    394       2.7404      0.00000
    395       2.7918      0.00000
    396       2.9105      0.00000
    397       2.9222      0.00000
    398       2.9851      0.00000
    399       3.0601      0.00000
 spin component 2
 k-point     1 :       0.2300   -0.2300    0.2080
  band No.  band energies     occupation
    385      -2.7133      1.00000
    386      -2.5572      1.00000
    387      -2.4940      1.00000
    388      -2.1864      1.00000
    389      -2.0523      1.00000
    390      -1.6717      1.00000
    391      -0.9756      0.00000
    392       0.4543      0.00000
    393       0.8603      0.00000
    394       2.7408      0.00000
    395       2.7923      0.00000
    396       2.9109      0.00000
```

The mean potential at the atoms differs from the perfect cell's so that +0.144 eV is added to each, and the perfect cell's highest filled level, −2.409 eV, is taken away. The shares are from VASP's projections on the atoms.

| Spin | Band | Level (eV) | Filling | Atoms spanned | Largest shares |
|---|---|---|---|---|---|
| up | 393 | 0.48 | 1.00 | 6 | Se104 26%, F90 19%, F39 17% |
| up | 394 | 5.29 | 0.00 | 6.9 | Se102 26%, Se99 23%, Se103 9% |
| up | 395 | 5.34 | 0.00 | 5.8 | Se102 30%, Se99 25%, F37 8% |
| down | 388 | 0.37 | 1.00 | 3.1 | F5 42%, F72 38%, F15 6% |
| down | 389 | 0.50 | 1.00 | 2.4 | F72 56%, F5 31%, F15 3% |
| down | 390 | 0.88 | 1.00 | 4.5 | F72 38%, F15 24%, Se104 9% |
| down | 391 | 1.58 | 0.00 | 5.4 | F72 28%, F90 22%, Se104 18% |
| down | 392 | 3.01 | 0.00 | 2.2 | F15 48%, F5 46%, Y112 3% |
| down | 393 | 3.41 | 0.00 | 2 | F72 56%, F15 42% |
| down | 394 | 5.29 | 0.00 | 6.9 | Se102 26%, Se99 24%, Se103 9% |
| down | 395 | 5.34 | 0.00 | 5.8 | Se102 30%, Se99 25%, F37 8% |

VASP's potentials at the atoms were these, in eV.

```
       1 -83.4182       2 -83.8593       3 -84.1992       4 -83.8446       5 -82.4888
       6 -83.9677       7 -85.4496       8 -83.6494       9 -85.4122      10 -85.3020
      11 -83.7399      12 -84.6388      13 -83.4059      14 -84.0662      15 -83.5334
      16 -85.1299      17 -85.0967      18 -82.4757      19 -85.1095      20 -84.6126
      21 -83.9684      22 -84.0742      23 -83.9326      24 -84.2180      25 -83.1702
      26 -83.6713      27 -83.6539      28 -84.5746      29 -83.5737      30 -84.9323
      31 -83.4388      32 -83.7220      33 -84.2756      34 -83.8185      35 -85.2535
      36 -84.0251      37 -85.4306      38 -83.5745      39 -84.0963      40 -85.2986
      41 -83.8505      42 -84.5422      43 -83.4259      44 -84.1350      45 -84.6738
      46 -85.2355      47 -85.1296      48 -82.5076      49 -85.1376      50 -84.3707
      51 -84.0928      52 -84.0348      53 -84.0732      54 -84.0336      55 -83.2395
      56 -83.8961      57 -83.6244      58 -84.5509      59 -83.3204      60 -84.9314
      61 -83.3038      62 -83.6192      63 -84.1301      64 -83.7823      65 -84.9983
      66 -83.9377      67 -85.2100      68 -83.5840      69 -85.2063      70 -84.9808
      71 -83.6158      72 -83.0124      73 -83.8163      74 -84.0120      75 -84.5680
      76 -84.8676      77 -84.9380      78 -82.2847      79 -84.9300      80 -84.2091
      81 -84.2073      82 -83.8910      83 -84.0916      84 -84.0528      85 -82.8675
      86 -83.6916      87 -83.2239      88 -84.4064      89 -83.4744      90 -84.0885
      91 -92.9945      92 -93.0735      93 -92.9807      94 -93.2345      95 -93.5392
      96 -92.9644      97 -93.0439      98 -93.4321      99 -66.9377     100 -66.6560
     101 -66.9215     102 -66.9254     103 -66.6949     104 -66.6248     105 -66.6427
     106 -66.5181     107 -66.6957     108 -43.6378     109 -43.7107     110 -43.7074
     111 -43.7411     112 -43.2521     113 -43.5978
```

The point-charge model gives +0.365 eV for the images. Beyond 5.28 Å the 73 far atoms' potentials differ from the model's by +0.099 V, with a scatter of 0.173 V. So E_corr = 0.365 − (−1)(0.099) = +0.464 eV.

E_defect − E_perfect = −895.0737 − (−919.8946) = 24.821 eV.

With the second sampling of k the same atoms gave this.

```
   1 F= -.89516019E+03 E0= -.89516019E+03  d E =-.230038E-13  mag=     3.0000
```

There the difference is −895.1602 − (−919.9817) = 24.822 eV. The error bar is √(0.001² + 0.173² + 0.002²), which is rounded to 0.17 eV.

Against the pure elements, with E_F = 0, E_f = 24.821 + (0.464) + (−8.703) + (−1)(−3.197) = 19.78 ± 0.17 eV. It becomes 19.78 + (−10.23) = 9.55 eV when F-rich and 19.78 + (−7.66) = 12.12 eV when F-poor.

##### Charge −2

VASP printed this energy after each step of the relaxation, in eV, and then these last iterations.

```
   1 F= -.89139879E+03 E0= -.89139679E+03  d E =-.399895E-02  mag=     2.0000
   1 F= -.89370201E+03 E0= -.89370201E+03  d E =-.893702E+03  mag=     2.0000
   2 F= -.89480457E+03 E0= -.89480457E+03  d E =-.894805E+03  mag=     2.0000
   3 F= -.89526341E+03 E0= -.89526341E+03  d E =-.895263E+03  mag=     2.0000
   4 F= -.89545140E+03 E0= -.89545140E+03  d E =-.895451E+03  mag=     2.0000
   5 F= -.89559140E+03 E0= -.89559140E+03  d E =-.895591E+03  mag=     2.0000
   6 F= -.89571849E+03 E0= -.89571849E+03  d E =-.895718E+03  mag=     2.0000
   7 F= -.89582804E+03 E0= -.89582804E+03  d E =-.895828E+03  mag=     2.0000
   8 F= -.89586060E+03 E0= -.89586060E+03  d E =-.895861E+03  mag=     2.0000
   9 F= -.89589937E+03 E0= -.89589937E+03  d E =-.895899E+03  mag=     2.0000
  10 F= -.89591781E+03 E0= -.89591781E+03  d E =-.895918E+03  mag=     2.0000
  11 F= -.89593732E+03 E0= -.89593732E+03  d E =-.895937E+03  mag=     2.0000
  12 F= -.89595101E+03 E0= -.89595101E+03  d E =-.895951E+03  mag=     2.0000
  13 F= -.89596129E+03 E0= -.89596129E+03  d E =-.895961E+03  mag=     2.0000
  14 F= -.89596591E+03 E0= -.89596591E+03  d E =-.895966E+03  mag=     2.0000
  15 F= -.89597145E+03 E0= -.89597145E+03  d E =-.895971E+03  mag=     2.0000
  16 F= -.89597848E+03 E0= -.89597848E+03  d E =-.895978E+03  mag=     2.0000
  17 F= -.89598315E+03 E0= -.89598315E+03  d E =-.895983E+03  mag=     2.0000
  18 F= -.89598531E+03 E0= -.89598531E+03  d E =-.895985E+03  mag=     2.0000
  19 F= -.89598900E+03 E0= -.89598900E+03  d E =-.895989E+03  mag=     2.0000
  20 F= -.89599293E+03 E0= -.89599293E+03  d E =-.895993E+03  mag=     2.0000
  21 F= -.89599131E+03 E0= -.89599131E+03  d E =-.895991E+03  mag=     2.0000
  22 F= -.89599429E+03 E0= -.89599429E+03  d E =-.895994E+03  mag=     2.0000
  23 F= -.89599461E+03 E0= -.89599461E+03  d E =-.895995E+03  mag=     2.0000
  24 F= -.89599795E+03 E0= -.89599795E+03  d E =-.895998E+03  mag=     2.0000
   1 F= -.89599804E+03 E0= -.89599804E+03  d E =-.173374E-45  mag=     2.0000

       N       E                     dE             d eps       ncg     rms          rms(c)
DAV:   1    -0.895998070373E+03   -0.89600E+03   -0.10383E-03  1335   0.480E-02    0.265E-02
DAV:   2    -0.895998019205E+03    0.51168E-04   -0.77986E-05   900   0.146E-02    0.259E-02
DAV:   3    -0.895998015112E+03    0.40929E-05   -0.29582E-05   900   0.819E-03    0.249E-02
DAV:   4    -0.895998036164E+03   -0.21052E-04   -0.21940E-05   900   0.111E-02
   1 F= -.89599804E+03 E0= -.89599804E+03  d E =-.173374E-45  mag=     2.0000

  free  energy   TOTEN  =      -895.99803616 eV
  energy  without entropy=     -895.99803616  energy(sigma->0) =     -895.99803616
```

It has 2 holes more than the nominal charges would give. It started from the perfect crystal's positions, with the bonds round one or two ions bent to hold the extra charge, slightly shaken. In 26 steps F fell by 4.60 eV, E0 ended at −895.9980 eV, and the largest force ended at 0.060 eV/Å. The cell's moment is 2.00 μB. The relaxation and the second sampling of k took 41 min of wall time on 60 CPU cores.

Its atoms are F 1 to 90, Si 91 to 98, Se 99 to 107 and Y 108 to 113. These are the relaxed atoms nearest to the defect, and any others that moved far or hold much spin, with the moments that VASP found in their spheres.

| Atom | From the defect (Å) | Offset x, y, z (Å) | Moved (Å) | Moment (μB) |
|---|---|---|---|---|
| F15 | 1.50 | 1.37 −0.02 0.62 | 0.59 | 0.69 |
| F5 | 1.67 | 0.95 0.39 −1.32 | 0.51 | 0.22 |
| F72 | 1.88 | −1.86 −0.21 0.17 | 1.14 | 0.77 |
| F90 | 2.48 | −1.53 1.83 0.68 | 1.10 | 0.12 |
| F70 | 2.92 | −0.71 0.08 2.83 | 0.28 | 0.00 |
| F29 | 3.42 | 2.12 −2.52 −0.94 | 0.10 | 0.00 |
| F86 | 3.43 | −1.42 0.89 −2.99 | 0.06 | 0.00 |
| F69 | 3.59 | 1.71 3.15 0.18 | 0.34 | 0.00 |
| F88 | 3.67 | 0.22 2.36 2.80 | 0.34 | 0.00 |
| F13 | 3.69 | 3.32 1.49 −0.62 | 0.61 | 0.00 |
| Y112 | 3.72 | 2.26 1.26 −2.67 | 0.27 | 0.01 |
| F78 | 3.83 | 0.72 2.79 −2.53 | 0.12 | 0.00 |
| F23 | 3.97 | 2.68 −0.98 −2.75 | 0.08 | 0.00 |
| F6 | 4.01 | 0.86 −2.50 −3.02 | 0.06 | 0.00 |
| F73 | 4.25 | −3.95 1.39 −0.75 | 0.55 | 0.00 |
| F76 | 4.48 | −3.67 1.82 1.82 | 0.52 | 0.00 |
| F50 | 4.90 | −2.30 3.90 1.88 | 0.60 | 0.00 |
| F65 | 5.96 | −5.77 −0.26 −1.49 | 0.40 | 0.00 |
| F30 | 6.05 | 5.86 1.44 0.38 | 0.39 | 0.00 |
| F39 | 6.05 | −4.59 3.84 0.91 | 0.69 | 0.00 |
| F42 | 6.63 | −0.06 6.62 0.24 | 0.36 | 0.00 |

VASP's levels round the last filled one were these, in eV.

```
 spin component 1
 k-point     1 :       0.2300   -0.2300    0.2080
  band No.  band energies     occupation
    388      -2.3724      1.00000
    389      -2.3214      1.00000
    390      -1.8498      1.00000
    391      -1.6790      1.00000
    392      -1.6085      1.00000
    393      -1.5406      1.00000
    394       2.5914      0.00000
    395       2.6456      0.00000
    396       2.7607      0.00000
    397       2.7846      0.00000
    398       2.8741      0.00000
    399       2.9891      0.00000
 spin component 2
 k-point     1 :       0.2300   -0.2300    0.2080
  band No.  band energies     occupation
    386      -2.1001      1.00000
    387      -1.9406      1.00000
    388      -1.8843      1.00000
    389      -1.5086      1.00000
    390      -1.2312      1.00000
    391      -1.1610      1.00000
    392       0.5073      0.00000
    393       1.3976      0.00000
    394       2.5916      0.00000
    395       2.6458      0.00000
    396       2.7634      0.00000
    397       2.7856      0.00000
```

The mean potential at the atoms differs from the perfect cell's so that +0.109 eV is added to each, and the perfect cell's highest filled level, −2.409 eV, is taken away. The shares are from VASP's projections on the atoms.

| Spin | Band | Level (eV) | Filling | Atoms spanned | Largest shares |
|---|---|---|---|---|---|
| up | 388 | 0.15 | 1.00 | 3.9 | F5 44%, F15 21%, Y112 7% |
| up | 389 | 0.20 | 1.00 | 2.3 | F15 59%, F5 29%, F78 4% |
| up | 390 | 0.67 | 1.00 | 2.1 | F15 64%, F5 26%, Y112 6% |
| up | 391 | 0.84 | 1.00 | 2 | F5 64%, F15 31% |
| up | 392 | 0.91 | 1.00 | 2.2 | F5 60%, F15 32%, F78 3% |
| up | 393 | 0.98 | 1.00 | 5.2 | F90 26%, F39 23%, Se104 23% |
| up | 394 | 5.11 | 0.00 | 6.6 | Se102 29%, Se99 22%, F37 8% |
| up | 395 | 5.16 | 0.00 | 6.2 | Se102 29%, Se99 24%, F37 8% |
| up | 396 | 5.28 | 0.00 | 5.7 | Se100 38%, Se101 10%, F19 7% |
| up | 397 | 5.30 | 0.00 | 3.8 | Se101 48%, F9 13%, F46 6% |
| down | 386 | 0.42 | 1.00 | 2.2 | F72 65%, F5 15%, F15 6% |
| down | 387 | 0.58 | 1.00 | 2.5 | F5 60%, F15 21%, F72 6% |
| down | 388 | 0.63 | 1.00 | 2.8 | F5 54%, F15 23%, F72 12% |
| down | 389 | 1.01 | 1.00 | 5.3 | F90 26%, F39 22%, Se104 22% |
| down | 390 | 1.29 | 1.00 | 1.5 | F15 81%, F5 15% |
| down | 391 | 1.36 | 1.00 | 1.9 | F15 66%, F5 31% |
| down | 392 | 3.02 | 0.00 | 1.4 | F72 85%, F90 13% |
| down | 393 | 3.92 | 0.00 | 1.7 | F15 74%, F5 22%, Y112 3% |
| down | 394 | 5.11 | 0.00 | 6.6 | Se102 29%, Se99 22%, F37 8% |
| down | 395 | 5.16 | 0.00 | 6.2 | Se102 29%, Se99 25%, F37 8% |
| down | 396 | 5.28 | 0.00 | 6.1 | Se100 36%, Se101 12%, F19 7% |
| down | 397 | 5.30 | 0.00 | 4.2 | Se101 45%, F9 13%, Se100 8% |

VASP's potentials at the atoms were these, in eV.

```
       1 -83.6209       2 -83.9820       3 -84.3453       4 -83.9637       5 -81.2438
       6 -84.0922       7 -85.6144       8 -83.7425       9 -85.5537      10 -85.4457
      11 -83.8949      12 -84.6594      13 -83.4406      14 -84.1630      15 -81.5858
      16 -85.0899      17 -85.3047      18 -82.6044      19 -85.2858      20 -84.7571
      21 -83.8873      22 -84.2232      23 -83.9771      24 -84.3390      25 -83.3640
      26 -83.6860      27 -83.8195      28 -84.7511      29 -83.7142      30 -84.9373
      31 -83.5627      32 -83.6342      33 -84.4368      34 -83.8964      35 -85.3305
      36 -84.0922      37 -85.5969      38 -83.5945      39 -82.7534      40 -85.4637
      41 -83.9763      42 -84.3342      43 -83.5527      44 -84.2324      45 -84.6978
      46 -85.3625      47 -85.2515      48 -82.5062      49 -85.2338      50 -83.8888
      51 -84.2090      52 -83.9752      53 -84.1463      54 -84.0578      55 -83.2597
      56 -84.0233      57 -83.7772      58 -84.6905      59 -83.1735      60 -84.8149
      61 -83.4633      62 -83.5256      63 -84.1912      64 -83.8666      65 -84.7406
      66 -84.0152      67 -85.3156      68 -83.6973      69 -85.1652      70 -85.0644
      71 -83.6130      72 -82.5426      73 -82.4080      74 -84.0740      75 -84.4035
      76 -84.1718      77 -85.0394      78 -82.3059      79 -84.9299      80 -84.0407
      81 -84.2290      82 -83.8836      83 -84.1217      84 -84.1924      85 -82.7867
      86 -83.6542      87 -83.1746      88 -84.5483      89 -83.5005      90 -82.6720
      91 -93.1124      92 -93.1441      93 -92.9966      94 -93.3532      95 -93.5889
      96 -93.0212      97 -93.0365      98 -93.2744      99 -67.1120     100 -66.8476
     101 -67.0763     102 -67.0902     103 -66.8236     104 -65.4999     105 -66.7566
     106 -66.5974     107 -66.6418     108 -43.7727     109 -43.8344     110 -43.5001
     111 -43.7796     112 -43.0489     113 -43.6217
```

F39, 6.1 Å away, lies 2.7 V from the far atoms' median. So the alignment leaves out F39.

The point-charge model gives +1.460 eV for the images. Beyond 5.28 Å the 72 remaining far atoms' potentials differ from the model's by +0.062 V, with a scatter of 0.161 V. So E_corr = 1.460 − (−2)(0.062) = +1.585 eV.

E_defect − E_perfect = −895.9980 − (−919.8946) = 23.897 eV.

With the second sampling of k the same atoms gave this.

```
   1 F= -.89608442E+03 E0= -.89608442E+03  d E =-.805381E-37  mag=     2.0000
```

There the difference is −896.0844 − (−919.9817) = 23.897 eV. The error bar is √(0.001² + 0.321² + 0.001²), which is rounded to 0.32 eV.

Against the pure elements, with E_F = 0, E_f = 23.897 + (1.585) + (−8.703) + (−2)(−3.197) = 23.17 ± 0.32 eV. It becomes 23.17 + (−10.23) = 12.94 eV when F-rich and 23.17 + (−7.66) = 15.51 eV when F-poor.

##### Charge −3

VASP printed this energy after each step of the relaxation, in eV, and then these last iterations.

```
   1 F= -.88930686E+03 E0= -.88930411E+03  d E =-.548975E-02  mag=     1.0000
   1 F= -.89190285E+03 E0= -.89189748E+03  d E =-.891903E+03  mag=     1.0000
   2 F= -.89250676E+03 E0= -.89250146E+03  d E =-.892507E+03  mag=     1.0000
   3 F= -.89345154E+03 E0= -.89344767E+03  d E =-.893452E+03  mag=     1.0000
   4 F= -.89428449E+03 E0= -.89428449E+03  d E =-.894284E+03  mag=     1.0000
   5 F= -.89432419E+03 E0= -.89432419E+03  d E =-.894324E+03  mag=     1.0000
   6 F= -.89506181E+03 E0= -.89506181E+03  d E =-.895062E+03  mag=     1.0000
   7 F= -.89567785E+03 E0= -.89567785E+03  d E =-.895678E+03  mag=     1.0000
   8 F= -.89623885E+03 E0= -.89623885E+03  d E =-.896239E+03  mag=     1.0000
   9 F= -.89662921E+03 E0= -.89662921E+03  d E =-.896629E+03  mag=     1.0000
  10 F= -.89671827E+03 E0= -.89671827E+03  d E =-.896718E+03  mag=     1.0000
  11 F= -.89685584E+03 E0= -.89685584E+03  d E =-.896856E+03  mag=     1.0000
  12 F= -.89704278E+03 E0= -.89704278E+03  d E =-.897043E+03  mag=     1.0000
  13 F= -.89695153E+03 E0= -.89695153E+03  d E =-.896952E+03  mag=     1.0000
  14 F= -.89736584E+03 E0= -.89736584E+03  d E =-.897366E+03  mag=     1.0000
  15 F= -.89726942E+03 E0= -.89726942E+03  d E =-.897269E+03  mag=     1.0000
  16 F= -.89749655E+03 E0= -.89749655E+03  d E =-.897497E+03  mag=     1.0000
  17 F= -.89750595E+03 E0= -.89750595E+03  d E =-.897506E+03  mag=     1.0000
  18 F= -.89760677E+03 E0= -.89760677E+03  d E =-.897607E+03  mag=     1.0000
  19 F= -.89759646E+03 E0= -.89759646E+03  d E =-.897596E+03  mag=     1.0000
  20 F= -.89769742E+03 E0= -.89769742E+03  d E =-.897697E+03  mag=     1.0000
  21 F= -.89772536E+03 E0= -.89772536E+03  d E =-.897725E+03  mag=     1.0000
  22 F= -.89785775E+03 E0= -.89785775E+03  d E =-.897858E+03  mag=     1.0000
  23 F= -.89795489E+03 E0= -.89795489E+03  d E =-.897955E+03  mag=     1.0000
  24 F= -.89802620E+03 E0= -.89802620E+03  d E =-.898026E+03  mag=     1.0000
  25 F= -.89806269E+03 E0= -.89806269E+03  d E =-.898063E+03  mag=     1.0000
  26 F= -.89807290E+03 E0= -.89807290E+03  d E =-.898073E+03  mag=     1.0000
  27 F= -.89808900E+03 E0= -.89808900E+03  d E =-.898089E+03  mag=     1.0000
  28 F= -.89810212E+03 E0= -.89810212E+03  d E =-.898102E+03  mag=     1.0000
  29 F= -.89811639E+03 E0= -.89811639E+03  d E =-.898116E+03  mag=     1.0000
  30 F= -.89812671E+03 E0= -.89812671E+03  d E =-.898127E+03  mag=     1.0000
  31 F= -.89811636E+03 E0= -.89811636E+03  d E =-.898116E+03  mag=     1.0000
  32 F= -.89816388E+03 E0= -.89816388E+03  d E =-.898164E+03  mag=     1.0000
  33 F= -.89816669E+03 E0= -.89816669E+03  d E =-.898167E+03  mag=     1.0000
  34 F= -.89819022E+03 E0= -.89819022E+03  d E =-.898190E+03  mag=     1.0000
  35 F= -.89820821E+03 E0= -.89820821E+03  d E =-.898208E+03  mag=     1.0000
  36 F= -.89822806E+03 E0= -.89822806E+03  d E =-.898228E+03  mag=     1.0000
  37 F= -.89821526E+03 E0= -.89821526E+03  d E =-.898215E+03  mag=     1.0000
  38 F= -.89824425E+03 E0= -.89824425E+03  d E =-.898244E+03  mag=     1.0000
  39 F= -.89819741E+03 E0= -.89819741E+03  d E =-.898197E+03  mag=     1.0000
  40 F= -.89827408E+03 E0= -.89827408E+03  d E =-.898274E+03  mag=     1.0000
   1 F= -.89827426E+03 E0= -.89827426E+03  d E =-.314818E-29  mag=     1.0000
   1 F= -.89827428E+03 E0= -.89827428E+03  d E =-.276579E-15  mag=     1.0000
   1 F= -.89827059E+03 E0= -.89827059E+03  d E =-.898271E+03  mag=     1.0000
   2 F= -.89828843E+03 E0= -.89828843E+03  d E =-.898288E+03  mag=     1.0000
   3 F= -.89828779E+03 E0= -.89828779E+03  d E =-.898288E+03  mag=     1.0000
   4 F= -.89829545E+03 E0= -.89829545E+03  d E =-.898295E+03  mag=     1.0000
   5 F= -.89829765E+03 E0= -.89829765E+03  d E =-.898298E+03  mag=     1.0000
   6 F= -.89830406E+03 E0= -.89830406E+03  d E =-.898304E+03  mag=     1.0000
   7 F= -.89831056E+03 E0= -.89831056E+03  d E =-.898311E+03  mag=     1.0000
   8 F= -.89831703E+03 E0= -.89831703E+03  d E =-.898317E+03  mag=     1.0000
   9 F= -.89831702E+03 E0= -.89831702E+03  d E =-.898317E+03  mag=     1.0000
  10 F= -.89832159E+03 E0= -.89832159E+03  d E =-.898322E+03  mag=     1.0000
  11 F= -.89828570E+03 E0= -.89828570E+03  d E =-.898286E+03  mag=     1.0000
  12 F= -.89832751E+03 E0= -.89832751E+03  d E =-.898328E+03  mag=     1.0000
  13 F= -.89830894E+03 E0= -.89830894E+03  d E =-.898309E+03  mag=     1.0000
  14 F= -.89833357E+03 E0= -.89833357E+03  d E =-.898334E+03  mag=     1.0000
  15 F= -.89833731E+03 E0= -.89833731E+03  d E =-.898337E+03  mag=     1.0000
  16 F= -.89834080E+03 E0= -.89834080E+03  d E =-.898341E+03  mag=     1.0000
  17 F= -.89834325E+03 E0= -.89834325E+03  d E =-.898343E+03  mag=     1.0000
  18 F= -.89834416E+03 E0= -.89834416E+03  d E =-.898344E+03  mag=     1.0000
  19 F= -.89834512E+03 E0= -.89834512E+03  d E =-.898345E+03  mag=     1.0000
   1 F= -.89834720E+03 E0= -.89834720E+03  d E =-.933052E-35  mag=     1.0000

       N       E                     dE             d eps       ncg     rms          rms(c)
DAV:   1    -0.898347206433E+03   -0.89835E+03   -0.79259E-04  1350   0.441E-02    0.214E-02
DAV:   2    -0.898347252628E+03   -0.46196E-04   -0.59256E-05   900   0.137E-02    0.208E-02
DAV:   3    -0.898347245066E+03    0.75620E-05   -0.21344E-05   900   0.765E-03    0.185E-02
DAV:   4    -0.898347202457E+03    0.42609E-04   -0.36814E-05   930   0.172E-02
   1 F= -.89834720E+03 E0= -.89834720E+03  d E =-.933052E-35  mag=     1.0000

  free  energy   TOTEN  =      -898.34720246 eV
  energy  without entropy=     -898.34720246  energy(sigma->0) =     -898.34720246
```

It has 1 hole more than the nominal charges would give. It started from the perfect crystal's positions, with the bonds round one or two ions bent to hold the extra charge, slightly shaken. In 63 steps F fell by 9.04 eV, E0 ended at −898.3472 eV, and the largest force ended at 0.072 eV/Å. The cell's moment is 1.00 μB. The last 21 of those steps, a run of their own, and the second sampling of k took 26 min of wall time on 60 CPU cores.

Its atoms are F 1 to 90, Si 91 to 98, Se 99 to 107 and Y 108 to 113. These are the relaxed atoms nearest to the defect, and any others that moved far or hold much spin, with the moments that VASP found in their spheres.

| Atom | From the defect (Å) | Offset x, y, z (Å) | Moved (Å) | Moment (μB) |
|---|---|---|---|---|
| F72 | 1.65 | −0.36 −0.99 −1.27 | 1.55 | 0.69 |
| F5 | 1.69 | 1.10 0.40 −1.22 | 0.65 | 0.21 |
| F70 | 2.78 | −1.48 0.85 2.19 | 1.14 | 0.00 |
| F15 | 3.18 | 0.81 1.09 2.88 | 2.32 | 0.00 |
| F86 | 3.45 | −1.37 0.87 −3.04 | 0.14 | 0.00 |
| F29 | 3.49 | 2.14 −2.53 −1.09 | 0.23 | 0.00 |
| F69 | 3.60 | 1.87 3.06 0.24 | 0.42 | 0.00 |
| F13 | 3.74 | 3.43 1.37 −0.62 | 0.68 | 0.00 |
| Y112 | 3.75 | 2.30 1.24 −2.69 | 0.22 | 0.01 |
| F78 | 3.77 | 0.75 2.75 −2.46 | 0.14 | 0.00 |
| F90 | 3.93 | −2.46 2.98 0.72 | 2.51 | 0.00 |
| Se105 | 3.96 | −0.76 1.74 3.48 | 0.86 | 0.00 |
| F9 | 4.03 | 0.59 −3.96 0.42 | 0.35 | 0.00 |
| F68 | 4.05 | −1.95 −2.78 −2.20 | 0.07 | 0.01 |
| F88 | 4.10 | −0.34 3.15 2.59 | 0.82 | 0.00 |
| F16 | 4.17 | 3.38 1.67 1.77 | 0.42 | 0.00 |
| F73 | 4.22 | −3.95 1.23 −0.80 | 0.62 | 0.00 |
| F20 | 4.27 | 2.55 −3.06 1.53 | 0.56 | 0.00 |
| Se107 | 4.60 | 3.53 2.89 0.58 | 0.31 | 0.00 |
| F19 | 4.62 | 2.85 −0.29 3.63 | 0.34 | 0.00 |
| Se101 | 4.91 | 2.26 −4.34 0.41 | 0.40 | 0.00 |
| F67 | 5.09 | −2.38 2.54 3.71 | 0.93 | 0.00 |
| F76 | 5.11 | −4.46 1.94 1.58 | 1.35 | 0.00 |
| Se104 | 5.27 | −4.19 3.16 0.41 | 1.33 | 0.00 |

VASP's levels round the last filled one were these, in eV.

```
 spin component 1
 k-point     1 :       0.2300   -0.2300    0.2080
  band No.  band energies     occupation
    388      -2.2789      1.00000
    389      -1.9891      1.00000
    390      -1.9770      1.00000
    391      -1.7992      1.00000
    392      -1.7516      1.00000
    393      -1.7199      1.00000
    394       2.5030      0.00000
    395       2.6039      0.00000
    396       2.7181      0.00000
    397       2.9330      0.00000
    398       2.9838      0.00000
    399       3.1669      0.00000
 spin component 2
 k-point     1 :       0.2300   -0.2300    0.2080
  band No.  band energies     occupation
    387      -2.1793      1.00000
    388      -2.0299      1.00000
    389      -1.9739      1.00000
    390      -1.7972      1.00000
    391      -1.3797      1.00000
    392      -1.2962      1.00000
    393       1.3669      0.00000
    394       2.5030      0.00000
    395       2.6039      0.00000
    396       2.7181      0.00000
    397       2.9332      0.00000
    398       2.9839      0.00000
```

The mean potential at the atoms differs from the perfect cell's so that +0.080 eV is added to each, and the perfect cell's highest filled level, −2.409 eV, is taken away. The shares are from VASP's projections on the atoms.

| Spin | Band | Level (eV) | Filling | Atoms spanned | Largest shares |
|---|---|---|---|---|---|
| up | 388 | 0.21 | 1.00 | 8.9 | F87 22%, Se106 13%, F85 13% |
| up | 389 | 0.50 | 1.00 | 2.7 | F72 52%, F5 30%, Y112 7% |
| up | 390 | 0.51 | 1.00 | 7.9 | F39 23%, Se104 16%, F73 14% |
| up | 391 | 0.69 | 1.00 | 6.9 | F67 24%, F15 21%, Se105 18% |
| up | 392 | 0.74 | 1.00 | 2.3 | F5 56%, F72 35%, F78 4% |
| up | 393 | 0.77 | 1.00 | 2.1 | F5 63%, F72 27%, F13 4% |
| up | 394 | 4.99 | 0.00 | 6.8 | Se102 27%, Se103 21%, Se99 13% |
| up | 395 | 5.09 | 0.00 | 5.4 | Se99 30%, Se102 28%, F37 8% |
| up | 396 | 5.21 | 0.00 | 5.2 | Se103 38%, Se99 17%, F49 9% |
| down | 387 | 0.31 | 1.00 | 2.3 | F5 60%, F72 27%, F13 4% |
| down | 388 | 0.46 | 1.00 | 2.8 | F5 52%, F72 28%, F78 4% |
| down | 389 | 0.52 | 1.00 | 7.9 | F39 23%, Se104 16%, F73 14% |
| down | 390 | 0.69 | 1.00 | 6.5 | F67 24%, F15 22%, Se105 18% |
| down | 391 | 1.11 | 1.00 | 1.7 | F72 74%, F5 21% |
| down | 392 | 1.19 | 1.00 | 1.9 | F72 65%, F5 31% |
| down | 393 | 3.86 | 0.00 | 1.7 | F72 74%, F5 21%, Y112 3% |
| down | 394 | 4.99 | 0.00 | 6.8 | Se102 27%, Se103 21%, Se99 13% |
| down | 395 | 5.09 | 0.00 | 5.4 | Se99 30%, Se102 28%, F37 8% |
| down | 396 | 5.21 | 0.00 | 5.2 | Se103 38%, Se99 17%, F49 9% |

VASP's potentials at the atoms were these, in eV.

```
       1 -83.3828       2 -84.1430       3 -83.9843       4 -84.0283       5 -81.3703
       6 -84.0726       7 -85.6915       8 -83.8904       9 -85.2393      10 -85.5427
      11 -83.9403      12 -84.9644      13 -83.5736      14 -84.3098      15 -82.7688
      16 -85.2112      17 -85.0642      18 -82.4907      19 -84.9714      20 -84.8217
      21 -83.8529      22 -84.3327      23 -84.1172      24 -84.4375      25 -83.2930
      26 -83.7584      27 -83.8757      28 -84.7665      29 -83.8578      30 -85.2646
      31 -83.6810      32 -83.6156      33 -84.5567      34 -83.9161      35 -85.6071
      36 -84.1679      37 -85.5988      38 -83.5636      39 -82.5596      40 -85.4736
      41 -84.1185      42 -84.4662      43 -83.1616      44 -84.3068      45 -84.9888
      46 -85.2756      47 -85.3721      48 -82.5516      49 -85.3880      50 -84.1976
      51 -84.2268      52 -84.0341      53 -84.1462      54 -84.0019      55 -83.3428
      56 -83.9949      57 -83.8455      58 -84.7338      59 -83.3361      60 -84.6889
      61 -82.8383      62 -83.4926      63 -84.2388      64 -83.8544      65 -84.5705
      66 -84.0131      67 -82.7324      68 -83.5766      69 -85.3339      70 -84.2249
      71 -83.1519      72 -81.7426      73 -82.4147      74 -83.9991      75 -84.5049
      76 -84.5367      77 -84.3727      78 -82.2683      79 -84.9265      80 -84.2140
      81 -84.4285      82 -83.8947      83 -84.0935      84 -84.2435      85 -82.5792
      86 -83.7048      87 -82.4048      88 -84.2450      89 -83.5813      90 -83.3047
      91 -93.2021      92 -93.1786      93 -93.0732      94 -93.4438      95 -93.9000
      96 -93.0115      97 -92.9366      98 -93.2449      99 -67.1862     100 -66.5516
     101 -66.9720     102 -67.1318     103 -66.9726     104 -65.9069     105 -65.6581
     106 -66.3497     107 -66.7933     108 -43.7394     109 -43.7030     110 -43.4903
     111 -43.8003     112 -43.0740     113 -43.5103
```

F39, 6.4 Å away, lies 3.0 V from the far atoms' median. So the alignment leaves out F39.

The point-charge model gives +3.285 eV for the images. Beyond 5.28 Å the 75 remaining far atoms' potentials differ from the model's by −0.069 V, with a scatter of 0.261 V. So E_corr = 3.285 − (−3)(−0.069) = +3.079 eV.

E_defect − E_perfect = −898.3472 − (−919.8946) = 21.547 eV.

With the second sampling of k the same atoms gave this.

```
   1 F= -.89843209E+03 E0= -.89843209E+03  d E =-.518231E-15  mag=     1.0000
```

There the difference is −898.4321 − (−919.9817) = 21.550 eV. The error bar is √(0.002² + 0.784² + 0.002²), which is rounded to 0.79 eV.

Against the pure elements, with E_F = 0, E_f = 21.547 + (3.079) + (−8.703) + (−3)(−3.197) = 25.52 ± 0.79 eV. It becomes 25.52 + (−10.23) = 15.29 eV when F-rich and 25.52 + (−7.66) = 17.86 eV when F-poor.

##### Its transition levels

Its lowest states cross where E_F = (25.52 − (16.85))/3 = 2.89 eV, from 0 to −3. This leaves out charge −4, for which no run reached a usable energy, and which could add a level or replace one.

#### The Si interstitial, from void 6

##### Charge +4

VASP printed this energy after each step of the relaxation, in eV, and then these last iterations.

```
   1 F= -.92264702E+03 E0= -.92263792E+03  d E =-.181999E-01
   1 F= -.92543577E+03 E0= -.92543298E+03  d E =-.925436E+03
   2 F= -.92700790E+03 E0= -.92700790E+03  d E =-.927008E+03
   3 F= -.92825133E+03 E0= -.92825133E+03  d E =-.928251E+03
   4 F= -.92906317E+03 E0= -.92906317E+03  d E =-.929063E+03
   5 F= -.92923231E+03 E0= -.92923231E+03  d E =-.929232E+03
   6 F= -.92960643E+03 E0= -.92960643E+03  d E =-.929606E+03
   7 F= -.92992152E+03 E0= -.92992152E+03  d E =-.929922E+03
   8 F= -.93118288E+03 E0= -.93118288E+03  d E =-.931183E+03
   9 F= -.93039882E+03 E0= -.93039882E+03  d E =-.930399E+03
  10 F= -.93203510E+03 E0= -.93203510E+03  d E =-.932035E+03
  11 F= -.93171885E+03 E0= -.93171885E+03  d E =-.931719E+03
  12 F= -.93255635E+03 E0= -.93255635E+03  d E =-.932556E+03
  13 F= -.93277863E+03 E0= -.93277863E+03  d E =-.932779E+03
  14 F= -.93242065E+03 E0= -.93242065E+03  d E =-.932421E+03
  15 F= -.93299442E+03 E0= -.93299442E+03  d E =-.932994E+03
  16 F= -.93285958E+03 E0= -.93285958E+03  d E =-.932860E+03
  17 F= -.93306504E+03 E0= -.93306504E+03  d E =-.933065E+03
  18 F= -.93299062E+03 E0= -.93299062E+03  d E =-.932991E+03
  19 F= -.93330299E+03 E0= -.93330299E+03  d E =-.933303E+03
  20 F= -.93331527E+03 E0= -.93331527E+03  d E =-.933315E+03
  21 F= -.93342075E+03 E0= -.93342075E+03  d E =-.933421E+03
  22 F= -.93342000E+03 E0= -.93342000E+03  d E =-.933420E+03
  23 F= -.93352980E+03 E0= -.93352980E+03  d E =-.933530E+03
  24 F= -.93350246E+03 E0= -.93350246E+03  d E =-.933502E+03
  25 F= -.93357608E+03 E0= -.93357608E+03  d E =-.933576E+03
  26 F= -.93364314E+03 E0= -.93364314E+03  d E =-.933643E+03
  27 F= -.93369666E+03 E0= -.93369666E+03  d E =-.933697E+03
  28 F= -.93371480E+03 E0= -.93371480E+03  d E =-.933715E+03
  29 F= -.93376179E+03 E0= -.93376179E+03  d E =-.933762E+03
  30 F= -.93379337E+03 E0= -.93379337E+03  d E =-.933793E+03
  31 F= -.93382122E+03 E0= -.93382122E+03  d E =-.933821E+03
  32 F= -.93383477E+03 E0= -.93383477E+03  d E =-.933835E+03
  33 F= -.93384420E+03 E0= -.93384420E+03  d E =-.933844E+03
  34 F= -.93386502E+03 E0= -.93386502E+03  d E =-.933865E+03
  35 F= -.93387571E+03 E0= -.93387571E+03  d E =-.933876E+03
  36 F= -.93389133E+03 E0= -.93389133E+03  d E =-.933891E+03
  37 F= -.93390517E+03 E0= -.93390517E+03  d E =-.933905E+03
  38 F= -.93391173E+03 E0= -.93391173E+03  d E =-.933912E+03
  39 F= -.93392762E+03 E0= -.93392762E+03  d E =-.933928E+03
  40 F= -.93393807E+03 E0= -.93393807E+03  d E =-.933938E+03
  41 F= -.93395100E+03 E0= -.93395100E+03  d E =-.933951E+03
  42 F= -.93395928E+03 E0= -.93395928E+03  d E =-.933959E+03
  43 F= -.93396494E+03 E0= -.93396494E+03  d E =-.933965E+03
  44 F= -.93397558E+03 E0= -.93397558E+03  d E =-.933976E+03
  45 F= -.93399215E+03 E0= -.93399215E+03  d E =-.933992E+03
  46 F= -.93402206E+03 E0= -.93402206E+03  d E =-.934022E+03
  47 F= -.93406869E+03 E0= -.93406869E+03  d E =-.934069E+03
  48 F= -.93409737E+03 E0= -.93409737E+03  d E =-.934097E+03
  49 F= -.93406719E+03 E0= -.93406719E+03  d E =-.934067E+03
  50 F= -.93412087E+03 E0= -.93412087E+03  d E =-.934121E+03
  51 F= -.93411437E+03 E0= -.93411437E+03  d E =-.934114E+03
  52 F= -.93413698E+03 E0= -.93413698E+03  d E =-.934137E+03
  53 F= -.93414048E+03 E0= -.93414048E+03  d E =-.934140E+03
  54 F= -.93414894E+03 E0= -.93414894E+03  d E =-.934149E+03
  55 F= -.93415075E+03 E0= -.93415075E+03  d E =-.934151E+03
  56 F= -.93415536E+03 E0= -.93415536E+03  d E =-.934155E+03
  57 F= -.93415762E+03 E0= -.93415762E+03  d E =-.934158E+03
  58 F= -.93416113E+03 E0= -.93416113E+03  d E =-.934161E+03
  59 F= -.93416199E+03 E0= -.93416199E+03  d E =-.934162E+03
   1 F= -.93416211E+03 E0= -.93416211E+03  d E =-.350892E-14

       N       E                     dE             d eps       ncg     rms          rms(c)
DAV:   1    -0.934162115928E+03   -0.93416E+03   -0.20076E-05   450   0.614E-03    0.588E-03
DAV:   2    -0.934162109041E+03    0.68865E-05   -0.37410E-06   405   0.330E-03    0.543E-03
DAV:   3    -0.934162108070E+03    0.97125E-06   -0.10308E-06   405   0.378E-03    0.386E-03
DAV:   4    -0.934162108690E+03   -0.62003E-06   -0.23180E-06   405   0.494E-03
   1 F= -.93416211E+03 E0= -.93416211E+03  d E =-.350892E-14

  free  energy   TOTEN  =      -934.16210869 eV
  energy  without entropy=     -934.16210869  energy(sigma->0) =     -934.16210869
```

At this charge every ion could keep its nominal one. It started from PET-MAD's structure, slightly shaken. In 61 steps F fell by 11.52 eV, E0 ended at −934.1621 eV, and the largest force ended at 0.139 eV/Å. Its electrons are even in number, and this run had no unpaired spins. The relaxation and the second sampling of k took 64 min of wall time on 60 CPU cores.

Its atoms are F 1 to 90, Si 91 to 100, Se 101 to 109 and Y 110 to 115. These are the relaxed atoms nearest to the defect, and any others that moved far.

| Atom | From the defect (Å) | Offset x, y, z (Å) | Moved (Å) |
|---|---|---|---|
| Si100 (the defect's) | 0.00 | 0.00 0.00 0.00 |  |
| F7 | 1.55 | 1.42 0.57 −0.23 | 0.75 |
| F71 | 1.57 | −1.09 1.09 0.32 | 1.22 |
| F19 | 1.57 | −0.47 −0.80 −1.27 | 1.55 |
| F1 | 1.58 | −0.06 −1.05 1.18 | 1.27 |
| F16 | 3.20 | 1.32 −0.03 −2.91 | 0.73 |
| F62 | 3.26 | 1.92 1.41 2.22 | 0.14 |
| Se107 | 3.33 | −3.16 −0.84 −0.65 | 0.38 |
| F77 | 3.37 | 0.00 3.37 −0.02 | 0.21 |
| F21 | 3.47 | −0.92 1.12 3.15 | 0.26 |
| F74 | 3.53 | −2.63 −0.18 2.34 | 0.43 |
| F17 | 3.57 | −0.99 −3.42 −0.29 | 0.65 |
| F27 | 3.63 | 2.79 −2.13 0.90 | 0.30 |
| F88 | 3.86 | −3.32 0.30 −1.95 | 0.89 |
| Se102 | 3.87 | 0.42 −3.80 0.58 | 0.61 |
| F87 | 3.96 | −3.17 −2.25 0.76 | 0.38 |
| Se101 | 4.00 | 3.88 −0.92 −0.32 | 0.63 |
| F80 | 4.04 | 1.41 2.38 −2.94 | 0.44 |
| F33 | 4.08 | −3.16 2.55 −0.33 | 0.84 |
| Si98 | 4.09 | −2.53 1.35 2.91 | 0.46 |
| F15 | 4.15 | −1.41 −2.06 −3.32 | 0.45 |
| F3 | 4.24 | 1.36 −3.93 −0.85 | 0.63 |
| F69 | 4.36 | −0.43 1.33 −4.13 | 0.41 |
| Se109 | 4.48 | 1.26 1.14 −4.15 | 0.44 |

VASP's levels round the last filled one were these, in eV.

```
 k-point     1 :       0.2300   -0.2300    0.2080
  band No.  band energies     occupation
    388      -2.7495      2.00000
    389      -2.7037      2.00000
    390      -2.6015      2.00000
    391      -2.5790      2.00000
    392      -2.4402      2.00000
    393      -2.2232      2.00000
    394       2.6347      0.00000
    395       2.6537      0.00000
    396       2.8184      0.00000
    397       3.1165      0.00000
    398       3.1648      0.00000
    399       3.3647      0.00000
```

The mean potential at the atoms differs from the perfect cell's so that −0.008 eV is added to each, and the perfect cell's highest filled level, −2.409 eV, is taken away. The shares are from VASP's projections on the atoms.

| Band | Level (eV) | Filling | Atoms spanned | Largest shares |
|---|---|---|---|---|
| 393 | 0.18 | 1.00 | 7 | F85 20%, F78 18%, F61 16% |
| 394 | 5.04 | 0.00 | 6.5 | Se105 32%, Se102 15%, Se101 10% |
| 395 | 5.05 | 0.00 | 4.5 | Se102 43%, Se105 13%, F2 10% |
| 396 | 5.22 | 0.00 | 2.8 | Se107 56%, F70 14%, F67 12% |

VASP's potentials at the atoms were these, in eV.

```
       1 -85.0059       2 -85.5026       3 -84.7884       4 -83.5674       5 -84.5565
       6 -83.7232       7 -84.8489       8 -83.1303       9 -84.5727      10 -84.7683
      11 -83.3194      12 -83.5641      13 -82.6387      14 -83.6991      15 -83.8286
      16 -84.4358      17 -85.3984      18 -82.6586      19 -84.7810      20 -83.9742
      21 -84.3935      22 -83.6291      23 -83.4259      24 -84.3068      25 -83.3729
      26 -83.2748      27 -83.2176      28 -84.2227      29 -83.0422      30 -83.8872
      31 -85.1948      32 -84.4101      33 -85.3021      34 -83.3347      35 -84.5879
      36 -83.6131      37 -85.0976      38 -83.1933      39 -84.5717      40 -85.0939
      41 -84.3739      42 -83.6059      43 -82.7355      44 -84.2368      45 -83.5008
      46 -84.4729      47 -84.8350      48 -82.5764      49 -85.2561      50 -83.9141
      51 -83.7843      52 -83.6491      53 -83.5953      54 -84.9956      55 -82.6613
      56 -85.0582      57 -83.1953      58 -84.4889      59 -82.9239      60 -83.9953
      61 -82.8798      62 -83.3174      63 -83.7398      64 -83.4730      65 -84.4981
      66 -83.7051      67 -85.4080      68 -83.4354      69 -84.4853      70 -85.4612
      71 -85.0456      72 -83.6858      73 -82.8262      74 -84.9401      75 -83.6589
      76 -84.4986      77 -84.6683      78 -82.0305      79 -84.4269      80 -83.6314
      81 -84.9864      82 -83.5857      83 -83.8019      84 -83.7317      85 -82.5059
      86 -84.6946      87 -83.6204      88 -84.4736      89 -82.9943      90 -83.9995
      91 -92.5494      92 -92.6202      93 -92.6044      94 -92.5209      95 -93.6514
      96 -92.4903      97 -92.5843      98 -93.7423      99 -92.5499     100 -93.5037
     101 -66.4674     102 -66.9359     103 -66.1003     104 -66.6028     105 -66.8747
     106 -66.1013     107 -66.8650     108 -66.0708     109 -65.9813     110 -43.4781
     111 -43.5859     112 -43.4266     113 -43.3203     114 -43.0868     115 -43.3091
```

F31, 5.4 Å away, lies 2.2 V from the far atoms' median. So the alignment leaves out F31. F2, 5.5 Å away, lies 1.9 V from the far atoms' median. So the alignment leaves out F2. F56, 6.7 Å away, lies 1.9 V from the far atoms' median. So the alignment leaves out F56 and Si95. F81, 7.6 Å away, lies 1.5 V from the far atoms' median. So the alignment leaves out F81.

The point-charge model gives +5.840 eV for the images. Beyond 5.28 Å the 67 remaining far atoms' potentials differ from the model's by +0.273 V, with a scatter of 0.434 V. So E_corr = 5.840 − (+4)(0.273) = +4.749 eV.

E_defect − E_perfect = −934.1621 − (−919.8946) = −14.268 eV.

With the second sampling of k the same atoms gave this.

```
   1 F= -.93424918E+03 E0= -.93424918E+03  d E =-.147418E-17
```

There the difference is −934.2492 − (−919.9817) = −14.267 eV. The error bar is √(0.000² + 1.737² + 0.034²), which is rounded to 1.74 eV.

Against the pure elements, with E_F = 0, E_f = −14.268 + (4.749) − (−8.703) + (+4)(−3.197) = −13.61 ± 1.74 eV. It becomes −13.61 − (−10.23) = −3.38 eV when F-rich and −13.61 − (−7.66) = −5.95 eV when F-poor.

##### Charge +3

VASP printed this energy after each step of the relaxation, in eV, and then these last iterations.

```
   1 F= -.92456141E+03 E0= -.92455497E+03  d E =-.128852E-01  mag=     1.1981
   1 F= -.92721601E+03 E0= -.92721312E+03  d E =-.927216E+03  mag=     1.0000
   2 F= -.92842682E+03 E0= -.92842682E+03  d E =-.928427E+03  mag=     1.0000
   3 F= -.92913025E+03 E0= -.92913025E+03  d E =-.929130E+03  mag=     1.0000
   4 F= -.93005729E+03 E0= -.93005729E+03  d E =-.930057E+03  mag=     1.0000
   5 F= -.93088415E+03 E0= -.93088415E+03  d E =-.930884E+03  mag=     1.0000
   6 F= -.93168993E+03 E0= -.93168993E+03  d E =-.931690E+03  mag=     1.0000
   7 F= -.93170945E+03 E0= -.93170945E+03  d E =-.931709E+03  mag=     1.0000
   8 F= -.93200649E+03 E0= -.93200649E+03  d E =-.932006E+03  mag=     1.0000
   9 F= -.93218200E+03 E0= -.93218200E+03  d E =-.932182E+03  mag=     1.0000
  10 F= -.93275985E+03 E0= -.93275985E+03  d E =-.932760E+03  mag=     1.0000
  11 F= -.93187737E+03 E0= -.93187737E+03  d E =-.931877E+03  mag=     1.0000
  12 F= -.93317915E+03 E0= -.93317915E+03  d E =-.933179E+03  mag=     1.0000
  13 F= -.93246142E+03 E0= -.93246142E+03  d E =-.932461E+03  mag=     1.0000
  14 F= -.93345552E+03 E0= -.93345552E+03  d E =-.933456E+03  mag=     1.0000
  15 F= -.93319535E+03 E0= -.93319535E+03  d E =-.933195E+03  mag=     1.0000
  16 F= -.93360534E+03 E0= -.93360534E+03  d E =-.933605E+03  mag=     1.0000
  17 F= -.93375484E+03 E0= -.93375484E+03  d E =-.933755E+03  mag=     1.0000
  18 F= -.93372048E+03 E0= -.93372048E+03  d E =-.933720E+03  mag=     1.0000
  19 F= -.93385628E+03 E0= -.93385628E+03  d E =-.933856E+03  mag=     1.0000
  20 F= -.93398618E+03 E0= -.93398618E+03  d E =-.933986E+03  mag=     1.0000
  21 F= -.93405420E+03 E0= -.93405420E+03  d E =-.934054E+03  mag=     1.0000
  22 F= -.93408543E+03 E0= -.93408543E+03  d E =-.934085E+03  mag=     1.0000
  23 F= -.93412365E+03 E0= -.93412365E+03  d E =-.934124E+03  mag=     1.0000
  24 F= -.93412924E+03 E0= -.93412924E+03  d E =-.934129E+03  mag=     1.0000
  25 F= -.93416509E+03 E0= -.93416509E+03  d E =-.934165E+03  mag=     1.0000
  26 F= -.93415615E+03 E0= -.93415615E+03  d E =-.934156E+03  mag=     1.0000
  27 F= -.93419196E+03 E0= -.93419196E+03  d E =-.934192E+03  mag=     1.0000
  28 F= -.93418679E+03 E0= -.93418679E+03  d E =-.934187E+03  mag=     1.0000
  29 F= -.93421138E+03 E0= -.93421138E+03  d E =-.934211E+03  mag=     1.0000
  30 F= -.93419910E+03 E0= -.93419910E+03  d E =-.934199E+03  mag=     1.0000
  31 F= -.93422142E+03 E0= -.93422142E+03  d E =-.934221E+03  mag=     1.0000
  32 F= -.93421413E+03 E0= -.93421413E+03  d E =-.934214E+03  mag=     1.0000
  33 F= -.93423028E+03 E0= -.93423028E+03  d E =-.934230E+03  mag=     1.0000
  34 F= -.93422739E+03 E0= -.93422739E+03  d E =-.934227E+03  mag=     1.0000
  35 F= -.93423843E+03 E0= -.93423843E+03  d E =-.934238E+03  mag=     1.0000
  36 F= -.93424283E+03 E0= -.93424283E+03  d E =-.934243E+03  mag=     1.0000
  37 F= -.93425634E+03 E0= -.93425634E+03  d E =-.934256E+03  mag=     1.0000
  38 F= -.93426416E+03 E0= -.93426416E+03  d E =-.934264E+03  mag=     1.0000
  39 F= -.93427430E+03 E0= -.93427430E+03  d E =-.934274E+03  mag=     1.0000
  40 F= -.93428113E+03 E0= -.93428113E+03  d E =-.934281E+03  mag=     1.0000
  41 F= -.93428883E+03 E0= -.93428883E+03  d E =-.934289E+03  mag=     1.0000
  42 F= -.93429056E+03 E0= -.93429056E+03  d E =-.934291E+03  mag=     1.0000
  43 F= -.93429696E+03 E0= -.93429696E+03  d E =-.934297E+03  mag=     1.0000
  44 F= -.93429512E+03 E0= -.93429512E+03  d E =-.934295E+03  mag=     1.0000
  45 F= -.93430093E+03 E0= -.93430093E+03  d E =-.934301E+03  mag=     1.0000
  46 F= -.93430184E+03 E0= -.93430184E+03  d E =-.934302E+03  mag=     1.0000
  47 F= -.93430719E+03 E0= -.93430719E+03  d E =-.934307E+03  mag=     1.0000
  48 F= -.93430785E+03 E0= -.93430785E+03  d E =-.934308E+03  mag=     1.0000
  49 F= -.93431215E+03 E0= -.93431215E+03  d E =-.934312E+03  mag=     1.0000
  50 F= -.93431235E+03 E0= -.93431235E+03  d E =-.934312E+03  mag=     1.0000
  51 F= -.93431665E+03 E0= -.93431665E+03  d E =-.934317E+03  mag=     1.0000
  52 F= -.93432128E+03 E0= -.93432128E+03  d E =-.934321E+03  mag=     1.0000
  53 F= -.93432562E+03 E0= -.93432562E+03  d E =-.934326E+03  mag=     1.0000
  54 F= -.93432301E+03 E0= -.93432301E+03  d E =-.934323E+03  mag=     1.0000
  55 F= -.93433266E+03 E0= -.93433266E+03  d E =-.934333E+03  mag=     1.0000
  56 F= -.93433681E+03 E0= -.93433681E+03  d E =-.934337E+03  mag=     1.0000
  57 F= -.93434586E+03 E0= -.93434586E+03  d E =-.934346E+03  mag=     1.0000
  58 F= -.93434993E+03 E0= -.93434993E+03  d E =-.934350E+03  mag=     1.0000
  59 F= -.93435787E+03 E0= -.93435787E+03  d E =-.934358E+03  mag=     1.0000
   1 F= -.93435792E+03 E0= -.93435792E+03  d E =-.296816E-11  mag=     1.0000

       N       E                     dE             d eps       ncg     rms          rms(c)
DAV:   1    -0.934357925456E+03   -0.93436E+03   -0.45661E-06   930   0.311E-03    0.319E-03
DAV:   2    -0.934357923609E+03    0.18467E-05   -0.53977E-07   930   0.121E-03    0.322E-03
DAV:   3    -0.934357924620E+03   -0.10106E-05   -0.15566E-07   930   0.619E-04    0.322E-03
DAV:   4    -0.934357924297E+03    0.32228E-06   -0.74914E-08   930   0.452E-04
   1 F= -.93435792E+03 E0= -.93435792E+03  d E =-.296816E-11  mag=     1.0000

  free  energy   TOTEN  =      -934.35792430 eV
  energy  without entropy=     -934.35792430  energy(sigma->0) =     -934.35792430
```

It has 1 electron more than the nominal charges would give. It started from PET-MAD's structure, with the bonds round one or two ions bent to hold the extra charge, slightly shaken. In 61 steps F fell by 9.80 eV, E0 ended at −934.3579 eV, and the largest force ended at 0.111 eV/Å. The relaxation hadn't ended, with about 0.06 eV still to gain, so the energy is an upper bound. The cell's moment is 1.00 μB. The relaxation and the second sampling of k took 89 min of wall time on 60 CPU cores.

Its atoms are F 1 to 90, Si 91 to 100, Se 101 to 109 and Y 110 to 115. These are the relaxed atoms nearest to the defect, and any others that moved far or hold much spin, with the moments that VASP found in their spheres.

| Atom | From the defect (Å) | Offset x, y, z (Å) | Moved (Å) | Moment (μB) |
|---|---|---|---|---|
| Si100 (the defect's) | 0.00 | 0.00 0.00 0.00 |  | 0.00 |
| F7 | 1.56 | 1.53 0.24 −0.17 | 0.52 | 0.01 |
| F1 | 1.57 | −0.30 −0.94 1.22 | 0.98 | 0.00 |
| F19 | 1.57 | −0.66 −0.66 −1.27 | 1.82 | 0.00 |
| F71 | 1.57 | −0.81 1.32 0.27 | 1.44 | 0.00 |
| F16 | 3.16 | 1.30 −0.21 −2.87 | 0.52 | 0.00 |
| F27 | 3.22 | 1.38 −2.85 0.58 | 1.67 | 0.00 |
| F21 | 3.26 | −0.64 1.34 2.90 | 0.26 | 0.00 |
| Se107 | 3.30 | −3.24 −0.44 −0.40 | 0.69 | 0.00 |
| F17 | 3.48 | −0.76 −3.32 −0.70 | 1.01 | 0.00 |
| F62 | 3.55 | 2.32 1.45 2.27 | 0.24 | 0.00 |
| F63 | 3.63 | 2.14 2.93 −0.22 | 0.55 | 0.00 |
| F74 | 3.65 | −2.38 −0.13 2.76 | 0.26 | 0.00 |
| F87 | 3.72 | −3.03 −2.00 0.78 | 0.32 | 0.00 |
| F77 | 3.76 | −0.10 3.76 0.15 | 0.36 | 0.00 |
| F80 | 3.90 | 1.62 2.19 −2.79 | 0.41 | 0.00 |
| F32 | 3.93 | −3.32 1.50 1.47 | 1.10 | 0.00 |
| F4 | 3.93 | 1.80 −1.87 2.95 | 0.35 | 0.00 |
| F88 | 3.99 | −3.57 0.81 −1.60 | 1.37 | 0.00 |
| F25 | 4.07 | −0.70 −3.60 1.78 | 0.92 | 0.00 |
| F70 | 4.15 | −3.47 −1.61 −1.61 | 0.40 | 0.00 |
| F6 | 4.16 | −0.43 −1.56 3.84 | 0.46 | 0.00 |
| Se102 | 4.21 | 0.40 −4.18 0.18 | 1.14 | 0.00 |
| Se101 | 4.25 | 4.20 −0.57 −0.31 | 0.66 | 0.52 |

VASP's levels round the last filled one were these, in eV.

```
 spin component 1
 k-point     1 :       0.2300   -0.2300    0.2080
  band No.  band energies     occupation
    389      -2.7389      1.00000
    390      -2.6267      1.00000
    391      -2.5789      1.00000
    392      -2.5338      1.00000
    393      -2.1051      1.00000
    394      -1.4381      1.00000
    395       2.6968      0.00000
    396       3.0079      0.00000
    397       3.1116      0.00000
    398       3.1437      0.00000
    399       3.4277      0.00000
    400       3.5390      0.00000
 spin component 2
 k-point     1 :       0.2300   -0.2300    0.2080
  band No.  band energies     occupation
    388      -2.7832      1.00000
    389      -2.7384      1.00000
    390      -2.6262      1.00000
    391      -2.5771      1.00000
    392      -2.5335      1.00000
    393      -2.1050      1.00000
    394       0.4936      0.00000
    395       2.7011      0.00000
    396       3.0163      0.00000
    397       3.1198      0.00000
    398       3.1519      0.00000
    399       3.4294      0.00000
```

The mean potential at the atoms differs from the perfect cell's so that −0.081 eV is added to each, and the perfect cell's highest filled level, −2.409 eV, is taken away. The shares are from VASP's projections on the atoms.

| Spin | Band | Level (eV) | Filling | Atoms spanned | Largest shares |
|---|---|---|---|---|---|
| up | 393 | 0.22 | 1.00 | 6.7 | F61 21%, Se108 19%, F63 17% |
| up | 394 | 0.89 | 1.00 | 2.4 | Se101 61%, F28 14%, F10 14% |
| up | 395 | 5.03 | 0.00 | 2.5 | Se102 61%, F27 15%, F17 11% |
| up | 396 | 5.34 | 0.00 | 5.2 | Se105 31%, Se107 28%, F49 9% |
| down | 393 | 0.22 | 1.00 | 6.7 | F61 21%, Se108 19%, F63 17% |
| down | 394 | 2.82 | 0.00 | 1.9 | Se101 71%, F28 11%, F10 11% |
| down | 395 | 5.03 | 0.00 | 2.4 | Se102 61%, F27 16%, F17 11% |
| down | 396 | 5.34 | 0.00 | 5 | Se107 32%, Se105 28%, F49 8% |

VASP's potentials at the atoms were these, in eV.

```
       1 -84.9376       2 -83.7481       3 -84.2644       4 -83.2952       5 -84.4900
       6 -83.6987       7 -84.9991       8 -83.2277       9 -84.7775      10 -84.9189
      11 -83.6708      12 -83.9381      13 -82.7788      14 -83.6244      15 -83.7675
      16 -84.5160      17 -85.2162      18 -82.5236      19 -84.9263      20 -84.1245
      21 -84.7936      22 -83.5174      23 -83.6545      24 -83.6769      25 -83.3510
      26 -83.3797      27 -85.2917      28 -84.9073      29 -83.2030      30 -84.3019
      31 -83.2278      32 -84.3959      33 -84.6093      34 -83.2932      35 -84.8613
      36 -83.6285      37 -84.9828      38 -83.0254      39 -84.6560      40 -84.7925
      41 -83.2483      42 -83.7331      43 -83.1082      44 -83.6576      45 -83.9210
      46 -84.7015      47 -84.9699      48 -82.3990      49 -85.1478      50 -83.9508
      51 -83.7131      52 -83.3988      53 -83.5213      54 -84.3952      55 -82.4247
      56 -83.4427      57 -83.1411      58 -84.0065      59 -82.9016      60 -83.9457
      61 -82.8161      62 -83.3973      63 -83.6890      64 -83.4533      65 -84.6801
      66 -83.6317      67 -85.4134      68 -83.3438      69 -84.6468      70 -85.3522
      71 -84.9936      72 -83.7596      73 -82.7917      74 -84.3627      75 -83.7233
      76 -84.5696      77 -84.4134      78 -82.1184      79 -84.1314      80 -83.8347
      81 -83.5760      82 -83.6861      83 -83.8068      84 -83.7266      85 -82.8880
      86 -85.0407      87 -83.6701      88 -84.4722      89 -83.0316      90 -83.9518
      91 -92.5715      92 -92.7678      93 -92.6119      94 -92.4283      95 -92.7141
      96 -92.8596      97 -92.6072      98 -93.6812      99 -92.6277     100 -93.5756
     101 -65.6649     102 -66.7299     103 -66.3428     104 -66.3796     105 -66.6889
     106 -66.1895     107 -66.8526     108 -65.9047     109 -66.1172     110 -43.3352
     111 -43.4960     112 -43.2357     113 -43.2093     114 -43.2090     115 -43.3458
```

F86, 5.4 Å away, lies 1.5 V from the far atoms' median. So the alignment leaves out F86.

The point-charge model gives +3.285 eV for the images. Beyond 5.28 Å the 70 remaining far atoms' potentials differ from the model's by +0.137 V, with a scatter of 0.273 V. So E_corr = 3.285 − (+3)(0.137) = +2.874 eV.

E_defect − E_perfect = −934.3579 − (−919.8946) = −14.463 eV.

With the second sampling of k the same atoms gave this.

```
   1 F= -.93444513E+03 E0= -.93444513E+03  d E =-.561643E-46  mag=     1.0000
```

There the difference is −934.4451 − (−919.9817) = −14.463 eV. The error bar is √(0.000² + 0.818² + 0.055²), which is rounded to 0.82 eV.

Against the pure elements, with E_F = 0, E_f = −14.463 + (2.874) − (−8.703) + (+3)(−3.197) = −12.48 ± 0.82 eV. It becomes −12.48 − (−10.23) = −2.25 eV when F-rich and −12.48 − (−7.66) = −4.82 eV when F-poor.

##### Charge +2

VASP printed this energy after each step of the relaxation, in eV, and then these last iterations.

```
   1 F= -.92716833E+03 E0= -.92716002E+03  d E =-.166247E-01
   1 F= -.92617263E+03 E0= -.92616874E+03  d E =-.926173E+03
   1 F= -.92821689E+03 E0= -.92820771E+03  d E =-.183460E-01
   1 F= -.92898161E+03 E0= -.92897837E+03  d E =-.648454E-02
   1 F= -.92903611E+03 E0= -.92903598E+03  d E =-.265602E-03
   1 F= -.92958209E+03 E0= -.92958209E+03  d E =-.173075E-06
   1 F= -.93027198E+03 E0= -.93027198E+03  d E =-.155302E-14
   1 F= -.93001253E+03 E0= -.93001253E+03  d E =-.935618E-35
   1 F= -.93065409E+03 E0= -.93065409E+03  d E =-.290210E-26
   1 F= -.93116733E+03 E0= -.93116733E+03  d E =-.199895E-16
   1 F= -.93168243E+03 E0= -.93168243E+03  d E =-.266279E-15
   1 F= -.93177316E+03 E0= -.93177316E+03  d E =-.620297E-26
   1 F= -.93169235E+03 E0= -.93169235E+03  d E =-.682502E-12
   1 F= -.93221508E+03 E0= -.93221508E+03  d E =-.158250E-47
   1 F= -.93250516E+03 E0= -.93250516E+03  d E =-.105956E-12
   1 F= -.93168062E+03 E0= -.93168062E+03  d E =-.866167E-14
   1 F= -.93272930E+03 E0= -.93272930E+03  d E =-.509398E-12
   1 F= -.93282767E+03 E0= -.93282767E+03  d E =-.359909E-48
   1 F= -.93298278E+03 E0= -.93298278E+03  d E =-.118839E-11
   1 F= -.93302871E+03 E0= -.93302871E+03  d E =-.690086E-48
   1 F= -.93304541E+03 E0= -.93304541E+03  d E =-.115532E-33
   1 F= -.93310533E+03 E0= -.93310533E+03  d E =-.266052E-19
   1 F= -.93322257E+03 E0= -.93322257E+03  d E =-.417129E-37
   1 F= -.93324570E+03 E0= -.93324570E+03  d E =-.121907E-38
   1 F= -.93333638E+03 E0= -.93333638E+03  d E =-.418215E-30
   1 F= -.93335188E+03 E0= -.93335188E+03  d E =-.429915E-54
   1 F= -.93340385E+03 E0= -.93340385E+03  d E =-.880208E-41
   1 F= -.93340875E+03 E0= -.93340875E+03  d E =-.280618E-45
   1 F= -.93344285E+03 E0= -.93344285E+03  d E =-.153069E-47
   1 F= -.93343424E+03 E0= -.93343424E+03  d E =-.130717E-47
   1 F= -.93347141E+03 E0= -.93347141E+03  d E =-.130154E-55
   1 F= -.93346619E+03 E0= -.93346619E+03  d E =-.462555E-47
   1 F= -.93348399E+03 E0= -.93348399E+03  d E =-.416865E-56
   1 F= -.93347994E+03 E0= -.93347994E+03  d E =-.489250E-51
   1 F= -.93349023E+03 E0= -.93349023E+03  d E =-.150464E-47
   1 F= -.93348494E+03 E0= -.93348494E+03  d E =-.227930E-55
   1 F= -.93349610E+03 E0= -.93349610E+03  d E =-.125789E-44
   1 F= -.93349083E+03 E0= -.93349083E+03  d E =-.989182E-45
   1 F= -.93350103E+03 E0= -.93350103E+03  d E =-.735183E-45
   1 F= -.93349715E+03 E0= -.93349715E+03  d E =-.261591E-45
   1 F= -.93350530E+03 E0= -.93350530E+03  d E =-.677675E-44

       N       E                     dE             d eps       ncg     rms          rms(c)
...
DAV:   2    -0.933664758426E+03    0.27539E+00   -0.11032E+00   840   0.228E+00    0.217E+00
DAV:   3    -0.933508835046E+03    0.15592E+00   -0.26849E-01   870   0.175E+00    0.623E-01
DAV:   4    -0.933507098226E+03    0.17368E-02   -0.13145E-01   885   0.813E-01    0.388E-01
DAV:   5    -0.933505834287E+03    0.12639E-02   -0.16255E-02   885   0.335E-01    0.171E-01
DAV:   6    -0.933505363381E+03    0.47091E-03   -0.15294E-03   885   0.146E-01    0.116E-01
DAV:   7    -0.933505304165E+03    0.59216E-04   -0.11593E-03   780   0.168E-01
   1 F= -.93350530E+03 E0= -.93350530E+03  d E =-.677675E-44

  free  energy   TOTEN  =      -933.50530417 eV
  energy  without entropy=     -933.50530417  energy(sigma->0) =     -933.50530417
```

It has 2 electrons more than the nominal charges would give. It started from PET-MAD's structure, slightly shaken. In 41 steps F fell by 6.34 eV, E0 ended at −933.5053 eV, and the largest force ended at 0.060 eV/Å. Its electrons are even in number, and this run had no unpaired spins. The relaxation and the second sampling of k took 39 min of wall time on 60 CPU cores.

Its atoms are F 1 to 90, Si 91 to 100, Se 101 to 109 and Y 110 to 115. These are the relaxed atoms nearest to the defect, and any others that moved far.

| Atom | From the defect (Å) | Offset x, y, z (Å) | Moved (Å) |
|---|---|---|---|
| Si100 (the defect's) | 0.00 | 0.00 0.00 0.00 |  |
| F7 | 1.54 | 1.11 0.89 −0.59 | 1.40 |
| F1 | 1.55 | 0.35 −0.74 1.32 | 1.92 |
| F19 | 1.57 | −0.52 −1.08 −1.03 | 1.52 |
| F71 | 1.60 | −1.29 0.90 0.30 | 1.04 |
| F62 | 3.16 | 2.16 1.15 1.99 | 0.26 |
| F21 | 3.20 | −0.83 0.98 2.94 | 0.11 |
| F16 | 3.22 | 0.89 −0.41 −3.07 | 0.30 |
| F27 | 3.31 | 1.32 −3.02 0.23 | 1.51 |
| F77 | 3.31 | −0.03 3.31 −0.18 | 0.09 |
| F74 | 3.41 | −2.44 −0.50 2.32 | 0.50 |
| Se107 | 3.45 | −3.25 −0.84 −0.82 | 0.56 |
| Si98 | 3.78 | −2.44 1.14 2.66 | 0.22 |
| F80 | 3.86 | 1.15 2.03 −3.07 | 0.20 |
| Se101 | 3.89 | 3.66 −0.92 −0.92 | 0.47 |
| F87 | 3.91 | −3.12 −2.31 0.46 | 0.46 |
| F28 | 3.93 | 3.37 0.45 −1.98 | 0.48 |
| F17 | 3.95 | −0.80 −3.74 −0.99 | 1.08 |
| F25 | 4.09 | −0.75 −3.73 1.50 | 1.07 |
| F88 | 4.14 | −3.55 0.34 −2.10 | 1.18 |
| F6 | 4.18 | −0.62 −1.91 3.66 | 0.41 |
| F10 | 4.33 | 3.12 −2.13 −2.12 | 0.44 |
| F15 | 4.39 | −1.37 −2.24 −3.52 | 0.39 |
| F33 | 4.45 | −3.58 2.61 −0.37 | 0.35 |

VASP's levels round the last filled one were these, in eV.

```
 k-point     1 :       0.2300   -0.2300    0.2080
  band No.  band energies     occupation
    389      -2.6948      2.00000
    390      -2.6687      2.00000
    391      -2.5896      2.00000
    392      -2.5063      2.00000
    393      -2.2979      2.00000
    394       1.2507      2.00000
    395       2.5864      0.00000
    396       2.7313      0.00000
    397       3.1071      0.00000
    398       3.2399      0.00000
    399       3.3877      0.00000
    400       3.4396      0.00000
```

The mean potential at the atoms differs from the perfect cell's so that −0.099 eV is added to each, and the perfect cell's highest filled level, −2.409 eV, is taken away. The shares are from VASP's projections on the atoms.

| Band | Level (eV) | Filling | Atoms spanned | Largest shares |
|---|---|---|---|---|
| 394 | 3.56 | 1.00 | 1.8 | Se101 72%, F28 13%, F10 11% |
| 395 | 4.90 | 0.00 | 2.6 | Se107 59%, F70 14%, F67 12% |
| 396 | 5.04 | 0.00 | 2.6 | Se102 59%, F27 15%, F17 11% |

VASP's potentials at the atoms were these, in eV.

```
       1 -84.4743       2 -83.7980       3 -84.4015       4 -83.4257       5 -84.6885
       6 -83.7502       7 -84.4085       8 -83.2166       9 -84.8422      10 -83.0569
      11 -82.8190      12 -83.8173      13 -82.7395      14 -83.4655      15 -84.1483
      16 -84.5824      17 -85.2107      18 -82.7413      19 -84.8451      20 -84.1853
      21 -84.5047      22 -83.5511      23 -83.6006      24 -83.7202      25 -83.3889
      26 -83.2696      27 -85.2753      28 -83.0127      29 -83.2428      30 -84.1500
      31 -83.0145      32 -83.8830      33 -84.0021      34 -83.4009      35 -84.6274
      36 -83.7232      37 -84.9383      38 -83.2053      39 -84.8275      40 -84.8170
      41 -83.2383      42 -83.9637      43 -83.1530      44 -83.7022      45 -83.7378
      46 -84.7151      47 -84.7491      48 -82.3915      49 -84.7041      50 -84.1337
      51 -83.6125      52 -83.6203      53 -83.7454      54 -84.5846      55 -82.7429
      56 -83.5570      57 -83.1544      58 -83.8887      59 -83.1411      60 -84.1969
      61 -83.0554      62 -83.3073      63 -83.7981      64 -83.7037      65 -84.8541
      66 -83.7826      67 -85.6352      68 -83.5879      69 -84.6336      70 -85.6481
      71 -85.1407      72 -84.0713      73 -82.8776      74 -84.7316      75 -84.0030
      76 -84.7252      77 -84.7911      78 -82.0849      79 -84.5749      80 -83.8556
      81 -83.6936      82 -83.8350      83 -84.0603      84 -83.6376      85 -82.6515
      86 -84.8578      87 -83.9511      88 -84.6447      89 -83.2307      90 -84.2216
      91 -92.6240      92 -92.5492      93 -92.9068      94 -92.6107      95 -92.8124
      96 -92.7450      97 -92.8111      98 -93.6675      99 -92.8859     100 -93.3106
     101 -62.5039     102 -66.7611     103 -66.3862     104 -66.3469     105 -66.2901
     106 -66.3456     107 -67.0937     108 -66.2125     109 -66.1585     110 -43.4606
     111 -43.6370     112 -43.4347     113 -43.2172     114 -43.1961     115 -43.3960
```

The point-charge model gives +1.460 eV for the images. Beyond 5.28 Å the 71 far atoms' potentials differ from the model's by +0.094 V, with a scatter of 0.270 V. So E_corr = 1.460 − (+2)(0.094) = +1.271 eV.

E_defect − E_perfect = −933.5053 − (−919.8946) = −13.611 eV.

With the second sampling of k the same atoms gave this.

```
   1 F= -.93359346E+03 E0= -.93359346E+03  d E =-.180248E-44
```

There the difference is −933.5935 − (−919.9817) = −13.612 eV. The error bar is √(0.001² + 0.539² + 0.004²), which is rounded to 0.54 eV.

Against the pure elements, with E_F = 0, E_f = −13.611 + (1.271) − (−8.703) + (+2)(−3.197) = −10.03 ± 0.54 eV. It becomes −10.03 − (−10.23) = 0.20 eV when F-rich and −10.03 − (−7.66) = −2.37 eV when F-poor.

##### Its transition levels

Its lowest states cross where E_F = (−12.48 − (−13.61))/1 = 1.13 eV, from +4 to +3 and E_F = (−10.03 − (−12.48))/1 = 2.45 eV, from +3 to +2.

#### The Si-on-Y antisite, on site Y1

##### Charge +1, from the atoms of charge 0

VASP printed this energy after each step of the relaxation, in eV, and then these last iterations.

```
   1 F= -.90046987E+03 E0= -.90046542E+03  d E =-.889604E-02
   1 F= -.90156207E+03 E0= -.90156207E+03  d E =-.901562E+03
   2 F= -.90219981E+03 E0= -.90219981E+03  d E =-.902200E+03
   3 F= -.90270193E+03 E0= -.90270193E+03  d E =-.902702E+03
   4 F= -.90238035E+03 E0= -.90238035E+03  d E =-.902380E+03
   5 F= -.90295702E+03 E0= -.90295702E+03  d E =-.902957E+03
   6 F= -.90298420E+03 E0= -.90298420E+03  d E =-.902984E+03
   7 F= -.90293203E+03 E0= -.90293203E+03  d E =-.902932E+03
   8 F= -.90304794E+03 E0= -.90304794E+03  d E =-.903048E+03
   9 F= -.90303537E+03 E0= -.90303537E+03  d E =-.903035E+03
  10 F= -.90308475E+03 E0= -.90308475E+03  d E =-.903085E+03
  11 F= -.90307900E+03 E0= -.90307900E+03  d E =-.903079E+03
  12 F= -.90310997E+03 E0= -.90310997E+03  d E =-.903110E+03
  13 F= -.90310667E+03 E0= -.90310667E+03  d E =-.903107E+03
  14 F= -.90312651E+03 E0= -.90312651E+03  d E =-.903127E+03
  15 F= -.90312715E+03 E0= -.90312715E+03  d E =-.903127E+03
  16 F= -.90314141E+03 E0= -.90314141E+03  d E =-.903141E+03
  17 F= -.90315023E+03 E0= -.90315023E+03  d E =-.903150E+03
  18 F= -.90316344E+03 E0= -.90316344E+03  d E =-.903163E+03
  19 F= -.90316583E+03 E0= -.90316583E+03  d E =-.903166E+03
  20 F= -.90317431E+03 E0= -.90317431E+03  d E =-.903174E+03
  21 F= -.90317353E+03 E0= -.90317353E+03  d E =-.903174E+03
  22 F= -.90318133E+03 E0= -.90318133E+03  d E =-.903181E+03
  23 F= -.90318110E+03 E0= -.90318110E+03  d E =-.903181E+03
  24 F= -.90318632E+03 E0= -.90318632E+03  d E =-.903186E+03
  25 F= -.90318636E+03 E0= -.90318636E+03  d E =-.903186E+03
  26 F= -.90318972E+03 E0= -.90318972E+03  d E =-.903190E+03
   1 F= -.90318944E+03 E0= -.90318944E+03  d E =-.325248E-44

       N       E                     dE             d eps       ncg     rms          rms(c)
DAV:   1    -0.903189457766E+03   -0.90319E+03   -0.63505E-04   630   0.376E-02    0.157E-02
DAV:   2    -0.903189445295E+03    0.12471E-04   -0.52329E-05   450   0.120E-02    0.152E-02
DAV:   3    -0.903189440744E+03    0.45510E-05   -0.20694E-05   450   0.882E-03    0.123E-02
DAV:   4    -0.903189443433E+03   -0.26886E-05   -0.16002E-05   450   0.107E-02
   1 F= -.90318944E+03 E0= -.90318944E+03  d E =-.325248E-44

  free  energy   TOTEN  =      -903.18944343 eV
  energy  without entropy=     -903.18944343  energy(sigma->0) =     -903.18944343
```

At this charge every ion could keep its nominal one. It started from an earlier relaxed structure of charge 0, whose atoms had ended in other places. In 28 steps F fell by 2.72 eV, E0 ended at −903.1894 eV, and the largest force ended at 0.080 eV/Å. Its electrons are even in number, and this run had no unpaired spins. The relaxation and the second sampling of k took 38 min of wall time on 60 CPU cores.

Its atoms are F 1 to 90, Si 91 to 100, Se 101 to 109 and Y 110 to 114. These are the relaxed atoms nearest to the defect, and any others that moved far.

| Atom | From the defect (Å) | Offset x, y, z (Å) | Moved (Å) |
|---|---|---|---|
| Si94 (the defect's) | 0.00 | 0.00 0.00 0.00 | 0.62 |
| F56 | 1.61 | 1.34 −0.79 −0.39 | 1.25 |
| F43 | 1.66 | 0.01 −0.49 1.59 | 0.73 |
| F18 | 1.69 | −1.25 1.06 0.41 | 0.32 |
| F25 | 1.70 | −0.06 0.78 −1.51 | 0.37 |
| F51 | 1.76 | −1.20 −1.14 −0.58 | 0.88 |
| F22 | 1.89 | 1.17 1.37 0.56 | 0.31 |
| F53 | 2.99 | 0.40 −2.94 0.34 | 0.36 |
| F84 | 3.27 | −2.77 0.47 −1.68 | 0.41 |
| Y110 | 3.33 | −1.75 2.45 −1.43 | 0.15 |
| F6 | 3.34 | −0.02 3.33 −0.18 | 0.13 |
| Si92 | 3.42 | −2.88 −1.22 −1.38 | 0.50 |
| F2 | 3.49 | 1.66 −0.96 −2.92 | 0.81 |
| Si91 | 3.50 | 1.56 3.12 0.37 | 0.16 |
| F26 | 3.62 | −3.51 −0.88 0.14 | 0.36 |
| F35 | 3.83 | −2.17 −2.70 1.63 | 1.13 |
| F11 | 3.87 | −2.19 −1.49 −2.83 | 0.80 |
| F60 | 3.92 | 2.82 −0.53 2.68 | 0.61 |
| Si96 | 4.18 | 3.17 −1.27 −2.41 | 0.61 |
| F14 | 4.25 | −2.95 −2.87 −1.07 | 0.59 |
| F8 | 4.28 | 3.14 2.80 0.82 | 0.31 |
| F44 | 4.29 | 2.72 −2.77 −1.84 | 0.37 |
| F46 | 4.33 | 0.46 −0.10 4.31 | 0.41 |
| F17 | 4.46 | −0.19 0.72 −4.40 | 0.35 |

VASP's levels round the last filled one were these, in eV.

```
 k-point     1 :       0.2300   -0.2300    0.2080
  band No.  band energies     occupation
    384      -2.7918      2.00000
    385      -2.7416      2.00000
    386      -2.5108      2.00000
    387      -2.3679      2.00000
    388      -2.2419      2.00000
    389      -2.1776      2.00000
    390       2.3885      0.00000
    391       2.8015      0.00000
    392       2.8294      0.00000
    393       2.8860      0.00000
    394       2.9950      0.00000
    395       3.1642      0.00000
```

The mean potential at the atoms differs from the perfect cell's so that +0.078 eV is added to each, and the perfect cell's highest filled level, −2.409 eV, is taken away. The shares are from VASP's projections on the atoms.

| Band | Level (eV) | Filling | Atoms spanned | Largest shares |
|---|---|---|---|---|
| 387 | 0.12 | 1.00 | 9.2 | F61 16%, Se108 15%, F85 15% |
| 388 | 0.24 | 1.00 | 3.8 | F53 48%, F38 13%, F36 6% |
| 389 | 0.31 | 1.00 | 3.8 | F53 47%, F59 17%, F73 7% |
| 390 | 4.87 | 0.00 | 2.3 | Se103 62%, F9 18%, F20 9% |
| 391 | 5.29 | 0.00 | 2.9 | Se104 56%, F37 13%, F40 11% |
| 392 | 5.32 | 0.00 | 3.4 | Se103 51%, F46 12%, F20 8% |

VASP's potentials at the atoms were these, in eV.

```
       1 -83.2612       2 -83.2255       3 -84.3483       4 -84.0519       5 -85.0245
       6 -84.1821       7 -85.1959       8 -83.6033       9 -85.9522      10 -85.2306
      11 -83.4359      12 -83.9442      13 -83.2072      14 -84.0568      15 -84.3821
      16 -84.9213      17 -85.0979      18 -83.9284      19 -85.1536      20 -85.7722
      21 -83.8508      22 -84.8320      23 -84.2350      24 -84.3360      25 -84.1544
      26 -83.7905      27 -83.5032      28 -84.3677      29 -84.0122      30 -84.3101
      31 -83.1157      32 -83.4963      33 -83.9996      34 -83.1875      35 -83.8683
      36 -83.5072      37 -85.2167      38 -83.0856      39 -84.8281      40 -85.2328
      41 -83.9235      42 -84.0762      43 -83.8282      44 -84.0138      45 -83.9209
      46 -85.7916      47 -84.7842      48 -82.2911      49 -84.7847      50 -84.0389
      51 -84.8946      52 -83.4024      53 -82.0272      54 -83.9832      55 -82.9591
      56 -83.2002      57 -83.4915      58 -84.2208      59 -83.0744      60 -84.6907
      61 -83.0431      62 -83.8493      63 -83.9449      64 -83.6661      65 -84.5973
      66 -83.8920      67 -85.1907      68 -83.5829      69 -85.0474      70 -85.0301
      71 -83.4452      72 -84.3758      73 -82.8174      74 -84.1730      75 -84.1917
      76 -84.5244      77 -84.7139      78 -82.2239      79 -84.6214      80 -84.1842
      81 -84.0508      82 -83.9131      83 -84.0359      84 -84.3250      85 -82.9180
      86 -83.4337      87 -83.2851      88 -84.4285      89 -83.3564      90 -84.6731
      91 -93.3034      92 -93.2835      93 -93.2543      94 -93.3621      95 -92.1333
      96 -93.1364      97 -92.6560      98 -92.8677      99 -92.8838     100 -93.0340
     101 -66.7038     102 -66.6808     103 -67.5875     104 -66.7166     105 -66.3345
     106 -66.2535     107 -66.6818     108 -66.2440     109 -66.5533     110 -43.7846
     111 -43.2825     112 -43.6297     113 -43.4701     114 -43.5877
```

The point-charge model gives +0.365 eV for the images. Beyond 5.28 Å the 62 far atoms' potentials differ from the model's by +0.134 V, with a scatter of 0.195 V. So E_corr = 0.365 − (+1)(0.134) = +0.231 eV.

E_defect − E_perfect = −903.1894 − (−919.8946) = 16.705 eV.

With the second sampling of k the same atoms gave this.

```
   1 F= -.90327697E+03 E0= -.90327697E+03  d E =-.164834E-11
```

There the difference is −903.2770 − (−919.9817) = 16.705 eV. The error bar is √(0.000² + 0.195² + 0.002²), which is rounded to 0.20 eV.

Against the pure elements, with E_F = 0, E_f = 16.705 + (0.231) + (−20.041) − (−8.703) + (+1)(−3.197) = 2.40 ± 0.20 eV. It becomes 2.40 + (−13.76) − (−10.23) = −1.13 eV when F-rich and 2.40 + (−11.83) − (−7.66) = −1.77 eV when F-poor.

##### Charge +1, another start

VASP printed this energy after each step of the relaxation, in eV, and then these last iterations.

```
   1 F= -.89457031E+03 E0= -.89457027E+03  d E =-.851095E-04
   1 F= -.89824154E+03 E0= -.89824154E+03  d E =-.898242E+03
   2 F= -.90016544E+03 E0= -.90016544E+03  d E =-.900165E+03
   3 F= -.90050559E+03 E0= -.90050559E+03  d E =-.900506E+03
   4 F= -.90054094E+03 E0= -.90054094E+03  d E =-.900541E+03
   5 F= -.90053895E+03 E0= -.90053895E+03  d E =-.900539E+03
   6 F= -.90095280E+03 E0= -.90095280E+03  d E =-.900953E+03
   7 F= -.90123136E+03 E0= -.90123136E+03  d E =-.901231E+03
   8 F= -.90143763E+03 E0= -.90143763E+03  d E =-.901438E+03
   9 F= -.90155263E+03 E0= -.90155263E+03  d E =-.901553E+03
  10 F= -.90172534E+03 E0= -.90172534E+03  d E =-.901725E+03
  11 F= -.90184923E+03 E0= -.90184923E+03  d E =-.901849E+03
  12 F= -.90183693E+03 E0= -.90183693E+03  d E =-.901837E+03
  13 F= -.90209213E+03 E0= -.90209213E+03  d E =-.902092E+03
  14 F= -.90210724E+03 E0= -.90210724E+03  d E =-.902107E+03
  15 F= -.90220534E+03 E0= -.90220534E+03  d E =-.902205E+03
  16 F= -.90220127E+03 E0= -.90220127E+03  d E =-.902201E+03
  17 F= -.90237778E+03 E0= -.90237778E+03  d E =-.902378E+03
  18 F= -.90254936E+03 E0= -.90254936E+03  d E =-.902549E+03
  19 F= -.90259017E+03 E0= -.90259017E+03  d E =-.902590E+03
  20 F= -.90288813E+03 E0= -.90288813E+03  d E =-.902888E+03
  21 F= -.90285905E+03 E0= -.90285905E+03  d E =-.902859E+03
  22 F= -.90293657E+03 E0= -.90293657E+03  d E =-.902937E+03
  23 F= -.90301214E+03 E0= -.90301214E+03  d E =-.903012E+03
  24 F= -.90303034E+03 E0= -.90303034E+03  d E =-.903030E+03
  25 F= -.90305894E+03 E0= -.90305894E+03  d E =-.903059E+03
  26 F= -.90307453E+03 E0= -.90307453E+03  d E =-.903075E+03
  27 F= -.90309064E+03 E0= -.90309064E+03  d E =-.903091E+03
  28 F= -.90309395E+03 E0= -.90309395E+03  d E =-.903094E+03
  29 F= -.90311045E+03 E0= -.90311045E+03  d E =-.903110E+03
  30 F= -.90311284E+03 E0= -.90311284E+03  d E =-.903113E+03
  31 F= -.90312073E+03 E0= -.90312073E+03  d E =-.903121E+03
  32 F= -.90312119E+03 E0= -.90312119E+03  d E =-.903121E+03
  33 F= -.90312528E+03 E0= -.90312528E+03  d E =-.903125E+03
  34 F= -.90312527E+03 E0= -.90312527E+03  d E =-.903125E+03
  35 F= -.90312772E+03 E0= -.90312772E+03  d E =-.903128E+03
  36 F= -.90312861E+03 E0= -.90312861E+03  d E =-.903129E+03
  37 F= -.90313102E+03 E0= -.90313102E+03  d E =-.903131E+03
   1 F= -.90313177E+03 E0= -.90313177E+03  d E =-.141841E-13

       N       E                     dE             d eps       ncg     rms          rms(c)
...
DAV:   4    -0.903140049450E+03    0.74774E-03   -0.39651E-01   855   0.139E+00    0.753E-01
DAV:   5    -0.903134334183E+03    0.57153E-02   -0.60106E-02   840   0.629E-01    0.264E-01
DAV:   6    -0.903133438626E+03    0.89556E-03   -0.48302E-03   915   0.236E-01    0.192E-01
DAV:   7    -0.903131802848E+03    0.16358E-02   -0.28533E-03   945   0.262E-01    0.629E-02
DAV:   8    -0.903131542418E+03    0.26043E-03   -0.26023E-03   870   0.203E-01    0.785E-02
DAV:   9    -0.903131765138E+03   -0.22272E-03   -0.12709E-03   795   0.906E-02
   1 F= -.90313177E+03 E0= -.90313177E+03  d E =-.141841E-13

  free  energy   TOTEN  =      -903.13176514 eV
  energy  without entropy=     -903.13176514  energy(sigma->0) =     -903.13176514
```

At this charge every ion could keep its nominal one. It started from the perfect crystal's positions, slightly shaken. In 39 steps F fell by 8.56 eV, E0 ended at −903.1318 eV, and the largest force ended at 0.088 eV/Å. Its electrons are even in number, and this run had no unpaired spins. The relaxation and the second sampling of k took 26 min of wall time on 60 CPU cores.

Its atoms are F 1 to 90, Si 91 to 100, Se 101 to 109 and Y 110 to 114. These are the relaxed atoms nearest to the defect, and any others that moved far.

| Atom | From the defect (Å) | Offset x, y, z (Å) | Moved (Å) |
|---|---|---|---|
| Si94 (the defect's) | 0.00 | 0.00 0.00 0.00 | 0.71 |
| F25 | 1.58 | 0.78 0.86 −1.07 | 1.24 |
| F43 | 1.60 | 0.60 0.11 1.48 | 0.72 |
| F18 | 1.68 | −1.10 1.23 0.30 | 0.45 |
| F53 | 1.70 | 0.72 −1.53 −0.18 | 0.51 |
| F51 | 1.74 | −1.18 −0.67 −1.08 | 0.33 |
| F35 | 2.48 | −1.56 −1.33 1.40 | 0.55 |
| F22 | 3.14 | 1.99 2.27 0.84 | 0.53 |
| F56 | 3.20 | 3.13 −0.11 −0.64 | 0.45 |
| F84 | 3.37 | −2.50 1.20 −1.92 | 0.16 |
| F26 | 3.38 | −3.37 −0.16 −0.17 | 0.21 |
| Si92 | 3.40 | −2.87 −0.47 −1.76 | 0.18 |
| F36 | 3.50 | −0.92 −3.37 −0.30 | 0.13 |
| F2 | 3.56 | 2.12 −0.17 −2.85 | 0.76 |
| Si97 | 3.71 | −2.01 −1.14 2.90 | 0.33 |
| F9 | 3.73 | −0.06 2.57 2.70 | 0.40 |
| F6 | 3.82 | 0.37 3.80 −0.04 | 0.31 |
| F1 | 3.99 | 0.14 2.92 −2.71 | 1.00 |
| F38 | 4.15 | 2.34 −3.41 0.37 | 0.41 |
| Si96 | 4.25 | 3.64 −0.46 −2.16 | 0.38 |
| Se103 | 4.32 | 1.54 2.44 3.22 | 0.45 |
| F44 | 4.35 | 3.28 −2.11 −1.92 | 0.34 |
| F4 | 4.35 | 2.44 3.38 −1.25 | 0.30 |
| F17 | 4.42 | 0.26 0.94 −4.31 | 0.87 |

VASP's levels round the last filled one were these, in eV.

```
 k-point     1 :       0.2300   -0.2300    0.2080
  band No.  band energies     occupation
    384      -2.7113      2.00000
    385      -2.6439      2.00000
    386      -2.4366      2.00000
    387      -2.3591      2.00000
    388      -2.2903      2.00000
    389      -2.2168      2.00000
    390       2.5119      0.00000
    391       2.9957      0.00000
    392       3.0924      0.00000
    393       3.1253      0.00000
    394       3.1537      0.00000
    395       3.1820      0.00000
```

The mean potential at the atoms differs from the perfect cell's so that +0.068 eV is added to each, and the perfect cell's highest filled level, −2.409 eV, is taken away. The shares are from VASP's projections on the atoms.

| Band | Level (eV) | Filling | Atoms spanned | Largest shares |
|---|---|---|---|---|
| 387 | 0.12 | 1.00 | 13.9 | F56 12%, F31 12%, Se105 10% |
| 388 | 0.19 | 1.00 | 7.9 | F56 31%, F44 9%, F41 7% |
| 389 | 0.26 | 1.00 | 2.8 | F56 54%, F2 21%, F81 10% |
| 390 | 4.99 | 0.00 | 2.3 | Se103 62%, F9 16%, F20 11% |

VASP's potentials at the atoms were these, in eV.

```
       1 -83.0723       2 -82.9287       3 -84.4331       4 -83.6767       5 -85.1278
       6 -83.8978       7 -85.1177       8 -83.2460       9 -85.6931      10 -85.0950
      11 -83.6046      12 -84.4429      13 -83.2029      14 -84.1072      15 -84.4195
      16 -85.0087      17 -84.9384      18 -84.1401      19 -84.7978      20 -85.4968
      21 -84.0753      22 -83.2653      23 -83.7683      24 -83.5369      25 -83.8749
      26 -84.0070      27 -83.3703      28 -84.1431      29 -83.9855      30 -84.7370
      31 -82.8961      32 -83.5068      33 -83.9060      34 -83.7679      35 -84.9650
      36 -84.0856      37 -85.0146      38 -83.6693      39 -85.1539      40 -84.7523
      41 -82.8351      42 -84.1648      43 -83.8523      44 -83.4579      45 -84.3827
      46 -85.1826      47 -84.6301      48 -82.2841      49 -84.6599      50 -84.1971
      51 -85.4759      52 -83.9644      53 -84.6449      54 -83.7454      55 -82.7073
      56 -82.0491      57 -83.0694      58 -84.1861      59 -83.4244      60 -84.5240
      61 -83.1044      62 -83.8244      63 -83.7918      64 -83.8167      65 -84.8437
      66 -83.7532      67 -85.1064      68 -83.7062      69 -85.1555      70 -85.0104
      71 -83.5169      72 -84.4258      73 -83.2187      74 -83.9703      75 -84.2026
      76 -85.0317      77 -84.7362      78 -82.1629      79 -84.7346      80 -84.3430
      81 -83.3730      82 -83.9056      83 -83.8683      84 -84.3829      85 -82.7922
      86 -83.6558      87 -83.3477      88 -84.3585      89 -83.4745      90 -84.8067
      91 -92.8398      92 -93.3513      93 -93.3441      94 -93.6145      95 -93.1282
      96 -92.1686      97 -93.2840      98 -92.9211      99 -92.9335     100 -93.0803
     101 -66.5785     102 -66.5305     103 -67.2552     104 -66.4534     105 -66.2059
     106 -66.6104     107 -66.6433     108 -66.2474     109 -66.6411     110 -44.0331
     111 -43.3398     112 -43.4198     113 -43.4863     114 -43.5104
```

The point-charge model gives +0.365 eV for the images. Beyond 5.28 Å the 66 far atoms' potentials differ from the model's by +0.126 V, with a scatter of 0.214 V. So E_corr = 0.365 − (+1)(0.126) = +0.239 eV.

E_defect − E_perfect = −903.1318 − (−919.8946) = 16.763 eV.

With the second sampling of k the same atoms gave this.

```
   1 F= -.90321987E+03 E0= -.90321987E+03  d E =-.191018E-16
```

There the difference is −903.2199 − (−919.9817) = 16.762 eV. The error bar is √(0.001² + 0.214² + 0.004²), which is rounded to 0.22 eV.

Against the pure elements, with E_F = 0, E_f = 16.763 + (0.239) + (−20.041) − (−8.703) + (+1)(−3.197) = 2.47 ± 0.22 eV. It becomes 2.47 + (−13.76) − (−10.23) = −1.06 eV when F-rich and 2.47 + (−11.83) − (−7.66) = −1.71 eV when F-poor. The first start shown for this charge has a formation energy lower by 0.065 eV, and that one counts.

##### Charge 0

VASP printed this energy after each step of the relaxation, in eV, and then these last iterations.

```
   1 F= -.89975212E+03 E0= -.89974646E+03  d E =-.113176E-01  mag=     0.3026
   1 F= -.90049491E+03 E0= -.90049054E+03  d E =-.900495E+03  mag=     0.5790
   2 F= -.90050548E+03 E0= -.90050074E+03  d E =-.900505E+03  mag=     0.4776
   3 F= -.90064483E+03 E0= -.90064252E+03  d E =-.900645E+03  mag=     0.8182
   4 F= -.90049091E+03 E0= -.90048804E+03  d E =-.900491E+03  mag=     0.7554
   5 F= -.90079576E+03 E0= -.90079339E+03  d E =-.900796E+03  mag=     0.8124
   6 F= -.90059597E+03 E0= -.90059307E+03  d E =-.900596E+03  mag=     0.7503
   7 F= -.90085046E+03 E0= -.90084819E+03  d E =-.900850E+03  mag=     0.8219
   8 F= -.90087680E+03 E0= -.90087680E+03  d E =-.900877E+03  mag=     1.0000
   9 F= -.90105223E+03 E0= -.90105223E+03  d E =-.901052E+03  mag=     1.0000
  10 F= -.90119792E+03 E0= -.90119792E+03  d E =-.901198E+03  mag=     1.0000
  11 F= -.90130450E+03 E0= -.90130450E+03  d E =-.901305E+03  mag=     1.0000
  12 F= -.90150886E+03 E0= -.90150886E+03  d E =-.901509E+03  mag=     1.0000
  13 F= -.90151768E+03 E0= -.90151768E+03  d E =-.901518E+03  mag=     1.0000
  14 F= -.90161501E+03 E0= -.90161501E+03  d E =-.901615E+03  mag=     1.0000
  15 F= -.90161139E+03 E0= -.90161139E+03  d E =-.901611E+03  mag=     1.0000
  16 F= -.90166906E+03 E0= -.90166906E+03  d E =-.901669E+03  mag=     1.0000
  17 F= -.90166259E+03 E0= -.90166259E+03  d E =-.901663E+03  mag=     1.0000
  18 F= -.90170316E+03 E0= -.90170316E+03  d E =-.901703E+03  mag=     1.0000
  19 F= -.90170562E+03 E0= -.90170562E+03  d E =-.901706E+03  mag=     1.0000
  20 F= -.90173376E+03 E0= -.90173376E+03  d E =-.901734E+03  mag=     1.0000
  21 F= -.90173101E+03 E0= -.90173101E+03  d E =-.901731E+03  mag=     1.0000
  22 F= -.90174947E+03 E0= -.90174947E+03  d E =-.901749E+03  mag=     1.0000
  23 F= -.90175367E+03 E0= -.90175367E+03  d E =-.901754E+03  mag=     1.0000
  24 F= -.90176711E+03 E0= -.90176711E+03  d E =-.901767E+03  mag=     1.0000
  25 F= -.90177535E+03 E0= -.90177535E+03  d E =-.901775E+03  mag=     1.0000
  26 F= -.90179019E+03 E0= -.90179019E+03  d E =-.901790E+03  mag=     1.0000
  27 F= -.90179703E+03 E0= -.90179703E+03  d E =-.901797E+03  mag=     1.0000
  28 F= -.90180478E+03 E0= -.90180478E+03  d E =-.901805E+03  mag=     1.0000
  29 F= -.90181174E+03 E0= -.90181174E+03  d E =-.901812E+03  mag=     1.0000
  30 F= -.90182413E+03 E0= -.90182413E+03  d E =-.901824E+03  mag=     1.0000
  31 F= -.90183530E+03 E0= -.90183530E+03  d E =-.901835E+03  mag=     1.0000
  32 F= -.90184033E+03 E0= -.90184033E+03  d E =-.901840E+03  mag=     1.0000
  33 F= -.90184118E+03 E0= -.90184118E+03  d E =-.901841E+03  mag=     1.0000
  34 F= -.90184940E+03 E0= -.90184940E+03  d E =-.901849E+03  mag=     1.0000
  35 F= -.90185928E+03 E0= -.90185928E+03  d E =-.901859E+03  mag=     1.0000
  36 F= -.90186697E+03 E0= -.90186697E+03  d E =-.901867E+03  mag=     1.0000
  37 F= -.90187100E+03 E0= -.90187100E+03  d E =-.901871E+03  mag=     1.0000
  38 F= -.90187536E+03 E0= -.90187536E+03  d E =-.901875E+03  mag=     1.0000
  39 F= -.90187768E+03 E0= -.90187768E+03  d E =-.901878E+03  mag=     1.0000
  40 F= -.90188240E+03 E0= -.90188240E+03  d E =-.901882E+03  mag=     1.0000
  41 F= -.90188522E+03 E0= -.90188522E+03  d E =-.901885E+03  mag=     1.0000
   1 F= -.90188535E+03 E0= -.90188535E+03  d E =-.572031E-13  mag=     1.0000
   1 F= -.90188535E+03 E0= -.90188535E+03  d E =-.654694E-25  mag=     1.0000
   1 F= -.90187894E+03 E0= -.90187894E+03  d E =-.901879E+03  mag=     1.0000
   2 F= -.90189121E+03 E0= -.90189121E+03  d E =-.901891E+03  mag=     1.0000
   3 F= -.90188961E+03 E0= -.90188961E+03  d E =-.901890E+03  mag=     1.0000
   4 F= -.90189332E+03 E0= -.90189332E+03  d E =-.901893E+03  mag=     1.0000
   5 F= -.90189369E+03 E0= -.90189369E+03  d E =-.901894E+03  mag=     1.0000
   6 F= -.90189529E+03 E0= -.90189529E+03  d E =-.901895E+03  mag=     1.0000
   1 F= -.90189473E+03 E0= -.90189473E+03  d E =-.866023E-15  mag=     1.0000
   1 F= -.90189612E+03 E0= -.90189612E+03  d E =-.103439E-16  mag=     1.0000
   1 F= -.90189854E+03 E0= -.90189854E+03  d E =-.487870E-19  mag=     1.0000
   1 F= -.90190086E+03 E0= -.90190086E+03  d E =-.720430E-26  mag=     1.0000
   1 F= -.90190371E+03 E0= -.90190371E+03  d E =-.301164E-19  mag=     1.0000
   1 F= -.90190492E+03 E0= -.90190492E+03  d E =-.834362E-21  mag=     1.0000

       N       E                     dE             d eps       ncg     rms          rms(c)
DAV:   1    -0.901904906612E+03   -0.90190E+03   -0.59351E-04  1260   0.410E-02    0.145E-02
DAV:   2    -0.901904920507E+03   -0.13895E-04   -0.51581E-05   900   0.117E-02    0.141E-02
DAV:   3    -0.901904922431E+03   -0.19236E-05   -0.20132E-05   900   0.646E-03    0.141E-02
DAV:   4    -0.901904923872E+03   -0.14413E-05   -0.10371E-05   900   0.470E-03
   1 F= -.90190492E+03 E0= -.90190492E+03  d E =-.834362E-21  mag=     1.0000

  free  energy   TOTEN  =      -901.90492387 eV
  energy  without entropy=     -901.90492387  energy(sigma->0) =     -901.90492387
```

It has 1 electron more than the nominal charges would give. It started from PET-MAD's structure, with the bonds round one or two ions bent to hold the extra charge, slightly shaken. In 56 steps F fell by 2.15 eV, E0 ended at −901.9049 eV, and the largest force ended at 0.105 eV/Å. The cell's moment is 1.00 μB. The last 13 of those steps, a run of their own, and the second sampling of k took 29 min of wall time on 60 CPU cores.

Its atoms are F 1 to 90, Si 91 to 100, Se 101 to 109 and Y 110 to 114. These are the relaxed atoms nearest to the defect, and any others that moved far or hold much spin, with the moments that VASP found in their spheres.

| Atom | From the defect (Å) | Offset x, y, z (Å) | Moved (Å) | Moment (μB) |
|---|---|---|---|---|
| Si94 (the defect's) | 0.00 | 0.00 0.00 0.00 | 0.67 | 0.00 |
| F43 | 1.60 | −0.14 −0.72 1.42 | 0.88 | 0.00 |
| F56 | 1.62 | 1.37 −0.75 −0.45 | 1.18 | 0.00 |
| F18 | 1.69 | −1.35 0.98 0.32 | 0.29 | 0.00 |
| F25 | 1.72 | −0.04 0.79 −1.53 | 0.46 | 0.00 |
| F22 | 1.83 | 1.04 1.35 0.66 | 0.52 | 0.00 |
| F51 | 1.89 | −1.22 −1.18 −0.83 | 0.78 | 0.00 |
| F53 | 3.03 | 0.38 −3.01 0.09 | 0.26 | 0.00 |
| F6 | 3.30 | −0.08 3.28 −0.26 | 0.14 | 0.00 |
| Y110 | 3.33 | −1.76 2.39 −1.50 | 0.13 | 0.00 |
| F84 | 3.37 | −2.77 0.43 −1.87 | 0.36 | 0.00 |
| Si91 | 3.43 | 1.50 3.07 0.34 | 0.23 | 0.00 |
| F4 | 3.44 | 1.97 2.55 −1.22 | 0.36 | 0.00 |
| Si92 | 3.47 | −2.84 −1.26 −1.54 | 0.50 | 0.00 |
| F2 | 3.51 | 1.55 −1.06 −2.96 | 0.73 | 0.00 |
| F26 | 3.62 | −3.50 −0.92 −0.03 | 0.32 | 0.00 |
| F9 | 3.78 | −0.86 1.58 3.32 | 0.44 | 0.06 |
| F60 | 3.84 | 2.90 −0.36 2.48 | 0.56 | 0.00 |
| F35 | 3.84 | −2.21 −2.77 1.48 | 1.13 | 0.00 |
| F29 | 4.05 | 1.06 3.45 1.86 | 0.30 | 0.01 |
| F11 | 4.06 | −2.22 −1.53 −3.04 | 0.75 | 0.00 |
| Si96 | 4.19 | 3.08 −1.35 −2.50 | 0.58 | 0.00 |
| F8 | 4.22 | 3.10 2.77 0.73 | 0.31 | 0.00 |
| F46 | 4.31 | 0.51 −0.19 4.28 | 0.31 | 0.10 |
| Se103 | 4.58 | 0.60 1.62 4.24 | 1.27 | 0.47 |

VASP's levels round the last filled one were these, in eV.

```
 spin component 1
 k-point     1 :       0.2300   -0.2300    0.2080
  band No.  band energies     occupation
    385      -2.6363      1.00000
    386      -2.5477      1.00000
    387      -2.3702      1.00000
    388      -2.3559      1.00000
    389      -2.2907      1.00000
    390      -0.0467      1.00000
    391       2.7147      0.00000
    392       2.7627      0.00000
    393       2.8700      0.00000
    394       3.0693      0.00000
    395       3.0925      0.00000
    396       3.2226      0.00000
 spin component 2
 k-point     1 :       0.2300   -0.2300    0.2080
  band No.  band energies     occupation
    384      -2.7043      1.00000
    385      -2.6345      1.00000
    386      -2.5475      1.00000
    387      -2.3567      1.00000
    388      -2.2908      1.00000
    389      -2.0580      1.00000
    390       1.7623      0.00000
    391       2.7190      0.00000
    392       2.7634      0.00000
    393       2.8702      0.00000
    394       3.0700      0.00000
    395       3.0949      0.00000
```

The mean potential at the atoms differs from the perfect cell's so that +0.035 eV is added to each, and the perfect cell's highest filled level, −2.409 eV, is taken away. The shares are from VASP's projections on the atoms.

| Spin | Band | Level (eV) | Filling | Atoms spanned | Largest shares |
|---|---|---|---|---|---|
| up | 389 | 0.15 | 1.00 | 3.3 | F53 52%, F59 12%, F34 5% |
| up | 390 | 2.40 | 1.00 | 2.7 | Se103 56%, F46 17%, F20 16% |
| up | 391 | 5.16 | 0.00 | 2.9 | Se104 56%, F37 14%, F40 10% |
| up | 392 | 5.21 | 0.00 | 4 | Se101 47%, F7 11%, F10 9% |
| up | 393 | 5.31 | 0.00 | 5.9 | Se107 35%, Se102 16%, F67 10% |
| down | 388 | 0.15 | 1.00 | 3.3 | F53 53%, F59 12%, F34 5% |
| down | 389 | 0.39 | 1.00 | 3.2 | F46 38%, F20 36%, Se103 21% |
| down | 390 | 4.21 | 0.00 | 2.2 | Se103 64%, F46 13%, F20 13% |
| down | 391 | 5.16 | 0.00 | 3 | Se104 55%, F37 14%, F40 10% |
| down | 392 | 5.21 | 0.00 | 4.1 | Se101 46%, F7 11%, F10 9% |
| down | 393 | 5.31 | 0.00 | 5.9 | Se107 35%, Se102 16%, F67 10% |

E_defect − E_perfect = −901.9049 − (−919.8946) = 17.990 eV.

With the second sampling of k the same atoms gave this.

```
   1 F= -.90199278E+03 E0= -.90199278E+03  d E =-.141587E-14  mag=     1.0000
```

There the difference is −901.9928 − (−919.9817) = 17.989 eV. The error bar is √(0.001² + 0.006²), which is rounded to 0.01 eV.

Against the pure elements, with E_F = 0, E_f = 17.990 + (−20.041) − (−8.703) = 6.65 ± 0.01 eV. It becomes 6.65 + (−13.76) − (−10.23) = 3.12 eV when F-rich and 6.65 + (−11.83) − (−7.66) = 2.48 eV when F-poor.

##### Charge 0, another start, from the atoms of charge +1

VASP printed this energy after each step of the relaxation, in eV, and then these last iterations.

```
   1 F= -.90015378E+03 E0= -.90014751E+03  d E =-.125363E-01  mag=    -0.1198
   1 F= -.89991074E+03 E0= -.89990620E+03  d E =-.899911E+03  mag=     0.4911
   2 F= -.90060682E+03 E0= -.90060228E+03  d E =-.900607E+03  mag=     0.4896
   3 F= -.90058752E+03 E0= -.90058449E+03  d E =-.900588E+03  mag=     0.7349
   4 F= -.90064291E+03 E0= -.90063929E+03  d E =-.900643E+03  mag=     0.6534
   5 F= -.90050700E+03 E0= -.90050409E+03  d E =-.900507E+03  mag=     0.7498
   6 F= -.90075363E+03 E0= -.90075123E+03  d E =-.900754E+03  mag=     0.8095
   7 F= -.90060811E+03 E0= -.90060811E+03  d E =-.900608E+03  mag=     1.0000
   8 F= -.90081583E+03 E0= -.90081438E+03  d E =-.900816E+03  mag=     1.0000
   9 F= -.90084161E+03 E0= -.90084161E+03  d E =-.900842E+03  mag=     1.0000
  10 F= -.90088569E+03 E0= -.90088569E+03  d E =-.900886E+03  mag=     1.0000
  11 F= -.90089926E+03 E0= -.90089926E+03  d E =-.900899E+03  mag=     1.0000
  12 F= -.90092863E+03 E0= -.90092863E+03  d E =-.900929E+03  mag=     1.0000
  13 F= -.90094025E+03 E0= -.90094025E+03  d E =-.900940E+03  mag=     1.0000
  14 F= -.90095791E+03 E0= -.90095791E+03  d E =-.900958E+03  mag=     1.0000
  15 F= -.90097437E+03 E0= -.90097437E+03  d E =-.900974E+03  mag=     1.0000
  16 F= -.90100395E+03 E0= -.90100395E+03  d E =-.901004E+03  mag=     1.0000
  17 F= -.90103200E+03 E0= -.90103200E+03  d E =-.901032E+03  mag=     1.0000
  18 F= -.90107340E+03 E0= -.90107340E+03  d E =-.901073E+03  mag=     1.0000
  19 F= -.90107359E+03 E0= -.90107359E+03  d E =-.901074E+03  mag=     1.0000
  20 F= -.90115907E+03 E0= -.90115907E+03  d E =-.901159E+03  mag=     1.0000
  21 F= -.90120460E+03 E0= -.90120460E+03  d E =-.901205E+03  mag=     1.0000
  22 F= -.90132499E+03 E0= -.90132499E+03  d E =-.901325E+03  mag=     1.0000
  23 F= -.90131039E+03 E0= -.90131039E+03  d E =-.901310E+03  mag=     1.0000
  24 F= -.90138623E+03 E0= -.90138623E+03  d E =-.901386E+03  mag=     1.0000
  25 F= -.90139377E+03 E0= -.90139377E+03  d E =-.901394E+03  mag=     1.0000
  26 F= -.90144550E+03 E0= -.90144550E+03  d E =-.901446E+03  mag=     1.0000
  27 F= -.90145584E+03 E0= -.90145584E+03  d E =-.901456E+03  mag=     1.0000
  28 F= -.90147849E+03 E0= -.90147849E+03  d E =-.901478E+03  mag=     1.0000
  29 F= -.90148357E+03 E0= -.90148357E+03  d E =-.901484E+03  mag=     1.0000
  30 F= -.90150175E+03 E0= -.90150175E+03  d E =-.901502E+03  mag=     1.0000
  31 F= -.90150747E+03 E0= -.90150747E+03  d E =-.901507E+03  mag=     1.0000
  32 F= -.90151679E+03 E0= -.90151679E+03  d E =-.901517E+03  mag=     1.0000
  33 F= -.90152257E+03 E0= -.90152257E+03  d E =-.901523E+03  mag=     1.0000
  34 F= -.90152421E+03 E0= -.90152421E+03  d E =-.901524E+03  mag=     1.0000
  35 F= -.90152826E+03 E0= -.90152826E+03  d E =-.901528E+03  mag=     1.0000
  36 F= -.90153438E+03 E0= -.90153438E+03  d E =-.901534E+03  mag=     1.0000
  37 F= -.90153711E+03 E0= -.90153711E+03  d E =-.901537E+03  mag=     1.0000
  38 F= -.90153920E+03 E0= -.90153920E+03  d E =-.901539E+03  mag=     1.0000
   1 F= -.90154067E+03 E0= -.90154067E+03  d E =-.336671E-61  mag=     1.0000

       N       E                     dE             d eps       ncg     rms          rms(c)
DAV:   1    -0.901540686551E+03   -0.90154E+03   -0.85760E-04  1305   0.463E-02    0.174E-02
DAV:   2    -0.901540666875E+03    0.19676E-04   -0.61759E-05   915   0.131E-02    0.177E-02
DAV:   3    -0.901540669550E+03   -0.26753E-05   -0.23012E-05   900   0.680E-03    0.185E-02
DAV:   4    -0.901540667379E+03    0.21709E-05   -0.11826E-05   900   0.483E-03
   1 F= -.90154067E+03 E0= -.90154067E+03  d E =-.336671E-61  mag=     1.0000

  free  energy   TOTEN  =      -901.54066738 eV
  energy  without entropy=     -901.54066738  energy(sigma->0) =     -901.54066738
```

It has 1 electron more than the nominal charges would give. It started from an earlier relaxed structure of charge +1, whose atoms had ended in other places. In 40 steps F fell by 1.39 eV, E0 ended at −901.5407 eV, and the largest force ended at 0.064 eV/Å. The cell's moment is 1.00 μB. The relaxation and the second sampling of k took 133 min of wall time on 60 CPU cores.

Its atoms are F 1 to 90, Si 91 to 100, Se 101 to 109 and Y 110 to 114. These are the relaxed atoms nearest to the defect, and any others that moved far or hold much spin, with the moments that VASP found in their spheres.

| Atom | From the defect (Å) | Offset x, y, z (Å) | Moved (Å) | Moment (μB) |
|---|---|---|---|---|
| Si94 (the defect's) | 0.00 | 0.00 0.00 0.00 | 0.70 | 0.00 |
| F25 | 1.57 | 0.86 0.81 −1.03 | 1.35 | 0.00 |
| F43 | 1.58 | 0.40 −0.04 1.53 | 0.87 | 0.00 |
| F18 | 1.69 | −1.07 1.29 0.23 | 0.38 | 0.00 |
| F51 | 1.71 | −1.18 −0.67 −1.05 | 0.36 | 0.00 |
| F53 | 1.75 | 0.73 −1.57 −0.21 | 0.47 | 0.00 |
| F35 | 2.75 | −1.78 −1.54 1.43 | 0.84 | 0.00 |
| F22 | 3.17 | 1.85 2.37 0.99 | 0.67 | 0.00 |
| F56 | 3.21 | 3.14 −0.18 −0.64 | 0.45 | 0.00 |
| F26 | 3.37 | −3.36 −0.13 −0.20 | 0.18 | 0.00 |
| F84 | 3.37 | −2.47 1.21 −1.95 | 0.15 | 0.00 |
| Si92 | 3.40 | −2.86 −0.45 −1.77 | 0.16 | 0.00 |
| F36 | 3.51 | −0.94 −3.36 −0.33 | 0.13 | 0.00 |
| F2 | 3.55 | 2.11 −0.22 −2.85 | 0.74 | 0.00 |
| F59 | 3.63 | 0.37 −3.20 1.67 | 0.30 | 0.00 |
| Si97 | 3.88 | −2.17 −1.31 2.94 | 0.53 | 0.00 |
| F1 | 3.92 | 0.14 2.86 −2.68 | 1.08 | 0.00 |
| F9 | 4.04 | −0.52 2.38 3.23 | 0.38 | 0.05 |
| F38 | 4.15 | 2.34 −3.42 0.33 | 0.41 | 0.00 |
| Si96 | 4.26 | 3.64 −0.47 −2.16 | 0.39 | 0.00 |
| F4 | 4.26 | 2.39 3.34 −1.14 | 0.41 | 0.00 |
| F46 | 4.29 | 0.75 0.55 4.19 | 0.59 | 0.10 |
| F17 | 4.32 | 0.19 0.88 −4.22 | 0.93 | 0.00 |
| F45 | 4.34 | −0.99 −1.71 3.87 | 0.50 | 0.00 |
| Se103 | 4.87 | 0.93 2.35 4.16 | 1.13 | 0.47 |

VASP's levels round the last filled one were these, in eV.

```
 spin component 1
 k-point     1 :       0.2300   -0.2300    0.2080
  band No.  band energies     occupation
    385      -2.4315      1.00000
    386      -2.3830      1.00000
    387      -2.3487      1.00000
    388      -2.3112      1.00000
    389      -2.0945      1.00000
    390       0.1849      1.00000
    391       2.7954      0.00000
    392       2.8879      0.00000
    393       2.9362      0.00000
    394       2.9784      0.00000
    395       3.0381      0.00000
    396       3.1288      0.00000
 spin component 2
 k-point     1 :       0.2300   -0.2300    0.2080
  band No.  band energies     occupation
    384      -2.4995      1.00000
    385      -2.4300      1.00000
    386      -2.3821      1.00000
    387      -2.3435      1.00000
    388      -2.0895      1.00000
    389      -1.9935      1.00000
    390       2.0116      0.00000
    391       2.7960      0.00000
    392       2.8948      0.00000
    393       2.9372      0.00000
    394       2.9792      0.00000
    395       3.0394      0.00000
```

The mean potential at the atoms differs from the perfect cell's so that +0.030 eV is added to each, and the perfect cell's highest filled level, −2.409 eV, is taken away. The shares are from VASP's projections on the atoms.

| Spin | Band | Level (eV) | Filling | Atoms spanned | Largest shares |
|---|---|---|---|---|---|
| up | 388 | 0.13 | 1.00 | 3.8 | F46 35%, F20 33%, Se103 16% |
| up | 389 | 0.34 | 1.00 | 2.7 | F22 51%, F29 33%, F4 7% |
| up | 390 | 2.62 | 1.00 | 2.7 | Se103 56%, F46 17%, F20 16% |
| up | 391 | 5.23 | 0.00 | 3.1 | Se101 54%, F7 13%, F10 10% |
| up | 392 | 5.33 | 0.00 | 4 | Se104 47%, F37 13%, F40 7% |
| down | 388 | 0.35 | 1.00 | 2.9 | F22 46%, F29 35%, F4 6% |
| down | 389 | 0.44 | 1.00 | 3.5 | F46 35%, F20 34%, Se103 20% |
| down | 390 | 4.45 | 0.00 | 2.2 | Se103 64%, F46 13%, F20 13% |
| down | 391 | 5.23 | 0.00 | 3.1 | Se101 54%, F7 13%, F10 10% |
| down | 392 | 5.33 | 0.00 | 4.5 | Se104 44%, F37 12%, F40 7% |

E_defect − E_perfect = −901.5407 − (−919.8946) = 18.354 eV.

With the second sampling of k the same atoms gave this.

```
   1 F= -.90162809E+03 E0= -.90162809E+03  d E =-.488438E-18  mag=     1.0000
```

There the difference is −901.6281 − (−919.9817) = 18.354 eV. The error bar is √(0.000² + 0.002²), which is rounded to 0.01 eV.

Against the pure elements, with E_F = 0, E_f = 18.354 + (−20.041) − (−8.703) = 7.02 ± 0.01 eV. It becomes 7.02 + (−13.76) − (−10.23) = 3.48 eV when F-rich and 7.02 + (−11.83) − (−7.66) = 2.84 eV when F-poor. The first start shown for this charge has a formation energy lower by 0.364 eV, and that one counts.

##### Charge 0, another start, from the atoms of charge −1

VASP printed this energy after each step of the relaxation, in eV, and then these last iterations.

```
   1 F= -.89763461E+03 E0= -.89763461E+03  d E =-.411790E-64  mag=     1.0000
   1 F= -.89799839E+03 E0= -.89799839E+03  d E =-.897998E+03  mag=     1.0000
   2 F= -.89865633E+03 E0= -.89865633E+03  d E =-.898656E+03  mag=     1.0000
   3 F= -.89875241E+03 E0= -.89875241E+03  d E =-.898752E+03  mag=     1.0000
   4 F= -.89920463E+03 E0= -.89920463E+03  d E =-.899205E+03  mag=     1.0000
   5 F= -.89916269E+03 E0= -.89916269E+03  d E =-.899163E+03  mag=     1.0000
   6 F= -.89932566E+03 E0= -.89932566E+03  d E =-.899326E+03  mag=     1.0000
   7 F= -.89936499E+03 E0= -.89936499E+03  d E =-.899365E+03  mag=     1.0000
   8 F= -.89939286E+03 E0= -.89939286E+03  d E =-.899393E+03  mag=     1.0000
   9 F= -.89941443E+03 E0= -.89941443E+03  d E =-.899414E+03  mag=     1.0000
  10 F= -.89944262E+03 E0= -.89944262E+03  d E =-.899443E+03  mag=     1.0000
  11 F= -.89945060E+03 E0= -.89945060E+03  d E =-.899451E+03  mag=     1.0000
  12 F= -.89946106E+03 E0= -.89946106E+03  d E =-.899461E+03  mag=     1.0000
  13 F= -.89946579E+03 E0= -.89946579E+03  d E =-.899466E+03  mag=     1.0000
  14 F= -.89949236E+03 E0= -.89949236E+03  d E =-.899492E+03  mag=     1.0000
  15 F= -.89949476E+03 E0= -.89949476E+03  d E =-.899495E+03  mag=     1.0000
  16 F= -.89950623E+03 E0= -.89950623E+03  d E =-.899506E+03  mag=     1.0000
  17 F= -.89949730E+03 E0= -.89949730E+03  d E =-.899497E+03  mag=     1.0000
  18 F= -.89952532E+03 E0= -.89952532E+03  d E =-.899525E+03  mag=     1.0000
  19 F= -.89953781E+03 E0= -.89953781E+03  d E =-.899538E+03  mag=     1.0000
  20 F= -.89956377E+03 E0= -.89956377E+03  d E =-.899564E+03  mag=     1.0000
  21 F= -.89960396E+03 E0= -.89960396E+03  d E =-.899604E+03  mag=     1.0000
  22 F= -.89962848E+03 E0= -.89962848E+03  d E =-.899628E+03  mag=     1.0000
  23 F= -.89965363E+03 E0= -.89965363E+03  d E =-.899654E+03  mag=     1.0000
  24 F= -.89971565E+03 E0= -.89971565E+03  d E =-.899716E+03  mag=     1.0000
  25 F= -.89972886E+03 E0= -.89972886E+03  d E =-.899729E+03  mag=     1.0000
  26 F= -.89976660E+03 E0= -.89976660E+03  d E =-.899767E+03  mag=     1.0000
  27 F= -.89979026E+03 E0= -.89979026E+03  d E =-.899790E+03  mag=     1.0000
  28 F= -.89980739E+03 E0= -.89980739E+03  d E =-.899807E+03  mag=     1.0000
  29 F= -.89981927E+03 E0= -.89981927E+03  d E =-.899819E+03  mag=     1.0000
  30 F= -.89982174E+03 E0= -.89982174E+03  d E =-.899822E+03  mag=     1.0000
  31 F= -.89983149E+03 E0= -.89983149E+03  d E =-.899831E+03  mag=     1.0000
  32 F= -.89983044E+03 E0= -.89983044E+03  d E =-.899830E+03  mag=     1.0000
  33 F= -.89983837E+03 E0= -.89983837E+03  d E =-.899838E+03  mag=     1.0000
  34 F= -.89983794E+03 E0= -.89983794E+03  d E =-.899838E+03  mag=     1.0000
  35 F= -.89984404E+03 E0= -.89984404E+03  d E =-.899844E+03  mag=     1.0000
  36 F= -.89982773E+03 E0= -.89982773E+03  d E =-.899828E+03  mag=     1.0000
  37 F= -.89984637E+03 E0= -.89984637E+03  d E =-.899846E+03  mag=     1.0000
  38 F= -.89984556E+03 E0= -.89984556E+03  d E =-.899846E+03  mag=     1.0000
  39 F= -.89984892E+03 E0= -.89984892E+03  d E =-.899849E+03  mag=     1.0000
  40 F= -.89984696E+03 E0= -.89984696E+03  d E =-.899847E+03  mag=     1.0000
  41 F= -.89984757E+03 E0= -.89984757E+03  d E =-.899848E+03  mag=     1.0000
  42 F= -.89984140E+03 E0= -.89984140E+03  d E =-.899841E+03  mag=     1.0000
   1 F= -.89984197E+03 E0= -.89984197E+03  d E =-.384668E-16  mag=     1.0000

       N       E                     dE             d eps       ncg     rms          rms(c)
DAV:   1    -0.899841972424E+03   -0.89984E+03   -0.91150E-06   900   0.429E-03    0.266E-03
DAV:   2    -0.899841971636E+03    0.78852E-06   -0.20986E-06   900   0.207E-03    0.229E-03
DAV:   3    -0.899841972524E+03   -0.88806E-06   -0.79936E-07   900   0.119E-03
   1 F= -.89984197E+03 E0= -.89984197E+03  d E =-.384668E-16  mag=     1.0000

  free  energy   TOTEN  =      -899.84197252 eV
  energy  without entropy=     -899.84197252  energy(sigma->0) =     -899.84197252
```

It has 1 electron more than the nominal charges would give. It started from an earlier relaxed structure of charge −1, whose atoms had ended in other places. In 44 steps F fell by 2.21 eV, E0 ended at −899.8420 eV, and the largest force ended at 0.186 eV/Å. The cell's moment is 1.00 μB. The relaxation and the second sampling of k took 56 min of wall time on 60 CPU cores.

Its atoms are F 1 to 90, Si 91 to 100, Se 101 to 109 and Y 110 to 114. These are the relaxed atoms nearest to the defect, and any others that moved far or hold much spin, with the moments that VASP found in their spheres.

| Atom | From the defect (Å) | Offset x, y, z (Å) | Moved (Å) | Moment (μB) |
|---|---|---|---|---|
| Si94 (the defect's) | 0.00 | 0.00 0.00 0.00 | 0.64 | 0.38 |
| F18 | 1.66 | −1.40 0.83 0.33 | 0.28 | 0.02 |
| F25 | 1.72 | −0.12 0.72 −1.56 | 0.50 | 0.05 |
| F43 | 1.74 | 0.17 −0.39 1.69 | 0.39 | 0.04 |
| F22 | 1.77 | 1.17 1.27 0.38 | 0.28 | 0.01 |
| F51 | 2.50 | −1.62 −1.41 −1.29 | 0.25 | 0.02 |
| F56 | 2.70 | 2.49 −0.82 −0.63 | 0.31 | 0.02 |
| F53 | 2.83 | 0.39 −2.80 0.01 | 0.15 | 0.01 |
| F6 | 3.21 | −0.13 3.19 −0.34 | 0.09 | 0.00 |
| F2 | 3.30 | 1.48 −0.92 −2.80 | 0.54 | 0.00 |
| Y110 | 3.41 | −1.87 2.34 −1.63 | 0.08 | 0.00 |
| Si91 | 3.45 | 1.49 3.11 0.15 | 0.11 | 0.00 |
| F35 | 3.45 | −2.09 −2.41 1.31 | 0.80 | 0.00 |
| Se103 | 3.54 | 0.87 1.21 3.21 | 0.18 | 0.03 |
| F60 | 4.01 | 2.98 −0.46 2.64 | 0.35 | 0.00 |
| F1 | 4.12 | −0.30 2.65 −3.15 | 0.42 | 0.00 |
| F24 | 4.22 | 3.39 0.47 −2.47 | 0.33 | 0.00 |
| Si97 | 4.28 | −2.53 −2.07 2.76 | 0.43 | 0.00 |
| Se102 | 4.39 | 1.11 1.31 −4.04 | 0.41 | 0.00 |
| F17 | 4.49 | −0.27 0.41 −4.46 | 0.60 | 0.00 |
| F45 | 4.64 | −1.35 −2.35 3.76 | 0.35 | 0.00 |
| F3 | 5.56 | 2.11 0.43 −5.13 | 0.35 | 0.00 |
| F12 | 5.72 | −3.79 −2.91 3.15 | 0.69 | 0.00 |
| F19 | 5.90 | 0.86 2.46 −5.30 | 0.30 | 0.00 |

VASP's levels round the last filled one were these, in eV.

```
 spin component 1
 k-point     1 :       0.2300   -0.2300    0.2080
  band No.  band energies     occupation
    385      -2.4317      1.00000
    386      -2.3949      1.00000
    387      -2.3598      1.00000
    388      -2.3309      1.00000
    389      -2.2645      1.00000
    390       0.8866      1.00000
    391       2.3854      0.00000
    392       2.9043      0.00000
    393       2.9658      0.00000
    394       3.0420      0.00000
    395       3.0785      0.00000
    396       3.1650      0.00000
 spin component 2
 k-point     1 :       0.2300   -0.2300    0.2080
  band No.  band energies     occupation
    384      -2.6088      1.00000
    385      -2.4151      1.00000
    386      -2.3879      1.00000
    387      -2.3498      1.00000
    388      -2.3203      1.00000
    389      -2.2461      1.00000
    390       2.4049      0.00000
    391       2.8450      0.00000
    392       2.9539      0.00000
    393       3.0383      0.00000
    394       3.0780      0.00000
    395       3.1652      0.00000
```

The mean potential at the atoms differs from the perfect cell's so that +0.023 eV is added to each, and the perfect cell's highest filled level, −2.409 eV, is taken away. The shares are from VASP's projections on the atoms.

| Spin | Band | Level (eV) | Filling | Atoms spanned | Largest shares |
|---|---|---|---|---|---|
| up | 388 | 0.10 | 1.00 | 5.8 | F53 36%, F59 16%, F34 7% |
| up | 389 | 0.17 | 1.00 | 3.7 | F53 47%, F38 18%, F78 9% |
| up | 390 | 3.32 | 1.00 | 3.5 | Si94 51%, F25 10%, F43 9% |
| up | 391 | 4.82 | 0.00 | 2.5 | Se103 60%, F9 18%, F46 6% |
| up | 392 | 5.34 | 0.00 | 4.2 | Se103 46%, F46 11%, F20 7% |
| down | 388 | 0.11 | 1.00 | 5.1 | F53 39%, F59 16%, F34 8% |
| down | 389 | 0.19 | 1.00 | 3.4 | F53 50%, F38 18%, F78 8% |
| down | 390 | 4.84 | 0.00 | 2.4 | Se103 61%, F9 18%, F20 7% |
| down | 391 | 5.28 | 0.00 | 3 | Se103 55%, F46 13%, F20 9% |

E_defect − E_perfect = −899.8420 − (−919.8946) = 20.053 eV.

With the second sampling of k the same atoms gave this.

```
   1 F= -.89992999E+03 E0= -.89992999E+03  d E =-.508747E-31  mag=     1.0000
```

There the difference is −899.9300 − (−919.9817) = 20.052 eV. The error bar is √(0.001² + 0.013²), which is rounded to 0.01 eV.

Against the pure elements, with E_F = 0, E_f = 20.053 + (−20.041) − (−8.703) = 8.71 ± 0.01 eV. It becomes 8.71 + (−13.76) − (−10.23) = 5.18 eV when F-rich and 8.71 + (−11.83) − (−7.66) = 4.54 eV when F-poor. The first start shown for this charge has a formation energy lower by 2.063 eV, and that one counts.

##### Charge −1, from the atoms of charge 0

VASP printed this energy after each step of the relaxation, in eV, and then these last iterations.

```
   1 F= -.89928733E+03 E0= -.89928304E+03  d E =-.858280E-02
   1 F= -.89965852E+03 E0= -.89965733E+03  d E =-.899659E+03
   2 F= -.89973512E+03 E0= -.89973512E+03  d E =-.899735E+03
   3 F= -.89976447E+03 E0= -.89976447E+03  d E =-.899764E+03
   4 F= -.89982416E+03 E0= -.89982416E+03  d E =-.899824E+03
   5 F= -.89982869E+03 E0= -.89982869E+03  d E =-.899829E+03
   6 F= -.89984797E+03 E0= -.89984797E+03  d E =-.899848E+03
   7 F= -.89984854E+03 E0= -.89984854E+03  d E =-.899849E+03
   8 F= -.89985574E+03 E0= -.89985574E+03  d E =-.899856E+03
   9 F= -.89985805E+03 E0= -.89985805E+03  d E =-.899858E+03
  10 F= -.89986916E+03 E0= -.89986916E+03  d E =-.899869E+03
  11 F= -.89987135E+03 E0= -.89987135E+03  d E =-.899871E+03
  12 F= -.89987824E+03 E0= -.89987824E+03  d E =-.899878E+03
  13 F= -.89988173E+03 E0= -.89988173E+03  d E =-.899882E+03
  14 F= -.89988542E+03 E0= -.89988542E+03  d E =-.899885E+03
  15 F= -.89988855E+03 E0= -.89988855E+03  d E =-.899889E+03
  16 F= -.89989222E+03 E0= -.89989222E+03  d E =-.899892E+03
  17 F= -.89989655E+03 E0= -.89989655E+03  d E =-.899897E+03
  18 F= -.89989675E+03 E0= -.89989675E+03  d E =-.899897E+03
  19 F= -.89989844E+03 E0= -.89989844E+03  d E =-.899898E+03
  20 F= -.89990019E+03 E0= -.89990019E+03  d E =-.899900E+03
   1 F= -.89990209E+03 E0= -.89990209E+03  d E =-.863078E-11

       N       E                     dE             d eps       ncg     rms          rms(c)
...
DAV:   5    -0.899908632713E+03    0.36858E-01   -0.70844E-02   885   0.592E-01    0.756E-01
DAV:   6    -0.899902056770E+03    0.65759E-02   -0.19684E-02   855   0.391E-01    0.326E-01
DAV:   7    -0.899902516953E+03   -0.46018E-03   -0.36826E-03   840   0.203E-01    0.202E-01
DAV:   8    -0.899902099660E+03    0.41729E-03   -0.33336E-03   870   0.282E-01    0.986E-02
DAV:   9    -0.899902198117E+03   -0.98456E-04   -0.24862E-03   915   0.164E-01    0.885E-02
DAV:  10    -0.899902089074E+03    0.10904E-03   -0.55365E-04   600   0.642E-02
   1 F= -.89990209E+03 E0= -.89990209E+03  d E =-.863078E-11

  free  energy   TOTEN  =      -899.90208907 eV
  energy  without entropy=     -899.90208907  energy(sigma->0) =     -899.90208907
```

It has 2 electrons more than the nominal charges would give. It started from an earlier relaxed structure of charge 0, whose atoms had ended in other places. In 22 steps F fell by 0.61 eV, E0 ended at −899.9021 eV, and the largest force ended at 0.069 eV/Å. Its electrons are even in number, and this run had no unpaired spins. The relaxation and the second sampling of k took 16 min of wall time on 60 CPU cores.

Its atoms are F 1 to 90, Si 91 to 100, Se 101 to 109 and Y 110 to 114. These are the relaxed atoms nearest to the defect, and any others that moved far.

| Atom | From the defect (Å) | Offset x, y, z (Å) | Moved (Å) |
|---|---|---|---|
| Si94 (the defect's) | 0.00 | 0.00 0.00 0.00 | 0.72 |
| F43 | 1.59 | −0.20 −0.77 1.38 | 0.91 |
| F56 | 1.62 | 1.36 −0.76 −0.45 | 1.17 |
| F18 | 1.70 | −1.37 0.96 0.28 | 0.31 |
| F25 | 1.72 | −0.05 0.76 −1.54 | 0.50 |
| F22 | 1.80 | 1.01 1.34 0.65 | 0.55 |
| F51 | 1.97 | −1.27 −1.21 −0.89 | 0.76 |
| F53 | 3.05 | 0.38 −3.03 0.06 | 0.25 |
| F6 | 3.27 | −0.09 3.26 −0.31 | 0.14 |
| Y110 | 3.32 | −1.77 2.35 −1.54 | 0.13 |
| Si91 | 3.41 | 1.49 3.05 0.31 | 0.25 |
| F84 | 3.41 | −2.80 0.41 −1.92 | 0.36 |
| F4 | 3.42 | 1.97 2.51 −1.25 | 0.38 |
| Si92 | 3.51 | −2.86 −1.29 −1.57 | 0.52 |
| F2 | 3.56 | 1.59 −1.07 −2.99 | 0.73 |
| F26 | 3.65 | −3.53 −0.93 −0.06 | 0.34 |
| F60 | 3.70 | 2.94 −0.15 2.24 | 0.75 |
| F9 | 3.79 | −0.86 1.37 3.43 | 0.59 |
| F35 | 3.84 | −2.20 −2.79 1.46 | 1.11 |
| F29 | 4.05 | 1.04 3.47 1.80 | 0.35 |
| F46 | 4.13 | 0.80 −0.40 4.04 | 0.44 |
| F11 | 4.16 | −2.30 −1.59 −3.08 | 0.71 |
| F42 | 4.18 | 2.17 −2.64 2.41 | 0.76 |
| F8 | 4.20 | 3.09 2.75 0.70 | 0.32 |
| Se103 | 4.73 | 0.57 1.42 4.48 | 1.49 |

VASP's levels round the last filled one were these, in eV.

```
 k-point     1 :       0.2300   -0.2300    0.2080
  band No.  band energies     occupation
    385      -1.5690      2.00000
    386      -1.4227      2.00000
    387      -1.3491      2.00000
    388      -1.0064      2.00000
    389      -0.5009      2.00000
    390       2.1872      2.00000
    391       2.5747      0.00000
    392       2.6682      0.00000
    393       2.6843      0.00000
    394       2.8900      0.00000
    395       2.9793      0.00000
    396       3.1654      0.00000
```

The mean potential at the atoms differs from the perfect cell's so that +0.034 eV is added to each, and the perfect cell's highest filled level, −2.409 eV, is taken away. The shares are from VASP's projections on the atoms.

| Band | Level (eV) | Filling | Atoms spanned | Largest shares |
|---|---|---|---|---|
| 385 | 0.87 | 1.00 | 3 | F46 48%, F20 24%, F9 22% |
| 386 | 1.02 | 1.00 | 2.6 | F46 44%, F20 44%, F9 5% |
| 387 | 1.09 | 1.00 | 2.1 | F20 58%, F46 38% |
| 388 | 1.44 | 1.00 | 2.9 | F20 42%, F46 35%, F9 22% |
| 389 | 1.94 | 1.00 | 2.9 | F20 41%, F46 39%, Se103 16% |
| 390 | 4.63 | 1.00 | 2.9 | Se103 56%, F46 12%, F20 10% |
| 391 | 5.02 | 0.00 | 3 | Se101 55%, F7 14%, F10 10% |
| 392 | 5.11 | 0.00 | 4.4 | Se104 44%, F37 13%, Se103 8% |
| 393 | 5.13 | 0.00 | 5.6 | Se107 38%, F67 10%, Se102 9% |
| 394 | 5.33 | 0.00 | 2.5 | Se109 61%, F69 15%, F16 10% |

VASP's potentials at the atoms were these, in eV.

```
       1 -83.5179       2 -83.5747       3 -84.6197       4 -84.0062       5 -85.1750
       6 -84.1667       7 -85.3882       8 -83.5570       9 -82.1567      10 -85.4126
      11 -83.5137      12 -83.8086      13 -83.4740      14 -84.1879      15 -84.3217
      16 -85.2499      17 -85.3238      18 -83.8438      19 -85.3940      20 -80.6167
      21 -84.1689      22 -84.6915      23 -84.1389      24 -84.6070      25 -84.2252
      26 -83.8809      27 -83.6090      28 -84.6059      29 -82.9795      30 -84.2174
      31 -83.2617      32 -83.8793      33 -84.1260      34 -83.5388      35 -83.9129
      36 -83.7870      37 -84.4418      38 -83.4386      39 -85.1981      40 -84.8272
      41 -84.2013      42 -83.8839      43 -82.7497      44 -84.3861      45 -83.8528
      46 -80.6829      47 -84.9145      48 -82.5980      49 -84.9002      50 -84.4090
      51 -84.3998      52 -83.7664      53 -82.2331      54 -84.3452      55 -83.1823
      56 -83.1625      57 -83.0898      58 -84.2629      59 -83.3695      60 -83.8594
      61 -83.3974      62 -83.9235      63 -84.2619      64 -84.0049      65 -84.4611
      66 -84.2286      67 -85.5143      68 -83.9461      69 -85.3424      70 -85.3601
      71 -83.7819      72 -84.2908      73 -83.2727      74 -84.5224      75 -84.0755
      76 -84.9599      77 -85.0557      78 -82.4969      79 -84.9145      80 -84.4939
      81 -84.4429      82 -84.2587      83 -84.4454      84 -84.4567      85 -83.3454
      86 -83.8048      87 -83.6965      88 -84.6785      89 -83.7004      90 -84.6803
      91 -93.1364      92 -93.3232      93 -93.3199      94 -93.1214      95 -92.4524
      96 -93.4719      97 -92.6204      98 -93.2432      99 -93.2659     100 -92.7456
     101 -66.9264     102 -66.9303     103 -61.7078     104 -66.0966     105 -66.4822
     106 -66.6682     107 -67.0279     108 -66.5920     109 -66.8900     110 -44.0048
     111 -43.6414     112 -43.8633     113 -43.7695     114 -43.8645
```

Se103, 4.7 Å away, lies 5.1 V from the far atoms' median. So the alignment leaves out F20.

The point-charge model gives +0.365 eV for the images. Beyond 5.28 Å the 60 remaining far atoms' potentials differ from the model's by +0.080 V, with a scatter of 0.281 V. So E_corr = 0.365 − (−1)(0.080) = +0.445 eV.

E_defect − E_perfect = −899.9021 − (−919.8946) = 19.993 eV.

With the second sampling of k the same atoms gave this.

```
   1 F= -.89999096E+03 E0= -.89999096E+03  d E =-.526518E-34
```

There the difference is −899.9910 − (−919.9817) = 19.991 eV. The error bar is √(0.002² + 0.281² + 0.002²), which is rounded to 0.28 eV.

Against the pure elements, with E_F = 0, E_f = 19.993 + (0.445) + (−20.041) − (−8.703) + (−1)(−3.197) = 12.30 ± 0.28 eV. It becomes 12.30 + (−13.76) − (−10.23) = 8.77 eV when F-rich and 12.30 + (−11.83) − (−7.66) = 8.12 eV when F-poor.

##### Charge −1, another start

VASP printed this energy after each step of the relaxation, in eV, and then these last iterations.

```
   1 F= -.89632011E+03 E0= -.89632011E+03  d E =-.127136E-23
   1 F= -.89533362E+03 E0= -.89533362E+03  d E =-.895334E+03
   2 F= -.89696640E+03 E0= -.89696640E+03  d E =-.896966E+03
   3 F= -.89755736E+03 E0= -.89755736E+03  d E =-.897557E+03
   4 F= -.89697327E+03 E0= -.89697327E+03  d E =-.896973E+03
   5 F= -.89772920E+03 E0= -.89772920E+03  d E =-.897729E+03
   6 F= -.89781104E+03 E0= -.89781104E+03  d E =-.897811E+03
   7 F= -.89791867E+03 E0= -.89791867E+03  d E =-.897919E+03
   8 F= -.89795077E+03 E0= -.89795077E+03  d E =-.897951E+03
   9 F= -.89803878E+03 E0= -.89803878E+03  d E =-.898039E+03
  10 F= -.89805448E+03 E0= -.89805448E+03  d E =-.898054E+03
  11 F= -.89810361E+03 E0= -.89810361E+03  d E =-.898104E+03
  12 F= -.89809431E+03 E0= -.89809431E+03  d E =-.898094E+03
  13 F= -.89814324E+03 E0= -.89814324E+03  d E =-.898143E+03
  14 F= -.89814236E+03 E0= -.89814236E+03  d E =-.898142E+03
  15 F= -.89816607E+03 E0= -.89816607E+03  d E =-.898166E+03
  16 F= -.89816833E+03 E0= -.89816833E+03  d E =-.898168E+03
  17 F= -.89818231E+03 E0= -.89818231E+03  d E =-.898182E+03
  18 F= -.89818548E+03 E0= -.89818548E+03  d E =-.898185E+03
  19 F= -.89819321E+03 E0= -.89819321E+03  d E =-.898193E+03
  20 F= -.89819548E+03 E0= -.89819548E+03  d E =-.898195E+03
  21 F= -.89820183E+03 E0= -.89820183E+03  d E =-.898202E+03
  22 F= -.89820704E+03 E0= -.89820704E+03  d E =-.898207E+03
  23 F= -.89821059E+03 E0= -.89821059E+03  d E =-.898211E+03
  24 F= -.89821143E+03 E0= -.89821143E+03  d E =-.898211E+03
  25 F= -.89821284E+03 E0= -.89821284E+03  d E =-.898213E+03
  26 F= -.89821240E+03 E0= -.89821240E+03  d E =-.898212E+03
  27 F= -.89821421E+03 E0= -.89821421E+03  d E =-.898214E+03
   1 F= -.89821364E+03 E0= -.89821364E+03  d E =-.146042E-35

       N       E                     dE             d eps       ncg     rms          rms(c)
...
DAV:   4    -0.898221626553E+03    0.88094E-02   -0.25732E-01   840   0.124E+00    0.610E-01
DAV:   5    -0.898216810668E+03    0.48159E-02   -0.45805E-02   855   0.542E-01    0.239E-01
DAV:   6    -0.898215150347E+03    0.16603E-02   -0.45134E-03   915   0.261E-01    0.167E-01
DAV:   7    -0.898213858621E+03    0.12917E-02   -0.28222E-03   960   0.328E-01    0.677E-02
DAV:   8    -0.898213460131E+03    0.39849E-03   -0.27817E-03   885   0.248E-01    0.696E-02
DAV:   9    -0.898213640524E+03   -0.18039E-03   -0.19589E-03   765   0.131E-01
   1 F= -.89821364E+03 E0= -.89821364E+03  d E =-.146042E-35

  free  energy   TOTEN  =      -898.21364052 eV
  energy  without entropy=     -898.21364052  energy(sigma->0) =     -898.21364052
```

It has 2 electrons more than the nominal charges would give. It started from the perfect crystal's positions, slightly shaken. In 29 steps F fell by 1.89 eV, E0 ended at −898.2136 eV, and the largest force ended at 0.071 eV/Å. Its electrons are even in number, and this run had no unpaired spins. The relaxation and the second sampling of k took 27 min of wall time on 60 CPU cores.

Its atoms are F 1 to 90, Si 91 to 100, Se 101 to 109 and Y 110 to 114. These are the relaxed atoms nearest to the defect, and any others that moved far.

| Atom | From the defect (Å) | Offset x, y, z (Å) | Moved (Å) |
|---|---|---|---|
| Si94 (the defect's) | 0.00 | 0.00 0.00 0.00 | 0.53 |
| F18 | 1.73 | −1.35 1.02 0.35 | 0.22 |
| F25 | 1.74 | 0.08 0.93 −1.47 | 0.51 |
| F51 | 2.25 | −1.39 −1.18 −1.32 | 0.13 |
| F22 | 2.38 | 1.46 1.72 0.75 | 0.48 |
| F53 | 2.74 | 0.62 −2.67 0.03 | 0.13 |
| F43 | 2.86 | 0.11 0.24 2.84 | 1.12 |
| F56 | 2.89 | 2.76 −0.65 −0.55 | 0.30 |
| F35 | 3.06 | −1.75 −2.07 1.42 | 0.60 |
| F2 | 3.24 | 1.67 −0.74 −2.67 | 0.50 |
| Y110 | 3.36 | −1.63 2.56 −1.46 | 0.05 |
| F6 | 3.42 | 0.06 3.41 −0.21 | 0.11 |
| F84 | 3.49 | −2.74 0.66 −2.05 | 0.12 |
| F26 | 3.58 | −3.49 −0.74 −0.23 | 0.06 |
| F4 | 3.75 | 2.13 2.81 −1.28 | 0.30 |
| Si97 | 4.08 | −2.23 −1.83 2.89 | 0.36 |
| Se103 | 4.09 | 0.80 1.76 3.60 | 0.68 |
| F60 | 4.12 | 3.13 −0.16 2.67 | 0.39 |
| F9 | 4.15 | −0.75 2.43 3.27 | 0.74 |
| F1 | 4.18 | −0.11 2.88 −3.03 | 0.40 |
| F17 | 4.31 | −0.14 0.60 −4.27 | 0.63 |
| Se102 | 4.37 | 1.26 1.50 −3.90 | 0.41 |
| F24 | 4.38 | 3.60 0.63 −2.40 | 0.37 |
| F29 | 4.43 | 1.32 3.81 1.84 | 0.37 |

VASP's levels round the last filled one were these, in eV.

```
 k-point     1 :       0.2300   -0.2300    0.2080
  band No.  band energies     occupation
    385      -2.4717      2.00000
    386      -2.4307      2.00000
    387      -2.3985      2.00000
    388      -2.3337      2.00000
    389      -2.3200      2.00000
    390       0.3779      2.00000
    391       2.8238      0.00000
    392       2.8891      0.00000
    393       2.9381      0.00000
    394       3.0806      0.00000
    395       3.1929      0.00000
    396       3.2128      0.00000
```

The mean potential at the atoms differs from the perfect cell's so that −0.009 eV is added to each, and the perfect cell's highest filled level, −2.409 eV, is taken away. The shares are from VASP's projections on the atoms.

| Band | Level (eV) | Filling | Atoms spanned | Largest shares |
|---|---|---|---|---|
| 390 | 2.78 | 1.00 | 2.7 | Si94 59%, F18 9%, F25 8% |
| 391 | 5.22 | 0.00 | 6 | Se107 32%, Se101 20%, F67 9% |
| 392 | 5.29 | 0.00 | 5.8 | Se101 34%, Se107 18%, F7 10% |
| 393 | 5.34 | 0.00 | 3.2 | Se109 52%, F69 14%, F16 8% |

VASP's potentials at the atoms were these, in eV.

```
       1 -83.1195       2 -82.7350       3 -84.5154       4 -83.5817       5 -85.2302
       6 -83.7689       7 -85.3015       8 -83.2439       9 -84.6190      10 -85.1751
      11 -83.5460      12 -84.1166      13 -83.4588      14 -83.8833      15 -84.5399
      16 -85.2286      17 -85.1005      18 -83.6942      19 -85.0495      20 -83.1166
      21 -84.0617      22 -83.2036      23 -83.7572      24 -83.5483      25 -83.8943
      26 -83.6821      27 -83.5260      28 -84.3914      29 -82.9475      30 -84.5696
      31 -83.2020      32 -83.6736      33 -83.9348      34 -83.3747      35 -84.1686
      36 -83.5566      37 -85.1184      38 -83.2207      39 -85.1706      40 -84.8698
      41 -83.1468      42 -84.3011      43 -82.9894      44 -83.4681      45 -84.1830
      46 -84.5181      47 -84.8171      48 -82.3240      49 -84.7859      50 -84.2801
      51 -83.5167      52 -83.5845      53 -82.2163      54 -83.9616      55 -82.8567
      56 -82.2749      57 -83.2517      58 -84.2520      59 -83.2568      60 -84.4531
      61 -83.2612      62 -83.7360      63 -83.9632      64 -83.8786      65 -84.8504
      66 -83.9993      67 -85.3309      68 -83.7462      69 -85.3536      70 -85.2270
      71 -83.6909      72 -84.6010      73 -83.1769      74 -84.1549      75 -84.3643
      76 -84.9107      77 -84.9250      78 -82.2757      79 -84.8786      80 -84.4671
      81 -83.4661      82 -84.0761      83 -84.1280      84 -84.0964      85 -83.0282
      86 -83.7006      87 -83.6139      88 -84.4964      89 -83.6400      90 -84.9354
      91 -92.6175      92 -92.9327      93 -93.4937      94 -91.2303      95 -92.3153
      96 -92.3052      97 -92.9310      98 -93.0719      99 -93.0694     100 -93.1616
     101 -66.7830     102 -66.7157     103 -65.9727     104 -66.5913     105 -66.3606
     106 -66.6062     107 -66.8714     108 -66.4411     109 -66.8732     110 -43.9105
     111 -43.3475     112 -43.4537     113 -43.4642     114 -43.5420
```

The point-charge model gives +0.365 eV for the images. Beyond 5.28 Å the 66 far atoms' potentials differ from the model's by −0.027 V, with a scatter of 0.218 V. So E_corr = 0.365 − (−1)(−0.027) = +0.338 eV.

E_defect − E_perfect = −898.2136 − (−919.8946) = 21.681 eV.

With the second sampling of k the same atoms gave this.

```
   1 F= -.89830269E+03 E0= -.89830269E+03  d E =-.450660E-47
```

There the difference is −898.3027 − (−919.9817) = 21.679 eV. The error bar is √(0.002² + 0.218² + 0.002²), which is rounded to 0.22 eV.

Against the pure elements, with E_F = 0, E_f = 21.681 + (0.338) + (−20.041) − (−8.703) + (−1)(−3.197) = 13.88 ± 0.22 eV. It becomes 13.88 + (−13.76) − (−10.23) = 10.35 eV when F-rich and 13.88 + (−11.83) − (−7.66) = 9.70 eV when F-poor. The first start shown for this charge has a formation energy lower by 1.582 eV, and that one counts.

##### Its transition levels

Its lowest states cross where E_F = (6.65 − (2.40))/1 = 4.25 eV, from +1 to 0 and E_F = (12.30 − (6.65))/1 = 5.65 eV, from 0 to −1.

#### The Si-on-Se antisite, on site Se3

##### Charge +2, started with one Se oxidised by two

VASP printed this energy after each step of the relaxation, in eV, and then these last iterations.

```
   1 F= -.91274975E+03 E0= -.91274975E+03  d E =-.487175E-14
   1 F= -.91663557E+03 E0= -.91663557E+03  d E =-.916636E+03
   2 F= -.91758112E+03 E0= -.91758112E+03  d E =-.917581E+03
   3 F= -.91781934E+03 E0= -.91781934E+03  d E =-.917819E+03
   4 F= -.91809756E+03 E0= -.91809756E+03  d E =-.918098E+03
   5 F= -.91813000E+03 E0= -.91813000E+03  d E =-.918130E+03
   6 F= -.91827786E+03 E0= -.91827786E+03  d E =-.918278E+03
   7 F= -.91822999E+03 E0= -.91822999E+03  d E =-.918230E+03
   8 F= -.91834963E+03 E0= -.91834963E+03  d E =-.918350E+03
   9 F= -.91841002E+03 E0= -.91841002E+03  d E =-.918410E+03
  10 F= -.91842875E+03 E0= -.91842875E+03  d E =-.918429E+03
  11 F= -.91846435E+03 E0= -.91846435E+03  d E =-.918464E+03
  12 F= -.91848590E+03 E0= -.91848590E+03  d E =-.918486E+03
  13 F= -.91850859E+03 E0= -.91850859E+03  d E =-.918509E+03
  14 F= -.91851740E+03 E0= -.91851740E+03  d E =-.918517E+03
  15 F= -.91852909E+03 E0= -.91852909E+03  d E =-.918529E+03
  16 F= -.91853335E+03 E0= -.91853335E+03  d E =-.918533E+03
  17 F= -.91854079E+03 E0= -.91854079E+03  d E =-.918541E+03
  18 F= -.91854287E+03 E0= -.91854287E+03  d E =-.918543E+03
  19 F= -.91854877E+03 E0= -.91854877E+03  d E =-.918549E+03
  20 F= -.91855138E+03 E0= -.91855138E+03  d E =-.918551E+03
  21 F= -.91855869E+03 E0= -.91855869E+03  d E =-.918559E+03
  22 F= -.91856273E+03 E0= -.91856273E+03  d E =-.918563E+03
  23 F= -.91856739E+03 E0= -.91856739E+03  d E =-.918567E+03
  24 F= -.91857168E+03 E0= -.91857168E+03  d E =-.918572E+03
  25 F= -.91857853E+03 E0= -.91857853E+03  d E =-.918579E+03
  26 F= -.91858771E+03 E0= -.91858771E+03  d E =-.918588E+03
  27 F= -.91860109E+03 E0= -.91860109E+03  d E =-.918601E+03
  28 F= -.91859701E+03 E0= -.91859701E+03  d E =-.918597E+03
  29 F= -.91858738E+03 E0= -.91858738E+03  d E =-.918587E+03
  30 F= -.91866336E+03 E0= -.91866336E+03  d E =-.918663E+03
  31 F= -.91865995E+03 E0= -.91865995E+03  d E =-.918660E+03
  32 F= -.91870631E+03 E0= -.91870631E+03  d E =-.918706E+03
  33 F= -.91870071E+03 E0= -.91870071E+03  d E =-.918701E+03
  34 F= -.91872275E+03 E0= -.91872275E+03  d E =-.918723E+03
  35 F= -.91869712E+03 E0= -.91869712E+03  d E =-.918697E+03
  36 F= -.91874547E+03 E0= -.91874547E+03  d E =-.918745E+03
  37 F= -.91875754E+03 E0= -.91875754E+03  d E =-.918758E+03
  38 F= -.91875754E+03 E0= -.91875754E+03  d E =-.918758E+03
  39 F= -.91876352E+03 E0= -.91876352E+03  d E =-.918764E+03
  40 F= -.91876546E+03 E0= -.91876546E+03  d E =-.918765E+03
  41 F= -.91876947E+03 E0= -.91876947E+03  d E =-.918769E+03
  42 F= -.91877064E+03 E0= -.91877064E+03  d E =-.918771E+03
  43 F= -.91877192E+03 E0= -.91877192E+03  d E =-.918772E+03
  44 F= -.91877351E+03 E0= -.91877351E+03  d E =-.918774E+03
   1 F= -.91877414E+03 E0= -.91877414E+03  d E =-.364542E-52

       N       E                     dE             d eps       ncg     rms          rms(c)
...
DAV:   3    -0.918773479973E+03    0.26273E+00   -0.44566E-01   870   0.247E+00    0.722E-01
DAV:   4    -0.918778203727E+03   -0.47238E-02   -0.24927E-01   840   0.105E+00    0.613E-01
DAV:   5    -0.918774990391E+03    0.32133E-02   -0.39225E-02   855   0.537E-01    0.224E-01
DAV:   6    -0.918774343323E+03    0.64707E-03   -0.39717E-03   900   0.205E-01    0.157E-01
DAV:   7    -0.918774230663E+03    0.11266E-03   -0.22865E-03   930   0.219E-01    0.556E-02
DAV:   8    -0.918774136126E+03    0.94537E-04   -0.15497E-03   795   0.140E-01
   1 F= -.91877414E+03 E0= -.91877414E+03  d E =-.364542E-52

  free  energy   TOTEN  =      -918.77413613 eV
  energy  without entropy=     -918.77413613  energy(sigma->0) =     -918.77413613
```

It has 2 holes more than the nominal charges would give. It started from the atoms of charge 0, with that cation's neighbours drawn in. In 46 steps F fell by 6.02 eV, E0 ended at −918.7741 eV, and the largest force ended at 0.081 eV/Å. Its electrons are even in number, and this run had no unpaired spins. The relaxation and the second sampling of k took 26 min of wall time on 60 CPU cores.

Its atoms are F 1 to 90, Si 91 to 100, Se 101 to 108 and Y 109 to 114. These are the relaxed atoms nearest to the defect, and any others that moved far.

| Atom | From the defect (Å) | Offset x, y, z (Å) | Moved (Å) |
|---|---|---|---|
| Si94 (the defect's) | 0.00 | 0.00 0.00 0.00 | 0.27 |
| F20 | 1.55 | 1.35 0.77 0.00 | 1.56 |
| F9 | 1.56 | −1.24 0.91 0.29 | 0.87 |
| F46 | 1.57 | 0.03 −1.14 1.07 | 0.21 |
| F43 | 1.60 | −0.27 −0.79 −1.37 | 0.71 |
| F29 | 2.78 | 0.02 2.05 −1.87 | 0.35 |
| F60 | 2.86 | 2.17 −1.76 −0.62 | 0.34 |
| F22 | 3.56 | 0.50 0.34 −3.50 | 0.41 |
| F58 | 3.58 | 2.86 −0.57 2.07 | 0.13 |
| F31 | 3.60 | −2.11 −1.47 2.52 | 2.91 |
| F3 | 3.85 | 1.20 2.00 3.07 | 0.57 |
| F37 | 3.88 | 0.98 −1.04 3.60 | 0.16 |
| F35 | 3.91 | −2.14 −2.59 −2.01 | 0.50 |
| F45 | 3.99 | −2.11 −3.36 0.42 | 0.20 |
| F28 | 4.57 | −4.06 −0.12 2.09 | 0.92 |
| F17 | 4.61 | −1.05 2.66 3.61 | 0.37 |
| F6 | 4.70 | −0.96 2.21 −4.04 | 0.35 |
| F42 | 4.90 | 2.22 −4.31 −0.76 | 0.43 |
| F49 | 4.95 | −0.73 −3.31 3.61 | 0.72 |
| F12 | 4.98 | 3.30 3.56 −1.10 | 0.42 |
| Se101 | 5.03 | −3.64 −1.31 3.22 | 0.33 |
| F19 | 5.18 | 0.56 4.36 2.75 | 0.31 |
| F11 | 5.20 | −2.98 −0.10 4.26 | 0.59 |
| Se102 | 5.23 | 0.48 3.25 4.07 | 0.38 |

VASP's levels round the last filled one were these, in eV.

```
 k-point     1 :       0.2300   -0.2300    0.2080
  band No.  band energies     occupation
    386      -2.8733      2.00000
    387      -2.8554      2.00000
    388      -2.8339      2.00000
    389      -2.7396      2.00000
    390      -2.5993      2.00000
    391      -2.3267      2.00000
    392       0.5932      0.00000
    393       3.0062      0.00000
    394       3.0414      0.00000
    395       3.1704      0.00000
    396       3.2184      0.00000
    397       3.2678      0.00000
```

The mean potential at the atoms differs from the perfect cell's so that +0.146 eV is added to each, and the perfect cell's highest filled level, −2.409 eV, is taken away. The shares are from VASP's projections on the atoms.

| Band | Level (eV) | Filling | Atoms spanned | Largest shares |
|---|---|---|---|---|
| 391 | 0.23 | 1.00 | 7.9 | F61 20%, Se107 17%, F63 16% |
| 392 | 3.15 | 0.00 | 5.8 | Se101 31%, F7 13%, F31 12% |

VASP's potentials at the atoms were these, in eV.

```
       1 -83.2814       2 -83.6994       3 -83.9082       4 -83.6382       5 -84.8837
       6 -83.9059       7 -85.6417       8 -83.6731       9 -83.9440      10 -85.6161
      11 -85.7940      12 -84.3354      13 -83.0897      14 -84.8276      15 -84.0756
      16 -84.8599      17 -84.9725      18 -82.4366      19 -84.7956      20 -83.8282
      21 -83.9634      22 -83.9853      23 -83.9236      24 -83.9924      25 -83.0216
      26 -84.8132      27 -85.8216      28 -85.5932      29 -82.7745      30 -84.6356
      31 -85.6143      32 -84.0273      33 -84.9633      34 -83.4773      35 -85.2157
      36 -84.0280      37 -85.0458      38 -83.3942      39 -84.9145      40 -84.8952
      41 -83.3116      42 -84.0358      43 -84.9517      44 -83.7903      45 -84.3485
      46 -83.9229      47 -85.0079      48 -82.8900      49 -85.3668      50 -84.1323
      51 -84.7619      52 -83.7785      53 -83.9010      54 -84.0726      55 -83.0203
      56 -83.6226      57 -83.0139      58 -84.3681      59 -83.2895      60 -84.2536
      61 -83.0277      62 -84.2767      63 -83.7805      64 -83.5349      65 -84.8042
      66 -83.6670      67 -85.0951      68 -83.2699      69 -84.9751      70 -84.9925
      71 -83.5091      72 -84.0314      73 -83.0321      74 -84.0373      75 -84.0653
      76 -84.8160      77 -84.6023      78 -82.2297      79 -84.6404      80 -84.1439
      81 -83.9442      82 -83.7136      83 -83.7280      84 -84.7484      85 -82.7077
      86 -83.7266      87 -83.2011      88 -84.2716      89 -83.2029      90 -84.3816
      91 -92.7707      92 -93.8468      93 -92.9662      94 -92.8450      95 -92.7770
      96 -92.9105      97 -93.2643      98 -92.6681      99 -93.0096     100 -92.9058
     101 -68.9640     102 -66.4133     103 -66.5294     104 -66.8377     105 -66.4216
     106 -66.5623     107 -66.1411     108 -66.4767     109 -43.7920     110 -43.5568
     111 -43.6344     112 -43.8512     113 -43.4094     114 -43.3130
```

F27, 6.0 Å away, lies 2.4 V from the far atoms' median. So the alignment leaves out F27. Se101, 5.0 Å away, lies 2.1 V from the far atoms' median. So the alignment leaves out F7 and F10.

The point-charge model gives +1.460 eV for the images. Beyond 5.28 Å the 66 remaining far atoms' potentials differ from the model's by +0.367 V, with a scatter of 0.344 V. So E_corr = 1.460 − (+2)(0.367) = +0.727 eV.

E_defect − E_perfect = −918.7741 − (−919.8946) = 1.120 eV.

With the second sampling of k the same atoms gave this.

```
   1 F= -.91886134E+03 E0= -.91886134E+03  d E =-.110572E-13
```

There the difference is −918.8613 − (−919.9817) = 1.120 eV. The error bar is √(0.000² + 0.687² + 0.004²), which is rounded to 0.69 eV.

Against the pure elements, with E_F = 0, E_f = 1.120 + (0.727) − (−8.703) + (−14.159) + (+2)(−3.197) = −10.00 ± 0.69 eV. It becomes −10.00 − (−10.23) + (−2.55) = −2.32 eV when F-rich and −10.00 − (−7.66) + (0.03) = −2.32 eV when F-poor.

##### Charge 0

VASP printed this energy after each step of the relaxation, in eV, and then these last iterations.

```
   1 F= -.92123186E+03 E0= -.92123186E+03  d E =-.326881E-36
   1 F= -.92111591E+03 E0= -.92111591E+03  d E =-.921116E+03
   2 F= -.92141456E+03 E0= -.92141456E+03  d E =-.921415E+03
   3 F= -.92138112E+03 E0= -.92138112E+03  d E =-.921381E+03
   4 F= -.92145096E+03 E0= -.92145096E+03  d E =-.921451E+03
   5 F= -.92145589E+03 E0= -.92145589E+03  d E =-.921456E+03
   6 F= -.92146524E+03 E0= -.92146524E+03  d E =-.921465E+03
   7 F= -.92146558E+03 E0= -.92146558E+03  d E =-.921466E+03
   8 F= -.92147221E+03 E0= -.92147221E+03  d E =-.921472E+03
   9 F= -.92147327E+03 E0= -.92147327E+03  d E =-.921473E+03
  10 F= -.92147667E+03 E0= -.92147667E+03  d E =-.921477E+03
  11 F= -.92147682E+03 E0= -.92147682E+03  d E =-.921477E+03
  12 F= -.92147978E+03 E0= -.92147978E+03  d E =-.921480E+03
  13 F= -.92148154E+03 E0= -.92148154E+03  d E =-.921482E+03
  14 F= -.92148344E+03 E0= -.92148344E+03  d E =-.921483E+03
  15 F= -.92148468E+03 E0= -.92148468E+03  d E =-.921485E+03
  16 F= -.92148437E+03 E0= -.92148437E+03  d E =-.921484E+03
  17 F= -.92148576E+03 E0= -.92148576E+03  d E =-.921486E+03
  18 F= -.92148590E+03 E0= -.92148590E+03  d E =-.921486E+03
   1 F= -.92148834E+03 E0= -.92148834E+03  d E =-.109189E-18

       N       E                     dE             d eps       ncg     rms          rms(c)
...
DAV:   5    -0.921496720105E+03    0.11986E-01   -0.91543E-02   840   0.755E-01    0.478E-01
DAV:   6    -0.921492594563E+03    0.41255E-02   -0.17507E-02   840   0.329E-01    0.270E-01
DAV:   7    -0.921490004955E+03    0.25896E-02   -0.71131E-03   885   0.464E-01    0.142E-01
DAV:   8    -0.921487846199E+03    0.21588E-02   -0.13095E-02  1065   0.583E-01    0.140E-01
DAV:   9    -0.921488371075E+03   -0.52488E-03   -0.59515E-03   840   0.150E-01    0.139E-01
DAV:  10    -0.921488344091E+03    0.26985E-04   -0.30196E-04   450   0.413E-02
   1 F= -.92148834E+03 E0= -.92148834E+03  d E =-.109189E-18

  free  energy   TOTEN  =      -921.48834409 eV
  energy  without entropy=     -921.48834409  energy(sigma->0) =     -921.48834409
```

At this charge every ion could keep its nominal one. It started from PET-MAD's structure, slightly shaken. In 20 steps F fell by 0.26 eV, E0 ended at −921.4883 eV, and the largest force ended at 0.104 eV/Å. Its electrons are even in number, and this run had no unpaired spins. The relaxation and the second sampling of k took 23 min of wall time on 60 CPU cores.

Its atoms are F 1 to 90, Si 91 to 100, Se 101 to 108 and Y 109 to 114. These are the relaxed atoms nearest to the defect, and any others that moved far.

| Atom | From the defect (Å) | Offset x, y, z (Å) | Moved (Å) |
|---|---|---|---|
| Si94 (the defect's) | 0.00 | 0.00 0.00 0.00 | 0.72 |
| F20 | 1.55 | 1.41 0.61 0.23 | 1.09 |
| F9 | 1.56 | −1.14 1.05 −0.17 | 0.74 |
| F46 | 1.57 | −0.35 −0.92 1.22 | 0.83 |
| F43 | 1.60 | −0.01 −0.98 −1.26 | 0.67 |
| F29 | 2.89 | 0.70 2.07 −1.90 | 0.11 |
| F60 | 3.28 | 2.67 −1.78 −0.69 | 0.29 |
| F22 | 3.51 | 0.96 0.20 −3.37 | 0.11 |
| F30 | 3.59 | −3.19 −1.52 −0.64 | 0.08 |
| F28 | 3.60 | −3.01 −0.40 1.93 | 0.32 |
| F45 | 3.68 | −1.57 −3.32 0.19 | 0.08 |
| F37 | 3.77 | 1.62 −0.97 3.26 | 0.15 |
| F18 | 3.89 | −1.80 −0.29 −3.44 | 0.06 |
| F35 | 4.00 | −1.76 −2.78 −2.28 | 0.31 |
| F42 | 5.12 | 2.61 −4.32 −0.84 | 0.32 |

VASP's levels round the last filled one were these, in eV.

```
 k-point     1 :       0.2300   -0.2300    0.2080
  band No.  band energies     occupation
    387      -2.8668      2.00000
    388      -2.8231      2.00000
    389      -2.7379      2.00000
    390      -2.5615      2.00000
    391      -2.4498      2.00000
    392      -2.3488      2.00000
    393       3.0144      0.00000
    394       3.0680      0.00000
    395       3.1005      0.00000
    396       3.1133      0.00000
    397       3.1920      0.00000
    398       3.2017      0.00000
```

The mean potential at the atoms differs from the perfect cell's so that +0.021 eV is added to each, and the perfect cell's highest filled level, −2.409 eV, is taken away. The shares are from VASP's projections on the atoms.

| Band | Level (eV) | Filling | Atoms spanned | Largest shares |
|---|---|---|---|---|
| 392 | 0.08 | 1.00 | 9 | F31 16%, Se104 15%, F55 14% |
| 393 | 5.44 | 0.00 | 8.5 | Se106 25%, Se108 16%, Se102 11% |

E_defect − E_perfect = −921.4883 − (−919.8946) = −1.594 eV.

With the second sampling of k the same atoms gave this.

```
   1 F= -.92157522E+03 E0= -.92157522E+03  d E =-.238862E-25
```

There the difference is −921.5752 − (−919.9817) = −1.593 eV. The error bar is √(0.000² + 0.004²), which is rounded to 0.01 eV.

Against the pure elements, with E_F = 0, E_f = −1.594 − (−8.703) + (−14.159) = −7.05 ± 0.01 eV. It becomes −7.05 − (−10.23) + (−2.55) = 0.63 eV when F-rich and −7.05 − (−7.66) + (0.03) = 0.63 eV when F-poor.

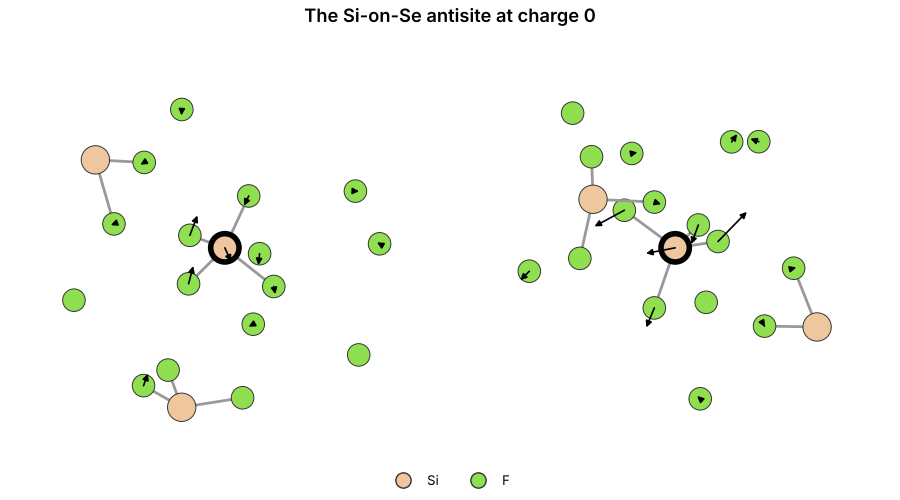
The relaxed atoms within 4.2 Å of the Si-on-Se antisite at charge 0, in two views. The defect's own atom has a thick black ring. An arrow starts at an atom's new place and shows the move that brought it there, at true scale, where that is over 0.1 Å.

##### Its transition levels

Its lowest states cross where E_F = (−7.05 − (−10.00))/2 = 1.48 eV, from +2 to 0.

#### The Se vacancy, on site Se1

##### Charge 0, started with one Se oxidised by two

VASP printed this energy after each step of the relaxation, in eV, and then these last iterations.

```
   1 F= -.89517666E+03 E0= -.89517666E+03  d E =-.160408E-12
   1 F= -.89803112E+03 E0= -.89803112E+03  d E =-.898031E+03
   2 F= -.89851215E+03 E0= -.89851215E+03  d E =-.898512E+03
   3 F= -.89857906E+03 E0= -.89857906E+03  d E =-.898579E+03
   4 F= -.89872592E+03 E0= -.89872592E+03  d E =-.898726E+03
   5 F= -.89896633E+03 E0= -.89896633E+03  d E =-.898966E+03
   6 F= -.89908640E+03 E0= -.89908640E+03  d E =-.899086E+03
   7 F= -.89915975E+03 E0= -.89915975E+03  d E =-.899160E+03
   8 F= -.89919646E+03 E0= -.89919646E+03  d E =-.899196E+03
   9 F= -.89926397E+03 E0= -.89926397E+03  d E =-.899264E+03
  10 F= -.89926701E+03 E0= -.89926701E+03  d E =-.899267E+03
  11 F= -.89930665E+03 E0= -.89930665E+03  d E =-.899307E+03
  12 F= -.89930457E+03 E0= -.89930457E+03  d E =-.899305E+03
  13 F= -.89933543E+03 E0= -.89933543E+03  d E =-.899335E+03
  14 F= -.89933868E+03 E0= -.89933868E+03  d E =-.899339E+03
  15 F= -.89935338E+03 E0= -.89935338E+03  d E =-.899353E+03
  16 F= -.89936105E+03 E0= -.89936105E+03  d E =-.899361E+03
  17 F= -.89937371E+03 E0= -.89937371E+03  d E =-.899374E+03
  18 F= -.89938226E+03 E0= -.89938226E+03  d E =-.899382E+03
  19 F= -.89939403E+03 E0= -.89939403E+03  d E =-.899394E+03
  20 F= -.89939943E+03 E0= -.89939943E+03  d E =-.899399E+03
  21 F= -.89940664E+03 E0= -.89940664E+03  d E =-.899407E+03
  22 F= -.89940426E+03 E0= -.89940426E+03  d E =-.899404E+03
  23 F= -.89941396E+03 E0= -.89941396E+03  d E =-.899414E+03
  24 F= -.89941836E+03 E0= -.89941836E+03  d E =-.899418E+03
  25 F= -.89942480E+03 E0= -.89942480E+03  d E =-.899425E+03
  26 F= -.89942791E+03 E0= -.89942791E+03  d E =-.899428E+03
  27 F= -.89943415E+03 E0= -.89943415E+03  d E =-.899434E+03
  28 F= -.89943852E+03 E0= -.89943852E+03  d E =-.899439E+03
  29 F= -.89944432E+03 E0= -.89944432E+03  d E =-.899444E+03
  30 F= -.89944915E+03 E0= -.89944915E+03  d E =-.899449E+03
  31 F= -.89945584E+03 E0= -.89945584E+03  d E =-.899456E+03
  32 F= -.89946157E+03 E0= -.89946157E+03  d E =-.899462E+03
  33 F= -.89946596E+03 E0= -.89946596E+03  d E =-.899466E+03
  34 F= -.89947366E+03 E0= -.89947366E+03  d E =-.899474E+03
  35 F= -.89947571E+03 E0= -.89947571E+03  d E =-.899476E+03
  36 F= -.89948285E+03 E0= -.89948285E+03  d E =-.899483E+03
  37 F= -.89948419E+03 E0= -.89948419E+03  d E =-.899484E+03
  38 F= -.89949061E+03 E0= -.89949061E+03  d E =-.899491E+03
  39 F= -.89949105E+03 E0= -.89949105E+03  d E =-.899491E+03
  40 F= -.89949461E+03 E0= -.89949461E+03  d E =-.899495E+03
  41 F= -.89949447E+03 E0= -.89949447E+03  d E =-.899494E+03
  42 F= -.89949662E+03 E0= -.89949662E+03  d E =-.899497E+03
  43 F= -.89949520E+03 E0= -.89949520E+03  d E =-.899495E+03
  44 F= -.89949877E+03 E0= -.89949877E+03  d E =-.899499E+03
  45 F= -.89949780E+03 E0= -.89949780E+03  d E =-.899498E+03
  46 F= -.89950091E+03 E0= -.89950091E+03  d E =-.899501E+03
   1 F= -.89950111E+03 E0= -.89950111E+03  d E =-.141476E-17

       N       E                     dE             d eps       ncg     rms          rms(c)
...
DAV:   3    -0.899504280067E+03    0.23904E+00   -0.37388E-01   840   0.233E+00    0.733E-01
DAV:   4    -0.899504904154E+03   -0.62409E-03   -0.23573E-01   840   0.109E+00    0.578E-01
DAV:   5    -0.899502404318E+03    0.24998E-02   -0.41712E-02   840   0.574E-01    0.219E-01
DAV:   6    -0.899501396033E+03    0.10083E-02   -0.47016E-03   900   0.235E-01    0.155E-01
DAV:   7    -0.899501025893E+03    0.37014E-03   -0.25384E-03   990   0.240E-01    0.564E-02
DAV:   8    -0.899501110645E+03   -0.84752E-04   -0.13945E-03   795   0.162E-01
   1 F= -.89950111E+03 E0= -.89950111E+03  d E =-.141476E-17

  free  energy   TOTEN  =      -899.50111065 eV
  energy  without entropy=     -899.50111065  energy(sigma->0) =     -899.50111065
```

It has 4 holes more than the nominal charges would give. It started from the atoms of charge −2, with that cation's neighbours drawn in. In 48 steps F fell by 4.32 eV, E0 ended at −899.5011 eV, and the largest force ended at 0.102 eV/Å. Its electrons are even in number, and this run had no unpaired spins. The relaxation and the second sampling of k took 37 min of wall time on 60 CPU cores.

Its atoms are F 1 to 90, Si 91 to 99, Se 100 to 107 and Y 108 to 113. These are the relaxed atoms nearest to the defect, and any others that moved far.

| Atom | From the defect (Å) | Offset x, y, z (Å) | Moved (Å) |
|---|---|---|---|
| F47 | 2.30 | 0.72 −2.17 0.22 | 1.32 |
| F11 | 2.69 | 0.59 2.27 1.32 | 0.44 |
| F31 | 2.71 | 2.46 −0.69 0.91 | 1.25 |
| F14 | 2.83 | 0.33 0.34 2.80 | 0.68 |
| F27 | 2.95 | −1.86 −2.04 1.03 | 1.38 |
| F10 | 2.95 | 0.18 −1.68 −2.42 | 1.63 |
| F16 | 3.25 | −2.20 −0.07 −2.39 | 0.90 |
| F28 | 3.39 | 2.52 0.39 −2.23 | 2.56 |
| Se103 | 3.40 | 2.37 −2.36 0.59 | 0.78 |
| F80 | 3.44 | −1.54 2.24 −2.11 | 1.11 |
| Si92 | 3.59 | 0.33 2.05 2.93 | 0.26 |
| F62 | 3.64 | −1.37 2.09 2.65 | 0.24 |
| F49 | 3.71 | 2.86 −2.14 −1.01 | 1.11 |
| F19 | 3.89 | −2.74 −2.51 −1.16 | 1.56 |
| F55 | 3.91 | 1.86 −2.56 2.29 | 1.03 |
| F30 | 3.96 | 0.20 0.09 −3.96 | 0.44 |
| F1 | 4.01 | −3.87 −0.96 0.35 | 1.62 |
| Se107 | 4.18 | −1.98 1.23 −3.46 | 0.75 |
| F77 | 4.21 | −2.43 3.44 0.26 | 1.33 |
| Se100 | 4.25 | −3.35 −2.58 0.41 | 0.72 |
| F63 | 4.27 | −0.27 4.22 −0.62 | 1.04 |
| Si96 | 4.27 | 0.70 −1.47 −3.95 | 0.35 |
| F51 | 4.35 | 1.98 2.00 3.31 | 0.31 |
| Se106 | 4.58 | −1.11 4.36 0.85 | 1.08 |

VASP's levels round the last filled one were these, in eV.

```
 k-point     1 :       0.2300   -0.2300    0.2080
  band No.  band energies     occupation
    385      -2.7384      2.00000
    386      -2.7295      2.00000
    387      -2.6204      2.00000
    388      -2.3130      2.00000
    389      -2.2195      2.00000
    390      -2.1948      2.00000
    391       0.6027      0.00000
    392       0.6924      0.00000
    393       2.5312      0.00000
    394       2.8931      0.00000
    395       3.0244      0.00000
    396       3.2477      0.00000
```

The mean potential at the atoms differs from the perfect cell's so that +0.244 eV is added to each, and the perfect cell's highest filled level, −2.409 eV, is taken away. The shares are from VASP's projections on the atoms.

| Band | Level (eV) | Filling | Atoms spanned | Largest shares |
|---|---|---|---|---|
| 388 | 0.34 | 1.00 | 2.5 | F10 59%, F12 20%, F30 12% |
| 389 | 0.43 | 1.00 | 2.9 | F10 50%, F45 30%, F35 7% |
| 390 | 0.46 | 1.00 | 4.7 | F7 30%, F67 26%, Se105 21% |
| 391 | 3.26 | 0.00 | 10.2 | Se103 21%, Se100 10%, F33 8% |
| 392 | 3.35 | 0.00 | 10.3 | Se100 21%, Se103 10%, F27 8% |
| 393 | 5.18 | 0.00 | 3.2 | Se106 53%, F79 12%, Se102 9% |

E_defect − E_perfect = −899.5011 − (−919.8946) = 20.393 eV.

With the second sampling of k the same atoms gave this.

```
   1 F= -.89958884E+03 E0= -.89958884E+03  d E =-.176112E-28
```

There the difference is −899.5888 − (−919.9817) = 20.393 eV. The error bar is √(0.001² + 0.002²), which is rounded to 0.01 eV.

Against the pure elements, with E_F = 0, E_f = 20.393 + (−14.159) = 6.23 ± 0.01 eV. It becomes 6.23 + (−2.55) = 3.69 eV when F-rich and 6.23 + (0.03) = 6.26 eV when F-poor.

##### Charge 0, another start

VASP printed this energy after each step of the relaxation, in eV, and then these last iterations.

```
   1 F= -.89473991E+03 E0= -.89473440E+03  d E =-.110194E-01  mag=     2.0000
   1 F= -.89480267E+03 E0= -.89479768E+03  d E =-.894803E+03  mag=     2.0000
   2 F= -.89546035E+03 E0= -.89545575E+03  d E =-.895460E+03  mag=     2.0000
   3 F= -.89550565E+03 E0= -.89550016E+03  d E =-.895506E+03  mag=     1.9980
   4 F= -.89564393E+03 E0= -.89563916E+03  d E =-.895644E+03  mag=     2.0000
   5 F= -.89564338E+03 E0= -.89563829E+03  d E =-.895643E+03  mag=     1.9863
   6 F= -.89575734E+03 E0= -.89575209E+03  d E =-.895757E+03  mag=     1.9637
   7 F= -.89573466E+03 E0= -.89572831E+03  d E =-.895735E+03  mag=     1.7709
   8 F= -.89580608E+03 E0= -.89580028E+03  d E =-.895806E+03  mag=     1.8785
   9 F= -.89585664E+03 E0= -.89585024E+03  d E =-.895857E+03  mag=     1.7468
  10 F= -.89588668E+03 E0= -.89587960E+03  d E =-.895887E+03  mag=     1.4733
  11 F= -.89587715E+03 E0= -.89587098E+03  d E =-.895877E+03  mag=     0.8186
  12 F= -.89378157E+03 E0= -.89378157E+03  d E =-.893782E+03  mag=     0.0000
  13 F= -.89610608E+03 E0= -.89610171E+03  d E =-.896106E+03  mag=    -0.0000
  14 F= -.89665631E+03 E0= -.89665586E+03  d E =-.896656E+03  mag=    -0.0020
  15 F= -.89660832E+03 E0= -.89660832E+03  d E =-.896608E+03  mag=    -0.0000
  16 F= -.89698103E+03 E0= -.89698103E+03  d E =-.896981E+03  mag=     0.0000
  17 F= -.89734637E+03 E0= -.89734637E+03  d E =-.897346E+03  mag=     0.0000
  18 F= -.89725958E+03 E0= -.89725958E+03  d E =-.897260E+03  mag=     0.0000
  19 F= -.89762670E+03 E0= -.89762670E+03  d E =-.897627E+03  mag=    -0.0000
  20 F= -.89761589E+03 E0= -.89761589E+03  d E =-.897616E+03  mag=     0.0000
  21 F= -.89782467E+03 E0= -.89782467E+03  d E =-.897825E+03  mag=    -0.0000
  22 F= -.89768261E+03 E0= -.89768261E+03  d E =-.897683E+03  mag=    -0.0000
  23 F= -.89790593E+03 E0= -.89790593E+03  d E =-.897906E+03  mag=     0.0000
  24 F= -.89797561E+03 E0= -.89797561E+03  d E =-.897976E+03  mag=    -0.0000
  25 F= -.89794799E+03 E0= -.89794799E+03  d E =-.897948E+03  mag=    -0.0000
  26 F= -.89802024E+03 E0= -.89802024E+03  d E =-.898020E+03  mag=     0.0000
  27 F= -.89806159E+03 E0= -.89806159E+03  d E =-.898062E+03  mag=    -0.0000
  28 F= -.89807482E+03 E0= -.89807482E+03  d E =-.898075E+03  mag=    -0.0000
  29 F= -.89809820E+03 E0= -.89809820E+03  d E =-.898098E+03  mag=     0.0000
  30 F= -.89811595E+03 E0= -.89811595E+03  d E =-.898116E+03  mag=    -0.0000
  31 F= -.89813708E+03 E0= -.89813708E+03  d E =-.898137E+03  mag=     0.0000
  32 F= -.89815812E+03 E0= -.89815812E+03  d E =-.898158E+03  mag=     0.0000
  33 F= -.89817393E+03 E0= -.89817393E+03  d E =-.898174E+03  mag=     0.0000
  34 F= -.89818623E+03 E0= -.89818623E+03  d E =-.898186E+03  mag=     0.0000
  35 F= -.89820119E+03 E0= -.89820119E+03  d E =-.898201E+03  mag=     0.0000
  36 F= -.89821664E+03 E0= -.89821664E+03  d E =-.898217E+03  mag=    -0.0000
  37 F= -.89823231E+03 E0= -.89823231E+03  d E =-.898232E+03  mag=    -0.0000
  38 F= -.89824537E+03 E0= -.89824537E+03  d E =-.898245E+03  mag=    -0.0000
  39 F= -.89825641E+03 E0= -.89825641E+03  d E =-.898256E+03  mag=    -0.0000
  40 F= -.89826283E+03 E0= -.89826283E+03  d E =-.898263E+03  mag=     0.0000
  41 F= -.89828034E+03 E0= -.89828034E+03  d E =-.898280E+03  mag=    -0.0000
  42 F= -.89829141E+03 E0= -.89829141E+03  d E =-.898291E+03  mag=    -0.0000
  43 F= -.89830426E+03 E0= -.89830426E+03  d E =-.898304E+03  mag=    -0.0000
  44 F= -.89830504E+03 E0= -.89830504E+03  d E =-.898305E+03  mag=     0.0000
  45 F= -.89831107E+03 E0= -.89831107E+03  d E =-.898311E+03  mag=    -0.0000
  46 F= -.89830824E+03 E0= -.89830824E+03  d E =-.898308E+03  mag=     0.0000
  47 F= -.89831506E+03 E0= -.89831506E+03  d E =-.898315E+03  mag=     0.0000
  48 F= -.89831177E+03 E0= -.89831177E+03  d E =-.898312E+03  mag=    -0.0000
  49 F= -.89831877E+03 E0= -.89831877E+03  d E =-.898319E+03  mag=    -0.0000
  50 F= -.89831538E+03 E0= -.89831538E+03  d E =-.898315E+03  mag=     0.0000
  51 F= -.89832251E+03 E0= -.89832251E+03  d E =-.898323E+03  mag=     0.0000
  52 F= -.89832199E+03 E0= -.89832199E+03  d E =-.898322E+03  mag=    -0.0000
  53 F= -.89832581E+03 E0= -.89832581E+03  d E =-.898326E+03  mag=     0.0000
  54 F= -.89832725E+03 E0= -.89832725E+03  d E =-.898327E+03  mag=    -0.0000
  55 F= -.89833021E+03 E0= -.89833021E+03  d E =-.898330E+03  mag=     0.0000
  56 F= -.89833023E+03 E0= -.89833023E+03  d E =-.898330E+03  mag=    -0.0000
  57 F= -.89833226E+03 E0= -.89833226E+03  d E =-.898332E+03  mag=     0.0000
  58 F= -.89833416E+03 E0= -.89833416E+03  d E =-.898334E+03  mag=     0.0000
  59 F= -.89833595E+03 E0= -.89833595E+03  d E =-.898336E+03  mag=    -0.0000
   1 F= -.89833740E+03 E0= -.89833740E+03  d E =-.114777E-45  mag=     0.0000

       N       E                     dE             d eps       ncg     rms          rms(c)
DAV:   1    -0.898337375123E+03   -0.89834E+03   -0.66626E-04  1260   0.398E-02    0.136E-02
DAV:   2    -0.898337394631E+03   -0.19508E-04   -0.58895E-05   900   0.126E-02    0.147E-02
DAV:   3    -0.898337389948E+03    0.46832E-05   -0.20525E-05   900   0.676E-03    0.158E-02
DAV:   4    -0.898337398149E+03   -0.82018E-05   -0.11909E-05   900   0.793E-03
   1 F= -.89833740E+03 E0= -.89833740E+03  d E =-.114777E-45  mag=     0.0000

  free  energy   TOTEN  =      -898.33739815 eV
  energy  without entropy=     -898.33739815  energy(sigma->0) =     -898.33739815
```

It has 4 holes more than the nominal charges would give. It started from PET-MAD's structure, slightly shaken. In 61 steps F fell by 3.60 eV, E0 ended at −898.3374 eV, and the largest force ended at 0.133 eV/Å. The cell's moment is 0.00 μB. The relaxation and the second sampling of k took 79 min of wall time on 60 CPU cores.

Its atoms are F 1 to 90, Si 91 to 99, Se 100 to 107 and Y 108 to 113. These are the relaxed atoms nearest to the defect, and any others that moved far or hold much spin, with the moments that VASP found in their spheres.

| Atom | From the defect (Å) | Offset x, y, z (Å) | Moved (Å) | Moment (μB) |
|---|---|---|---|---|
| F28 | 0.95 | −0.77 −0.26 −0.49 | 2.01 | 0.00 |
| F7 | 1.50 | −1.28 0.57 0.54 | 0.45 | 0.00 |
| F31 | 2.50 | 1.17 −1.46 1.65 | 0.74 | 0.00 |
| F11 | 2.51 | 0.90 1.80 1.49 | 0.30 | 0.00 |
| F10 | 2.91 | −0.18 −1.71 −2.35 | 1.37 | 0.00 |
| F49 | 3.02 | 2.53 −1.58 −0.45 | 0.50 | 0.00 |
| F27 | 3.21 | −1.84 −2.43 1.01 | 1.58 | 0.00 |
| F14 | 3.47 | 0.31 0.44 3.43 | 0.29 | 0.00 |
| F62 | 3.62 | −1.24 2.16 2.63 | 0.22 | 0.00 |
| F16 | 3.64 | −2.71 0.35 −2.41 | 0.29 | 0.00 |
| Si92 | 3.68 | 0.44 2.08 3.01 | 0.22 | 0.00 |
| F30 | 3.73 | −0.17 0.21 −3.72 | 0.12 | 0.00 |
| F1 | 3.74 | −3.61 −0.89 0.44 | 1.57 | 0.00 |
| F19 | 3.79 | −2.68 −2.37 −1.25 | 1.44 | 0.00 |
| F4 | 3.92 | −1.75 −1.18 3.30 | 0.34 | 0.00 |
| F45 | 3.96 | 2.03 −1.37 −3.12 | 0.53 | 0.00 |
| Si96 | 3.97 | 0.56 −1.25 −3.73 | 0.36 | 0.00 |
| F47 | 4.00 | 1.52 −3.66 0.60 | 0.50 | 0.00 |
| F80 | 4.09 | −2.08 2.68 −2.29 | 0.40 | 0.00 |
| Y111 | 4.18 | 0.44 −1.81 3.74 | 0.33 | 0.00 |
| Se100 | 4.24 | −3.36 −2.58 0.28 | 0.76 | 0.00 |
| F37 | 4.46 | 4.39 0.63 0.48 | 0.35 | 0.00 |
| F9 | 4.88 | 2.09 1.87 −3.99 | 0.40 | 0.00 |
| F12 | 5.21 | −0.09 −2.41 −4.61 | 0.85 | 0.00 |

These pairs are much closer than any of their kind in the perfect crystal: F–F at 1.42 Å.

VASP's levels round the last filled one were these, in eV. The second spin's were the same.

```
 spin component 1
 k-point     1 :       0.2300   -0.2300    0.2080
  band No.  band energies     occupation
    385      -2.7027      1.00000
    386      -2.6603      1.00000
    387      -2.6234      1.00000
    388      -2.4751      1.00000
    389      -2.3243      1.00000
    390      -2.1690      1.00000
    391       0.6377      0.00000
    392       1.8636      0.00000
    393       2.5888      0.00000
    394       2.8329      0.00000
    395       2.8726      0.00000
    396       2.9881      0.00000
```

The mean potential at the atoms differs from the perfect cell's so that +0.226 eV is added to each, and the perfect cell's highest filled level, −2.409 eV, is taken away. The shares are from VASP's projections on the atoms.

| Band | Level (eV) | Filling | Atoms spanned | Largest shares |
|---|---|---|---|---|
| 388 | 0.16 | 1.00 | 3.8 | F7 34%, F11 28%, F28 26% |
| 389 | 0.31 | 1.00 | 3 | F10 54%, F12 17%, F30 11% |
| 390 | 0.47 | 1.00 | 3 | F10 49%, F45 27%, F12 13% |
| 391 | 3.27 | 0.00 | 5.8 | Se100 31%, F27 12%, F17 12% |
| 392 | 4.50 | 0.00 | 2.1 | F28 50%, F7 48% |
| 393 | 5.22 | 0.00 | 2.5 | Se105 60%, F67 17%, F70 8% |

E_defect − E_perfect = −898.3374 − (−919.8946) = 21.557 eV.

With the second sampling of k the same atoms gave this.

```
   1 F= -.89842380E+03 E0= -.89842380E+03  d E =-.230829E-65  mag=    -0.0000
```

There the difference is −898.4238 − (−919.9817) = 21.558 eV. The error bar is √(0.001² + 0.005²), which is rounded to 0.01 eV.

Against the pure elements, with E_F = 0, E_f = 21.557 + (−14.159) = 7.40 ± 0.01 eV. It becomes 7.40 + (−2.55) = 4.85 eV when F-rich and 7.40 + (0.03) = 7.42 eV when F-poor. The first start shown for this charge has a formation energy lower by 1.164 eV, and that one counts.

##### Charge −1

VASP printed this energy after each step of the relaxation, in eV, and then these last iterations.

```
   1 F= -.89477322E+03 E0= -.89477322E+03  d E =-.106704E-16  mag=     3.0000
   1 F= -.89597846E+03 E0= -.89597846E+03  d E =-.895978E+03  mag=     3.0000
   2 F= -.89634105E+03 E0= -.89634105E+03  d E =-.896341E+03  mag=     3.0000
   3 F= -.89657997E+03 E0= -.89657997E+03  d E =-.896580E+03  mag=     3.0000
   4 F= -.89666161E+03 E0= -.89666161E+03  d E =-.896662E+03  mag=     3.0000
   5 F= -.89680547E+03 E0= -.89680547E+03  d E =-.896805E+03  mag=     3.0000
   6 F= -.89680978E+03 E0= -.89680978E+03  d E =-.896810E+03  mag=     3.0000
   7 F= -.89688197E+03 E0= -.89688197E+03  d E =-.896882E+03  mag=     3.0000
   8 F= -.89690430E+03 E0= -.89690430E+03  d E =-.896904E+03  mag=     3.0000
   9 F= -.89695063E+03 E0= -.89695063E+03  d E =-.896951E+03  mag=     3.0000
  10 F= -.89699861E+03 E0= -.89699861E+03  d E =-.896999E+03  mag=     3.0000
  11 F= -.89704025E+03 E0= -.89704025E+03  d E =-.897040E+03  mag=     3.0000
  12 F= -.89705784E+03 E0= -.89705784E+03  d E =-.897058E+03  mag=     3.0000
  13 F= -.89709141E+03 E0= -.89709141E+03  d E =-.897091E+03  mag=     3.0000
  14 F= -.89711538E+03 E0= -.89711538E+03  d E =-.897115E+03  mag=     3.0000
  15 F= -.89712837E+03 E0= -.89712837E+03  d E =-.897128E+03  mag=     3.0000
  16 F= -.89714392E+03 E0= -.89714392E+03  d E =-.897144E+03  mag=     3.0000
  17 F= -.89715746E+03 E0= -.89715746E+03  d E =-.897157E+03  mag=     3.0000
  18 F= -.89718567E+03 E0= -.89718567E+03  d E =-.897186E+03  mag=     3.0000
  19 F= -.89717852E+03 E0= -.89717852E+03  d E =-.897179E+03  mag=     3.0000
  20 F= -.89719026E+03 E0= -.89719026E+03  d E =-.897190E+03  mag=     3.0000
  21 F= -.89717491E+03 E0= -.89717491E+03  d E =-.897175E+03  mag=     3.0000
  22 F= -.89721480E+03 E0= -.89721480E+03  d E =-.897215E+03  mag=     3.0000
  23 F= -.89719701E+03 E0= -.89719701E+03  d E =-.897197E+03  mag=     3.0000
  24 F= -.89723185E+03 E0= -.89723185E+03  d E =-.897232E+03  mag=     3.0000
  25 F= -.89722824E+03 E0= -.89722824E+03  d E =-.897228E+03  mag=     3.0000
  26 F= -.89723898E+03 E0= -.89723898E+03  d E =-.897239E+03  mag=     3.0000
  27 F= -.89723033E+03 E0= -.89723033E+03  d E =-.897230E+03  mag=     3.0000
  28 F= -.89724283E+03 E0= -.89724283E+03  d E =-.897243E+03  mag=     3.0000
  29 F= -.89723678E+03 E0= -.89723678E+03  d E =-.897237E+03  mag=     3.0000
  30 F= -.89724699E+03 E0= -.89724699E+03  d E =-.897247E+03  mag=     3.0000
  31 F= -.89724641E+03 E0= -.89724641E+03  d E =-.897246E+03  mag=     3.0000
  32 F= -.89725128E+03 E0= -.89725128E+03  d E =-.897251E+03  mag=     3.0000
  33 F= -.89725841E+03 E0= -.89725841E+03  d E =-.897258E+03  mag=     3.0000
  34 F= -.89726418E+03 E0= -.89726418E+03  d E =-.897264E+03  mag=     3.0000
  35 F= -.89726135E+03 E0= -.89726135E+03  d E =-.897261E+03  mag=     3.0000
  36 F= -.89726504E+03 E0= -.89726504E+03  d E =-.897265E+03  mag=     3.0000
  37 F= -.89726722E+03 E0= -.89726722E+03  d E =-.897267E+03  mag=     3.0000
  38 F= -.89726748E+03 E0= -.89726748E+03  d E =-.897267E+03  mag=     3.0000
  39 F= -.89726792E+03 E0= -.89726792E+03  d E =-.897268E+03  mag=     3.0000
  40 F= -.89727075E+03 E0= -.89727075E+03  d E =-.897271E+03  mag=     3.0000
   1 F= -.89727179E+03 E0= -.89727179E+03  d E =-.380502E-32  mag=     3.0000

       N       E                     dE             d eps       ncg     rms          rms(c)
DAV:   1    -0.897271716204E+03   -0.89727E+03   -0.59189E-04  1170   0.431E-02    0.212E-02
DAV:   2    -0.897271788902E+03   -0.72698E-04   -0.56142E-05   900   0.132E-02    0.210E-02
DAV:   3    -0.897271787608E+03    0.12944E-05   -0.18116E-05   900   0.677E-03    0.210E-02
DAV:   4    -0.897271787275E+03    0.33219E-06   -0.84918E-06   900   0.460E-03
   1 F= -.89727179E+03 E0= -.89727179E+03  d E =-.380502E-32  mag=     3.0000

  free  energy   TOTEN  =      -897.27178728 eV
  energy  without entropy=     -897.27178728  energy(sigma->0) =     -897.27178728
```

It has 3 holes more than the nominal charges would give. It started from the perfect crystal's positions, with the bonds round one or two ions bent to hold the extra charge, slightly shaken. In 42 steps F fell by 2.50 eV, E0 ended at −897.2718 eV, and the largest force ended at 0.047 eV/Å. The cell's moment is 3.00 μB. The relaxation and the second sampling of k took 88 min of wall time on 60 CPU cores.

Its atoms are F 1 to 90, Si 91 to 99, Se 100 to 107 and Y 108 to 113. These are the relaxed atoms nearest to the defect, and any others that moved far or hold much spin, with the moments that VASP found in their spheres.

| Atom | From the defect (Å) | Offset x, y, z (Å) | Moved (Å) | Moment (μB) |
|---|---|---|---|---|
| F10 | 0.73 | −0.13 −0.69 −0.22 | 1.13 | 0.93 |
| F7 | 1.53 | −1.27 0.81 −0.24 | 0.52 | 0.92 |
| F27 | 2.23 | −0.85 −1.61 1.29 | 0.24 | 0.43 |
| F11 | 2.43 | 0.68 1.82 1.47 | 0.06 | 0.00 |
| F28 | 2.65 | −1.19 0.98 −2.16 | 1.83 | 0.46 |
| F31 | 2.71 | 1.74 −1.16 1.73 | 0.09 | 0.00 |
| F45 | 3.25 | 1.05 −0.99 −2.91 | 0.84 | 0.00 |
| F19 | 3.33 | −3.03 −1.32 −0.37 | 0.14 | 0.00 |
| F14 | 3.33 | 0.09 0.37 3.31 | 0.02 | 0.00 |
| F49 | 3.34 | 2.98 −1.43 −0.43 | 0.07 | 0.00 |
| F47 | 3.63 | 1.52 −3.27 0.41 | 0.06 | 0.00 |
| Si92 | 3.64 | 0.27 2.03 3.01 | 0.04 | 0.00 |
| F62 | 3.73 | −1.40 2.17 2.70 | 0.02 | 0.00 |
| Y111 | 3.87 | 0.33 −1.85 3.39 | 0.06 | 0.00 |
| Si96 | 4.32 | 0.22 −0.88 −4.23 | 0.56 | 0.00 |
| F16 | 4.40 | −3.69 0.69 −2.30 | 1.02 | 0.00 |
| F30 | 4.51 | −0.26 0.59 −4.46 | 0.81 | 0.01 |
| F12 | 4.68 | −0.99 −1.87 −4.17 | 0.67 | 0.00 |
| F80 | 4.70 | −2.89 3.01 −2.14 | 0.66 | 0.00 |
| Se107 | 4.70 | −2.83 1.75 −3.33 | 0.47 | 0.01 |
| F69 | 6.33 | −4.31 2.34 −4.00 | 0.42 | 0.02 |
| F88 | 6.33 | −6.08 1.27 −1.19 | 0.38 | 0.00 |

These pairs are much closer than any of their kind in the perfect crystal: F–F at 1.89 Å, F–F at 1.91 Å and F–F at 1.93 Å.

VASP's levels round the last filled one were these, in eV.

```
 spin component 1
 k-point     1 :       0.2300   -0.2300    0.2080
  band No.  band energies     occupation
    387      -2.7209      1.00000
    388      -2.6905      1.00000
    389      -2.6525      1.00000
    390      -2.6227      1.00000
    391      -2.5591      1.00000
    392      -2.4648      1.00000
    393       2.7515      0.00000
    394       2.7678      0.00000
    395       2.8528      0.00000
    396       2.9294      0.00000
    397       3.0223      0.00000
    398       3.3060      0.00000
 spin component 2
 k-point     1 :       0.2300   -0.2300    0.2080
  band No.  band energies     occupation
    384      -2.7297      1.00000
    385      -2.6739      1.00000
    386      -2.6428      1.00000
    387      -2.5709      1.00000
    388      -2.5052      1.00000
    389      -2.4484      1.00000
    390      -0.7254      0.00000
    391      -0.3583      0.00000
    392      -0.1338      0.00000
    393       2.7525      0.00000
    394       2.7681      0.00000
    395       2.8530      0.00000
```

The mean potential at the atoms differs from the perfect cell's so that +0.156 eV is added to each, and the perfect cell's highest filled level, −2.409 eV, is taken away. The shares are from VASP's projections on the atoms.

| Spin | Band | Level (eV) | Filling | Atoms spanned | Largest shares |
|---|---|---|---|---|---|
| up | 392 | 0.10 | 1.00 | 9.4 | F31 19%, F33 15%, Se103 15% |
| up | 393 | 5.32 | 0.00 | 4.2 | Se105 45%, F67 12%, F70 7% |
| up | 394 | 5.33 | 0.00 | 3.4 | Se104 51%, F39 13%, F76 7% |
| down | 389 | 0.12 | 1.00 | 11.5 | F31 18%, F33 13%, Se103 13% |
| down | 390 | 1.84 | 0.00 | 4.3 | F10 33%, F27 23%, F7 22% |
| down | 391 | 2.21 | 0.00 | 3.8 | F7 36%, F28 29%, F10 19% |
| down | 392 | 2.43 | 0.00 | 2.5 | F10 47%, F7 40%, F27 9% |
| down | 393 | 5.32 | 0.00 | 4.3 | Se105 45%, F67 12%, F70 7% |
| down | 394 | 5.33 | 0.00 | 3.5 | Se104 51%, F39 13%, Se105 8% |

VASP's potentials at the atoms were these, in eV.

```
       1 -83.0988       2 -83.8539       3 -84.0840       4 -83.8220       5 -85.0878
       6 -84.0021       7 -84.3802       8 -83.6140       9 -85.4190      10 -84.4883
      11 -82.2813      12 -84.5243      13 -82.9244      14 -83.7732      15 -84.6311
      16 -85.0080      17 -84.7647      18 -82.4593      19 -84.9168      20 -84.4892
      21 -84.0841      22 -84.0760      23 -84.0945      24 -84.1361      25 -82.9958
      26 -83.5778      27 -83.5785      28 -83.6339      29 -83.6663      30 -84.5800
      31 -83.1856      32 -83.8220      33 -83.8048      34 -83.8623      35 -85.0064
      36 -84.0344      37 -85.3507      38 -83.7159      39 -85.5151      40 -85.2404
      41 -83.7645      42 -84.7706      43 -83.5058      44 -84.1240      45 -84.4712
      46 -85.2375      47 -84.8472      48 -82.4206      49 -84.7921      50 -84.6473
      51 -83.8773      52 -84.1508      53 -84.1707      54 -84.1166      55 -83.0896
      56 -83.8558      57 -83.6013      58 -84.4180      59 -83.7357      60 -85.1392
      61 -83.3574      62 -83.4650      63 -84.2116      64 -83.6919      65 -85.3409
      66 -83.9099      67 -85.4245      68 -83.5490      69 -84.5398      70 -85.2886
      71 -83.7498      72 -84.5951      73 -83.5593      74 -84.0585      75 -84.7767
      76 -85.3543      77 -85.0858      78 -82.4230      79 -85.0745      80 -84.4551
      81 -84.1989      82 -83.8729      83 -83.9804      84 -83.8219      85 -83.1397
      86 -83.8550      87 -83.6412      88 -84.5242      89 -83.2884      90 -84.9813
      91 -93.0439      92 -92.6436      93 -93.4946      94 -93.1110      95 -93.1842
      96 -93.3099      97 -92.9146      98 -93.1594      99 -93.6673     100 -66.4332
     101 -66.8786     102 -66.8446     103 -66.3362     104 -67.0149     105 -66.9303
     106 -66.6370     107 -66.5364     108 -43.5625     109 -43.6514     110 -43.6553
     111 -43.6667     112 -43.5389     113 -43.7222
```

The point-charge model gives +0.365 eV for the images. Beyond 5.28 Å the 77 far atoms' potentials differ from the model's by +0.103 V, with a scatter of 0.158 V. So E_corr = 0.365 − (−1)(0.103) = +0.468 eV.

E_defect − E_perfect = −897.2718 − (−919.8946) = 22.623 eV.

With the second sampling of k the same atoms gave this.

```
   1 F= -.89735835E+03 E0= -.89735835E+03  d E =-.168605E-12  mag=     3.0000
```

There the difference is −897.3583 − (−919.9817) = 22.623 eV. The error bar is √(0.001² + 0.158² + 0.001²), which is rounded to 0.16 eV.

Against the pure elements, with E_F = 0, E_f = 22.623 + (0.468) + (−14.159) + (−1)(−3.197) = 12.13 ± 0.16 eV. It becomes 12.13 + (−2.55) = 9.58 eV when F-rich and 12.13 + (0.03) = 12.15 eV when F-poor.

##### Charge −2, started with one Se oxidised by two

VASP printed this energy after each step of the relaxation, in eV, and then these last iterations.

```
   1 F= -.89565295E+03 E0= -.89565295E+03  d E =-.837837E-24
   1 F= -.89855457E+03 E0= -.89855457E+03  d E =-.898555E+03
   2 F= -.89925972E+03 E0= -.89925972E+03  d E =-.899260E+03
   3 F= -.89946381E+03 E0= -.89946381E+03  d E =-.899464E+03
   4 F= -.89976148E+03 E0= -.89976148E+03  d E =-.899761E+03
   5 F= -.89981896E+03 E0= -.89981896E+03  d E =-.899819E+03
   6 F= -.90013830E+03 E0= -.90013830E+03  d E =-.900138E+03
   7 F= -.90019859E+03 E0= -.90019859E+03  d E =-.900199E+03
   8 F= -.90049090E+03 E0= -.90049090E+03  d E =-.900491E+03
   9 F= -.90052899E+03 E0= -.90052899E+03  d E =-.900529E+03
  10 F= -.90077903E+03 E0= -.90077903E+03  d E =-.900779E+03
  11 F= -.90056923E+03 E0= -.90056923E+03  d E =-.900569E+03
  12 F= -.90091116E+03 E0= -.90091116E+03  d E =-.900911E+03
  13 F= -.90098314E+03 E0= -.90098314E+03  d E =-.900983E+03
  14 F= -.90101141E+03 E0= -.90101141E+03  d E =-.901011E+03
  15 F= -.90106940E+03 E0= -.90106940E+03  d E =-.901069E+03
  16 F= -.90107303E+03 E0= -.90107303E+03  d E =-.901073E+03
  17 F= -.90112966E+03 E0= -.90112966E+03  d E =-.901130E+03
  18 F= -.90115452E+03 E0= -.90115452E+03  d E =-.901155E+03
  19 F= -.90125583E+03 E0= -.90125583E+03  d E =-.901256E+03
  20 F= -.90133458E+03 E0= -.90133458E+03  d E =-.901335E+03
  21 F= -.90122749E+03 E0= -.90122749E+03  d E =-.901227E+03
  22 F= -.90147955E+03 E0= -.90147955E+03  d E =-.901480E+03
  23 F= -.90167299E+03 E0= -.90167299E+03  d E =-.901673E+03
  24 F= -.90164850E+03 E0= -.90164850E+03  d E =-.901648E+03
  25 F= -.90176863E+03 E0= -.90176863E+03  d E =-.901769E+03
  26 F= -.90183717E+03 E0= -.90183717E+03  d E =-.901837E+03
  27 F= -.90179890E+03 E0= -.90179890E+03  d E =-.901799E+03
  28 F= -.90188813E+03 E0= -.90188813E+03  d E =-.901888E+03
  29 F= -.90184331E+03 E0= -.90184331E+03  d E =-.901843E+03
  30 F= -.90192029E+03 E0= -.90192029E+03  d E =-.901920E+03
  31 F= -.90192388E+03 E0= -.90192388E+03  d E =-.901924E+03
  32 F= -.90194074E+03 E0= -.90194074E+03  d E =-.901941E+03
  33 F= -.90194857E+03 E0= -.90194857E+03  d E =-.901949E+03
  34 F= -.90195780E+03 E0= -.90195780E+03  d E =-.901958E+03
  35 F= -.90195864E+03 E0= -.90195864E+03  d E =-.901959E+03
  36 F= -.90196737E+03 E0= -.90196737E+03  d E =-.901967E+03
  37 F= -.90196148E+03 E0= -.90196148E+03  d E =-.901961E+03
  38 F= -.90197824E+03 E0= -.90197824E+03  d E =-.901978E+03
  39 F= -.90197444E+03 E0= -.90197444E+03  d E =-.901974E+03
  40 F= -.90198587E+03 E0= -.90198587E+03  d E =-.901986E+03
  41 F= -.90197954E+03 E0= -.90197954E+03  d E =-.901980E+03
  42 F= -.90199065E+03 E0= -.90199065E+03  d E =-.901991E+03
  43 F= -.90198604E+03 E0= -.90198604E+03  d E =-.901986E+03
  44 F= -.90199266E+03 E0= -.90199266E+03  d E =-.901993E+03
  45 F= -.90199070E+03 E0= -.90199070E+03  d E =-.901991E+03
  46 F= -.90199503E+03 E0= -.90199503E+03  d E =-.901995E+03
   1 F= -.90199385E+03 E0= -.90199385E+03  d E =-.348419E-16

       N       E                     dE             d eps       ncg     rms          rms(c)
...
DAV:   4    -0.901997551266E+03    0.32944E-02   -0.19551E-01   855   0.104E+00    0.475E-01
DAV:   5    -0.901995412077E+03    0.21392E-02   -0.28211E-02   840   0.446E-01    0.213E-01
DAV:   6    -0.901994963204E+03    0.44887E-03   -0.29135E-03   855   0.189E-01    0.152E-01
DAV:   7    -0.901994132443E+03    0.83076E-03   -0.19641E-03   885   0.236E-01    0.587E-02
DAV:   8    -0.901993835735E+03    0.29671E-03   -0.15321E-03   780   0.141E-01    0.589E-02
DAV:   9    -0.901993853252E+03   -0.17517E-04   -0.41490E-04   450   0.544E-02
   1 F= -.90199385E+03 E0= -.90199385E+03  d E =-.348419E-16

  free  energy   TOTEN  =      -901.99385325 eV
  energy  without entropy=     -901.99385325  energy(sigma->0) =     -901.99385325
```

It has 2 holes more than the nominal charges would give. It started from the atoms of charge −4, with that cation's neighbours drawn in. In 48 steps F fell by 6.34 eV, E0 ended at −901.9938 eV, and the largest force ended at 0.087 eV/Å. Its electrons are even in number, and this run had no unpaired spins. The relaxation and the second sampling of k took 28 min of wall time on 60 CPU cores.

Its atoms are F 1 to 90, Si 91 to 99, Se 100 to 107 and Y 108 to 113. These are the relaxed atoms nearest to the defect, and any others that moved far.

| Atom | From the defect (Å) | Offset x, y, z (Å) | Moved (Å) |
|---|---|---|---|
| F31 | 2.20 | 1.86 −0.96 0.66 | 1.21 |
| F27 | 2.35 | −0.88 −1.66 1.42 | 0.36 |
| F11 | 2.71 | 0.40 2.26 1.43 | 0.44 |
| F10 | 2.74 | 0.30 −1.44 −2.31 | 1.50 |
| F14 | 3.02 | 0.00 0.46 2.98 | 0.38 |
| F47 | 3.06 | 0.78 −2.96 −0.21 | 1.05 |
| F16 | 3.09 | −2.02 0.21 −2.33 | 0.84 |
| F19 | 3.10 | −2.80 −1.31 −0.28 | 0.37 |
| F28 | 3.49 | 2.69 0.44 −2.17 | 2.67 |
| Se103 | 3.50 | 2.31 −2.60 0.41 | 0.93 |
| F80 | 3.61 | −1.22 2.49 −2.31 | 1.22 |
| Si92 | 3.73 | 0.15 2.13 3.06 | 0.08 |
| Y111 | 3.79 | −0.06 −1.73 3.37 | 0.36 |
| F49 | 3.86 | 2.95 −2.23 −1.11 | 1.20 |
| F55 | 3.93 | 1.66 −2.92 2.04 | 1.09 |
| F30 | 3.94 | 0.21 0.22 −3.93 | 0.43 |
| F77 | 4.13 | −2.31 3.42 0.14 | 1.44 |
| F63 | 4.21 | −0.10 4.17 −0.55 | 1.10 |
| Se107 | 4.24 | −1.91 1.43 −3.50 | 0.68 |
| F36 | 4.53 | 2.01 −0.87 3.97 | 0.72 |
| Se106 | 4.57 | −1.03 4.37 0.86 | 1.12 |
| F57 | 4.60 | 3.82 −2.30 1.13 | 1.84 |
| F45 | 4.67 | 2.14 −1.95 −3.66 | 1.03 |
| F7 | 4.78 | −4.68 0.40 −0.90 | 3.37 |

VASP's levels round the last filled one were these, in eV.

```
 k-point     1 :       0.2300   -0.2300    0.2080
  band No.  band energies     occupation
    386      -2.8222      2.00000
    387      -2.7040      2.00000
    388      -2.3909      2.00000
    389      -2.3631      2.00000
    390      -2.1847      2.00000
    391      -2.1655      2.00000
    392       0.6755      0.00000
    393       2.5631      0.00000
    394       2.6729      0.00000
    395       2.9033      0.00000
    396       3.1254      0.00000
    397       3.3510      0.00000
```

The mean potential at the atoms differs from the perfect cell's so that +0.147 eV is added to each, and the perfect cell's highest filled level, −2.409 eV, is taken away. The shares are from VASP's projections on the atoms.

| Band | Level (eV) | Filling | Atoms spanned | Largest shares |
|---|---|---|---|---|
| 388 | 0.16 | 1.00 | 3.4 | F10 48%, F12 23%, F30 7% |
| 389 | 0.19 | 1.00 | 14.3 | F27 12%, F7 9%, F25 9% |
| 390 | 0.37 | 1.00 | 3 | F10 47%, F45 32%, F35 10% |
| 391 | 0.39 | 1.00 | 8.9 | F67 18%, F7 16%, Se105 15% |
| 392 | 3.23 | 0.00 | 5.8 | Se103 31%, F47 12%, F31 12% |
| 393 | 5.12 | 0.00 | 6.3 | Se106 29%, Se102 22%, Se104 11% |
| 394 | 5.23 | 0.00 | 3.7 | Se104 49%, F39 13%, Se106 9% |

VASP's potentials at the atoms were these, in eV.

```
       1 -82.5392       2 -83.6969       3 -84.1669       4 -84.0408       5 -85.0479
       6 -84.0572       7 -83.2362       8 -83.9366       9 -84.8967      10 -82.1202
      11 -83.4794      12 -82.8918      13 -83.3691      14 -84.4452      15 -84.5311
      16 -84.9996      17 -84.3909      18 -82.2544      19 -84.7748      20 -84.1125
      21 -84.1944      22 -83.9105      23 -84.1487      24 -84.2849      25 -82.7199
      26 -83.8020      27 -82.3869      28 -84.9855      29 -83.4223      30 -83.5669
      31 -85.7064      32 -84.0776      33 -85.6088      34 -83.9423      35 -83.0086
      36 -84.3144      37 -85.4356      38 -84.0604      39 -85.5738      40 -85.2246
      41 -83.9688      42 -83.3346      43 -83.4040      44 -84.2421      45 -82.8121
      46 -83.0920      47 -85.5824      48 -83.1148      49 -85.6192      50 -84.7787
      51 -84.1201      52 -84.2619      53 -84.1331      54 -84.2015      55 -85.9928
      56 -83.8160      57 -85.6305      58 -84.6146      59 -83.8733      60 -83.4316
      61 -83.8222      62 -83.9979      63 -85.4115      64 -83.7579      65 -83.6854
      66 -84.3531      67 -83.1162      68 -83.7042      69 -85.0300      70 -84.7738
      71 -83.6345      72 -84.6215      73 -84.0924      74 -84.1168      75 -83.4148
      76 -85.4541      77 -84.5026      78 -82.8365      79 -85.5040      80 -84.4186
      81 -84.2433      82 -84.1667      83 -84.3523      84 -84.2280      85 -82.8285
      86 -83.9451      87 -83.5060      88 -84.7134      89 -83.4205      90 -84.8183
      91 -93.0807      92 -93.1672      93 -93.4491      94 -93.2774      95 -93.2559
      96 -92.0031      97 -93.1061      98 -93.2687      99 -92.4401     100 -66.2598
     101 -66.5595     102 -66.9696     103 -68.9854     104 -67.1473     105 -66.1240
     106 -66.9571     107 -66.6331     108 -43.4954     109 -43.5661     110 -43.7903
     111 -43.7605     112 -43.7213     113 -43.6057
```

F67, 7.5 Å away, lies 2.3 V from the far atoms' median. So the alignment leaves out F67 and Se105. F46, 5.8 Å away, lies 2.1 V from the far atoms' median. So the alignment leaves out F46 and Si99. F35, 5.8 Å away, lies 2.1 V from the far atoms' median. So the alignment leaves out F35. F65, 8.4 Å away, lies 1.7 V from the far atoms' median. So the alignment leaves out F65. F60, 7.5 Å away, lies 1.6 V from the far atoms' median. So the alignment leaves out F60.

The point-charge model gives +1.460 eV for the images. Beyond 5.28 Å the 64 remaining far atoms' potentials differ from the model's by +0.006 V, with a scatter of 0.321 V. So E_corr = 1.460 − (−2)(0.006) = +1.473 eV.

E_defect − E_perfect = −901.9938 − (−919.8946) = 17.901 eV.

With the second sampling of k the same atoms gave this.

```
   1 F= -.90208065E+03 E0= -.90208065E+03  d E =-.940916E-62
```

There the difference is −902.0806 − (−919.9817) = 17.901 eV. The error bar is √(0.000² + 0.641² + 0.004²), which is rounded to 0.64 eV.

Against the pure elements, with E_F = 0, E_f = 17.901 + (1.473) + (−14.159) + (−2)(−3.197) = 11.61 ± 0.64 eV. It becomes 11.61 + (−2.55) = 9.06 eV when F-rich and 11.61 + (0.03) = 11.63 eV when F-poor.

##### Charge −2, another start

VASP printed this energy after each step of the relaxation, in eV, and then these last iterations.

```
   1 F= -.89433327E+03 E0= -.89433327E+03  d E =-.314742E-16  mag=     2.0000
   1 F= -.89634170E+03 E0= -.89634170E+03  d E =-.896342E+03  mag=     2.0000
   2 F= -.89698688E+03 E0= -.89698688E+03  d E =-.896987E+03  mag=     2.0000
   3 F= -.89746379E+03 E0= -.89746379E+03  d E =-.897464E+03  mag=     2.0000
   4 F= -.89775428E+03 E0= -.89775428E+03  d E =-.897754E+03  mag=     2.0000
   5 F= -.89804281E+03 E0= -.89804281E+03  d E =-.898043E+03  mag=     2.0000
   6 F= -.89830030E+03 E0= -.89830030E+03  d E =-.898300E+03  mag=     2.0000
   7 F= -.89844499E+03 E0= -.89844499E+03  d E =-.898445E+03  mag=     2.0000
   8 F= -.89859063E+03 E0= -.89859063E+03  d E =-.898591E+03  mag=     2.0000
   9 F= -.89855050E+03 E0= -.89855050E+03  d E =-.898551E+03  mag=     2.0000
  10 F= -.89873791E+03 E0= -.89873791E+03  d E =-.898738E+03  mag=     2.0000
  11 F= -.89884022E+03 E0= -.89884022E+03  d E =-.898840E+03  mag=     2.0000
  12 F= -.89891430E+03 E0= -.89891430E+03  d E =-.898914E+03  mag=     2.0000
  13 F= -.89893759E+03 E0= -.89893759E+03  d E =-.898938E+03  mag=     2.0000
  14 F= -.89899589E+03 E0= -.89899589E+03  d E =-.898996E+03  mag=     2.0000
  15 F= -.89900359E+03 E0= -.89900359E+03  d E =-.899004E+03  mag=     2.0000
  16 F= -.89903601E+03 E0= -.89903601E+03  d E =-.899036E+03  mag=     2.0000
  17 F= -.89904575E+03 E0= -.89904575E+03  d E =-.899046E+03  mag=     2.0000
  18 F= -.89907286E+03 E0= -.89907286E+03  d E =-.899073E+03  mag=     2.0000
  19 F= -.89908209E+03 E0= -.89908209E+03  d E =-.899082E+03  mag=     2.0000
  20 F= -.89909517E+03 E0= -.89909517E+03  d E =-.899095E+03  mag=     2.0000
  21 F= -.89910386E+03 E0= -.89910386E+03  d E =-.899104E+03  mag=     2.0000
  22 F= -.89911354E+03 E0= -.89911354E+03  d E =-.899114E+03  mag=     2.0000
  23 F= -.89911700E+03 E0= -.89911700E+03  d E =-.899117E+03  mag=     2.0000
  24 F= -.89912006E+03 E0= -.89912006E+03  d E =-.899120E+03  mag=     2.0000
  25 F= -.89912537E+03 E0= -.89912537E+03  d E =-.899125E+03  mag=     2.0000
  26 F= -.89912523E+03 E0= -.89912523E+03  d E =-.899125E+03  mag=     2.0000
  27 F= -.89912611E+03 E0= -.89912611E+03  d E =-.899126E+03  mag=     2.0000
  28 F= -.89912325E+03 E0= -.89912325E+03  d E =-.899123E+03  mag=     2.0000
  29 F= -.89912792E+03 E0= -.89912792E+03  d E =-.899128E+03  mag=     2.0000
  30 F= -.89912795E+03 E0= -.89912795E+03  d E =-.899128E+03  mag=     2.0000
  31 F= -.89912980E+03 E0= -.89912980E+03  d E =-.899130E+03  mag=     2.0000
  32 F= -.89912956E+03 E0= -.89912956E+03  d E =-.899130E+03  mag=     2.0000
   1 F= -.89913076E+03 E0= -.89913076E+03  d E =-.597540E-30  mag=     2.0000

       N       E                     dE             d eps       ncg     rms          rms(c)
DAV:   1    -0.899130752233E+03   -0.89913E+03   -0.57970E-04  1230   0.462E-02    0.235E-02
DAV:   2    -0.899130773698E+03   -0.21465E-04   -0.42407E-05   900   0.127E-02    0.213E-02
DAV:   3    -0.899130785094E+03   -0.11395E-04   -0.14882E-05   900   0.852E-03    0.156E-02
DAV:   4    -0.899130755552E+03    0.29542E-04   -0.10285E-05   900   0.742E-03
   1 F= -.89913076E+03 E0= -.89913076E+03  d E =-.597540E-30  mag=     2.0000

  free  energy   TOTEN  =      -899.13075555 eV
  energy  without entropy=     -899.13075555  energy(sigma->0) =     -899.13075555
```

It has 2 holes more than the nominal charges would give. It started from the perfect crystal's positions, with the bonds round one or two ions bent to hold the extra charge, slightly shaken. In 34 steps F fell by 4.80 eV, E0 ended at −899.1308 eV, and the largest force ended at 0.036 eV/Å. The cell's moment is 2.00 μB. The relaxation and the second sampling of k took 71 min of wall time on 60 CPU cores.

Its atoms are F 1 to 90, Si 91 to 99, Se 100 to 107 and Y 108 to 113. These are the relaxed atoms nearest to the defect, and any others that moved far or hold much spin, with the moments that VASP found in their spheres.

| Atom | From the defect (Å) | Offset x, y, z (Å) | Moved (Å) | Moment (μB) |
|---|---|---|---|---|
| F7 | 2.14 | −1.76 1.20 −0.16 | 0.71 | 0.77 |
| F11 | 2.43 | 0.70 1.83 1.44 | 0.08 | 0.00 |
| F28 | 2.43 | −0.87 1.15 −1.96 | 1.46 | 0.72 |
| F27 | 2.44 | −0.88 −1.82 1.37 | 0.44 | 0.00 |
| F31 | 2.65 | 1.69 −1.19 1.65 | 0.21 | 0.00 |
| F10 | 2.98 | −1.04 −0.68 −2.71 | 1.71 | 0.34 |
| F19 | 3.09 | −2.77 −1.34 −0.28 | 0.36 | 0.00 |
| F14 | 3.27 | 0.05 0.36 3.25 | 0.08 | 0.00 |
| F45 | 3.36 | 1.32 −0.96 −2.94 | 0.73 | 0.00 |
| F49 | 3.36 | 3.01 −1.44 −0.43 | 0.10 | 0.00 |
| Si92 | 3.61 | 0.27 2.03 2.97 | 0.10 | 0.00 |
| F47 | 3.64 | 1.52 −3.29 0.31 | 0.17 | 0.00 |
| F62 | 3.71 | −1.39 2.20 2.64 | 0.07 | 0.00 |
| Y111 | 3.82 | 0.21 −1.87 3.32 | 0.18 | 0.00 |
| Si96 | 4.10 | 0.16 −0.83 −4.01 | 0.61 | 0.00 |
| F16 | 4.24 | −3.48 0.67 −2.32 | 0.82 | 0.00 |
| F30 | 4.55 | −0.28 0.62 −4.50 | 0.89 | 0.00 |
| F80 | 4.70 | −2.78 3.02 −2.28 | 0.52 | 0.00 |
| Se107 | 4.72 | −2.74 1.73 −3.43 | 0.32 | 0.00 |
| F12 | 4.96 | −0.65 −2.14 −4.42 | 0.52 | 0.04 |
| F17 | 5.34 | −4.30 −3.15 0.27 | 0.34 | 0.00 |
| F35 | 5.55 | 1.22 −1.01 −5.32 | 0.38 | 0.00 |
| F69 | 6.29 | −4.25 2.28 −4.04 | 0.41 | 0.00 |

VASP's levels round the last filled one were these, in eV.

```
 spin component 1
 k-point     1 :       0.2300   -0.2300    0.2080
  band No.  band energies     occupation
    387      -2.7707      1.00000
    388      -2.6997      1.00000
    389      -2.6665      1.00000
    390      -2.6157      1.00000
    391      -2.5385      1.00000
    392      -1.9894      1.00000
    393       2.6217      0.00000
    394       2.6484      0.00000
    395       2.7460      0.00000
    396       2.8441      0.00000
    397       2.9498      0.00000
    398       3.1767      0.00000
 spin component 2
 k-point     1 :       0.2300   -0.2300    0.2080
  band No.  band energies     occupation
    385      -2.6864      1.00000
    386      -2.6360      1.00000
    387      -2.5384      1.00000
    388      -2.4521      1.00000
    389      -2.3548      1.00000
    390      -1.9877      1.00000
    391      -0.8456      0.00000
    392       0.4257      0.00000
    393       2.6220      0.00000
    394       2.6486      0.00000
    395       2.7462      0.00000
    396       2.8443      0.00000
```

The mean potential at the atoms differs from the perfect cell's so that +0.123 eV is added to each, and the perfect cell's highest filled level, −2.409 eV, is taken away. The shares are from VASP's projections on the atoms.

| Spin | Band | Level (eV) | Filling | Atoms spanned | Largest shares |
|---|---|---|---|---|---|
| up | 392 | 0.54 | 1.00 | 6.1 | F27 29%, F1 18%, Se100 17% |
| up | 393 | 5.15 | 0.00 | 7.8 | Se104 26%, Se106 16%, Se105 14% |
| up | 394 | 5.18 | 0.00 | 5.5 | Se104 30%, Se105 27%, F39 9% |
| up | 395 | 5.28 | 0.00 | 8.2 | Se102 24%, Se105 17%, Se106 14% |
| down | 389 | 0.18 | 1.00 | 1.8 | F7 74%, F11 13%, F28 5% |
| down | 390 | 0.54 | 1.00 | 6.1 | F27 29%, F1 18%, Se100 17% |
| down | 391 | 1.69 | 0.00 | 2.5 | F28 53%, F10 33%, F7 10% |
| down | 392 | 2.96 | 0.00 | 1.7 | F7 74%, F28 23% |
| down | 393 | 5.15 | 0.00 | 7.8 | Se104 27%, Se106 16%, Se105 14% |
| down | 394 | 5.18 | 0.00 | 5.5 | Se104 30%, Se105 27%, F39 9% |
| down | 395 | 5.28 | 0.00 | 8.2 | Se102 24%, Se105 17%, Se106 14% |

VASP's potentials at the atoms were these, in eV.

```
       1 -82.3198       2 -83.7321       3 -84.1452       4 -83.7538       5 -85.1645
       6 -83.9149       7 -82.9063       8 -83.5107       9 -85.3614      10 -83.8389
      11 -82.2704      12 -83.5596      13 -83.2141      14 -83.6957      15 -84.7688
      16 -85.1975      17 -83.8273      18 -82.2738      19 -84.6357      20 -84.3313
      21 -84.2230      22 -83.9342      23 -84.1121      24 -84.1495      25 -82.5299
      26 -83.5282      27 -82.3558      28 -84.0794      29 -83.6334      30 -83.5801
      31 -83.3035      32 -83.9781      33 -83.7737      34 -83.9391      35 -83.5219
      36 -83.9916      37 -85.4859      38 -83.8039      39 -85.6734      40 -85.3830
      41 -83.9074      42 -84.9648      43 -83.4517      44 -84.3029      45 -83.4002
      46 -85.1921      47 -84.9169      48 -82.3651      49 -84.8649      50 -84.8144
      51 -83.7779      52 -84.3319      53 -84.1639      54 -84.3002      55 -83.1371
      56 -83.8046      57 -83.7724      58 -84.5759      59 -83.9026      60 -85.2681
      61 -83.4682      62 -83.5043      63 -84.3930      64 -83.7544      65 -85.4282
      66 -84.0482      67 -85.4650      68 -83.5150      69 -85.0385      70 -85.3704
      71 -83.8928      72 -84.7949      73 -83.7252      74 -84.1240      75 -84.9627
      76 -85.4861      77 -85.2614      78 -82.5907      79 -85.2810      80 -84.5385
      81 -84.3083      82 -84.0227      83 -84.1335      84 -83.7508      85 -83.2623
      86 -83.9542      87 -83.7955      88 -84.5676      89 -83.5150      90 -85.1895
      91 -92.9674      92 -92.6164      93 -93.6591      94 -93.1931      95 -93.2040
      96 -92.5505      97 -93.0335      98 -93.2962      99 -93.8303     100 -66.0316
     101 -66.8144     102 -66.9957     103 -66.3991     104 -67.1772     105 -67.0136
     106 -66.8397     107 -66.7823     108 -43.4179     109 -43.4263     110 -43.7296
     111 -43.5525     112 -43.6399     113 -43.8263
```

F35, 5.5 Å away, lies 1.6 V from the far atoms' median. So the alignment leaves out F35.

The point-charge model gives +1.460 eV for the images. Beyond 5.28 Å the 77 remaining far atoms' potentials differ from the model's by +0.048 V, with a scatter of 0.192 V. So E_corr = 1.460 − (−2)(0.048) = +1.556 eV.

E_defect − E_perfect = −899.1308 − (−919.8946) = 20.764 eV.

With the second sampling of k the same atoms gave this.

```
   1 F= -.89921664E+03 E0= -.89921664E+03  d E =-.726002E-34  mag=     2.0000
```

There the difference is −899.2166 − (−919.9817) = 20.765 eV. The error bar is √(0.001² + 0.383² + 0.001²), which is rounded to 0.39 eV.

Against the pure elements, with E_F = 0, E_f = 20.764 + (1.556) + (−14.159) + (−2)(−3.197) = 14.56 ± 0.39 eV. It becomes 14.56 + (−2.55) = 12.01 eV when F-rich and 14.56 + (0.03) = 14.58 eV when F-poor. The first start shown for this charge has a formation energy lower by 2.946 eV, and that one counts.

##### Charge −4

VASP printed this energy after each step of the relaxation, in eV, and then these last iterations.

```
   1 F= -.88888228E+03 E0= -.88887046E+03  d E =-.236380E-01
   1 F= -.89002840E+03 E0= -.89001653E+03  d E =-.890028E+03
   2 F= -.89065846E+03 E0= -.89064833E+03  d E =-.890658E+03
   3 F= -.89203902E+03 E0= -.89202836E+03  d E =-.892039E+03
   4 F= -.89286652E+03 E0= -.89285698E+03  d E =-.892867E+03
   5 F= -.89390726E+03 E0= -.89389922E+03  d E =-.893907E+03
   6 F= -.89443181E+03 E0= -.89442494E+03  d E =-.894432E+03
   7 F= -.89510321E+03 E0= -.89509674E+03  d E =-.895103E+03
   8 F= -.89565113E+03 E0= -.89564514E+03  d E =-.895651E+03
   9 F= -.89607303E+03 E0= -.89606795E+03  d E =-.896073E+03
   1 F= -.89607574E+03 E0= -.89607022E+03  d E =-.110383E-01
   1 F= -.89607552E+03 E0= -.89607012E+03  d E =-.108154E-01
   1 F= -.89673237E+03 E0= -.89672806E+03  d E =-.896732E+03
   2 F= -.89724786E+03 E0= -.89724422E+03  d E =-.897248E+03
   3 F= -.89770532E+03 E0= -.89770236E+03  d E =-.897705E+03
   4 F= -.89814700E+03 E0= -.89814463E+03  d E =-.898147E+03
   5 F= -.89862647E+03 E0= -.89862489E+03  d E =-.898626E+03
   6 F= -.89892025E+03 E0= -.89891976E+03  d E =-.898920E+03
   7 F= -.89920214E+03 E0= -.89920214E+03  d E =-.899202E+03
   8 F= -.89950771E+03 E0= -.89950771E+03  d E =-.899508E+03
   9 F= -.89998600E+03 E0= -.89998600E+03  d E =-.899986E+03
  10 F= -.90039744E+03 E0= -.90039744E+03  d E =-.900397E+03
  11 F= -.90086635E+03 E0= -.90086635E+03  d E =-.900866E+03
  12 F= -.90111518E+03 E0= -.90111518E+03  d E =-.901115E+03
  13 F= -.90110362E+03 E0= -.90110362E+03  d E =-.901104E+03
  14 F= -.90117969E+03 E0= -.90117969E+03  d E =-.901180E+03
  15 F= -.90151309E+03 E0= -.90151309E+03  d E =-.901513E+03
  16 F= -.90166345E+03 E0= -.90166345E+03  d E =-.901663E+03
  17 F= -.90202738E+03 E0= -.90202738E+03  d E =-.902027E+03
  18 F= -.90186070E+03 E0= -.90186070E+03  d E =-.901861E+03
  19 F= -.90248227E+03 E0= -.90248227E+03  d E =-.902482E+03
  20 F= -.90188084E+03 E0= -.90188084E+03  d E =-.901881E+03
  21 F= -.90269657E+03 E0= -.90269657E+03  d E =-.902697E+03
  22 F= -.90266981E+03 E0= -.90266981E+03  d E =-.902670E+03
  23 F= -.90281456E+03 E0= -.90281456E+03  d E =-.902815E+03
  24 F= -.90288474E+03 E0= -.90288474E+03  d E =-.902885E+03
  25 F= -.90290991E+03 E0= -.90290991E+03  d E =-.902910E+03
  26 F= -.90296005E+03 E0= -.90296005E+03  d E =-.902960E+03
  27 F= -.90297900E+03 E0= -.90297900E+03  d E =-.902979E+03
  28 F= -.90300541E+03 E0= -.90300541E+03  d E =-.903005E+03
  29 F= -.90301272E+03 E0= -.90301272E+03  d E =-.903013E+03
  30 F= -.90302891E+03 E0= -.90302891E+03  d E =-.903029E+03
  31 F= -.90303339E+03 E0= -.90303339E+03  d E =-.903033E+03
  32 F= -.90304191E+03 E0= -.90304191E+03  d E =-.903042E+03
  33 F= -.90304314E+03 E0= -.90304314E+03  d E =-.903043E+03
  34 F= -.90305080E+03 E0= -.90305080E+03  d E =-.903051E+03
  35 F= -.90305356E+03 E0= -.90305356E+03  d E =-.903054E+03
  36 F= -.90305933E+03 E0= -.90305933E+03  d E =-.903059E+03
  37 F= -.90306161E+03 E0= -.90306161E+03  d E =-.903062E+03
  38 F= -.90306540E+03 E0= -.90306540E+03  d E =-.903065E+03
  39 F= -.90307210E+03 E0= -.90307210E+03  d E =-.903072E+03
  40 F= -.90307172E+03 E0= -.90307172E+03  d E =-.903072E+03
  41 F= -.90307533E+03 E0= -.90307533E+03  d E =-.903075E+03
  42 F= -.90307739E+03 E0= -.90307739E+03  d E =-.903077E+03
  43 F= -.90307865E+03 E0= -.90307865E+03  d E =-.903079E+03
  44 F= -.90308102E+03 E0= -.90308102E+03  d E =-.903081E+03
  45 F= -.90308460E+03 E0= -.90308460E+03  d E =-.903085E+03
  46 F= -.90309021E+03 E0= -.90309021E+03  d E =-.903090E+03
  47 F= -.90309391E+03 E0= -.90309391E+03  d E =-.903094E+03
  48 F= -.90309801E+03 E0= -.90309801E+03  d E =-.903098E+03
  49 F= -.90311053E+03 E0= -.90311053E+03  d E =-.903111E+03
  50 F= -.90311761E+03 E0= -.90311761E+03  d E =-.903118E+03
  51 F= -.90313291E+03 E0= -.90313291E+03  d E =-.903133E+03
  52 F= -.90314939E+03 E0= -.90314939E+03  d E =-.903149E+03
  53 F= -.90316887E+03 E0= -.90316887E+03  d E =-.903169E+03
  54 F= -.90317149E+03 E0= -.90317149E+03  d E =-.903171E+03
  55 F= -.90318317E+03 E0= -.90318317E+03  d E =-.903183E+03
  56 F= -.90319152E+03 E0= -.90319152E+03  d E =-.903192E+03
  57 F= -.90320717E+03 E0= -.90320717E+03  d E =-.903207E+03
  58 F= -.90321921E+03 E0= -.90321921E+03  d E =-.903219E+03
  59 F= -.90323513E+03 E0= -.90323513E+03  d E =-.903235E+03
   1 F= -.90323527E+03 E0= -.90323527E+03  d E =-.121878E-48

       N       E                     dE             d eps       ncg     rms          rms(c)
DAV:   1    -0.903235281479E+03   -0.90324E+03   -0.25733E-05   450   0.693E-03    0.680E-03
DAV:   2    -0.903235289953E+03   -0.84734E-05   -0.42115E-06   450   0.400E-03    0.615E-03
DAV:   3    -0.903235285319E+03    0.46339E-05   -0.20992E-06   450   0.608E-03    0.351E-03
DAV:   4    -0.903235269228E+03    0.16091E-04   -0.27311E-06   450   0.427E-03
   1 F= -.90323527E+03 E0= -.90323527E+03  d E =-.121878E-48

  free  energy   TOTEN  =      -903.23526923 eV
  energy  without entropy=     -903.23526923  energy(sigma->0) =     -903.23526923
```

At this charge every ion could keep its nominal one. It started from the perfect crystal's positions, slightly shaken. In 72 steps F fell by 14.35 eV, E0 ended at −903.2353 eV, and the largest force ended at 0.267 eV/Å. The relaxation hadn't ended, with about 0.13 eV still to gain, so the energy is an upper bound. Its electrons are even in number, and this run had no unpaired spins. The last 61 of those steps, a run of their own, and the second sampling of k took 102 min of wall time on 60 CPU cores.

Its atoms are F 1 to 90, Si 91 to 99, Se 100 to 107 and Y 108 to 113. These are the relaxed atoms nearest to the defect, and any others that moved far.

| Atom | From the defect (Å) | Offset x, y, z (Å) | Moved (Å) |
|---|---|---|---|
| F11 | 2.28 | 0.55 1.76 1.35 | 0.17 |
| F31 | 2.59 | 1.62 −1.18 1.65 | 0.27 |
| F27 | 2.61 | −0.91 −2.01 1.39 | 0.68 |
| F10 | 2.80 | −0.06 −1.51 −2.35 | 1.35 |
| F28 | 3.15 | 1.89 0.75 −2.41 | 1.99 |
| F19 | 3.17 | −2.56 −1.80 −0.53 | 0.77 |
| F16 | 3.24 | −2.19 0.24 −2.37 | 0.65 |
| F14 | 3.24 | −0.01 0.34 3.22 | 0.17 |
| F49 | 3.31 | 3.02 −1.31 −0.37 | 0.09 |
| Si92 | 3.54 | 0.19 2.00 2.91 | 0.21 |
| F47 | 3.59 | 1.54 −3.24 0.23 | 0.26 |
| F62 | 3.69 | −1.49 2.14 2.62 | 0.17 |
| F80 | 3.71 | −1.42 2.53 −2.32 | 1.00 |
| Y111 | 3.82 | 0.13 −1.89 3.32 | 0.24 |
| F63 | 4.15 | −0.73 4.08 −0.11 | 0.32 |
| Se107 | 4.34 | −2.03 1.45 −3.54 | 0.54 |
| F45 | 4.39 | 1.97 −1.89 −3.45 | 0.71 |
| F7 | 4.49 | −4.41 0.07 −0.84 | 3.17 |
| F20 | 4.56 | 2.88 2.99 −1.88 | 1.05 |
| F3 | 4.72 | −2.36 −4.06 0.54 | 0.66 |
| Se101 | 4.74 | 2.97 1.84 −3.20 | 0.78 |
| F55 | 4.77 | 1.74 −3.40 2.86 | 0.32 |
| F9 | 4.87 | 1.43 2.59 −3.87 | 0.75 |
| F46 | 4.90 | 4.25 0.94 −2.25 | 0.90 |

VASP's levels round the last filled one were these, in eV.

```
 k-point     1 :       0.2300   -0.2300    0.2080
  band No.  band energies     occupation
    387      -2.5705      2.00000
    388      -2.4066      2.00000
    389      -2.2252      2.00000
    390      -2.1848      2.00000
    391      -1.9849      2.00000
    392      -1.4896      2.00000
    393       2.5849      0.00000
    394       2.7280      0.00000
    395       3.0232      0.00000
    396       3.0432      0.00000
    397       3.0504      0.00000
    398       3.3501      0.00000
```

The mean potential at the atoms differs from the perfect cell's so that +0.046 eV is added to each, and the perfect cell's highest filled level, −2.409 eV, is taken away. The shares are from VASP's projections on the atoms.

| Band | Level (eV) | Filling | Atoms spanned | Largest shares |
|---|---|---|---|---|
| 389 | 0.23 | 1.00 | 3.2 | F10 46%, F45 31%, F35 7% |
| 390 | 0.27 | 1.00 | 14.3 | F27 14%, F7 10%, F67 9% |
| 391 | 0.47 | 1.00 | 9 | F1 20%, F67 13%, Se105 13% |
| 392 | 0.96 | 1.00 | 5.4 | Se101 23%, F46 22%, F9 21% |
| 393 | 5.04 | 0.00 | 2.5 | Se104 60%, F39 18%, F76 7% |
| 394 | 5.18 | 0.00 | 2.6 | Se102 59%, F37 15%, F40 10% |

VASP's potentials at the atoms were these, in eV.

```
       1 -82.2191       2 -83.8154       3 -84.5257       4 -83.6717       5 -85.2996
       6 -83.8380       7 -83.1885       8 -83.5422       9 -82.6422      10 -82.1430
      11 -82.6121      12 -82.9820      13 -83.6318      14 -83.9412      15 -84.8265
      16 -85.3009      17 -84.2197      18 -82.3902      19 -84.6279      20 -83.7822
      21 -84.4294      22 -83.7510      23 -84.1113      24 -84.2698      25 -82.6672
      26 -83.7771      27 -82.3273      28 -84.1384      29 -83.1069      30 -83.7887
      31 -83.5168      32 -84.1997      33 -83.9490      34 -83.9948      35 -83.0412
      36 -84.1171      37 -85.4465      38 -83.9772      39 -85.7470      40 -85.3627
      41 -83.9166      42 -84.9658      43 -82.2210      44 -84.4756      45 -82.8410
      46 -82.6931      47 -85.1376      48 -82.5017      49 -85.0626      50 -84.9553
      51 -83.8701      52 -84.4823      53 -84.2040      54 -84.4634      55 -83.1789
      56 -83.8405      57 -83.7416      58 -84.6233      59 -84.1550      60 -84.8550
      61 -82.8941      62 -83.6669      63 -84.5891      64 -84.0016      65 -85.4394
      66 -84.2618      67 -83.0983      68 -83.5822      69 -85.3870      70 -84.8167
      71 -83.7693      72 -84.9246      73 -83.8084      74 -84.2054      75 -85.0132
      76 -85.5626      77 -84.4765      78 -82.6394      79 -85.2493      80 -84.7219
      81 -84.4953      82 -84.2283      83 -84.3360      84 -83.9176      85 -83.2785
      86 -84.0948      87 -83.0716      88 -84.5796      89 -83.6706      90 -85.2837
      91 -92.8614      92 -92.8596      93 -93.7934      94 -93.3172      95 -93.3106
      96 -92.1227      97 -93.2237      98 -93.4057      99 -93.7721     100 -66.3106
     101 -65.4865     102 -67.0038     103 -66.6194     104 -67.2799     105 -66.0842
     106 -66.6446     107 -66.9809     108 -43.3215     109 -43.5154     110 -43.8164
     111 -43.5542     112 -43.7774     113 -43.8283
```

F67, 7.4 Å away, lies 2.4 V from the far atoms' median. So the alignment leaves out F67 and Se105. F35, 5.8 Å away, lies 2.0 V from the far atoms' median. So the alignment leaves out F35.

The point-charge model gives +5.840 eV for the images. Beyond 5.28 Å the 73 remaining far atoms' potentials differ from the model's by −0.193 V, with a scatter of 0.237 V. So E_corr = 5.840 − (−4)(−0.193) = +5.067 eV.

E_defect − E_perfect = −903.2353 − (−919.8946) = 16.659 eV.

With the second sampling of k the same atoms gave this.

```
   1 F= -.90332111E+03 E0= -.90332111E+03  d E =-.226793E-49
```

There the difference is −903.3211 − (−919.9817) = 16.661 eV. The error bar is √(0.001² + 0.949² + 0.127²), which is rounded to 0.96 eV.

Against the pure elements, with E_F = 0, E_f = 16.659 + (5.067) + (−14.159) + (−4)(−3.197) = 20.36 ± 0.96 eV. It becomes 20.36 + (−2.55) = 17.81 eV when F-rich and 20.36 + (0.03) = 20.38 eV when F-poor.

##### Its transition levels

Its lowest states cross where E_F = (11.61 − (6.23))/2 = 2.69 eV, from 0 to −2 and E_F = (20.36 − (11.61))/2 = 4.37 eV, from −2 to −4. This leaves out charge −3, for which no run reached a usable energy, and which could add a level or replace one.

#### The Se interstitial, from void 4

##### Charge +4

VASP printed this energy after each step of the relaxation, in eV, and then these last iterations.

```
   1 F= -.92353980E+03 E0= -.92352647E+03  d E =-.266556E-01
   1 F= -.92523598E+03 E0= -.92522485E+03  d E =-.925236E+03
   1 F= -.92645499E+03 E0= -.92644532E+03  d E =-.193329E-01
   1 F= -.92736738E+03 E0= -.92735870E+03  d E =-.173715E-01
   1 F= -.92741316E+03 E0= -.92740871E+03  d E =-.891891E-02
   1 F= -.92786521E+03 E0= -.92786312E+03  d E =-.417416E-02
   1 F= -.92872849E+03 E0= -.92872767E+03  d E =-.163993E-02
   1 F= -.92929946E+03 E0= -.92929847E+03  d E =-.198872E-02
   1 F= -.93042077E+03 E0= -.93042077E+03  d E =-.124408E-65
   1 F= -.93087492E+03 E0= -.93087492E+03  d E =-.119863E-37
   1 F= -.93077247E+03 E0= -.93077247E+03  d E =-.603367E-53
   1 F= -.93132063E+03 E0= -.93132063E+03  d E =-.361965E-24
   1 F= -.93158891E+03 E0= -.93158891E+03  d E =-.450538E-28
   1 F= -.93162297E+03 E0= -.93162297E+03  d E =-.428052E-25
   1 F= -.93158722E+03 E0= -.93158722E+03  d E =-.652080E-15
   1 F= -.93210073E+03 E0= -.93210073E+03  d E =-.544174E-16
   1 F= -.93189658E+03 E0= -.93189658E+03  d E =-.153625E-14
   1 F= -.93228503E+03 E0= -.93228503E+03  d E =-.229266E-31
   1 F= -.93235535E+03 E0= -.93235535E+03  d E =-.100609E-13
   1 F= -.93246693E+03 E0= -.93246693E+03  d E =-.137138E-16
   1 F= -.93252375E+03 E0= -.93252375E+03  d E =-.132484E-16
   1 F= -.93261679E+03 E0= -.93261679E+03  d E =-.359604E-12
   1 F= -.93253027E+03 E0= -.93253027E+03  d E =-.324375E-12
   1 F= -.93275470E+03 E0= -.93275470E+03  d E =-.744726E-36
   1 F= -.93281139E+03 E0= -.93281139E+03  d E =-.396529E-32
   1 F= -.93285315E+03 E0= -.93285315E+03  d E =-.175347E-25
   1 F= -.93286770E+03 E0= -.93286770E+03  d E =-.723645E-67
   1 F= -.93292693E+03 E0= -.93292693E+03  d E =-.546273E-29
   1 F= -.93292672E+03 E0= -.93292672E+03  d E =-.245580E-17
   1 F= -.93296359E+03 E0= -.93296359E+03  d E =-.277755E-18
   1 F= -.93295871E+03 E0= -.93295871E+03  d E =-.103686E-37
   1 F= -.93299588E+03 E0= -.93299588E+03  d E =-.430495E-20
   1 F= -.93297716E+03 E0= -.93297716E+03  d E =-.171039E-13
   1 F= -.93300276E+03 E0= -.93300276E+03  d E =-.512670E-17
   1 F= -.93295609E+03 E0= -.93295609E+03  d E =-.271607E-26
   1 F= -.93302170E+03 E0= -.93302170E+03  d E =-.101124E-11
   1 F= -.93302456E+03 E0= -.93302456E+03  d E =-.936636E-17
   1 F= -.93303300E+03 E0= -.93303300E+03  d E =-.874549E-13
   1 F= -.93303436E+03 E0= -.93303436E+03  d E =-.432036E-16
   1 F= -.93304544E+03 E0= -.93304544E+03  d E =-.304383E-12
   1 F= -.93305368E+03 E0= -.93305368E+03  d E =-.698614E-18
   1 F= -.93307457E+03 E0= -.93307457E+03  d E =-.109045E-34
   1 F= -.93309027E+03 E0= -.93309027E+03  d E =-.532376E-51
   1 F= -.93311003E+03 E0= -.93311003E+03  d E =-.273241E-54
   1 F= -.93314016E+03 E0= -.93314016E+03  d E =-.317454E-33
   1 F= -.93288614E+03 E0= -.93288614E+03  d E =-.990916E-50
   1 F= -.93320887E+03 E0= -.93320887E+03  d E =-.665198E-35
   1 F= -.93323469E+03 E0= -.93323469E+03  d E =-.131911E-17
   1 F= -.93327339E+03 E0= -.93327339E+03  d E =-.320972E-64
   1 F= -.93327350E+03 E0= -.93327350E+03  d E =-.631091E-11
   1 F= -.93326729E+03 E0= -.93326729E+03  d E =-.933267E+03
   2 F= -.93332114E+03 E0= -.93332114E+03  d E =-.933321E+03
   3 F= -.93333201E+03 E0= -.93333201E+03  d E =-.933332E+03
   4 F= -.93336022E+03 E0= -.93336022E+03  d E =-.933360E+03
   5 F= -.93337486E+03 E0= -.93337486E+03  d E =-.933375E+03
   6 F= -.93339314E+03 E0= -.93339314E+03  d E =-.933393E+03
   7 F= -.93341686E+03 E0= -.93341686E+03  d E =-.933417E+03
   8 F= -.93345510E+03 E0= -.93345510E+03  d E =-.933455E+03
   9 F= -.93348016E+03 E0= -.93348016E+03  d E =-.933480E+03
  10 F= -.93346722E+03 E0= -.93346722E+03  d E =-.933467E+03
  11 F= -.93349180E+03 E0= -.93349180E+03  d E =-.933492E+03
  12 F= -.93351859E+03 E0= -.93351859E+03  d E =-.933519E+03
  13 F= -.93353844E+03 E0= -.93353844E+03  d E =-.933538E+03
  14 F= -.93355212E+03 E0= -.93355212E+03  d E =-.933552E+03
  15 F= -.93356503E+03 E0= -.93356503E+03  d E =-.933565E+03
  16 F= -.93356814E+03 E0= -.93356814E+03  d E =-.933568E+03
  17 F= -.93358048E+03 E0= -.93358048E+03  d E =-.933580E+03
  18 F= -.93359173E+03 E0= -.93359173E+03  d E =-.933592E+03
  19 F= -.93361080E+03 E0= -.93361080E+03  d E =-.933611E+03
  20 F= -.93362185E+03 E0= -.93362185E+03  d E =-.933622E+03
  21 F= -.93363433E+03 E0= -.93363433E+03  d E =-.933634E+03
  22 F= -.93364533E+03 E0= -.93364533E+03  d E =-.933645E+03
  23 F= -.93364981E+03 E0= -.93364981E+03  d E =-.933650E+03
  24 F= -.93365795E+03 E0= -.93365795E+03  d E =-.933658E+03
  25 F= -.93364785E+03 E0= -.93364785E+03  d E =-.933648E+03
  26 F= -.93366511E+03 E0= -.93366511E+03  d E =-.933665E+03
  27 F= -.93367136E+03 E0= -.93367136E+03  d E =-.933671E+03
  28 F= -.93367956E+03 E0= -.93367956E+03  d E =-.933680E+03
  29 F= -.93368108E+03 E0= -.93368108E+03  d E =-.933681E+03
  30 F= -.93369219E+03 E0= -.93369219E+03  d E =-.933692E+03
  31 F= -.93369175E+03 E0= -.93369175E+03  d E =-.933692E+03
  32 F= -.93369619E+03 E0= -.93369619E+03  d E =-.933696E+03
  33 F= -.93369561E+03 E0= -.93369561E+03  d E =-.933696E+03
  34 F= -.93369907E+03 E0= -.93369907E+03  d E =-.933699E+03
  35 F= -.93369847E+03 E0= -.93369847E+03  d E =-.933698E+03
  36 F= -.93370158E+03 E0= -.93370158E+03  d E =-.933702E+03
   1 F= -.93370232E+03 E0= -.93370232E+03  d E =-.753212E-23

       N       E                     dE             d eps       ncg     rms          rms(c)
...
DAV:   3    -0.933703742381E+03    0.24201E+00   -0.42392E-01   870   0.216E+00    0.735E-01
DAV:   4    -0.933704871005E+03   -0.11286E-02   -0.19929E-01   870   0.957E-01    0.484E-01
DAV:   5    -0.933703339402E+03    0.15316E-02   -0.26639E-02   900   0.399E-01    0.213E-01
DAV:   6    -0.933702781253E+03    0.55815E-03   -0.20298E-03   930   0.171E-01    0.155E-01
DAV:   7    -0.933702525368E+03    0.25588E-03   -0.13002E-03   810   0.196E-01    0.514E-02
DAV:   8    -0.933702319286E+03    0.20608E-03   -0.13652E-03   825   0.141E-01
   1 F= -.93370232E+03 E0= -.93370232E+03  d E =-.753212E-23

  free  energy   TOTEN  =      -933.70231929 eV
  energy  without entropy=     -933.70231929  energy(sigma->0) =     -933.70231929
```

At this charge every ion could keep its nominal one. It started from PET-MAD's structure, slightly shaken. In 87 steps F fell by 10.16 eV, E0 ended at −933.7023 eV, and the largest force ended at 0.101 eV/Å. Its electrons are even in number, and this run had no unpaired spins. The last 38 of those steps, a run of their own, and the second sampling of k took 17 min of wall time on 60 CPU cores.

Its atoms are F 1 to 90, Si 91 to 99, Se 100 to 109 and Y 110 to 115. These are the relaxed atoms nearest to the defect, and any others that moved far.

| Atom | From the defect (Å) | Offset x, y, z (Å) | Moved (Å) |
|---|---|---|---|
| Se109 (the defect's) | 0.00 | 0.00 0.00 0.00 |  |
| F58 | 1.69 | 0.19 −1.58 0.58 | 1.84 |
| F20 | 1.69 | −0.92 −0.35 −1.38 | 3.21 |
| F3 | 1.72 | −1.45 0.21 0.91 | 1.43 |
| F50 | 2.19 | 1.78 −0.65 −1.09 | 0.38 |
| F47 | 2.46 | 0.75 0.80 2.20 | 0.39 |
| F45 | 2.76 | 0.62 2.14 −1.62 | 0.51 |
| F10 | 3.12 | −0.92 2.96 0.34 | 0.13 |
| F49 | 3.33 | 2.16 2.33 0.97 | 0.44 |
| F39 | 3.34 | 0.47 −1.95 −2.67 | 0.72 |
| F33 | 3.38 | 2.94 0.07 1.67 | 0.54 |
| F37 | 3.45 | −2.25 −2.61 0.08 | 1.97 |
| F41 | 3.59 | −1.16 −1.85 2.84 | 0.16 |
| Se104 | 3.74 | 2.35 1.49 2.49 | 0.15 |
| Se105 | 3.76 | 2.12 −2.08 −2.31 | 0.44 |
| F76 | 3.79 | 1.95 −3.10 −0.97 | 0.36 |
| F12 | 3.94 | −1.46 1.96 −3.09 | 0.74 |
| Si96 | 3.97 | −0.19 2.81 −2.80 | 0.31 |
| F19 | 4.05 | −3.28 2.16 0.97 | 0.58 |
| F67 | 4.60 | 2.78 −3.09 1.96 | 0.35 |
| F60 | 4.67 | −2.17 −3.17 −2.65 | 0.47 |
| F75 | 4.80 | −0.46 −4.58 −1.38 | 0.63 |
| F88 | 4.94 | 4.37 −2.28 0.29 | 0.35 |
| F57 | 5.18 | −3.40 −3.30 2.08 | 1.98 |

VASP's levels round the last filled one were these, in eV.

```
 k-point     1 :       0.2300   -0.2300    0.2080
  band No.  band energies     occupation
    389      -2.7375      2.00000
    390      -2.6875      2.00000
    391      -2.6663      2.00000
    392      -2.4244      2.00000
    393      -2.3955      2.00000
    394      -2.3465      2.00000
    395       2.3397      0.00000
    396       2.7267      0.00000
    397       2.7440      0.00000
    398       2.8462      0.00000
    399       3.0432      0.00000
    400       3.1442      0.00000
```

The mean potential at the atoms differs from the perfect cell's so that −0.063 eV is added to each, and the perfect cell's highest filled level, −2.409 eV, is taken away. The shares are from VASP's projections on the atoms.

| Band | Level (eV) | Filling | Atoms spanned | Largest shares |
|---|---|---|---|---|
| 394 | 0.00 | 1.00 | 8.3 | F31 16%, Se104 16%, F55 15% |
| 395 | 4.69 | 0.00 | 2.3 | Se102 62%, F43 17%, F46 8% |
| 396 | 5.07 | 0.00 | 7.5 | Se101 25%, Se102 21%, Se109 13% |
| 397 | 5.09 | 0.00 | 5.5 | Se102 37%, Se101 14%, F9 10% |
| 398 | 5.19 | 0.00 | 4.9 | Se109 40%, Se104 14%, F58 10% |

VASP's potentials at the atoms were these, in eV.

```
       1 -85.4901       2 -83.5668       3 -85.1059       4 -83.7421       5 -84.5666
       6 -83.6641       7 -84.9708       8 -83.2655       9 -85.7409      10 -84.8588
      11 -83.4846      12 -84.1134      13 -82.5741      14 -83.6862      15 -83.8497
      16 -84.3969      17 -84.9880      18 -82.3671      19 -84.8226      20 -85.4810
      21 -83.4850      22 -84.1551      23 -83.6713      24 -83.6029      25 -83.5140
      26 -83.4569      27 -82.9461      28 -84.3037      29 -83.4641      30 -84.3629
      31 -83.2513      32 -83.1709      33 -83.7669      34 -83.3473      35 -84.8554
      36 -83.5243      37 -83.9611      38 -83.1778      39 -85.1019      40 -84.7623
      41 -83.1072      42 -83.9766      43 -85.9184      44 -83.5114      45 -84.4733
      46 -85.5049      47 -84.9273      48 -82.0439      49 -84.3501      50 -84.0513
      51 -83.9504      52 -83.6428      53 -83.7116      54 -83.3770      55 -83.1120
      56 -83.5049      57 -84.9096      58 -85.5081      59 -82.7322      60 -84.5285
      61 -83.3903      62 -83.7225      63 -84.1976      64 -83.2737      65 -84.7695
      66 -83.4981      67 -84.6872      68 -83.2483      69 -84.5027      70 -84.4690
      71 -83.0574      72 -83.7344      73 -84.1032      74 -83.5091      75 -84.1787
      76 -84.9569      77 -84.8179      78 -82.2320      79 -84.9971      80 -83.7979
      81 -83.5920      82 -83.5163      83 -83.5227      84 -83.7533      85 -82.9966
      86 -83.1142      87 -82.5633      88 -83.9452      89 -82.9654      90 -84.2188
      91 -92.7846      92 -92.7992      93 -92.7021      94 -92.4469      95 -92.6352
      96 -93.0646      97 -92.4368      98 -92.4066      99 -92.9714     100 -66.4457
     101 -66.8965     102 -67.4792     103 -66.3736     104 -66.2014     105 -66.6619
     106 -66.1263     107 -66.3987     108 -65.9988     109 -67.1205     110 -43.7499
     111 -43.2065     112 -43.2240     113 -43.3011     114 -43.1957     115 -43.0301
```

F1, 6.0 Å away, lies 2.6 V from the far atoms' median. So the alignment leaves out F1. F43, 5.6 Å away, lies 2.4 V from the far atoms' median. So the alignment leaves out F43.

The point-charge model gives +5.840 eV for the images. Beyond 5.28 Å the 73 remaining far atoms' potentials differ from the model's by +0.332 V, with a scatter of 0.345 V. So E_corr = 5.840 − (+4)(0.332) = +4.510 eV.

E_defect − E_perfect = −933.7023 − (−919.8946) = −13.808 eV.

With the second sampling of k the same atoms gave this.

```
   1 F= -.93379126E+03 E0= -.93379126E+03  d E =-.365637E-49
```

There the difference is −933.7913 − (−919.9817) = −13.810 eV. The error bar is √(0.002² + 1.381² + 0.003²), which is rounded to 1.38 eV.

Against the pure elements, with E_F = 0, E_f = −13.808 + (4.510) − (−14.159) + (+4)(−3.197) = −7.93 ± 1.38 eV. It becomes −7.93 − (−2.55) = −5.38 eV when F-rich and −7.93 − (0.03) = −7.95 eV when F-poor.

##### Charge +2

VASP printed this energy after each step of the relaxation, in eV, and then these last iterations.

```
   1 F= -.92863944E+03 E0= -.92863294E+03  d E =-.129903E-01
   1 F= -.92987996E+03 E0= -.92987762E+03  d E =-.929880E+03
   2 F= -.93081333E+03 E0= -.93081333E+03  d E =-.930813E+03
   3 F= -.93138126E+03 E0= -.93138126E+03  d E =-.931381E+03
   4 F= -.93201129E+03 E0= -.93201129E+03  d E =-.932011E+03
   5 F= -.93219236E+03 E0= -.93219236E+03  d E =-.932192E+03
   6 F= -.93207729E+03 E0= -.93207729E+03  d E =-.932077E+03
   7 F= -.93253000E+03 E0= -.93253000E+03  d E =-.932530E+03
   8 F= -.93263254E+03 E0= -.93263254E+03  d E =-.932633E+03
   9 F= -.93271758E+03 E0= -.93271758E+03  d E =-.932718E+03
  10 F= -.93277865E+03 E0= -.93277865E+03  d E =-.932779E+03
  11 F= -.93285505E+03 E0= -.93285505E+03  d E =-.932855E+03
  12 F= -.93287066E+03 E0= -.93287066E+03  d E =-.932871E+03
  13 F= -.93291303E+03 E0= -.93291303E+03  d E =-.932913E+03
  14 F= -.93292767E+03 E0= -.93292767E+03  d E =-.932928E+03
  15 F= -.93294374E+03 E0= -.93294374E+03  d E =-.932944E+03
  16 F= -.93295408E+03 E0= -.93295408E+03  d E =-.932954E+03
  17 F= -.93296820E+03 E0= -.93296820E+03  d E =-.932968E+03
  18 F= -.93297141E+03 E0= -.93297141E+03  d E =-.932971E+03
  19 F= -.93298200E+03 E0= -.93298200E+03  d E =-.932982E+03
  20 F= -.93298458E+03 E0= -.93298458E+03  d E =-.932985E+03
  21 F= -.93299226E+03 E0= -.93299226E+03  d E =-.932992E+03
  22 F= -.93299145E+03 E0= -.93299145E+03  d E =-.932991E+03
  23 F= -.93299753E+03 E0= -.93299753E+03  d E =-.932998E+03
  24 F= -.93299724E+03 E0= -.93299724E+03  d E =-.932997E+03
  25 F= -.93300135E+03 E0= -.93300135E+03  d E =-.933001E+03
  26 F= -.93300193E+03 E0= -.93300193E+03  d E =-.933002E+03
  27 F= -.93300511E+03 E0= -.93300511E+03  d E =-.933005E+03
  28 F= -.93300485E+03 E0= -.93300485E+03  d E =-.933005E+03
  29 F= -.93300739E+03 E0= -.93300739E+03  d E =-.933007E+03
  30 F= -.93300517E+03 E0= -.93300517E+03  d E =-.933005E+03
  31 F= -.93300792E+03 E0= -.93300792E+03  d E =-.933008E+03
   1 F= -.93300760E+03 E0= -.93300760E+03  d E =-.646137E-65

       N       E                     dE             d eps       ncg     rms          rms(c)
...
DAV:   5    -0.933011512232E+03    0.43507E-02   -0.48788E-02   885   0.545E-01    0.283E-01
DAV:   6    -0.933009678028E+03    0.18342E-02   -0.67030E-03   915   0.226E-01    0.183E-01
DAV:   7    -0.933008218996E+03    0.14590E-02   -0.22421E-03   975   0.282E-01    0.796E-02
DAV:   8    -0.933007411504E+03    0.80749E-03   -0.44480E-03  1095   0.343E-01    0.769E-02
DAV:   9    -0.933007598846E+03   -0.18734E-03   -0.26936E-03   870   0.109E-01    0.822E-02
DAV:  10    -0.933007595594E+03    0.32519E-05   -0.13341E-04   465   0.284E-02
   1 F= -.93300760E+03 E0= -.93300760E+03  d E =-.646137E-65

  free  energy   TOTEN  =      -933.00759559 eV
  energy  without entropy=     -933.00759559  energy(sigma->0) =     -933.00759559
```

It has 2 electrons more than the nominal charges would give. It started from PET-MAD's structure, slightly shaken. In 33 steps F fell by 4.37 eV, E0 ended at −933.0076 eV, and the largest force ended at 0.122 eV/Å. Its electrons are even in number, and this run had no unpaired spins. The relaxation and the second sampling of k took 18 min of wall time on 60 CPU cores.

Its atoms are F 1 to 90, Si 91 to 99, Se 100 to 109 and Y 110 to 115. These are the relaxed atoms nearest to the defect, and any others that moved far.

| Atom | From the defect (Å) | Offset x, y, z (Å) | Moved (Å) |
|---|---|---|---|
| Se109 (the defect's) | 0.00 | 0.00 0.00 0.00 |  |
| F20 | 1.72 | −0.83 1.41 −0.52 | 2.00 |
| F3 | 1.73 | −0.96 −0.14 1.44 | 1.17 |
| F58 | 2.37 | 0.78 −2.06 0.86 | 0.03 |
| Se102 | 2.76 | −1.60 −1.60 −1.59 | 0.48 |
| F12 | 2.96 | 1.41 1.78 −1.89 | 0.39 |
| F39 | 3.03 | 2.32 −0.98 −1.69 | 0.21 |
| F46 | 3.19 | −1.66 −2.71 −0.29 | 0.63 |
| F9 | 3.29 | −3.01 −0.84 −1.03 | 0.90 |
| F19 | 3.34 | −1.09 2.63 1.74 | 0.44 |
| F29 | 3.38 | −1.80 0.43 −2.83 | 0.16 |
| F60 | 3.54 | 0.49 −3.04 −1.75 | 0.25 |
| F10 | 3.59 | 1.41 3.16 0.96 | 0.20 |
| F37 | 3.70 | −1.11 −2.64 2.34 | 0.15 |
| F15 | 4.35 | −3.07 3.00 −0.71 | 0.39 |
| F1 | 5.50 | −2.11 3.41 3.77 | 0.58 |
| F67 | 6.20 | 4.95 −2.65 2.65 | 0.33 |
| F87 | 6.67 | −4.78 2.94 3.60 | 0.38 |
| F88 | 6.81 | 6.46 −1.99 0.85 | 0.46 |

These pairs are much closer than any of their kind in the perfect crystal: Se–Se at 2.76 Å.

VASP's levels round the last filled one were these, in eV.

```
 k-point     1 :       0.2300   -0.2300    0.2080
  band No.  band energies     occupation
    390      -2.5970      2.00000
    391      -2.5696      2.00000
    392      -2.4645      2.00000
    393      -2.2154      2.00000
    394      -2.1478      2.00000
    395      -1.5030      2.00000
    396       2.0358      0.00000
    397       2.2612      0.00000
    398       2.6127      0.00000
    399       2.8065      0.00000
    400       3.2069      0.00000
    401       3.3110      0.00000
```

The mean potential at the atoms differs from the perfect cell's so that −0.122 eV is added to each, and the perfect cell's highest filled level, −2.409 eV, is taken away. The shares are from VASP's projections on the atoms.

| Band | Level (eV) | Filling | Atoms spanned | Largest shares |
|---|---|---|---|---|
| 394 | 0.14 | 1.00 | 7.7 | F31 20%, Se104 16%, F33 15% |
| 395 | 0.78 | 1.00 | 4.2 | Se109 42%, Se102 14%, F20 14% |
| 396 | 4.32 | 0.00 | 4.3 | Se102 34%, Se109 32%, F43 7% |
| 397 | 4.55 | 0.00 | 6.1 | Se109 30%, Se101 19%, Se102 15% |
| 398 | 4.90 | 0.00 | 3.6 | Se102 50%, F9 12%, F46 9% |
| 399 | 5.09 | 0.00 | 5.2 | Se101 39%, Se109 12%, F1 11% |

VASP's potentials at the atoms were these, in eV.

```
       1 -85.6488       2 -83.5921       3 -85.3148       4 -83.6476       5 -84.5593
       6 -83.7164       7 -84.8198       8 -83.2857       9 -85.5675      10 -84.7059
      11 -83.1635      12 -84.4755      13 -82.7827      14 -83.5295      15 -84.0838
      16 -84.5889      17 -85.2454      18 -82.4966      19 -84.8696      20 -84.7432
      21 -83.5617      22 -83.8675      23 -83.7083      24 -83.6705      25 -83.8305
      26 -83.2650      27 -82.9265      28 -84.0904      29 -83.6334      30 -84.4522
      31 -82.7813      32 -83.2358      33 -83.6217      34 -83.3012      35 -84.9180
      36 -83.5286      37 -85.0408      38 -83.1493      39 -84.9769      40 -84.9336
      41 -83.2424      42 -84.0821      43 -84.4514      44 -83.5480      45 -84.1729
      46 -85.3056      47 -84.5163      48 -81.9067      49 -84.4248      50 -83.9612
      51 -83.7944      52 -83.4893      53 -83.6998      54 -83.5418      55 -82.6153
      56 -83.4940      57 -83.8823      58 -83.9400      59 -83.0821      60 -84.8456
      61 -82.8637      62 -83.2229      63 -83.6704      64 -83.4805      65 -84.6850
      66 -83.5953      67 -84.9371      68 -83.3909      69 -84.7052      70 -84.7287
      71 -83.2156      72 -83.9556      73 -82.9485      74 -83.6410      75 -84.0698
      76 -84.7324      77 -84.5617      78 -81.9022      79 -84.4592      80 -83.8067
      81 -83.5849      82 -83.5540      83 -83.5895      84 -83.6176      85 -82.5187
      86 -83.2068      87 -83.0378      88 -84.1493      89 -83.0479      90 -84.3337
      91 -92.7553      92 -92.5965      93 -92.8633      94 -92.5065      95 -92.7114
      96 -93.1513      97 -92.5702      98 -92.5672      99 -93.0521     100 -66.3121
     101 -67.0995     102 -66.8508     103 -66.5633     104 -65.9911     105 -66.3650
     106 -66.4202     107 -66.0467     108 -66.1679     109 -65.4604     110 -43.6626
     111 -43.3991     112 -43.0641     113 -43.1452     114 -43.0038     115 -43.1917
```

F1, 5.5 Å away, lies 2.8 V from the far atoms' median. So the alignment leaves out F1.

The point-charge model gives +1.460 eV for the images. Beyond 5.28 Å the 72 remaining far atoms' potentials differ from the model's by +0.039 V, with a scatter of 0.223 V. So E_corr = 1.460 − (+2)(0.039) = +1.383 eV.

E_defect − E_perfect = −933.0076 − (−919.8946) = −13.113 eV.

With the second sampling of k the same atoms gave this.

```
   1 F= -.93309526E+03 E0= -.93309526E+03  d E =-.180471E-27
```

There the difference is −933.0953 − (−919.9817) = −13.114 eV. The error bar is √(0.001² + 0.447² + 0.002²), which is rounded to 0.45 eV.

Against the pure elements, with E_F = 0, E_f = −13.113 + (1.383) − (−14.159) + (+2)(−3.197) = −3.97 ± 0.45 eV. It becomes −3.97 − (−2.55) = −1.42 eV when F-rich and −3.97 − (0.03) = −3.99 eV when F-poor.

##### Its transition levels

Its lowest states cross where E_F = (−3.97 − (−7.93))/2 = 1.98 eV, from +4 to +2. This leaves out charge +3, for which no run reached a usable energy, and which could add a level or replace one.

#### The Se-on-Y antisite, on site Y1

##### Charge +1

VASP printed this energy after each step of the relaxation, in eV, and then these last iterations.

```
   1 F= -.89811687E+03 E0= -.89811687E+03  d E =-.245969E-23
   1 F= -.90030518E+03 E0= -.90030518E+03  d E =-.900305E+03
   2 F= -.89969992E+03 E0= -.89969992E+03  d E =-.899700E+03
   3 F= -.90071777E+03 E0= -.90071777E+03  d E =-.900718E+03
   4 F= -.90050481E+03 E0= -.90050481E+03  d E =-.900505E+03
   5 F= -.90096372E+03 E0= -.90096372E+03  d E =-.900964E+03
   6 F= -.90099539E+03 E0= -.90099539E+03  d E =-.900995E+03
   7 F= -.90114438E+03 E0= -.90114438E+03  d E =-.901144E+03
   8 F= -.90108831E+03 E0= -.90108831E+03  d E =-.901088E+03
   9 F= -.90129031E+03 E0= -.90129031E+03  d E =-.901290E+03
  10 F= -.90127758E+03 E0= -.90127758E+03  d E =-.901278E+03
  11 F= -.90135194E+03 E0= -.90135194E+03  d E =-.901352E+03
  12 F= -.90134118E+03 E0= -.90134118E+03  d E =-.901341E+03
  13 F= -.90139145E+03 E0= -.90139145E+03  d E =-.901391E+03
  14 F= -.90138545E+03 E0= -.90138545E+03  d E =-.901385E+03
  15 F= -.90141116E+03 E0= -.90141116E+03  d E =-.901411E+03
  16 F= -.90139835E+03 E0= -.90139835E+03  d E =-.901398E+03
  17 F= -.90142108E+03 E0= -.90142108E+03  d E =-.901421E+03
  18 F= -.90141682E+03 E0= -.90141682E+03  d E =-.901417E+03
  19 F= -.90142633E+03 E0= -.90142633E+03  d E =-.901426E+03
  20 F= -.90142623E+03 E0= -.90142623E+03  d E =-.901426E+03
  21 F= -.90142894E+03 E0= -.90142894E+03  d E =-.901429E+03
   1 F= -.90142980E+03 E0= -.90142980E+03  d E =-.391280E-14

       N       E                     dE             d eps       ncg     rms          rms(c)
...
DAV:   2    -0.901577152488E+03    0.23567E+00   -0.10307E+00   810   0.226E+00    0.210E+00
DAV:   3    -0.901429728045E+03    0.14742E+00   -0.26533E-01   855   0.194E+00    0.597E-01
DAV:   4    -0.901432008039E+03   -0.22800E-02   -0.14375E-01   840   0.812E-01    0.470E-01
DAV:   5    -0.901430215395E+03    0.17926E-02   -0.26244E-02   840   0.447E-01    0.172E-01
DAV:   6    -0.901429975088E+03    0.24031E-03   -0.27762E-03   930   0.182E-01    0.113E-01
DAV:   7    -0.901429800314E+03    0.17477E-03   -0.88740E-04   705   0.130E-01
   1 F= -.90142980E+03 E0= -.90142980E+03  d E =-.391280E-14

  free  energy   TOTEN  =      -901.42980031 eV
  energy  without entropy=     -901.42980031  energy(sigma->0) =     -901.42980031
```

At this charge every ion could keep its nominal one. It started from the perfect crystal's positions, slightly shaken. In 23 steps F fell by 3.31 eV, E0 ended at −901.4298 eV, and the largest force ended at 0.065 eV/Å. Its electrons are even in number, and this run had no unpaired spins. The relaxation and the second sampling of k took 18 min of wall time on 60 CPU cores.

Its atoms are F 1 to 90, Si 91 to 99, Se 100 to 109 and Y 110 to 114. These are the relaxed atoms nearest to the defect, and any others that moved far.

| Atom | From the defect (Å) | Offset x, y, z (Å) | Moved (Å) |
|---|---|---|---|
| Se103 (the defect's) | 0.00 | 0.00 0.00 0.00 | 0.27 |
| F18 | 1.74 | −1.41 0.78 0.64 | 0.70 |
| F43 | 1.82 | 0.34 −0.40 1.75 | 0.47 |
| F22 | 1.83 | 1.01 1.44 0.48 | 0.41 |
| F25 | 1.93 | −0.39 1.17 −1.49 | 0.46 |
| F56 | 2.37 | 2.28 −0.54 −0.41 | 0.15 |
| F51 | 2.39 | −1.75 −1.08 −1.22 | 0.22 |
| F53 | 2.42 | 0.21 −2.41 0.04 | 0.09 |
| F2 | 2.87 | 1.23 −0.60 −2.52 | 0.34 |
| F35 | 3.21 | −2.14 −1.92 1.43 | 0.65 |
| F6 | 3.53 | −0.30 3.51 −0.21 | 0.14 |
| Si95 | 3.54 | 2.79 −0.87 −2.00 | 0.12 |
| F9 | 3.71 | −0.75 1.86 3.12 | 0.20 |
| F84 | 3.74 | −3.10 0.81 −1.93 | 0.20 |
| Si96 | 4.24 | −2.60 −1.67 2.90 | 0.37 |
| F1 | 4.44 | −0.43 3.15 −3.10 | 0.31 |
| Se101 | 4.45 | 0.95 1.80 −3.96 | 0.34 |
| F17 | 4.51 | −0.45 0.91 −4.39 | 0.51 |
| F3 | 5.42 | 1.94 0.84 −4.99 | 0.35 |
| F12 | 5.64 | −3.78 −2.63 3.26 | 0.60 |

VASP's levels round the last filled one were these, in eV.

```
 k-point     1 :       0.2300   -0.2300    0.2080
  band No.  band energies     occupation
    385      -2.6710      2.00000
    386      -2.6101      2.00000
    387      -2.5574      2.00000
    388      -2.5141      2.00000
    389      -2.3253      2.00000
    390      -2.2628      2.00000
    391       2.0629      0.00000
    392       2.2794      0.00000
    393       2.6269      0.00000
    394       3.0012      0.00000
    395       3.1140      0.00000
    396       3.2307      0.00000
```

The mean potential at the atoms differs from the perfect cell's so that +0.039 eV is added to each, and the perfect cell's highest filled level, −2.409 eV, is taken away. The shares are from VASP's projections on the atoms.

| Band | Level (eV) | Filling | Atoms spanned | Largest shares |
|---|---|---|---|---|
| 389 | 0.12 | 1.00 | 10.8 | F31 15%, Se105 13%, F55 12% |
| 390 | 0.19 | 1.00 | 7.5 | F61 20%, Se108 17%, F63 17% |
| 391 | 4.51 | 0.00 | 2.5 | Se102 60%, F9 16%, F20 10% |
| 392 | 4.73 | 0.00 | 3.6 | Se103 49%, Se102 12%, F22 10% |
| 393 | 5.08 | 0.00 | 3.7 | Se102 48%, Se103 14%, F46 10% |

VASP's potentials at the atoms were these, in eV.

```
       1 -83.1221       2 -82.7572       3 -84.4339       4 -84.2766       5 -84.9247
       6 -84.4548       7 -85.0816       8 -83.9627       9 -86.2189      10 -84.9566
      11 -83.3897      12 -84.2141      13 -83.1708      14 -83.7805      15 -84.4235
      16 -84.9541      17 -84.9513      18 -85.2326      19 -85.0570      20 -86.1222
      21 -83.8734      22 -85.5880      23 -84.8126      24 -83.7080      25 -84.1484
      26 -83.4453      27 -83.2616      28 -84.3390      29 -84.4758      30 -84.4950
      31 -82.9562      32 -83.4219      33 -83.8825      34 -83.2016      35 -84.1228
      36 -83.4740      37 -84.9164      38 -83.0654      39 -84.8909      40 -84.7400
      41 -83.0519      42 -84.1737      43 -84.5426      44 -83.5111      45 -84.1338
      46 -86.0548      47 -84.6128      48 -82.1231      49 -84.6732      50 -84.0252
      51 -83.3402      52 -83.3463      53 -82.8071      54 -83.7700      55 -82.7139
      56 -83.2171      57 -83.1491      58 -84.0010      59 -83.0600      60 -84.7732
      61 -82.9246      62 -83.5148      63 -83.6939      64 -83.6857      65 -84.7749
      66 -83.6490      67 -85.2035      68 -83.6410      69 -85.0589      70 -85.0564
      71 -83.5109      72 -84.3455      73 -82.8536      74 -84.0348      75 -84.2188
      76 -84.6437      77 -84.6199      78 -82.1100      79 -84.5875      80 -84.2001
      81 -83.4783      82 -83.9228      83 -83.8347      84 -83.9818      85 -82.7510
      86 -83.4512      87 -83.3658      88 -84.5319      89 -83.3652      90 -84.6751
      91 -93.6488      92 -92.7562      93 -93.2358      94 -92.3013      95 -92.4641
      96 -92.8864      97 -92.8471      98 -92.8438      99 -93.1319     100 -66.5683
     101 -66.6103     102 -67.8869     103 -67.1060     104 -66.3786     105 -66.1993
     106 -66.3172     107 -66.7342     108 -66.1182     109 -66.5485     110 -43.8575
     111 -43.1915     112 -43.3690     113 -43.2497     114 -43.3006
```

F20, 5.4 Å away, lies 1.8 V from the far atoms' median. So the alignment leaves out F20.

The point-charge model gives +0.365 eV for the images. Beyond 5.28 Å the 65 remaining far atoms' potentials differ from the model's by +0.062 V, with a scatter of 0.201 V. So E_corr = 0.365 − (+1)(0.062) = +0.303 eV.

E_defect − E_perfect = −901.4298 − (−919.8946) = 18.465 eV.

With the second sampling of k the same atoms gave this.

```
   1 F= -.90151823E+03 E0= -.90151823E+03  d E =-.589260E-22
```

There the difference is −901.5182 − (−919.9817) = 18.463 eV. The error bar is √(0.001² + 0.201² + 0.001²), which is rounded to 0.20 eV.

Against the pure elements, with E_F = 0, E_f = 18.465 + (0.303) + (−20.041) − (−14.159) + (+1)(−3.197) = 9.69 ± 0.20 eV. It becomes 9.69 + (−13.76) − (−2.55) = −1.53 eV when F-rich and 9.69 + (−11.83) − (0.03) = −2.17 eV when F-poor.

##### Charge 0

VASP printed this energy after each step of the relaxation, in eV, and then these last iterations.

```
   1 F= -.89902866E+03 E0= -.89902866E+03  d E =-.266908E-11  mag=     1.0000
   1 F= -.89943472E+03 E0= -.89943472E+03  d E =-.899435E+03  mag=     1.0000
   2 F= -.90037971E+03 E0= -.90037971E+03  d E =-.900380E+03  mag=     1.0000
   3 F= -.90045243E+03 E0= -.90045243E+03  d E =-.900452E+03  mag=     1.0000
   4 F= -.90082071E+03 E0= -.90082071E+03  d E =-.900821E+03  mag=     1.0000
   5 F= -.90082640E+03 E0= -.90082640E+03  d E =-.900826E+03  mag=     1.0000
   6 F= -.90093176E+03 E0= -.90093176E+03  d E =-.900932E+03  mag=     1.0000
   7 F= -.90093251E+03 E0= -.90093251E+03  d E =-.900933E+03  mag=     1.0000
   8 F= -.90098264E+03 E0= -.90098264E+03  d E =-.900983E+03  mag=     1.0000
   9 F= -.90097663E+03 E0= -.90097663E+03  d E =-.900977E+03  mag=     1.0000
  10 F= -.90099881E+03 E0= -.90099881E+03  d E =-.900999E+03  mag=     1.0000
  11 F= -.90099702E+03 E0= -.90099702E+03  d E =-.900997E+03  mag=     1.0000
  12 F= -.90100508E+03 E0= -.90100508E+03  d E =-.901005E+03  mag=     1.0000
  13 F= -.90100750E+03 E0= -.90100750E+03  d E =-.901007E+03  mag=     1.0000
  14 F= -.90101318E+03 E0= -.90101318E+03  d E =-.901013E+03  mag=     1.0000
  15 F= -.90102222E+03 E0= -.90102222E+03  d E =-.901022E+03  mag=     1.0000
  16 F= -.90102658E+03 E0= -.90102658E+03  d E =-.901027E+03  mag=     1.0000
  17 F= -.90102574E+03 E0= -.90102574E+03  d E =-.901026E+03  mag=     1.0000
  18 F= -.90102932E+03 E0= -.90102932E+03  d E =-.901029E+03  mag=     1.0000
  19 F= -.90103223E+03 E0= -.90103223E+03  d E =-.901032E+03  mag=     1.0000
   1 F= -.90103383E+03 E0= -.90103383E+03  d E =-.119859E-16  mag=     1.0000

       N       E                     dE             d eps       ncg     rms          rms(c)
DAV:   1    -0.901033836442E+03   -0.90103E+03   -0.48568E-04  1170   0.348E-02    0.189E-02
DAV:   2    -0.901033832844E+03    0.35976E-05   -0.62130E-05   900   0.124E-02    0.195E-02
DAV:   3    -0.901033819274E+03    0.13570E-04   -0.24652E-05   900   0.688E-03    0.224E-02
DAV:   4    -0.901033827438E+03   -0.81639E-05   -0.12211E-05   900   0.540E-03
   1 F= -.90103383E+03 E0= -.90103383E+03  d E =-.119859E-16  mag=     1.0000

  free  energy   TOTEN  =      -901.03382744 eV
  energy  without entropy=     -901.03382744  energy(sigma->0) =     -901.03382744
```

It has 1 electron more than the nominal charges would give. It started from PET-MAD's structure, with the bonds round one or two ions bent to hold the extra charge, slightly shaken. In 21 steps F fell by 2.01 eV, E0 ended at −901.0338 eV, and the largest force ended at 0.084 eV/Å. The cell's moment is 1.00 μB. The relaxation and the second sampling of k took 25 min of wall time on 60 CPU cores.

Its atoms are F 1 to 90, Si 91 to 99, Se 100 to 109 and Y 110 to 114. These are the relaxed atoms nearest to the defect, and any others that moved far or hold much spin, with the moments that VASP found in their spheres.

| Atom | From the defect (Å) | Offset x, y, z (Å) | Moved (Å) | Moment (μB) |
|---|---|---|---|---|
| Se103 (the defect's) | 0.00 | 0.00 0.00 0.00 | 0.32 | 0.57 |
| F18 | 1.77 | −1.32 1.08 0.50 | 0.45 | 0.04 |
| F43 | 1.79 | 0.31 −0.21 1.75 | 0.37 | 0.04 |
| F25 | 2.07 | −0.30 1.20 −1.66 | 0.34 | 0.03 |
| F53 | 2.43 | 0.46 −2.39 0.03 | 0.11 | 0.02 |
| F51 | 2.51 | −1.65 −1.10 −1.55 | 0.17 | 0.03 |
| F22 | 2.57 | 1.51 1.93 0.76 | 0.52 | 0.03 |
| F56 | 2.61 | 2.53 −0.50 −0.40 | 0.13 | 0.01 |
| F2 | 2.92 | 1.40 −0.59 −2.49 | 0.27 | 0.00 |
| F35 | 3.01 | −1.96 −1.85 1.35 | 0.59 | 0.00 |
| F6 | 3.51 | −0.08 3.51 −0.12 | 0.26 | 0.00 |
| Si95 | 3.66 | 2.96 −0.83 −1.98 | 0.07 | 0.00 |
| Y110 | 3.68 | −1.82 2.79 −1.58 | 0.08 | 0.00 |
| F9 | 3.73 | −0.45 2.31 2.89 | 0.36 | 0.00 |
| Se102 | 4.04 | 1.19 2.10 3.25 | 0.53 | 0.00 |
| Si96 | 4.05 | −2.38 −1.63 2.84 | 0.33 | 0.00 |
| Se101 | 4.44 | 1.05 1.85 −3.90 | 0.31 | 0.00 |
| F17 | 4.49 | −0.37 1.01 −4.36 | 0.43 | 0.00 |
| F46 | 4.51 | 0.82 0.84 4.35 | 0.39 | 0.00 |
| F29 | 4.55 | 1.27 3.94 1.90 | 0.33 | 0.00 |
| F12 | 5.45 | −3.51 −2.64 3.22 | 0.57 | 0.00 |
| F20 | 5.67 | 1.23 3.28 4.47 | 0.45 | 0.00 |

VASP's levels round the last filled one were these, in eV.

```
 spin component 1
 k-point     1 :       0.2300   -0.2300    0.2080
  band No.  band energies     occupation
    386      -2.6268      1.00000
    387      -2.5777      1.00000
    388      -2.4365      1.00000
    389      -2.3545      1.00000
    390      -2.3400      1.00000
    391      -0.1178      1.00000
    392       2.1790      0.00000
    393       2.8090      0.00000
    394       2.9773      0.00000
    395       3.0678      0.00000
    396       3.1290      0.00000
    397       3.1977      0.00000
 spin component 2
 k-point     1 :       0.2300   -0.2300    0.2080
  band No.  band energies     occupation
    385      -2.6461      1.00000
    386      -2.6236      1.00000
    387      -2.5598      1.00000
    388      -2.4099      1.00000
    389      -2.3535      1.00000
    390      -2.3390      1.00000
    391       1.8083      0.00000
    392       2.1946      0.00000
    393       2.8199      0.00000
    394       2.9791      0.00000
    395       3.0684      0.00000
    396       3.1295      0.00000
```

The mean potential at the atoms differs from the perfect cell's so that −0.005 eV is added to each, and the perfect cell's highest filled level, −2.409 eV, is taken away. The shares are from VASP's projections on the atoms.

| Spin | Band | Level (eV) | Filling | Atoms spanned | Largest shares |
|---|---|---|---|---|---|
| up | 391 | 2.29 | 1.00 | 2.6 | Se103 61%, F43 7%, F18 7% |
| up | 392 | 4.58 | 0.00 | 2.3 | Se102 62%, F9 16%, F20 11% |
| up | 393 | 5.21 | 0.00 | 2.6 | Se102 59%, F46 11%, F20 9% |
| down | 390 | 0.06 | 1.00 | 14.7 | F31 12%, Se105 11%, F55 10% |
| down | 391 | 4.21 | 0.00 | 2.1 | Se103 69%, F18 6%, F43 5% |
| down | 392 | 4.60 | 0.00 | 2.5 | Se102 60%, F9 16%, F20 11% |
| down | 393 | 5.22 | 0.00 | 2.6 | Se102 59%, F46 11%, F20 9% |

E_defect − E_perfect = −901.0338 − (−919.8946) = 18.861 eV.

With the second sampling of k the same atoms gave this.

```
   1 F= -.90112114E+03 E0= -.90112114E+03  d E =-.145231E-13  mag=     1.0000
```

There the difference is −901.1211 − (−919.9817) = 18.861 eV. The error bar is √(0.000² + 0.007²), which is rounded to 0.01 eV.

Against the pure elements, with E_F = 0, E_f = 18.861 + (−20.041) − (−14.159) = 12.98 ± 0.01 eV. It becomes 12.98 + (−13.76) − (−2.55) = 1.76 eV when F-rich and 12.98 + (−11.83) − (0.03) = 1.12 eV when F-poor.

##### Charge 0, another start, from the atoms of charge −1

VASP printed this energy after each step of the relaxation, in eV, and then these last iterations.

```
   1 F= -.89981512E+03 E0= -.89981512E+03  d E =-.163815E-18  mag=     1.0000
   1 F= -.90026998E+03 E0= -.90026998E+03  d E =-.900270E+03  mag=     1.0000
   2 F= -.90046880E+03 E0= -.90046880E+03  d E =-.900469E+03  mag=     1.0000
   3 F= -.90059435E+03 E0= -.90059435E+03  d E =-.900594E+03  mag=     1.0000
   4 F= -.90079025E+03 E0= -.90079025E+03  d E =-.900790E+03  mag=     1.0000
   5 F= -.90079811E+03 E0= -.90079811E+03  d E =-.900798E+03  mag=     1.0000
   6 F= -.90085907E+03 E0= -.90085907E+03  d E =-.900859E+03  mag=     1.0000
   7 F= -.90086273E+03 E0= -.90086273E+03  d E =-.900863E+03  mag=     1.0000
   8 F= -.90088350E+03 E0= -.90088350E+03  d E =-.900884E+03  mag=     1.0000
   9 F= -.90088519E+03 E0= -.90088519E+03  d E =-.900885E+03  mag=     1.0000
  10 F= -.90089401E+03 E0= -.90089401E+03  d E =-.900894E+03  mag=     1.0000
  11 F= -.90089707E+03 E0= -.90089707E+03  d E =-.900897E+03  mag=     1.0000
  12 F= -.90090240E+03 E0= -.90090240E+03  d E =-.900902E+03  mag=     1.0000
  13 F= -.90080344E+03 E0= -.90080344E+03  d E =-.900803E+03  mag=     1.0000
  14 F= -.90090820E+03 E0= -.90090820E+03  d E =-.900908E+03  mag=     1.0000
  15 F= -.90088699E+03 E0= -.90088699E+03  d E =-.900887E+03  mag=     1.0000
  16 F= -.90091136E+03 E0= -.90091136E+03  d E =-.900911E+03  mag=     1.0000
  17 F= -.90091441E+03 E0= -.90091441E+03  d E =-.900914E+03  mag=     1.0000
  18 F= -.90091980E+03 E0= -.90091980E+03  d E =-.900920E+03  mag=     1.0000
  19 F= -.90091709E+03 E0= -.90091709E+03  d E =-.900917E+03  mag=     1.0000
  20 F= -.90092379E+03 E0= -.90092379E+03  d E =-.900924E+03  mag=     1.0000
  21 F= -.90091938E+03 E0= -.90091938E+03  d E =-.900919E+03  mag=     1.0000
  22 F= -.90092649E+03 E0= -.90092649E+03  d E =-.900926E+03  mag=     1.0000
  23 F= -.90091735E+03 E0= -.90091735E+03  d E =-.900917E+03  mag=     1.0000
  24 F= -.90092844E+03 E0= -.90092844E+03  d E =-.900928E+03  mag=     1.0000
  25 F= -.90088869E+03 E0= -.90088869E+03  d E =-.900889E+03  mag=     1.0000
  26 F= -.90092861E+03 E0= -.90092861E+03  d E =-.900929E+03  mag=     1.0000
  27 F= -.90092760E+03 E0= -.90092760E+03  d E =-.900928E+03  mag=     1.0000
   1 F= -.90092972E+03 E0= -.90092972E+03  d E =-.354172E-15  mag=     1.0000

       N       E                     dE             d eps       ncg     rms          rms(c)
DAV:   1    -0.900929694708E+03   -0.90093E+03   -0.49700E-04   900   0.344E-02    0.159E-02
DAV:   2    -0.900929718982E+03   -0.24274E-04   -0.12612E-04   900   0.169E-02    0.161E-02
DAV:   3    -0.900929717849E+03    0.11338E-05   -0.47900E-05   810   0.956E-03
   1 F= -.90092972E+03 E0= -.90092972E+03  d E =-.354172E-15  mag=     1.0000

  free  energy   TOTEN  =      -900.92971785 eV
  energy  without entropy=     -900.92971785  energy(sigma->0) =     -900.92971785
```

It has 1 electron more than the nominal charges would give. It started from an earlier relaxed structure of charge −1, whose atoms had ended in other places. In 29 steps F fell by 1.11 eV, E0 ended at −900.9297 eV, and the largest force ended at 0.106 eV/Å. The cell's moment is 1.00 μB. The relaxation and the second sampling of k took 33 min of wall time on 60 CPU cores.

Its atoms are F 1 to 90, Si 91 to 99, Se 100 to 109 and Y 110 to 114. These are the relaxed atoms nearest to the defect, and any others that moved far or hold much spin, with the moments that VASP found in their spheres.

| Atom | From the defect (Å) | Offset x, y, z (Å) | Moved (Å) | Moment (μB) |
|---|---|---|---|---|
| Se103 (the defect's) | 0.00 | 0.00 0.00 0.00 | 0.38 | 0.57 |
| F18 | 1.76 | −1.40 0.94 0.50 | 0.47 | 0.05 |
| F43 | 1.91 | 0.23 −0.27 1.88 | 0.30 | 0.03 |
| F25 | 1.92 | −0.30 1.02 −1.59 | 0.44 | 0.04 |
| F53 | 2.52 | 0.39 −2.49 0.04 | 0.12 | 0.02 |
| F51 | 2.53 | −1.68 −1.20 −1.47 | 0.13 | 0.03 |
| F56 | 2.53 | 2.42 −0.55 −0.53 | 0.23 | 0.01 |
| F22 | 2.63 | 1.48 1.95 0.98 | 0.78 | 0.03 |
| F2 | 3.07 | 1.38 −0.64 −2.66 | 0.43 | 0.00 |
| F35 | 3.12 | −2.02 −1.96 1.35 | 0.62 | 0.00 |
| F6 | 3.37 | −0.15 3.37 −0.13 | 0.29 | 0.00 |
| F4 | 3.59 | 1.90 2.80 −1.21 | 0.46 | 0.00 |
| F9 | 3.60 | −0.53 2.09 2.88 | 0.25 | 0.00 |
| Y110 | 3.64 | −1.86 2.71 −1.57 | 0.09 | 0.00 |
| Si96 | 4.12 | −2.44 −1.74 2.83 | 0.35 | 0.00 |
| F60 | 4.15 | 2.99 −0.43 2.85 | 0.41 | 0.00 |
| F1 | 4.35 | −0.27 3.10 −3.04 | 0.32 | 0.00 |
| Se101 | 4.45 | 1.06 1.72 −3.96 | 0.33 | 0.00 |
| F17 | 4.51 | −0.36 0.87 −4.41 | 0.46 | 0.00 |
| F46 | 4.52 | 0.36 0.42 4.49 | 0.37 | 0.00 |
| F29 | 4.63 | 1.16 4.11 1.80 | 0.55 | 0.00 |
| F8 | 4.83 | 3.20 3.58 0.52 | 0.34 | 0.00 |
| F42 | 4.99 | 2.94 −2.99 2.70 | 0.42 | 0.00 |
| F23 | 5.30 | 1.53 5.06 −0.38 | 0.35 | 0.00 |

VASP's levels round the last filled one were these, in eV.

```
 spin component 1
 k-point     1 :       0.2300   -0.2300    0.2080
  band No.  band energies     occupation
    386      -2.6243      1.00000
    387      -2.6001      1.00000
    388      -2.5121      1.00000
    389      -2.3773      1.00000
    390      -2.3556      1.00000
    391      -0.4952      1.00000
    392       2.5323      0.00000
    393       2.5738      0.00000
    394       2.9811      0.00000
    395       3.0736      0.00000
    396       3.1249      0.00000
    397       3.1357      0.00000
 spin component 2
 k-point     1 :       0.2300   -0.2300    0.2080
  band No.  band energies     occupation
    385      -2.6478      1.00000
    386      -2.6169      1.00000
    387      -2.5897      1.00000
    388      -2.4845      1.00000
    389      -2.3767      1.00000
    390      -2.3543      1.00000
    391       1.4087      0.00000
    392       2.5451      0.00000
    393       2.6601      0.00000
    394       2.9842      0.00000
    395       3.0742      0.00000
    396       3.1259      0.00000
```

The mean potential at the atoms differs from the perfect cell's so that −0.006 eV is added to each, and the perfect cell's highest filled level, −2.409 eV, is taken away. The shares are from VASP's projections on the atoms.

| Spin | Band | Level (eV) | Filling | Atoms spanned | Largest shares |
|---|---|---|---|---|---|
| up | 391 | 1.91 | 1.00 | 2.6 | Se103 60%, F18 7%, F25 6% |
| up | 392 | 4.93 | 0.00 | 2.7 | Se102 57%, F9 17%, F20 7% |
| up | 393 | 4.98 | 0.00 | 3.2 | Se102 52%, F46 13%, Se103 9% |
| down | 390 | 0.05 | 1.00 | 8.1 | F85 17%, F61 16%, F78 16% |
| down | 391 | 3.81 | 0.00 | 2 | Se103 69%, F18 6%, F25 5% |
| down | 392 | 4.95 | 0.00 | 2.4 | Se102 61%, F9 18%, F46 7% |
| down | 393 | 5.06 | 0.00 | 3.2 | Se102 52%, F46 11%, F20 11% |

E_defect − E_perfect = −900.9297 − (−919.8946) = 18.965 eV.

With the second sampling of k the same atoms gave this.

```
   1 F= -.90101702E+03 E0= -.90101702E+03  d E =-.347571E-19  mag=     1.0000
```

There the difference is −901.0170 − (−919.9817) = 18.965 eV. The error bar is √(0.000² + 0.003²), which is rounded to 0.01 eV.

Against the pure elements, with E_F = 0, E_f = 18.965 + (−20.041) − (−14.159) = 13.08 ± 0.01 eV. It becomes 13.08 + (−13.76) − (−2.55) = 1.87 eV when F-rich and 13.08 + (−11.83) − (0.03) = 1.23 eV when F-poor. The first start shown for this charge has a formation energy lower by 0.104 eV, and that one counts.

##### Charge −1, from the atoms of charge 0

VASP printed this energy after each step of the relaxation, in eV, and then these last iterations.

```
   1 F= -.89853770E+03 E0= -.89853513E+03  d E =-.514276E-02
   1 F= -.89832115E+03 E0= -.89832115E+03  d E =-.898321E+03
   2 F= -.89908745E+03 E0= -.89908745E+03  d E =-.899087E+03
   3 F= -.89943548E+03 E0= -.89943548E+03  d E =-.899435E+03
   4 F= -.89942665E+03 E0= -.89942665E+03  d E =-.899427E+03
   5 F= -.89953355E+03 E0= -.89953355E+03  d E =-.899534E+03
   6 F= -.89954419E+03 E0= -.89954419E+03  d E =-.899544E+03
   7 F= -.89958008E+03 E0= -.89958008E+03  d E =-.899580E+03
   8 F= -.89957900E+03 E0= -.89957900E+03  d E =-.899579E+03
   9 F= -.89960318E+03 E0= -.89960318E+03  d E =-.899603E+03
  10 F= -.89960531E+03 E0= -.89960531E+03  d E =-.899605E+03
  11 F= -.89962090E+03 E0= -.89962090E+03  d E =-.899621E+03
  12 F= -.89963386E+03 E0= -.89963386E+03  d E =-.899634E+03
  13 F= -.89965688E+03 E0= -.89965688E+03  d E =-.899657E+03
  14 F= -.89964574E+03 E0= -.89964574E+03  d E =-.899646E+03
  15 F= -.89969363E+03 E0= -.89969363E+03  d E =-.899694E+03
  16 F= -.89970243E+03 E0= -.89970243E+03  d E =-.899702E+03
  17 F= -.89974846E+03 E0= -.89974846E+03  d E =-.899748E+03
  18 F= -.89971943E+03 E0= -.89971943E+03  d E =-.899719E+03
  19 F= -.89978452E+03 E0= -.89978452E+03  d E =-.899785E+03
  20 F= -.89979901E+03 E0= -.89979901E+03  d E =-.899799E+03
  21 F= -.89981542E+03 E0= -.89981542E+03  d E =-.899815E+03
  22 F= -.89982377E+03 E0= -.89982377E+03  d E =-.899824E+03
  23 F= -.89983716E+03 E0= -.89983716E+03  d E =-.899837E+03
  24 F= -.89984649E+03 E0= -.89984649E+03  d E =-.899846E+03
  25 F= -.89986758E+03 E0= -.89986758E+03  d E =-.899868E+03
  26 F= -.89988127E+03 E0= -.89988127E+03  d E =-.899881E+03
  27 F= -.89990542E+03 E0= -.89990542E+03  d E =-.899905E+03
  28 F= -.89991750E+03 E0= -.89991750E+03  d E =-.899917E+03
  29 F= -.89993014E+03 E0= -.89993014E+03  d E =-.899930E+03
  30 F= -.89993858E+03 E0= -.89993858E+03  d E =-.899939E+03
  31 F= -.89994698E+03 E0= -.89994698E+03  d E =-.899947E+03
  32 F= -.89995928E+03 E0= -.89995928E+03  d E =-.899959E+03
  33 F= -.89996422E+03 E0= -.89996422E+03  d E =-.899964E+03
  34 F= -.89997241E+03 E0= -.89997241E+03  d E =-.899972E+03
  35 F= -.89997503E+03 E0= -.89997503E+03  d E =-.899975E+03
  36 F= -.89998034E+03 E0= -.89998034E+03  d E =-.899980E+03
  37 F= -.89998214E+03 E0= -.89998214E+03  d E =-.899982E+03
  38 F= -.89998691E+03 E0= -.89998691E+03  d E =-.899987E+03
  39 F= -.89998922E+03 E0= -.89998922E+03  d E =-.899989E+03
  40 F= -.89999199E+03 E0= -.89999199E+03  d E =-.899992E+03
  41 F= -.89999449E+03 E0= -.89999449E+03  d E =-.899994E+03
  42 F= -.89999675E+03 E0= -.89999675E+03  d E =-.899997E+03
   1 F= -.89999720E+03 E0= -.89999720E+03  d E =-.884264E-17

       N       E                     dE             d eps       ncg     rms          rms(c)
...
DAV:   3    -0.900001765220E+03    0.16932E+00   -0.30507E-01   825   0.198E+00    0.664E-01
DAV:   4    -0.900000831159E+03    0.93406E-03   -0.16113E-01   840   0.915E-01    0.487E-01
DAV:   5    -0.899998369657E+03    0.24615E-02   -0.27063E-02   840   0.443E-01    0.188E-01
DAV:   6    -0.899998041679E+03    0.32798E-03   -0.27045E-03   945   0.188E-01    0.129E-01
DAV:   7    -0.899997344952E+03    0.69673E-03   -0.13308E-03   795   0.219E-01    0.521E-02
DAV:   8    -0.899997196544E+03    0.14841E-03   -0.13248E-03   810   0.151E-01
   1 F= -.89999720E+03 E0= -.89999720E+03  d E =-.884264E-17

  free  energy   TOTEN  =      -899.99719654 eV
  energy  without entropy=     -899.99719654  energy(sigma->0) =     -899.99719654
```

It has 2 electrons more than the nominal charges would give. It started from an earlier relaxed structure of charge 0, whose atoms had ended in other places. In 44 steps F fell by 1.46 eV, E0 ended at −899.9972 eV, and the largest force ended at 0.076 eV/Å. Its electrons are even in number, and this run had no unpaired spins. The relaxation and the second sampling of k took 25 min of wall time on 60 CPU cores.

Its atoms are F 1 to 90, Si 91 to 99, Se 100 to 109 and Y 110 to 114. These are the relaxed atoms nearest to the defect, and any others that moved far.

| Atom | From the defect (Å) | Offset x, y, z (Å) | Moved (Å) |
|---|---|---|---|
| Se103 (the defect's) | 0.00 | 0.00 0.00 0.00 | 0.89 |
| F18 | 1.82 | −1.27 1.28 0.26 | 0.57 |
| F25 | 1.95 | 0.09 0.96 −1.69 | 0.72 |
| F43 | 2.01 | −0.25 −0.35 1.97 | 1.25 |
| F53 | 2.58 | 0.85 −2.43 −0.27 | 0.17 |
| F51 | 2.80 | −1.24 −1.27 −2.17 | 0.38 |
| F22 | 3.05 | 2.07 2.11 0.74 | 0.98 |
| F56 | 3.06 | 2.88 −0.50 −0.91 | 0.27 |
| Se102 | 3.13 | 1.21 1.11 2.66 | 0.47 |
| F35 | 3.18 | −1.82 −2.31 1.20 | 1.11 |
| F9 | 3.35 | −0.07 2.21 2.51 | 0.34 |
| F26 | 3.39 | −3.22 −0.69 −0.79 | 0.12 |
| F6 | 3.46 | 0.34 3.42 −0.41 | 0.33 |
| Y110 | 3.49 | −1.38 2.67 −1.77 | 0.13 |
| F2 | 3.63 | 1.85 −0.59 −3.07 | 0.49 |
| F30 | 3.91 | −2.75 −0.51 2.73 | 0.59 |
| F4 | 3.98 | 2.36 2.81 −1.54 | 0.49 |
| Si96 | 4.01 | −2.23 −2.00 2.67 | 0.77 |
| F46 | 4.29 | 0.65 0.55 4.20 | 0.57 |
| F60 | 4.32 | 3.49 −0.35 2.53 | 0.33 |
| F45 | 4.42 | −1.05 −2.22 3.67 | 0.65 |
| F1 | 4.43 | 0.16 2.97 −3.28 | 0.50 |
| F17 | 4.65 | 0.01 0.71 −4.60 | 0.64 |
| F20 | 4.68 | 2.20 2.28 3.45 | 0.95 |

VASP's levels round the last filled one were these, in eV.

```
 k-point     1 :       0.2300   -0.2300    0.2080
  band No.  band energies     occupation
    386      -2.6282      2.00000
    387      -2.4926      2.00000
    388      -2.4836      2.00000
    389      -2.4035      2.00000
    390      -2.3517      2.00000
    391       0.6909      2.00000
    392       2.8734      0.00000
    393       2.9202      0.00000
    394       2.9749      0.00000
    395       3.0312      0.00000
    396       3.0503      0.00000
    397       3.1538      0.00000
```

The mean potential at the atoms differs from the perfect cell's so that −0.022 eV is added to each, and the perfect cell's highest filled level, −2.409 eV, is taken away. The shares are from VASP's projections on the atoms.

| Band | Level (eV) | Filling | Atoms spanned | Largest shares |
|---|---|---|---|---|
| 391 | 3.08 | 1.00 | 1.9 | Se103 71%, F18 8%, F25 5% |
| 392 | 5.26 | 0.00 | 2.7 | Se109 58%, F69 15%, F16 9% |
| 393 | 5.31 | 0.00 | 7.8 | Se100 27%, Se107 17%, Se101 9% |
| 394 | 5.36 | 0.00 | 5 | Se102 41%, F9 12%, Se107 8% |

VASP's potentials at the atoms were these, in eV.

```
       1 -83.0945       2 -82.8200       3 -84.4866       4 -83.4607       5 -85.0982
       6 -83.5734       7 -85.2399       8 -83.1116       9 -85.2901      10 -85.0067
      11 -83.3338      12 -83.8288      13 -83.4626      14 -83.6510      15 -84.4786
      16 -85.2161      17 -84.9991      18 -84.1334      19 -84.9274      20 -84.6087
      21 -83.9948      22 -83.2650      23 -83.6052      24 -83.5234      25 -83.3347
      26 -83.3903      27 -83.3332      28 -84.3692      29 -82.6660      30 -84.3154
      31 -83.1707      32 -83.6609      33 -83.9237      34 -83.4275      35 -83.8713
      36 -83.5674      37 -85.1325      38 -83.2897      39 -85.2066      40 -84.8782
      41 -83.1555      42 -84.5951      43 -83.5706      44 -83.4888      45 -84.0315
      46 -84.7979      47 -84.7686      48 -82.2861      49 -84.7655      50 -84.3456
      51 -82.4160      52 -83.5791      53 -82.6394      54 -83.8759      55 -82.8838
      56 -82.2737      57 -83.2076      58 -84.2756      59 -83.3350      60 -85.0186
      61 -83.2841      62 -83.5375      63 -83.9637      64 -83.8305      65 -85.0447
      66 -83.9866      67 -85.2231      68 -83.7627      69 -85.3360      70 -85.1279
      71 -83.6014      72 -84.5358      73 -83.2685      74 -83.9791      75 -84.6102
      76 -84.9385      77 -84.9744      78 -82.1529      79 -84.9141      80 -84.3939
      81 -83.5021      82 -84.0678      83 -84.0689      84 -83.7963      85 -82.9423
      86 -83.6507      87 -83.5316      88 -84.3395      89 -83.6717      90 -84.7957
      91 -92.4782      92 -92.5226      93 -93.4198      94 -92.4807      95 -92.3235
      96 -92.7115      97 -93.0618      98 -93.0080      99 -93.4820     100 -66.6995
     101 -66.6400     102 -66.6809     103 -63.2042     104 -66.5827     105 -66.3341
     106 -66.6646     107 -66.7499     108 -66.4793     109 -66.8596     110 -43.8807
     111 -43.3732     112 -43.3878     113 -43.4408     114 -43.5008
```

The point-charge model gives +0.365 eV for the images. Beyond 5.28 Å the 67 far atoms' potentials differ from the model's by −0.053 V, with a scatter of 0.157 V. So E_corr = 0.365 − (−1)(−0.053) = +0.312 eV.

E_defect − E_perfect = −899.9972 − (−919.8946) = 19.897 eV.

With the second sampling of k the same atoms gave this.

```
   1 F= -.90008518E+03 E0= -.90008518E+03  d E =-.306724E-11
```

There the difference is −900.0852 − (−919.9817) = 19.897 eV. The error bar is √(0.001² + 0.157² + 0.002²), which is rounded to 0.16 eV.

Against the pure elements, with E_F = 0, E_f = 19.897 + (0.312) + (−20.041) − (−14.159) + (−1)(−3.197) = 17.52 ± 0.16 eV. It becomes 17.52 + (−13.76) − (−2.55) = 6.31 eV when F-rich and 17.52 + (−11.83) − (0.03) = 5.67 eV when F-poor.

##### Charge −1, another start

VASP printed this energy after each step of the relaxation, in eV, and then these last iterations.

```
   1 F= -.89675735E+03 E0= -.89675078E+03  d E =-.131303E-01
   1 F= -.89796708E+03 E0= -.89796708E+03  d E =-.897967E+03
   2 F= -.89855095E+03 E0= -.89855095E+03  d E =-.898551E+03
   3 F= -.89843286E+03 E0= -.89843286E+03  d E =-.898433E+03
   4 F= -.89910267E+03 E0= -.89910267E+03  d E =-.899103E+03
   5 F= -.89918900E+03 E0= -.89918900E+03  d E =-.899189E+03
   6 F= -.89927009E+03 E0= -.89927009E+03  d E =-.899270E+03
   7 F= -.89932072E+03 E0= -.89932072E+03  d E =-.899321E+03
   8 F= -.89948835E+03 E0= -.89948835E+03  d E =-.899488E+03
   9 F= -.89946735E+03 E0= -.89946735E+03  d E =-.899467E+03
  10 F= -.89953770E+03 E0= -.89953770E+03  d E =-.899538E+03
  11 F= -.89954664E+03 E0= -.89954664E+03  d E =-.899547E+03
  12 F= -.89956973E+03 E0= -.89956973E+03  d E =-.899570E+03
  13 F= -.89957932E+03 E0= -.89957932E+03  d E =-.899579E+03
  14 F= -.89960313E+03 E0= -.89960313E+03  d E =-.899603E+03
  15 F= -.89963851E+03 E0= -.89963851E+03  d E =-.899639E+03
  16 F= -.89968025E+03 E0= -.89968025E+03  d E =-.899680E+03
  17 F= -.89971869E+03 E0= -.89971869E+03  d E =-.899719E+03
  18 F= -.89972541E+03 E0= -.89972541E+03  d E =-.899725E+03
  19 F= -.89966677E+03 E0= -.89966677E+03  d E =-.899667E+03
  20 F= -.89982904E+03 E0= -.89982904E+03  d E =-.899829E+03
  21 F= -.89983831E+03 E0= -.89983831E+03  d E =-.899838E+03
  22 F= -.89986032E+03 E0= -.89986032E+03  d E =-.899860E+03
  23 F= -.89985708E+03 E0= -.89985708E+03  d E =-.899857E+03
  24 F= -.89988976E+03 E0= -.89988976E+03  d E =-.899890E+03
  25 F= -.89989252E+03 E0= -.89989252E+03  d E =-.899893E+03
  26 F= -.89991026E+03 E0= -.89991026E+03  d E =-.899910E+03
  27 F= -.89991164E+03 E0= -.89991164E+03  d E =-.899912E+03
  28 F= -.89992177E+03 E0= -.89992177E+03  d E =-.899922E+03
  29 F= -.89992381E+03 E0= -.89992381E+03  d E =-.899924E+03
  30 F= -.89993023E+03 E0= -.89993023E+03  d E =-.899930E+03
  31 F= -.89993097E+03 E0= -.89993097E+03  d E =-.899931E+03
  32 F= -.89993448E+03 E0= -.89993448E+03  d E =-.899934E+03
  33 F= -.89993528E+03 E0= -.89993528E+03  d E =-.899935E+03
  34 F= -.89993798E+03 E0= -.89993798E+03  d E =-.899938E+03
  35 F= -.89993803E+03 E0= -.89993803E+03  d E =-.899938E+03
  36 F= -.89994033E+03 E0= -.89994033E+03  d E =-.899940E+03
   1 F= -.89993873E+03 E0= -.89993873E+03  d E =-.230973E-61

       N       E                     dE             d eps       ncg     rms          rms(c)
...
DAV:   4    -0.899943153909E+03    0.12365E-01   -0.18125E-01   840   0.115E+00    0.426E-01
DAV:   5    -0.899941009647E+03    0.21443E-02   -0.27710E-02   840   0.445E-01    0.180E-01
DAV:   6    -0.899939969062E+03    0.10406E-02   -0.41081E-03   840   0.195E-01    0.121E-01
DAV:   7    -0.899939165607E+03    0.80346E-03   -0.16504E-03   840   0.236E-01    0.571E-02
DAV:   8    -0.899938659717E+03    0.50589E-03   -0.22626E-03   900   0.244E-01    0.490E-02
DAV:   9    -0.899938726912E+03   -0.67195E-04   -0.13603E-03   780   0.882E-02
   1 F= -.89993873E+03 E0= -.89993873E+03  d E =-.230973E-61

  free  energy   TOTEN  =      -899.93872691 eV
  energy  without entropy=     -899.93872691  energy(sigma->0) =     -899.93872691
```

It has 2 electrons more than the nominal charges would give. It started from the perfect crystal's positions, slightly shaken. In 38 steps F fell by 3.18 eV, E0 ended at −899.9387 eV, and the largest force ended at 0.110 eV/Å. Its electrons are even in number, and this run had no unpaired spins. The relaxation and the second sampling of k took 36 min of wall time on 60 CPU cores.

Its atoms are F 1 to 90, Si 91 to 99, Se 100 to 109 and Y 110 to 114. These are the relaxed atoms nearest to the defect, and any others that moved far.

| Atom | From the defect (Å) | Offset x, y, z (Å) | Moved (Å) |
|---|---|---|---|
| Se103 (the defect's) | 0.00 | 0.00 0.00 0.00 | 0.63 |
| F18 | 1.83 | −1.58 0.90 0.27 | 0.33 |
| F25 | 1.92 | −0.24 0.78 −1.74 | 0.45 |
| F43 | 2.11 | −0.14 −0.37 2.07 | 0.67 |
| F56 | 2.59 | 2.36 −0.76 −0.72 | 0.29 |
| F53 | 2.79 | 0.42 −2.76 −0.07 | 0.19 |
| F51 | 2.86 | −1.66 −1.47 −1.81 | 0.23 |
| F22 | 2.96 | 1.76 2.04 1.22 | 1.33 |
| F6 | 3.14 | −0.06 3.14 −0.11 | 0.44 |
| F35 | 3.24 | −2.01 −2.23 1.22 | 0.66 |
| F2 | 3.33 | 1.39 −0.87 −2.90 | 0.50 |
| F4 | 3.36 | 1.95 2.47 −1.17 | 0.67 |
| F9 | 3.41 | −0.58 2.05 2.66 | 0.39 |
| Y110 | 3.42 | −1.78 2.45 −1.59 | 0.13 |
| Si91 | 3.78 | 1.62 3.41 0.25 | 0.39 |
| F60 | 4.07 | 3.00 −0.59 2.69 | 0.36 |
| Si96 | 4.12 | −2.43 −1.96 2.70 | 0.36 |
| F1 | 4.23 | −0.23 2.89 −3.08 | 0.38 |
| Se101 | 4.43 | 1.04 1.45 −4.05 | 0.37 |
| F46 | 4.51 | −0.01 0.43 4.49 | 0.83 |
| F45 | 4.53 | −1.27 −2.28 3.70 | 0.33 |
| F17 | 4.56 | −0.40 0.63 −4.49 | 0.48 |
| F29 | 4.75 | 1.29 4.28 1.59 | 0.96 |
| F8 | 4.90 | 3.32 3.59 0.30 | 0.58 |

VASP's levels round the last filled one were these, in eV.

```
 k-point     1 :       0.2300   -0.2300    0.2080
  band No.  band energies     occupation
    386      -2.5366      2.00000
    387      -2.5076      2.00000
    388      -2.4622      2.00000
    389      -2.4440      2.00000
    390      -2.3638      2.00000
    391       1.0265      2.00000
    392       2.8925      0.00000
    393       2.9435      0.00000
    394       2.9743      0.00000
    395       3.0108      0.00000
    396       3.0862      0.00000
    397       3.1403      0.00000
```

The mean potential at the atoms differs from the perfect cell's so that −0.018 eV is added to each, and the perfect cell's highest filled level, −2.409 eV, is taken away. The shares are from VASP's projections on the atoms.

| Band | Level (eV) | Filling | Atoms spanned | Largest shares |
|---|---|---|---|---|
| 391 | 3.42 | 1.00 | 1.7 | Se103 75%, F18 7%, F25 5% |
| 392 | 5.28 | 0.00 | 6.5 | Se100 33%, Se107 13%, Se101 10% |
| 393 | 5.33 | 0.00 | 3.6 | Se109 49%, F69 13%, Se107 7% |
| 394 | 5.36 | 0.00 | 4.2 | Se104 46%, F37 13%, F40 6% |

VASP's potentials at the atoms were these, in eV.

```
       1 -82.9980       2 -82.7380       3 -84.4856       4 -83.5473       5 -85.1530
       6 -83.4926       7 -85.3099       8 -83.0649       9 -85.2529      10 -85.0397
      11 -83.3739      12 -83.9573      13 -83.4375      14 -83.6270      15 -84.5175
      16 -85.1785      17 -84.9192      18 -84.0023      19 -84.9885      20 -84.4111
      21 -83.9812      22 -83.3275      23 -83.5969      24 -83.5275      25 -83.6391
      26 -83.4165      27 -83.3310      28 -84.5769      29 -82.7224      30 -84.4787
      31 -83.2443      32 -83.6682      33 -83.9510      34 -83.3687      35 -83.9030
      36 -83.5462      37 -85.1965      38 -83.2125      39 -85.1580      40 -84.9317
      41 -83.1977      42 -84.4876      43 -83.5379      44 -83.5227      45 -84.0882
      46 -84.9871      47 -84.8136      48 -82.2856      49 -84.8083      50 -84.3257
      51 -82.3471      52 -83.5871      53 -82.2126      54 -83.8992      55 -82.8740
      56 -82.6745      57 -83.2993      58 -84.3017      59 -83.3120      60 -84.8297
      61 -83.2751      62 -83.5371      63 -83.9692      64 -83.7813      65 -84.9758
      66 -83.9606      67 -85.2161      68 -83.7628      69 -85.3185      70 -85.1084
      71 -83.6476      72 -84.5927      73 -83.1913      74 -84.0418      75 -84.5340
      76 -84.8776      77 -84.9457      78 -82.1735      79 -84.8817      80 -84.3515
      81 -83.5971      82 -84.0482      83 -84.0712      84 -83.7667      85 -82.9585
      86 -83.6359      87 -83.5241      88 -84.3171      89 -83.6482      90 -84.8138
      91 -92.5229      92 -92.4987      93 -93.4674      94 -92.3356      95 -92.4247
      96 -92.7890      97 -93.0475      98 -93.0128      99 -93.3723     100 -66.7866
     101 -66.6320     102 -66.6752     103 -62.9386     104 -66.6440     105 -66.3781
     106 -66.6200     107 -66.7380     108 -66.4678     109 -66.8070     110 -43.9245
     111 -43.3801     112 -43.3869     113 -43.4030     114 -43.5288
```

The point-charge model gives +0.365 eV for the images. Beyond 5.28 Å the 65 far atoms' potentials differ from the model's by −0.031 V, with a scatter of 0.146 V. So E_corr = 0.365 − (−1)(−0.031) = +0.334 eV.

E_defect − E_perfect = −899.9387 − (−919.8946) = 19.956 eV.

With the second sampling of k the same atoms gave this.

```
   1 F= -.90002545E+03 E0= -.90002545E+03  d E =-.573193E-16
```

There the difference is −900.0254 − (−919.9817) = 19.956 eV. The error bar is √(0.000² + 0.146² + 0.004²), which is rounded to 0.15 eV.

Against the pure elements, with E_F = 0, E_f = 19.956 + (0.334) + (−20.041) − (−14.159) + (−1)(−3.197) = 17.60 ± 0.15 eV. It becomes 17.60 + (−13.76) − (−2.55) = 6.39 eV when F-rich and 17.60 + (−11.83) − (0.03) = 5.75 eV when F-poor. The first start shown for this charge has a formation energy lower by 0.080 eV, and that one counts.

##### Its transition levels

Its lowest states cross where E_F = (12.98 − (9.69))/1 = 3.29 eV, from +1 to 0 and E_F = (17.52 − (12.98))/1 = 4.55 eV, from 0 to −1.

#### The Se-on-Si antisite, on site Si3

##### Charge +2, started with one Se oxidised by two

VASP printed this energy after each step of the relaxation, in eV, and then these last iterations.

```
   1 F= -.90898472E+03 E0= -.90898472E+03  d E =-.231959E-16
   1 F= -.91306478E+03 E0= -.91306478E+03  d E =-.913065E+03
   2 F= -.91336357E+03 E0= -.91336357E+03  d E =-.913364E+03
   3 F= -.91397642E+03 E0= -.91397642E+03  d E =-.913976E+03
   4 F= -.91400693E+03 E0= -.91400693E+03  d E =-.914007E+03
   5 F= -.91432723E+03 E0= -.91432723E+03  d E =-.914327E+03
   6 F= -.91427405E+03 E0= -.91427405E+03  d E =-.914274E+03
   7 F= -.91440249E+03 E0= -.91440249E+03  d E =-.914402E+03
   8 F= -.91449414E+03 E0= -.91449414E+03  d E =-.914494E+03
   9 F= -.91453675E+03 E0= -.91453675E+03  d E =-.914537E+03
  10 F= -.91457823E+03 E0= -.91457823E+03  d E =-.914578E+03
  11 F= -.91459881E+03 E0= -.91459881E+03  d E =-.914599E+03
  12 F= -.91461665E+03 E0= -.91461665E+03  d E =-.914617E+03
  13 F= -.91462266E+03 E0= -.91462266E+03  d E =-.914623E+03
  14 F= -.91463526E+03 E0= -.91463526E+03  d E =-.914635E+03
  15 F= -.91464155E+03 E0= -.91464155E+03  d E =-.914642E+03
  16 F= -.91464826E+03 E0= -.91464826E+03  d E =-.914648E+03
  17 F= -.91465035E+03 E0= -.91465035E+03  d E =-.914650E+03
  18 F= -.91465358E+03 E0= -.91465358E+03  d E =-.914654E+03
  19 F= -.91465542E+03 E0= -.91465542E+03  d E =-.914655E+03
  20 F= -.91465920E+03 E0= -.91465920E+03  d E =-.914659E+03
  21 F= -.91466059E+03 E0= -.91466059E+03  d E =-.914661E+03
  22 F= -.91466386E+03 E0= -.91466386E+03  d E =-.914664E+03
  23 F= -.91466494E+03 E0= -.91466494E+03  d E =-.914665E+03
   1 F= -.91466692E+03 E0= -.91466692E+03  d E =-.413331E-50

       N       E                     dE             d eps       ncg     rms          rms(c)
...
DAV:   2    -0.914791869012E+03    0.20613E+00   -0.88809E-01   840   0.198E+00    0.201E+00
DAV:   3    -0.914664256632E+03    0.12761E+00   -0.23557E-01   840   0.165E+00    0.504E-01
DAV:   4    -0.914668252255E+03   -0.39956E-02   -0.11303E-01   840   0.689E-01    0.399E-01
DAV:   5    -0.914667315564E+03    0.93669E-03   -0.14958E-02   840   0.321E-01    0.163E-01
DAV:   6    -0.914667024784E+03    0.29078E-03   -0.13260E-03   750   0.116E-01    0.113E-01
DAV:   7    -0.914666921257E+03    0.10353E-03   -0.74711E-04   615   0.140E-01
   1 F= -.91466692E+03 E0= -.91466692E+03  d E =-.413331E-50

  free  energy   TOTEN  =      -914.66692126 eV
  energy  without entropy=     -914.66692126  energy(sigma->0) =     -914.66692126
```

It has 2 holes more than the nominal charges would give. It started from the atoms of charge 0, with that cation's neighbours drawn in. In 25 steps F fell by 5.68 eV, E0 ended at −914.6669 eV, and the largest force ended at 0.055 eV/Å. Its electrons are even in number, and this run had no unpaired spins. The relaxation and the second sampling of k took 20 min of wall time on 60 CPU cores.

Its atoms are F 1 to 90, Si 91 to 98, Se 99 to 108 and Y 109 to 114. These are the relaxed atoms nearest to the defect, and any others that moved far.

| Atom | From the defect (Å) | Offset x, y, z (Å) | Moved (Å) |
|---|---|---|---|
| Se99 (the defect's) | 0.00 | 0.00 0.00 0.00 | 1.05 |
| F72 | 1.70 | −0.52 −1.03 1.25 | 1.65 |
| F90 | 1.70 | −1.39 0.97 0.17 | 1.78 |
| F15 | 1.70 | 0.87 0.95 1.11 | 0.50 |
| F5 | 1.71 | 0.54 1.01 −1.27 | 0.38 |
| F68 | 1.72 | −0.80 −0.98 −1.16 | 1.64 |
| F29 | 1.73 | 1.41 −0.97 −0.22 | 1.22 |
| F70 | 3.37 | −1.03 1.26 2.96 | 0.32 |
| F9 | 3.60 | 0.42 −3.55 0.41 | 0.53 |
| F6 | 3.69 | 1.11 −1.28 −3.28 | 0.29 |
| F23 | 3.70 | 2.78 0.08 −2.44 | 0.33 |
| F86 | 3.71 | −1.24 1.88 −2.95 | 0.06 |
| F13 | 3.74 | 2.84 2.34 −0.67 | 0.18 |
| F89 | 3.86 | −3.57 −1.29 −0.69 | 0.41 |
| F20 | 3.92 | 2.07 −2.69 1.97 | 0.59 |
| F22 | 4.24 | 2.33 −2.85 −2.10 | 0.55 |
| Si91 | 4.25 | 2.72 −1.49 −2.90 | 0.33 |
| F16 | 4.26 | 2.83 2.64 1.80 | 0.45 |
| F19 | 4.30 | 2.71 0.50 3.30 | 0.55 |
| Se102 | 4.32 | 2.11 −3.73 0.57 | 0.30 |
| F64 | 4.55 | −2.48 −1.91 −3.30 | 1.05 |
| Si96 | 4.56 | −3.66 −1.48 −2.27 | 0.37 |
| F17 | 4.88 | 1.49 −1.37 4.44 | 0.52 |
| Se108 | 5.05 | 3.22 3.83 0.66 | 0.37 |

VASP's levels round the last filled one were these, in eV.

```
 k-point     1 :       0.2300   -0.2300    0.2080
  band No.  band energies     occupation
    388      -2.7241      2.00000
    389      -2.6886      2.00000
    390      -2.5976      2.00000
    391      -2.5805      2.00000
    392      -2.3090      2.00000
    393      -2.2160      2.00000
    394       1.0581      0.00000
    395       2.9287      0.00000
    396       3.1157      0.00000
    397       3.1830      0.00000
    398       3.2565      0.00000
    399       3.2769      0.00000
```

The mean potential at the atoms differs from the perfect cell's so that +0.063 eV is added to each, and the perfect cell's highest filled level, −2.409 eV, is taken away. The shares are from VASP's projections on the atoms.

| Band | Level (eV) | Filling | Atoms spanned | Largest shares |
|---|---|---|---|---|
| 392 | 0.16 | 1.00 | 8.8 | F61 20%, Se107 15%, F63 14% |
| 393 | 0.26 | 1.00 | 9.3 | F31 17%, Se104 15%, F57 12% |
| 394 | 3.53 | 0.00 | 5.8 | Se99 31%, F72 12%, F68 11% |

VASP's potentials at the atoms were these, in eV.

```
       1 -83.1288       2 -83.3403       3 -84.2427       4 -84.7017       5 -85.3099
       6 -84.4035       7 -84.9256       8 -83.9206       9 -85.2537      10 -84.8325
      11 -83.2719      12 -84.2940      13 -83.1767      14 -83.7165      15 -85.2253
      16 -85.1620      17 -84.9113      18 -82.3208      19 -84.9366      20 -84.2838
      21 -83.9011      22 -84.6899      23 -85.0026      24 -83.6545      25 -83.0821
      26 -83.6121      27 -83.2540      28 -84.0816      29 -85.3877      30 -84.5769
      31 -82.7093      32 -83.3117      33 -83.7734      34 -83.4042      35 -85.0200
      36 -83.5994      37 -84.7954      38 -83.1892      39 -84.8994      40 -84.6618
      41 -83.2580      42 -84.0303      43 -83.5709      44 -83.5451      45 -84.2412
      46 -85.2645      47 -84.4701      48 -82.0132      49 -84.5372      50 -84.0414
      51 -83.8995      52 -83.6318      53 -83.7656      54 -83.7148      55 -82.7278
      56 -83.5131      57 -82.9872      58 -84.0500      59 -83.1524      60 -84.5482
      61 -82.8756      62 -83.4655      63 -83.8524      64 -85.1506      65 -84.6435
      66 -84.9621      67 -85.0355      68 -85.3023      69 -85.1140      70 -84.8903
      71 -83.3341      72 -85.1895      73 -82.9436      74 -83.7202      75 -84.0550
      76 -84.7540      77 -84.6813      78 -82.1154      79 -84.7231      80 -84.1767
      81 -83.7241      82 -84.3958      83 -84.3448      84 -83.8793      85 -82.8452
      86 -83.3910      87 -83.2616      88 -84.4464      89 -84.3363      90 -85.2364
      91 -93.5869      92 -92.8459      93 -92.5710      94 -92.6942      95 -93.1570
      96 -93.6701      97 -92.7453      98 -92.9489      99 -68.5552     100 -66.4257
     101 -66.4714     102 -66.7529     103 -66.2804     104 -66.0411     105 -66.3699
     106 -66.5562     107 -66.2018     108 -66.5997     109 -43.5442     110 -43.5698
     111 -43.2339     112 -43.3241     113 -43.4933     114 -43.3963
```

The point-charge model gives +1.460 eV for the images. Beyond 5.28 Å the 69 far atoms' potentials differ from the model's by +0.176 V, with a scatter of 0.249 V. So E_corr = 1.460 − (+2)(0.176) = +1.108 eV.

E_defect − E_perfect = −914.6669 − (−919.8946) = 5.228 eV.

With the second sampling of k the same atoms gave this.

```
   1 F= -.91475524E+03 E0= -.91475524E+03  d E =-.113058E-14
```

There the difference is −914.7552 − (−919.9817) = 5.226 eV. The error bar is √(0.001² + 0.498² + 0.002²), which is rounded to 0.50 eV.

Against the pure elements, with E_F = 0, E_f = 5.228 + (1.108) + (−8.703) − (−14.159) + (+2)(−3.197) = 5.40 ± 0.50 eV. It becomes 5.40 + (−10.23) − (−2.55) = −2.29 eV when F-rich and 5.40 + (−7.66) − (0.03) = −2.29 eV when F-poor.

##### Charge 0

VASP printed this energy after each step of the relaxation, in eV, and then these last iterations.

```
   1 F= -.91740658E+03 E0= -.91740658E+03  d E =-.259894E-24
   1 F= -.91721991E+03 E0= -.91721991E+03  d E =-.917220E+03
   2 F= -.91756523E+03 E0= -.91756523E+03  d E =-.917565E+03
   3 F= -.91753497E+03 E0= -.91753497E+03  d E =-.917535E+03
   4 F= -.91759693E+03 E0= -.91759693E+03  d E =-.917597E+03
   5 F= -.91762407E+03 E0= -.91762407E+03  d E =-.917624E+03
   6 F= -.91762684E+03 E0= -.91762684E+03  d E =-.917627E+03
   7 F= -.91763799E+03 E0= -.91763799E+03  d E =-.917638E+03
   8 F= -.91763975E+03 E0= -.91763975E+03  d E =-.917640E+03
   9 F= -.91764456E+03 E0= -.91764456E+03  d E =-.917645E+03
  10 F= -.91764817E+03 E0= -.91764817E+03  d E =-.917648E+03
  11 F= -.91765363E+03 E0= -.91765363E+03  d E =-.917654E+03
  12 F= -.91765613E+03 E0= -.91765613E+03  d E =-.917656E+03
  13 F= -.91765930E+03 E0= -.91765930E+03  d E =-.917659E+03
  14 F= -.91766377E+03 E0= -.91766377E+03  d E =-.917664E+03
  15 F= -.91766584E+03 E0= -.91766584E+03  d E =-.917666E+03
  16 F= -.91766952E+03 E0= -.91766952E+03  d E =-.917670E+03
  17 F= -.91767239E+03 E0= -.91767239E+03  d E =-.917672E+03
  18 F= -.91767459E+03 E0= -.91767459E+03  d E =-.917675E+03
  19 F= -.91767459E+03 E0= -.91767459E+03  d E =-.917675E+03
  20 F= -.91767536E+03 E0= -.91767536E+03  d E =-.917675E+03
  21 F= -.91767617E+03 E0= -.91767617E+03  d E =-.917676E+03
  22 F= -.91767553E+03 E0= -.91767553E+03  d E =-.917676E+03
  23 F= -.91767755E+03 E0= -.91767755E+03  d E =-.917678E+03
   1 F= -.91767807E+03 E0= -.91767807E+03  d E =-.139539E-54

       N       E                     dE             d eps       ncg     rms          rms(c)
...
DAV:   3    -0.917680485324E+03    0.42515E-01   -0.79439E-02   870   0.107E+00    0.400E-01
DAV:   4    -0.917679660254E+03    0.82507E-03   -0.42459E-02   900   0.511E-01    0.251E-01
DAV:   5    -0.917678756758E+03    0.90350E-03   -0.71153E-03   900   0.213E-01    0.113E-01
DAV:   6    -0.917678516827E+03    0.23993E-03   -0.58228E-04   600   0.116E-01    0.719E-02
DAV:   7    -0.917678128173E+03    0.38865E-03   -0.78878E-04   675   0.161E-01    0.286E-02
DAV:   8    -0.917678074050E+03    0.54124E-04   -0.53352E-04   525   0.718E-02
   1 F= -.91767807E+03 E0= -.91767807E+03  d E =-.139539E-54

  free  energy   TOTEN  =      -917.67807405 eV
  energy  without entropy=     -917.67807405  energy(sigma->0) =     -917.67807405
```

At this charge every ion could keep its nominal one. It started from PET-MAD's structure, slightly shaken. In 25 steps F fell by 0.27 eV, E0 ended at −917.6781 eV, and the largest force ended at 0.137 eV/Å. Its electrons are even in number, and this run had no unpaired spins. The relaxation and the second sampling of k took 11 min of wall time on 60 CPU cores.

Its atoms are F 1 to 90, Si 91 to 98, Se 99 to 108 and Y 109 to 114. These are the relaxed atoms nearest to the defect, and any others that moved far.

| Atom | From the defect (Å) | Offset x, y, z (Å) | Moved (Å) |
|---|---|---|---|
| Se99 (the defect's) | 0.00 | 0.00 0.00 0.00 | 1.07 |
| F15 | 1.70 | 1.09 0.34 1.26 | 0.44 |
| F90 | 1.71 | −1.08 1.30 0.27 | 1.34 |
| F72 | 1.76 | −0.96 −0.94 1.14 | 1.13 |
| F5 | 1.90 | 0.99 1.29 −0.98 | 0.35 |
| F29 | 2.73 | 2.26 −1.44 −0.56 | 0.04 |
| F68 | 3.02 | −1.77 −1.69 −1.78 | 0.07 |
| F6 | 3.17 | 1.04 −1.45 −2.63 | 0.03 |
| F9 | 3.31 | 0.59 −3.19 0.66 | 0.14 |
| F86 | 3.40 | −1.20 1.86 −2.58 | 0.01 |
| F70 | 3.52 | −0.77 1.16 3.23 | 0.04 |
| F23 | 3.71 | 2.87 0.06 −2.35 | 0.02 |
| Si91 | 3.80 | 2.67 −1.60 −2.18 | 0.02 |
| F83 | 3.97 | −3.23 0.11 −2.31 | 0.04 |
| F13 | 4.06 | 3.24 2.44 −0.29 | 0.31 |

VASP's levels round the last filled one were these, in eV.

```
 k-point     1 :       0.2300   -0.2300    0.2080
  band No.  band energies     occupation
    389      -2.7648      2.00000
    390      -2.7345      2.00000
    391      -2.6446      2.00000
    392      -2.4486      2.00000
    393      -2.4076      2.00000
    394      -2.3534      2.00000
    395       2.9112      0.00000
    396       3.0045      0.00000
    397       3.1002      0.00000
    398       3.1351      0.00000
    399       3.1670      0.00000
    400       3.1992      0.00000
```

The mean potential at the atoms differs from the perfect cell's so that −0.025 eV is added to each, and the perfect cell's highest filled level, −2.409 eV, is taken away. The shares are from VASP's projections on the atoms.

| Band | Level (eV) | Filling | Atoms spanned | Largest shares |
|---|---|---|---|---|
| 394 | 0.03 | 1.00 | 8.4 | F85 18%, F78 16%, F61 15% |
| 395 | 5.29 | 0.00 | 6.3 | Se105 30%, Se99 21%, Se102 9% |

E_defect − E_perfect = −917.6781 − (−919.8946) = 2.217 eV.

With the second sampling of k the same atoms gave this.

```
   1 F= -.91776526E+03 E0= -.91776526E+03  d E =-.798981E-11
```

There the difference is −917.7653 − (−919.9817) = 2.216 eV. The error bar is √(0.000² + 0.002²), which is rounded to 0.01 eV.

Against the pure elements, with E_F = 0, E_f = 2.217 + (−8.703) − (−14.159) = 7.67 ± 0.01 eV. It becomes 7.67 + (−10.23) − (−2.55) = −0.01 eV when F-rich and 7.67 + (−7.66) − (0.03) = −0.01 eV when F-poor.

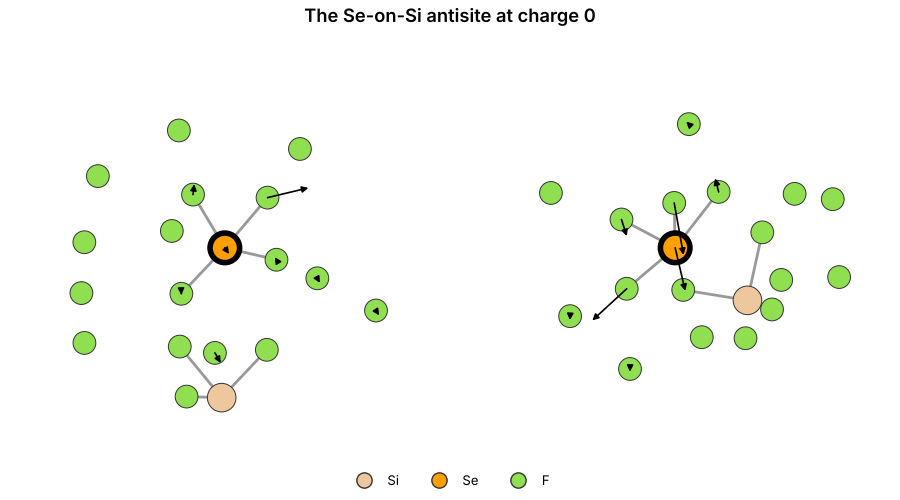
The relaxed atoms within 4.1 Å of the Se-on-Si antisite at charge 0, in two views. The defect's own atom has a thick black ring. An arrow starts at an atom's new place and shows the move that brought it there, at true scale, where that is over 0.1 Å.

##### Charge 0, another start, from the atoms of charge −1

VASP printed this energy after each step of the relaxation, in eV, and then these last iterations.

```
   1 F= -.91445811E+03 E0= -.91445786E+03  d E =-.518566E-03
   1 F= -.91499106E+03 E0= -.91499106E+03  d E =-.914991E+03
   2 F= -.91554767E+03 E0= -.91554767E+03  d E =-.915548E+03
   3 F= -.91619476E+03 E0= -.91619476E+03  d E =-.916195E+03
   4 F= -.91632250E+03 E0= -.91632250E+03  d E =-.916323E+03
   5 F= -.91686356E+03 E0= -.91686356E+03  d E =-.916864E+03
   6 F= -.91687491E+03 E0= -.91687491E+03  d E =-.916875E+03
   7 F= -.91714783E+03 E0= -.91714783E+03  d E =-.917148E+03
   8 F= -.91718278E+03 E0= -.91718278E+03  d E =-.917183E+03
   9 F= -.91744124E+03 E0= -.91744124E+03  d E =-.917441E+03
  10 F= -.91733224E+03 E0= -.91733224E+03  d E =-.917332E+03
  11 F= -.91753239E+03 E0= -.91753239E+03  d E =-.917532E+03
  12 F= -.91757728E+03 E0= -.91757728E+03  d E =-.917577E+03
  13 F= -.91758524E+03 E0= -.91758524E+03  d E =-.917585E+03
  14 F= -.91761115E+03 E0= -.91761115E+03  d E =-.917611E+03
  15 F= -.91761197E+03 E0= -.91761197E+03  d E =-.917612E+03
  16 F= -.91762491E+03 E0= -.91762491E+03  d E =-.917625E+03
  17 F= -.91762449E+03 E0= -.91762449E+03  d E =-.917624E+03
  18 F= -.91763548E+03 E0= -.91763548E+03  d E =-.917635E+03
  19 F= -.91763333E+03 E0= -.91763333E+03  d E =-.917633E+03
  20 F= -.91763979E+03 E0= -.91763979E+03  d E =-.917640E+03
  21 F= -.91763941E+03 E0= -.91763941E+03  d E =-.917639E+03
  22 F= -.91764133E+03 E0= -.91764133E+03  d E =-.917641E+03
   1 F= -.91764110E+03 E0= -.91764110E+03  d E =-.244178E-11

       N       E                     dE             d eps       ncg     rms          rms(c)
...
DAV:   3    -0.917645977329E+03    0.15243E+00   -0.25585E-01   885   0.185E+00    0.632E-01
DAV:   4    -0.917644080734E+03    0.18966E-02   -0.14030E-01   885   0.847E-01    0.430E-01
DAV:   5    -0.917642216686E+03    0.18640E-02   -0.19750E-02   885   0.366E-01    0.180E-01
DAV:   6    -0.917641816229E+03    0.40046E-03   -0.16363E-03   900   0.159E-01    0.127E-01
DAV:   7    -0.917641154486E+03    0.66174E-03   -0.12143E-03   810   0.184E-01    0.453E-02
DAV:   8    -0.917641104805E+03    0.49682E-04   -0.11358E-03   795   0.113E-01
   1 F= -.91764110E+03 E0= -.91764110E+03  d E =-.244178E-11

  free  energy   TOTEN  =      -917.64110480 eV
  energy  without entropy=     -917.64110480  energy(sigma->0) =     -917.64110480
```

At this charge every ion could keep its nominal one. It started from an earlier relaxed structure of charge −1, whose atoms had ended in other places. In 24 steps F fell by 3.18 eV, E0 ended at −917.6411 eV, and the largest force ended at 0.069 eV/Å. Its electrons are even in number, and this run had no unpaired spins. The relaxation and the second sampling of k took 13 min of wall time on 60 CPU cores.

Its atoms are F 1 to 90, Si 91 to 98, Se 99 to 108 and Y 109 to 114. These are the relaxed atoms nearest to the defect, and any others that moved far.

| Atom | From the defect (Å) | Offset x, y, z (Å) | Moved (Å) |
|---|---|---|---|
| Se99 (the defect's) | 0.00 | 0.00 0.00 0.00 | 0.98 |
| F15 | 1.70 | 1.03 −0.57 1.23 | 1.11 |
| F90 | 1.72 | −0.15 1.61 0.59 | 0.39 |
| F72 | 1.76 | −1.37 −0.43 1.01 | 1.02 |
| F5 | 1.88 | 1.56 0.67 −0.80 | 0.34 |
| F86 | 2.78 | −0.72 1.31 −2.35 | 0.05 |
| F68 | 3.03 | −1.31 −2.24 −1.56 | 0.07 |
| F73 | 3.41 | −2.79 1.95 −0.16 | 0.07 |
| F29 | 3.45 | 2.80 −1.99 −0.36 | 0.05 |
| F6 | 3.46 | 1.52 −1.99 −2.39 | 0.03 |
| F83 | 3.48 | −2.76 −0.43 −2.07 | 0.07 |
| F70 | 3.50 | −0.24 0.62 3.44 | 0.05 |
| F74 | 3.79 | −0.43 −0.65 −3.71 | 0.04 |
| F9 | 3.82 | 0.98 −3.59 0.85 | 0.05 |
| F13 | 4.17 | 3.70 1.93 −0.10 | 0.31 |

VASP's levels round the last filled one were these, in eV.

```
 k-point     1 :       0.2300   -0.2300    0.2080
  band No.  band energies     occupation
    389      -2.7719      2.00000
    390      -2.7474      2.00000
    391      -2.6387      2.00000
    392      -2.4377      2.00000
    393      -2.4268      2.00000
    394      -2.3593      2.00000
    395       2.7459      0.00000
    396       3.0606      0.00000
    397       3.0953      0.00000
    398       3.1258      0.00000
    399       3.1579      0.00000
    400       3.1845      0.00000
```

The mean potential at the atoms differs from the perfect cell's so that −0.026 eV is added to each, and the perfect cell's highest filled level, −2.409 eV, is taken away. The shares are from VASP's projections on the atoms.

| Band | Level (eV) | Filling | Atoms spanned | Largest shares |
|---|---|---|---|---|
| 394 | 0.02 | 1.00 | 8.4 | F85 18%, F78 15%, F61 15% |
| 395 | 5.13 | 0.00 | 3.4 | Se99 50%, Se105 12%, F90 12% |

E_defect − E_perfect = −917.6411 − (−919.8946) = 2.253 eV.

With the second sampling of k the same atoms gave this.

```
   1 F= -.91772759E+03 E0= -.91772759E+03  d E =-.311004E-11
```

There the difference is −917.7276 − (−919.9817) = 2.254 eV. The error bar is √(0.001² + 0.002²), which is rounded to 0.01 eV.

Against the pure elements, with E_F = 0, E_f = 2.253 + (−8.703) − (−14.159) = 7.71 ± 0.01 eV. It becomes 7.71 + (−10.23) − (−2.55) = 0.03 eV when F-rich and 7.71 + (−7.66) − (0.03) = 0.03 eV when F-poor. The first start shown for this charge has a formation energy lower by 0.037 eV, and that one counts.

##### Charge −1

VASP printed this energy after each step of the relaxation, in eV, and then these last iterations.

```
   1 F= -.91109791E+03 E0= -.91109415E+03  d E =-.753322E-02  mag=     0.5807
   1 F= -.91295111E+03 E0= -.91294555E+03  d E =-.912951E+03  mag=    -0.1813
   2 F= -.91349050E+03 E0= -.91349050E+03  d E =-.913491E+03  mag=    -1.0000
   3 F= -.91444607E+03 E0= -.91444607E+03  d E =-.914446E+03  mag=    -1.0000
   4 F= -.91461625E+03 E0= -.91461625E+03  d E =-.914616E+03  mag=    -1.0000
   5 F= -.91502059E+03 E0= -.91502059E+03  d E =-.915021E+03  mag=    -1.0000
   6 F= -.91512230E+03 E0= -.91512230E+03  d E =-.915122E+03  mag=    -1.0000
   7 F= -.91534808E+03 E0= -.91534808E+03  d E =-.915348E+03  mag=    -1.0000
   8 F= -.91540161E+03 E0= -.91540161E+03  d E =-.915402E+03  mag=    -1.0000
   9 F= -.91562445E+03 E0= -.91562445E+03  d E =-.915624E+03  mag=    -1.0000
  10 F= -.91562190E+03 E0= -.91562190E+03  d E =-.915622E+03  mag=    -1.0000
  11 F= -.91579078E+03 E0= -.91579078E+03  d E =-.915791E+03  mag=    -1.0000
  12 F= -.91568746E+03 E0= -.91568746E+03  d E =-.915687E+03  mag=    -1.0000
  13 F= -.91585577E+03 E0= -.91585577E+03  d E =-.915856E+03  mag=    -1.0000
  14 F= -.91592133E+03 E0= -.91592133E+03  d E =-.915921E+03  mag=    -1.0000
  15 F= -.91594590E+03 E0= -.91594590E+03  d E =-.915946E+03  mag=    -1.0000
  16 F= -.91599470E+03 E0= -.91599470E+03  d E =-.915995E+03  mag=    -1.0000
  17 F= -.91601037E+03 E0= -.91601037E+03  d E =-.916010E+03  mag=    -1.0000
  18 F= -.91603824E+03 E0= -.91603824E+03  d E =-.916038E+03  mag=    -1.0000
  19 F= -.91603758E+03 E0= -.91603758E+03  d E =-.916038E+03  mag=    -1.0000
  20 F= -.91605247E+03 E0= -.91605247E+03  d E =-.916052E+03  mag=    -1.0000
  21 F= -.91605790E+03 E0= -.91605790E+03  d E =-.916058E+03  mag=    -1.0000
  22 F= -.91606599E+03 E0= -.91606599E+03  d E =-.916066E+03  mag=    -1.0000
  23 F= -.91606816E+03 E0= -.91606816E+03  d E =-.916068E+03  mag=    -1.0000
  24 F= -.91607637E+03 E0= -.91607637E+03  d E =-.916076E+03  mag=    -1.0000
  25 F= -.91607590E+03 E0= -.91607590E+03  d E =-.916076E+03  mag=    -1.0000
  26 F= -.91608161E+03 E0= -.91608161E+03  d E =-.916082E+03  mag=    -1.0000
  27 F= -.91608249E+03 E0= -.91608249E+03  d E =-.916082E+03  mag=    -1.0000
  28 F= -.91609021E+03 E0= -.91609021E+03  d E =-.916090E+03  mag=    -1.0000
  29 F= -.91608929E+03 E0= -.91608929E+03  d E =-.916089E+03  mag=    -1.0000
  30 F= -.91609424E+03 E0= -.91609424E+03  d E =-.916094E+03  mag=    -1.0000
  31 F= -.91609679E+03 E0= -.91609679E+03  d E =-.916097E+03  mag=    -1.0000
  32 F= -.91609960E+03 E0= -.91609960E+03  d E =-.916100E+03  mag=    -1.0000
  33 F= -.91610151E+03 E0= -.91610151E+03  d E =-.916102E+03  mag=    -1.0000
  34 F= -.91610394E+03 E0= -.91610394E+03  d E =-.916104E+03  mag=    -1.0000
  35 F= -.91610544E+03 E0= -.91610544E+03  d E =-.916105E+03  mag=    -1.0000
  36 F= -.91610931E+03 E0= -.91610931E+03  d E =-.916109E+03  mag=    -1.0000
  37 F= -.91611306E+03 E0= -.91611306E+03  d E =-.916113E+03  mag=    -1.0000
  38 F= -.91611489E+03 E0= -.91611489E+03  d E =-.916115E+03  mag=    -1.0000
  39 F= -.91611405E+03 E0= -.91611405E+03  d E =-.916114E+03  mag=    -1.0000
  40 F= -.91611490E+03 E0= -.91611490E+03  d E =-.916115E+03  mag=    -1.0000
  41 F= -.91611759E+03 E0= -.91611759E+03  d E =-.916118E+03  mag=    -1.0000
  42 F= -.91611370E+03 E0= -.91611370E+03  d E =-.916114E+03  mag=    -1.0000
  43 F= -.91611673E+03 E0= -.91611673E+03  d E =-.916117E+03  mag=    -1.0000
   1 F= -.91611713E+03 E0= -.91611713E+03  d E =-.375164E-55  mag=    -1.0000

       N       E                     dE             d eps       ncg     rms          rms(c)
DAV:   1    -0.916117129394E+03   -0.91612E+03   -0.66899E-04  1380   0.481E-02    0.151E-02
DAV:   2    -0.916117119107E+03    0.10287E-04   -0.43029E-05   960   0.112E-02    0.145E-02
DAV:   3    -0.916117113133E+03    0.59734E-05   -0.15613E-05   930   0.589E-03    0.134E-02
DAV:   4    -0.916117130739E+03   -0.17605E-04   -0.13317E-05   930   0.104E-02
   1 F= -.91611713E+03 E0= -.91611713E+03  d E =-.375164E-55  mag=    -1.0000

  free  energy   TOTEN  =      -916.11713074 eV
  energy  without entropy=     -916.11713074  energy(sigma->0) =     -916.11713074
```

It has 1 electron more than the nominal charges would give. It started from the perfect crystal's positions, with the bonds round one or two ions bent to hold the extra charge, slightly shaken. In 45 steps F fell by 5.02 eV, E0 ended at −916.1171 eV, and the largest force ended at 0.111 eV/Å. The cell's moment is −1.00 μB. The relaxation and the second sampling of k took 60 min of wall time on 60 CPU cores.

Its atoms are F 1 to 90, Si 91 to 98, Se 99 to 108 and Y 109 to 114. These are the relaxed atoms nearest to the defect, and any others that moved far or hold much spin, with the moments that VASP found in their spheres.

| Atom | From the defect (Å) | Offset x, y, z (Å) | Moved (Å) | Moment (μB) |
|---|---|---|---|---|
| Se99 (the defect's) | 0.00 | 0.00 0.00 0.00 | 0.91 | −0.51 |
| F15 | 1.72 | 1.20 −0.69 1.02 | 1.04 | −0.07 |
| F72 | 1.77 | −1.22 −0.78 1.01 | 1.07 | −0.08 |
| F5 | 1.97 | 1.58 0.61 −1.00 | 0.38 | −0.04 |
| F90 | 2.86 | −0.63 2.50 1.25 | 1.31 | −0.03 |
| F86 | 2.89 | −0.62 1.12 −2.59 | 0.03 | 0.00 |
| F73 | 3.03 | −2.62 1.45 −0.45 | 0.32 | 0.00 |
| F70 | 3.26 | 0.14 0.41 3.23 | 0.31 | 0.00 |
| F68 | 3.28 | −1.22 −2.46 −1.80 | 0.01 | −0.01 |
| F83 | 3.61 | −2.67 −0.65 −2.34 | 0.02 | 0.00 |
| F29 | 3.70 | 2.89 −2.23 −0.56 | 0.07 | 0.00 |
| F6 | 3.78 | 1.62 −2.20 −2.62 | 0.02 | 0.00 |
| F89 | 3.96 | −3.27 −2.16 −0.54 | 0.02 | 0.00 |
| F78 | 4.02 | 1.55 3.02 −2.15 | 0.08 | 0.00 |
| F76 | 4.19 | −2.88 2.16 2.15 | 0.51 | 0.00 |
| F13 | 4.23 | 3.86 1.71 −0.29 | 0.35 | 0.00 |
| F88 | 4.35 | 1.18 2.64 3.25 | 0.50 | 0.00 |
| F67 | 5.06 | −1.01 2.32 4.38 | 0.32 | 0.00 |
| F39 | 5.75 | −3.95 4.04 1.08 | 0.54 | 0.00 |

VASP's levels round the last filled one were these, in eV.

```
 spin component 1
 k-point     1 :       0.2300   -0.2300    0.2080
  band No.  band energies     occupation
    389      -2.6310      1.00000
    390      -2.6127      1.00000
    391      -2.5248      1.00000
    392      -2.5033      1.00000
    393      -2.3602      1.00000
    394      -1.4056      1.00000
    395       1.1152      0.00000
    396       2.9135      0.00000
    397       2.9657      0.00000
    398       3.0171      0.00000
    399       3.0354      0.00000
    400       3.1606      0.00000
 spin component 2
 k-point     1 :       0.2300   -0.2300    0.2080
  band No.  band energies     occupation
    390      -2.6239      1.00000
    391      -2.5800      1.00000
    392      -2.5160      1.00000
    393      -2.3633      1.00000
    394      -1.4281      1.00000
    395      -0.6804      1.00000
    396       2.9135      0.00000
    397       2.9656      0.00000
    398       3.0167      0.00000
    399       3.0351      0.00000
    400       3.1603      0.00000
    401       3.1964      0.00000
```

The mean potential at the atoms differs from the perfect cell's so that −0.046 eV is added to each, and the perfect cell's highest filled level, −2.409 eV, is taken away. The shares are from VASP's projections on the atoms.

| Spin | Band | Level (eV) | Filling | Atoms spanned | Largest shares |
|---|---|---|---|---|---|
| up | 394 | 0.96 | 1.00 | 5 | F90 26%, F39 25%, Se105 23% |
| up | 395 | 3.48 | 0.00 | 2.1 | Se99 68%, F72 11%, F15 10% |
| up | 396 | 5.28 | 0.00 | 6.5 | Se100 34%, Se101 11%, Se103 10% |
| up | 397 | 5.33 | 0.00 | 4.1 | Se103 46%, F37 13%, F40 6% |
| down | 394 | 0.94 | 1.00 | 5.2 | F90 25%, F39 24%, Se105 22% |
| down | 395 | 1.68 | 1.00 | 2.9 | Se99 55%, F72 13%, F15 11% |
| down | 396 | 5.28 | 0.00 | 6.6 | Se100 34%, Se101 11%, Se103 10% |
| down | 397 | 5.33 | 0.00 | 4.1 | Se103 46%, F37 13%, F40 6% |

VASP's potentials at the atoms were these, in eV.

```
       1 -83.3399       2 -83.6885       3 -84.1565       4 -83.7296       5 -82.9300
       6 -83.9311       7 -85.2820       8 -83.5293       9 -85.3035      10 -85.1258
      11 -83.6189      12 -84.4239      13 -83.2804      14 -83.9517      15 -84.5698
      16 -85.0199      17 -85.0157      18 -82.3491      19 -85.0413      20 -84.4575
      21 -83.9399      22 -83.9623      23 -83.9328      24 -84.0508      25 -83.0863
      26 -83.5804      27 -83.5043      28 -84.4187      29 -83.5349      30 -84.7446
      31 -83.2226      32 -83.6268      33 -84.0589      34 -83.5547      35 -85.0823
      36 -83.7842      37 -85.2130      38 -83.3439      39 -82.5369      40 -85.0832
      41 -83.6147      42 -84.2468      43 -83.3324      44 -83.9209      45 -84.4388
      46 -85.1265      47 -84.9079      48 -82.2855      49 -84.8763      50 -83.8171
      51 -83.9637      52 -83.6658      53 -83.8281      54 -83.9857      55 -82.9892
      56 -83.7017      57 -83.3548      58 -84.3374      59 -82.9394      60 -84.6373
      61 -83.0668      62 -83.5200      63 -83.9675      64 -83.7310      65 -84.7072
      66 -83.8547      67 -85.1209      68 -83.6096      69 -85.0926      70 -84.9583
      71 -83.6148      72 -83.6347      73 -82.0294      74 -83.9755      75 -84.2450
      76 -83.9965      77 -84.7589      78 -82.2096      79 -84.7746      80 -84.0936
      81 -83.9598      82 -83.8595      83 -83.9330      84 -83.9842      85 -82.6925
      86 -83.7945      87 -83.0168      88 -84.3600      89 -83.3828      90 -82.4005
      91 -92.9258      92 -92.9625      93 -92.6850      94 -93.0220      95 -93.3423
      96 -92.8823      97 -93.0090      98 -93.1280      99 -65.0246     100 -66.7729
     101 -66.5876     102 -66.8021     103 -66.7219     104 -66.4596     105 -65.3207
     106 -66.5712     107 -66.3344     108 -66.5944     109 -43.4999     110 -43.6227
     111 -43.1311     112 -43.5629     113 -43.3211     114 -43.4215
```

F39, 5.8 Å away, lies 2.7 V from the far atoms' median. So the alignment leaves out F39.

The point-charge model gives +0.365 eV for the images. Beyond 5.28 Å the 69 remaining far atoms' potentials differ from the model's by −0.061 V, with a scatter of 0.130 V. So E_corr = 0.365 − (−1)(−0.061) = +0.304 eV.

E_defect − E_perfect = −916.1171 − (−919.8946) = 3.777 eV.

With the second sampling of k the same atoms gave this.

```
   1 F= -.91620283E+03 E0= -.91620283E+03  d E =-.225852E-48  mag=    -1.0000
```

There the difference is −916.2028 − (−919.9817) = 3.779 eV. The error bar is √(0.001² + 0.130² + 0.002²), which is rounded to 0.13 eV.

Against the pure elements, with E_F = 0, E_f = 3.777 + (0.304) + (−8.703) − (−14.159) + (−1)(−3.197) = 12.73 ± 0.13 eV. It becomes 12.73 + (−10.23) − (−2.55) = 5.05 eV when F-rich and 12.73 + (−7.66) − (0.03) = 5.05 eV when F-poor.

##### Charge −1, another start, from the atoms of charge 0

VASP printed this energy after each step of the relaxation, in eV, and then these last iterations.

```
   1 F= -.91464182E+03 E0= -.91464019E+03  d E =-.326556E-02  mag=     1.0000
   1 F= -.91441265E+03 E0= -.91441127E+03  d E =-.914413E+03  mag=     1.0000
   2 F= -.91485923E+03 E0= -.91485778E+03  d E =-.914859E+03  mag=     1.0000
   3 F= -.91502417E+03 E0= -.91502392E+03  d E =-.915024E+03  mag=     1.0000
   4 F= -.91499087E+03 E0= -.91499087E+03  d E =-.914991E+03  mag=     1.0000
   5 F= -.91506483E+03 E0= -.91506481E+03  d E =-.915065E+03  mag=     1.0000
   6 F= -.91512337E+03 E0= -.91512337E+03  d E =-.915123E+03  mag=     1.0000
   7 F= -.91517270E+03 E0= -.91517270E+03  d E =-.915173E+03  mag=     1.0000
   8 F= -.91525063E+03 E0= -.91525063E+03  d E =-.915251E+03  mag=     1.0000
   9 F= -.91541323E+03 E0= -.91541323E+03  d E =-.915413E+03  mag=     1.0000
  10 F= -.91546107E+03 E0= -.91546107E+03  d E =-.915461E+03  mag=     1.0000
  11 F= -.91555786E+03 E0= -.91555786E+03  d E =-.915558E+03  mag=     1.0000
  12 F= -.91569821E+03 E0= -.91569821E+03  d E =-.915698E+03  mag=     1.0000
  13 F= -.91584008E+03 E0= -.91584008E+03  d E =-.915840E+03  mag=     1.0000
  14 F= -.91587969E+03 E0= -.91587969E+03  d E =-.915880E+03  mag=     1.0000
  15 F= -.91592126E+03 E0= -.91592126E+03  d E =-.915921E+03  mag=     1.0000
  16 F= -.91589841E+03 E0= -.91589841E+03  d E =-.915898E+03  mag=     1.0000
  17 F= -.91599173E+03 E0= -.91599173E+03  d E =-.915992E+03  mag=     1.0000
  18 F= -.91598271E+03 E0= -.91598271E+03  d E =-.915983E+03  mag=     1.0000
  19 F= -.91601757E+03 E0= -.91601757E+03  d E =-.916018E+03  mag=     1.0000
  20 F= -.91603374E+03 E0= -.91603374E+03  d E =-.916034E+03  mag=     1.0000
  21 F= -.91604947E+03 E0= -.91604947E+03  d E =-.916049E+03  mag=     1.0000
  22 F= -.91605505E+03 E0= -.91605505E+03  d E =-.916055E+03  mag=     1.0000
  23 F= -.91606248E+03 E0= -.91606248E+03  d E =-.916062E+03  mag=     1.0000
  24 F= -.91606510E+03 E0= -.91606510E+03  d E =-.916065E+03  mag=     1.0000
  25 F= -.91607178E+03 E0= -.91607178E+03  d E =-.916072E+03  mag=     1.0000
  26 F= -.91607569E+03 E0= -.91607569E+03  d E =-.916076E+03  mag=     1.0000
  27 F= -.91608064E+03 E0= -.91608064E+03  d E =-.916081E+03  mag=     1.0000
  28 F= -.91608243E+03 E0= -.91608243E+03  d E =-.916082E+03  mag=     1.0000
  29 F= -.91608477E+03 E0= -.91608477E+03  d E =-.916085E+03  mag=     1.0000
   1 F= -.91608629E+03 E0= -.91608629E+03  d E =-.605148E-28  mag=     1.0000

       N       E                     dE             d eps       ncg     rms          rms(c)
DAV:   1    -0.916086299367E+03   -0.91609E+03   -0.37101E-04  1260   0.348E-02    0.113E-02
DAV:   2    -0.916086297601E+03    0.17655E-05   -0.34716E-05   930   0.985E-03    0.107E-02
DAV:   3    -0.916086296757E+03    0.84395E-06   -0.12917E-05   930   0.505E-03    0.991E-03
DAV:   4    -0.916086292391E+03    0.43666E-05   -0.89478E-06   930   0.528E-03
   1 F= -.91608629E+03 E0= -.91608629E+03  d E =-.605148E-28  mag=     1.0000

  free  energy   TOTEN  =      -916.08629239 eV
  energy  without entropy=     -916.08629239  energy(sigma->0) =     -916.08629239
```

It has 1 electron more than the nominal charges would give. It started from an earlier relaxed structure of charge 0, whose atoms had ended in other places. In 31 steps F fell by 1.44 eV, E0 ended at −916.0863 eV, and the largest force ended at 0.075 eV/Å. The cell's moment is 1.00 μB. The relaxation and the second sampling of k took 54 min of wall time on 60 CPU cores.

Its atoms are F 1 to 90, Si 91 to 98, Se 99 to 108 and Y 109 to 114. These are the relaxed atoms nearest to the defect, and any others that moved far or hold much spin, with the moments that VASP found in their spheres.

| Atom | From the defect (Å) | Offset x, y, z (Å) | Moved (Å) | Moment (μB) |
|---|---|---|---|---|
| Se99 (the defect's) | 0.00 | 0.00 0.00 0.00 | 0.91 | 0.52 |
| F15 | 1.72 | 1.21 −0.22 1.20 | 0.74 | 0.07 |
| F72 | 1.77 | −1.15 −0.81 1.09 | 0.96 | 0.08 |
| F5 | 1.95 | 1.46 0.82 −0.99 | 0.36 | 0.04 |
| F90 | 2.69 | −0.46 2.49 0.91 | 0.81 | 0.05 |
| F86 | 2.96 | −0.76 1.32 −2.54 | 0.05 | 0.00 |
| F68 | 3.14 | −1.35 −2.22 −1.76 | 0.02 | 0.00 |
| F73 | 3.34 | −2.84 1.71 −0.41 | 0.31 | 0.00 |
| F70 | 3.37 | −0.17 0.71 3.29 | 0.12 | 0.00 |
| F29 | 3.40 | 2.71 −1.99 −0.54 | 0.07 | 0.00 |
| F6 | 3.59 | 1.47 −1.96 −2.61 | 0.05 | 0.00 |
| F83 | 3.65 | −2.81 −0.42 −2.29 | 0.02 | 0.00 |
| F9 | 3.88 | 1.08 −3.64 0.79 | 0.17 | 0.00 |
| F89 | 3.94 | −3.40 −1.93 −0.49 | 0.02 | 0.00 |
| F13 | 4.19 | 3.71 1.93 −0.25 | 0.33 | 0.00 |
| F50 | 5.16 | −1.47 4.44 2.17 | 0.68 | 0.00 |
| F39 | 5.69 | −3.77 4.07 1.25 | 0.56 | 0.00 |

VASP's levels round the last filled one were these, in eV.

```
 spin component 1
 k-point     1 :       0.2300   -0.2300    0.2080
  band No.  band energies     occupation
    390      -2.5885      1.00000
    391      -2.5585      1.00000
    392      -2.5169      1.00000
    393      -2.3862      1.00000
    394      -1.3616      1.00000
    395      -0.4335      1.00000
    396       2.9077      0.00000
    397       2.9983      0.00000
    398       3.0158      0.00000
    399       3.0345      0.00000
    400       3.1572      0.00000
    401       3.1775      0.00000
 spin component 2
 k-point     1 :       0.2300   -0.2300    0.2080
  band No.  band energies     occupation
    389      -2.6158      1.00000
    390      -2.5316      1.00000
    391      -2.5171      1.00000
    392      -2.4638      1.00000
    393      -2.3740      1.00000
    394      -1.3161      1.00000
    395       1.3303      0.00000
    396       2.9077      0.00000
    397       2.9990      0.00000
    398       3.0160      0.00000
    399       3.0353      0.00000
    400       3.1576      0.00000
```

The mean potential at the atoms differs from the perfect cell's so that −0.041 eV is added to each, and the perfect cell's highest filled level, −2.409 eV, is taken away. The shares are from VASP's projections on the atoms.

| Spin | Band | Level (eV) | Filling | Atoms spanned | Largest shares |
|---|---|---|---|---|---|
| up | 394 | 1.01 | 1.00 | 5.4 | F90 25%, Se105 22%, F39 22% |
| up | 395 | 1.93 | 1.00 | 2.9 | Se99 55%, F72 12%, F90 10% |
| up | 396 | 5.28 | 0.00 | 4.7 | Se100 43%, F7 12%, Se101 10% |
| up | 397 | 5.37 | 0.00 | 3.4 | Se102 52%, F9 14%, F46 7% |
| down | 394 | 1.05 | 1.00 | 5 | F90 27%, Se105 23%, F39 23% |
| down | 395 | 3.70 | 0.00 | 2.1 | Se99 67%, F72 10%, F15 9% |
| down | 396 | 5.28 | 0.00 | 4.7 | Se100 43%, F7 12%, Se101 9% |
| down | 397 | 5.37 | 0.00 | 3.4 | Se102 51%, F9 13%, F46 7% |

VASP's potentials at the atoms were these, in eV.

```
       1 -83.2975       2 -83.7037       3 -84.1325       4 -83.7418       5 -82.9781
       6 -83.9735       7 -85.2992       8 -83.5431       9 -85.3430      10 -85.1498
      11 -83.6423      12 -84.4573      13 -83.2635      14 -83.9683      15 -84.5344
      16 -85.0206      17 -85.0029      18 -82.3742      19 -85.0207      20 -84.4589
      21 -83.9174      22 -83.9908      23 -83.9258      24 -84.0437      25 -83.0983
      26 -83.5914      27 -83.5023      28 -84.4396      29 -83.5453      30 -84.7459
      31 -83.2036      32 -83.6613      33 -84.0748      34 -83.5584      35 -85.1131
      36 -83.8037      37 -85.2020      38 -83.3518      39 -82.5688      40 -85.0693
      41 -83.6390      42 -84.2329      43 -83.4073      44 -83.9454      45 -84.4738
      46 -85.1778      47 -84.8954      48 -82.2945      49 -84.9069      50 -83.6578
      51 -83.9918      52 -83.7048      53 -83.8679      54 -83.9819      55 -82.9714
      56 -83.7242      57 -83.3418      58 -84.3361      59 -82.9099      60 -84.6685
      61 -83.1349      62 -83.5179      63 -83.9836      64 -83.7350      65 -84.7152
      66 -83.8613      67 -85.1189      68 -83.6271      69 -85.0646      70 -84.9043
      71 -83.6057      72 -83.5498      73 -82.2057      74 -83.9842      75 -84.2516
      76 -83.8964      77 -84.7954      78 -82.1661      79 -84.8120      80 -84.0933
      81 -83.9990      82 -83.8585      83 -83.9376      84 -84.0060      85 -82.7290
      86 -83.7360      87 -83.0836      88 -84.3701      89 -83.3554      90 -82.2723
      91 -92.9378      92 -92.9762      93 -92.6983      94 -93.0410      95 -93.3657
      96 -92.8841      97 -93.0004      98 -93.1402      99 -64.9242     100 -66.7934
     101 -66.5677     102 -66.8253     103 -66.6917     104 -66.4612     105 -65.2389
     106 -66.5756     107 -66.3734     108 -66.5821     109 -43.5049     110 -43.6198
     111 -43.1804     112 -43.5555     113 -43.2794     114 -43.4279
```

F39, 5.7 Å away, lies 2.7 V from the far atoms' median. So the alignment leaves out F39.

The point-charge model gives +0.365 eV for the images. Beyond 5.28 Å the 68 remaining far atoms' potentials differ from the model's by −0.043 V, with a scatter of 0.119 V. So E_corr = 0.365 − (−1)(−0.043) = +0.322 eV.

E_defect − E_perfect = −916.0863 − (−919.8946) = 3.808 eV.

With the second sampling of k the same atoms gave this.

```
   1 F= -.91617216E+03 E0= -.91617216E+03  d E =-.136457E-11  mag=     1.0000
```

There the difference is −916.1722 − (−919.9817) = 3.810 eV. The error bar is √(0.001² + 0.119² + 0.002²), which is rounded to 0.12 eV.

Against the pure elements, with E_F = 0, E_f = 3.808 + (0.322) + (−8.703) − (−14.159) + (−1)(−3.197) = 12.78 ± 0.12 eV. It becomes 12.78 + (−10.23) − (−2.55) = 5.10 eV when F-rich and 12.78 + (−7.66) − (0.03) = 5.10 eV when F-poor. The first start shown for this charge has a formation energy lower by 0.049 eV, and that one counts.

##### Charge −1, another start, from the atoms of charge −2

VASP printed this energy after each step of the relaxation, in eV, and then these last iterations.

```
   1 F= -.91474276E+03 E0= -.91474276E+03  d E =-.616942E-18  mag=     1.0000
   1 F= -.91485747E+03 E0= -.91485747E+03  d E =-.914857E+03  mag=     1.0000
   2 F= -.91535454E+03 E0= -.91535454E+03  d E =-.915355E+03  mag=     1.0000
   3 F= -.91537963E+03 E0= -.91537963E+03  d E =-.915380E+03  mag=     1.0000
   4 F= -.91554538E+03 E0= -.91554538E+03  d E =-.915545E+03  mag=     1.0000
   5 F= -.91553941E+03 E0= -.91553941E+03  d E =-.915539E+03  mag=     1.0000
   6 F= -.91563230E+03 E0= -.91563230E+03  d E =-.915632E+03  mag=     1.0000
   7 F= -.91562641E+03 E0= -.91562641E+03  d E =-.915626E+03  mag=     1.0000
   8 F= -.91566908E+03 E0= -.91566908E+03  d E =-.915669E+03  mag=     1.0000
   9 F= -.91567614E+03 E0= -.91567614E+03  d E =-.915676E+03  mag=     1.0000
  10 F= -.91569725E+03 E0= -.91569725E+03  d E =-.915697E+03  mag=     1.0000
  11 F= -.91569998E+03 E0= -.91569998E+03  d E =-.915700E+03  mag=     1.0000
  12 F= -.91571895E+03 E0= -.91571895E+03  d E =-.915719E+03  mag=     1.0000
  13 F= -.91571665E+03 E0= -.91571665E+03  d E =-.915717E+03  mag=     1.0000
  14 F= -.91573195E+03 E0= -.91573195E+03  d E =-.915732E+03  mag=     1.0000
  15 F= -.91573413E+03 E0= -.91573413E+03  d E =-.915734E+03  mag=     1.0000
  16 F= -.91574596E+03 E0= -.91574596E+03  d E =-.915746E+03  mag=     1.0000
  17 F= -.91575357E+03 E0= -.91575357E+03  d E =-.915754E+03  mag=     1.0000
  18 F= -.91575810E+03 E0= -.91575810E+03  d E =-.915758E+03  mag=     1.0000
  19 F= -.91576350E+03 E0= -.91576350E+03  d E =-.915763E+03  mag=     1.0000
  20 F= -.91576797E+03 E0= -.91576797E+03  d E =-.915768E+03  mag=     1.0000
  21 F= -.91577223E+03 E0= -.91577223E+03  d E =-.915772E+03  mag=     1.0000
  22 F= -.91577591E+03 E0= -.91577591E+03  d E =-.915776E+03  mag=     1.0000
  23 F= -.91577547E+03 E0= -.91577547E+03  d E =-.915775E+03  mag=     1.0000
  24 F= -.91578098E+03 E0= -.91578098E+03  d E =-.915781E+03  mag=     1.0000
  25 F= -.91577459E+03 E0= -.91577459E+03  d E =-.915775E+03  mag=     1.0000
  26 F= -.91578461E+03 E0= -.91578461E+03  d E =-.915785E+03  mag=     1.0000
  27 F= -.91577953E+03 E0= -.91577953E+03  d E =-.915780E+03  mag=     1.0000
  28 F= -.91578823E+03 E0= -.91578823E+03  d E =-.915788E+03  mag=     1.0000
  29 F= -.91578750E+03 E0= -.91578750E+03  d E =-.915788E+03  mag=     1.0000
  30 F= -.91579305E+03 E0= -.91579305E+03  d E =-.915793E+03  mag=     1.0000
  31 F= -.91572330E+03 E0= -.91572330E+03  d E =-.915723E+03  mag=     1.0000
  32 F= -.91579449E+03 E0= -.91579449E+03  d E =-.915794E+03  mag=     1.0000
  33 F= -.91571832E+03 E0= -.91571832E+03  d E =-.915718E+03  mag=     1.0000
  34 F= -.91579400E+03 E0= -.91579400E+03  d E =-.915794E+03  mag=     1.0000
  35 F= -.91577756E+03 E0= -.91577756E+03  d E =-.915778E+03  mag=     1.0000
  36 F= -.91579752E+03 E0= -.91579752E+03  d E =-.915798E+03  mag=     1.0000
  37 F= -.91580217E+03 E0= -.91580217E+03  d E =-.915802E+03  mag=     1.0000
  38 F= -.91580566E+03 E0= -.91580566E+03  d E =-.915806E+03  mag=     1.0000
  39 F= -.91576230E+03 E0= -.91576230E+03  d E =-.915762E+03  mag=     1.0000
  40 F= -.91580739E+03 E0= -.91580739E+03  d E =-.915807E+03  mag=     1.0000
  41 F= -.91580534E+03 E0= -.91580534E+03  d E =-.915805E+03  mag=     1.0000
  42 F= -.91580947E+03 E0= -.91580947E+03  d E =-.915809E+03  mag=     1.0000
  43 F= -.91576423E+03 E0= -.91576423E+03  d E =-.915764E+03  mag=     1.0000
  44 F= -.91581191E+03 E0= -.91581191E+03  d E =-.915812E+03  mag=     1.0000
  45 F= -.91580879E+03 E0= -.91580879E+03  d E =-.915809E+03  mag=     1.0000
  46 F= -.91581774E+03 E0= -.91581774E+03  d E =-.915818E+03  mag=     1.0000
  47 F= -.91582084E+03 E0= -.91582084E+03  d E =-.915821E+03  mag=     1.0000
  48 F= -.91582329E+03 E0= -.91582329E+03  d E =-.915823E+03  mag=     1.0000
  49 F= -.91581669E+03 E0= -.91581669E+03  d E =-.915817E+03  mag=     1.0000
  50 F= -.91582803E+03 E0= -.91582803E+03  d E =-.915828E+03  mag=     1.0000
  51 F= -.91582917E+03 E0= -.91582917E+03  d E =-.915829E+03  mag=     1.0000
  52 F= -.91583314E+03 E0= -.91583314E+03  d E =-.915833E+03  mag=     1.0000
  53 F= -.91583681E+03 E0= -.91583681E+03  d E =-.915837E+03  mag=     1.0000
  54 F= -.91583110E+03 E0= -.91583110E+03  d E =-.915831E+03  mag=     1.0000
  55 F= -.91584264E+03 E0= -.91584264E+03  d E =-.915843E+03  mag=     1.0000
  56 F= -.91584715E+03 E0= -.91584715E+03  d E =-.915847E+03  mag=     1.0000
  57 F= -.91585047E+03 E0= -.91585047E+03  d E =-.915850E+03  mag=     1.0000
  58 F= -.91576620E+03 E0= -.91576620E+03  d E =-.915766E+03  mag=     1.0000
  59 F= -.91585325E+03 E0= -.91585325E+03  d E =-.915853E+03  mag=     1.0000
   1 F= -.91585382E+03 E0= -.91585382E+03  d E =-.742769E-17  mag=     1.0000

       N       E                     dE             d eps       ncg     rms          rms(c)
DAV:   1    -0.915853817122E+03   -0.91585E+03   -0.21600E-05   930   0.696E-03    0.477E-03
DAV:   2    -0.915853817729E+03   -0.60641E-06   -0.52453E-06   930   0.332E-03    0.468E-03
DAV:   3    -0.915853817278E+03    0.45082E-06   -0.22363E-06   930   0.189E-03
   1 F= -.91585382E+03 E0= -.91585382E+03  d E =-.742769E-17  mag=     1.0000

  free  energy   TOTEN  =      -915.85381728 eV
  energy  without entropy=     -915.85381728  energy(sigma->0) =     -915.85381728
```

It has 1 electron more than the nominal charges would give. It started from an earlier relaxed structure of charge −2, whose atoms had ended in other places. In 61 steps F fell by 1.11 eV, E0 ended at −915.8538 eV, and the largest force ended at 0.137 eV/Å. The cell's moment is 1.00 μB. The relaxation and the second sampling of k took 76 min of wall time on 60 CPU cores.

Its atoms are F 1 to 90, Si 91 to 98, Se 99 to 108 and Y 109 to 114. These are the relaxed atoms nearest to the defect, and any others that moved far or hold much spin, with the moments that VASP found in their spheres.

| Atom | From the defect (Å) | Offset x, y, z (Å) | Moved (Å) | Moment (μB) |
|---|---|---|---|---|
| Se99 (the defect's) | 0.00 | 0.00 0.00 0.00 | 0.86 | 0.51 |
| F72 | 1.71 | −1.28 −1.11 −0.25 | 0.66 | 0.06 |
| F15 | 1.79 | 0.26 −0.72 1.62 | 1.00 | 0.08 |
| F5 | 1.90 | −0.11 0.30 −1.87 | 0.27 | 0.06 |
| F13 | 2.73 | 2.06 1.51 −0.98 | 0.13 | 0.00 |
| F90 | 2.89 | −2.14 1.94 0.11 | 0.87 | 0.02 |
| F29 | 2.99 | 1.32 −2.39 −1.21 | 0.05 | 0.01 |
| F70 | 3.21 | −1.94 0.25 2.54 | 0.19 | 0.00 |
| F16 | 3.32 | 2.27 1.96 1.42 | 0.10 | 0.00 |
| F88 | 3.51 | −0.74 2.39 2.47 | 0.22 | 0.00 |
| F69 | 3.57 | 0.85 3.47 0.00 | 0.08 | 0.00 |
| F23 | 3.66 | 1.89 −0.88 −3.01 | 0.03 | 0.00 |
| Y113 | 3.79 | 1.51 1.36 −3.20 | 0.08 | 0.00 |
| F20 | 3.89 | 1.50 −3.31 1.41 | 0.23 | 0.00 |
| F76 | 4.76 | −4.19 1.75 1.43 | 0.32 | 0.00 |
| F73 | 4.91 | −4.61 1.28 −1.11 | 0.49 | 0.00 |
| F50 | 5.13 | −2.98 3.92 1.45 | 0.70 | 0.00 |
| F39 | 6.52 | −5.32 3.72 0.60 | 0.61 | 0.01 |
| F42 | 6.75 | −0.93 6.69 0.00 | 0.44 | 0.00 |
| F65 | 6.86 | −6.62 −0.29 −1.77 | 0.51 | 0.00 |

VASP's levels round the last filled one were these, in eV.

```
 spin component 1
 k-point     1 :       0.2300   -0.2300    0.2080
  band No.  band energies     occupation
    390      -2.4635      1.00000
    391      -2.4512      1.00000
    392      -2.4408      1.00000
    393      -2.3485      1.00000
    394      -1.2600      1.00000
    395      -0.5247      1.00000
    396       2.8504      0.00000
    397       2.9087      0.00000
    398       2.9923      0.00000
    399       3.0167      0.00000
    400       3.0484      0.00000
    401       3.2147      0.00000
 spin component 2
 k-point     1 :       0.2300   -0.2300    0.2080
  band No.  band energies     occupation
    389      -2.5917      1.00000
    390      -2.4617      1.00000
    391      -2.4498      1.00000
    392      -2.4307      1.00000
    393      -2.3375      1.00000
    394      -1.1544      1.00000
    395       1.2340      0.00000
    396       2.8518      0.00000
    397       2.9090      0.00000
    398       2.9953      0.00000
    399       3.0215      0.00000
    400       3.0492      0.00000
```

The mean potential at the atoms differs from the perfect cell's so that −0.043 eV is added to each, and the perfect cell's highest filled level, −2.409 eV, is taken away. The shares are from VASP's projections on the atoms.

| Spin | Band | Level (eV) | Filling | Atoms spanned | Largest shares |
|---|---|---|---|---|---|
| up | 394 | 1.11 | 1.00 | 6.7 | F39 21%, Se105 20%, F90 19% |
| up | 395 | 1.84 | 1.00 | 3.5 | Se99 50%, F15 12%, F5 9% |
| up | 396 | 5.22 | 0.00 | 2.6 | Se108 58%, F69 16%, F16 8% |
| up | 397 | 5.28 | 0.00 | 3.8 | Se100 48%, F7 13%, F10 7% |
| up | 398 | 5.36 | 0.00 | 5 | Se102 40%, Se106 14%, F9 10% |
| down | 394 | 1.21 | 1.00 | 5.1 | F90 25%, F39 24%, Se105 23% |
| down | 395 | 3.60 | 0.00 | 2.1 | Se99 67%, F15 11%, F72 8% |
| down | 396 | 5.22 | 0.00 | 2.6 | Se108 59%, F69 16%, F16 8% |
| down | 397 | 5.28 | 0.00 | 3.8 | Se100 48%, F7 13%, F10 7% |
| down | 398 | 5.36 | 0.00 | 4.8 | Se102 41%, Se106 13%, F9 10% |

VASP's potentials at the atoms were these, in eV.

```
       1 -83.2313       2 -83.6963       3 -84.0524       4 -83.7636       5 -83.3860
       6 -83.9062       7 -85.2625       8 -83.5016       9 -85.3310      10 -85.1227
      11 -83.6915      12 -84.5404      13 -83.5521      14 -83.9630      15 -83.5938
      16 -85.2873      17 -84.9205      18 -82.3051      19 -84.9168      20 -84.4461
      21 -83.8931      22 -83.9993      23 -83.9833      24 -83.9937      25 -83.0543
      26 -83.6292      27 -83.4905      28 -84.4295      29 -83.6224      30 -84.8728
      31 -83.1908      32 -83.4520      33 -84.0618      34 -83.6335      35 -85.1172
      36 -83.7828      37 -85.2109      38 -83.3692      39 -82.2953      40 -85.0663
      41 -83.6337      42 -84.0191      43 -83.4345      44 -83.9043      45 -84.5215
      46 -85.2239      47 -84.8843      48 -82.1541      49 -84.8866      50 -83.5033
      51 -84.0307      52 -83.6908      53 -83.8287      54 -83.8520      55 -82.9206
      56 -83.7112      57 -83.3454      58 -84.3441      59 -82.8652      60 -84.5096
      61 -83.1698      62 -83.6511      63 -84.0517      64 -83.7295      65 -84.3449
      66 -83.8617      67 -85.0683      68 -83.5392      69 -85.4484      70 -84.8924
      71 -83.4415      72 -84.6199      73 -82.0308      74 -83.8775      75 -84.1331
      76 -83.7897      77 -84.8487      78 -82.2981      79 -84.8404      80 -84.6401
      81 -83.9522      82 -83.8891      83 -83.9048      84 -84.0129      85 -82.9244
      86 -83.5046      87 -83.2205      88 -84.3120      89 -83.6358      90 -82.1532
      91 -92.9519      92 -93.0249      93 -92.6989      94 -93.0191      95 -93.4346
      96 -92.9262      97 -92.8793      98 -92.9329      99 -64.9924     100 -66.7874
     101 -66.4875     102 -66.8232     103 -66.6801     104 -66.4493     105 -65.0944
     106 -66.5886     107 -66.4108     108 -66.9519     109 -43.4793     110 -43.5968
     111 -43.0982     112 -43.4947     113 -43.3878     114 -43.4786
```

F39, 6.5 Å away, lies 3.0 V from the far atoms' median. So the alignment leaves out F39.

The point-charge model gives +0.365 eV for the images. Beyond 5.28 Å the 71 remaining far atoms' potentials differ from the model's by −0.071 V, with a scatter of 0.187 V. So E_corr = 0.365 − (−1)(−0.071) = +0.294 eV.

E_defect − E_perfect = −915.8538 − (−919.8946) = 4.041 eV.

With the second sampling of k the same atoms gave this.

```
   1 F= -.91594086E+03 E0= -.91594086E+03  d E =-.569220E-17  mag=     1.0000
```

There the difference is −915.9409 − (−919.9817) = 4.041 eV. The error bar is √(0.000² + 0.187² + 0.003²), which is rounded to 0.19 eV.

Against the pure elements, with E_F = 0, E_f = 4.041 + (0.294) + (−8.703) − (−14.159) + (−1)(−3.197) = 12.99 ± 0.19 eV. It becomes 12.99 + (−10.23) − (−2.55) = 5.30 eV when F-rich and 12.99 + (−7.66) − (0.03) = 5.30 eV when F-poor. The first start shown for this charge has a formation energy lower by 0.253 eV, and that one counts.

##### Charge −2

VASP printed this energy after each step of the relaxation, in eV, and then these last iterations.

```
   1 F= -.90327402E+03 E0= -.90326981E+03  d E =-.841507E-02
   1 F= -.90963605E+03 E0= -.90963334E+03  d E =-.909636E+03
   1 F= -.90957670E+03 E0= -.90957407E+03  d E =-.527423E-02
   1 F= -.91008583E+03 E0= -.91008314E+03  d E =-.538057E-02
   1 F= -.91081959E+03 E0= -.91081716E+03  d E =-.484415E-02
   1 F= -.91117093E+03 E0= -.91117080E+03  d E =-.253939E-03
   1 F= -.91187465E+03 E0= -.91187465E+03  d E =-.183710E-05
   1 F= -.91242874E+03 E0= -.91242874E+03  d E =-.600295E-09
   1 F= -.91284357E+03 E0= -.91284357E+03  d E =-.470925E-15
   1 F= -.91321324E+03 E0= -.91321324E+03  d E =-.276067E-31
   1 F= -.91296568E+03 E0= -.91296568E+03  d E =-.775564E-11
   1 F= -.91357642E+03 E0= -.91357642E+03  d E =-.892064E-13
   1 F= -.91355867E+03 E0= -.91355867E+03  d E =-.141381E-14
   1 F= -.91380361E+03 E0= -.91380361E+03  d E =-.298002E-47
   1 F= -.91359060E+03 E0= -.91359060E+03  d E =-.330691E-17
   1 F= -.91398886E+03 E0= -.91398886E+03  d E =-.304779E-14
   1 F= -.91397587E+03 E0= -.91397587E+03  d E =-.632414E-18
   1 F= -.91411057E+03 E0= -.91411057E+03  d E =-.126604E-46
   1 F= -.91408531E+03 E0= -.91408531E+03  d E =-.261660E-12
   1 F= -.91415095E+03 E0= -.91415095E+03  d E =-.927373E-48
   1 F= -.91418418E+03 E0= -.91418418E+03  d E =-.201721E-36
   1 F= -.91421148E+03 E0= -.91421148E+03  d E =-.171851E-34
   1 F= -.91422164E+03 E0= -.91422164E+03  d E =-.919883E-35
   1 F= -.91426398E+03 E0= -.91426398E+03  d E =-.750709E-33
   1 F= -.91430071E+03 E0= -.91430071E+03  d E =-.130371E-40
   1 F= -.91434801E+03 E0= -.91434801E+03  d E =-.593636E-31
   1 F= -.91442682E+03 E0= -.91442682E+03  d E =-.822286E-50
   1 F= -.91450467E+03 E0= -.91450467E+03  d E =-.670459E-23
   1 F= -.91453146E+03 E0= -.91453146E+03  d E =-.994006E-48
   1 F= -.91460189E+03 E0= -.91460189E+03  d E =-.216978E-21
   1 F= -.91471714E+03 E0= -.91471714E+03  d E =-.515717E-13
   1 F= -.91477637E+03 E0= -.91477637E+03  d E =-.591635E-14
   1 F= -.91485123E+03 E0= -.91485123E+03  d E =-.484448E-13
   1 F= -.91487240E+03 E0= -.91487240E+03  d E =-.291256E-44
   1 F= -.91490683E+03 E0= -.91490683E+03  d E =-.111644E-13
   1 F= -.91490674E+03 E0= -.91490674E+03  d E =-.615265E-13
   1 F= -.91495840E+03 E0= -.91495840E+03  d E =-.964738E-14
   1 F= -.91495998E+03 E0= -.91495998E+03  d E =-.168712E-39
   1 F= -.91498758E+03 E0= -.91498758E+03  d E =-.169723E-11
   1 F= -.91498836E+03 E0= -.91498836E+03  d E =-.224666E-44
   1 F= -.91500942E+03 E0= -.91500942E+03  d E =-.249495E-14
   1 F= -.91500710E+03 E0= -.91500710E+03  d E =-.183040E-11
   1 F= -.91502799E+03 E0= -.91502799E+03  d E =-.275630E-15
   1 F= -.91503146E+03 E0= -.91503146E+03  d E =-.177319E-26
   1 F= -.91503882E+03 E0= -.91503882E+03  d E =-.912368E-17
   1 F= -.91503735E+03 E0= -.91503735E+03  d E =-.138813E-65
   1 F= -.91504874E+03 E0= -.91504874E+03  d E =-.291549E-16
   1 F= -.91504737E+03 E0= -.91504737E+03  d E =-.604428E-20
   1 F= -.91505452E+03 E0= -.91505452E+03  d E =-.429209E-23
   1 F= -.91505528E+03 E0= -.91505528E+03  d E =-.134638E-22

       N       E                     dE             d eps       ncg     rms          rms(c)
...
DAV:   4    -0.915066326457E+03    0.27307E-01   -0.45502E-01   870   0.171E+00    0.703E-01
DAV:   5    -0.915061363464E+03    0.49630E-02   -0.62458E-02   870   0.608E-01    0.349E-01
DAV:   6    -0.915058196183E+03    0.31673E-02   -0.62360E-03   900   0.273E-01    0.241E-01
DAV:   7    -0.915055632727E+03    0.25635E-02   -0.54187E-03  1005   0.389E-01    0.948E-02
DAV:   8    -0.915055260354E+03    0.37237E-03   -0.50398E-03   960   0.267E-01    0.938E-02
DAV:   9    -0.915055283595E+03   -0.23241E-04   -0.20184E-03   870   0.102E-01
   1 F= -.91505528E+03 E0= -.91505528E+03  d E =-.134638E-22

  free  energy   TOTEN  =      -915.05528359 eV
  energy  without entropy=     -915.05528359  energy(sigma->0) =     -915.05528359
```

It has 2 electrons more than the nominal charges would give. It started from the perfect crystal's positions, slightly shaken. In 50 steps F fell by 11.78 eV, E0 ended at −915.0553 eV, and the largest force ended at 0.117 eV/Å. Its electrons are even in number, and this run had no unpaired spins. The relaxation and the second sampling of k took 66 min of wall time on 60 CPU cores.

Its atoms are F 1 to 90, Si 91 to 98, Se 99 to 108 and Y 109 to 114. These are the relaxed atoms nearest to the defect, and any others that moved far.

| Atom | From the defect (Å) | Offset x, y, z (Å) | Moved (Å) |
|---|---|---|---|
| Se99 (the defect's) | 0.00 | 0.00 0.00 0.00 | 1.02 |
| F72 | 1.75 | −1.36 −1.10 0.04 | 0.83 |
| F5 | 1.89 | 0.05 −0.15 −1.89 | 0.30 |
| F15 | 2.19 | −0.13 0.18 2.17 | 1.84 |
| F13 | 2.69 | 2.11 1.26 −1.11 | 0.26 |
| F16 | 3.19 | 2.32 1.76 1.30 | 0.28 |
| F70 | 3.26 | −2.49 0.40 2.07 | 0.93 |
| F69 | 3.43 | 0.96 3.29 −0.16 | 0.28 |
| F29 | 3.46 | 1.23 −2.83 −1.58 | 0.20 |
| F88 | 3.53 | −1.06 2.52 2.24 | 0.38 |
| F90 | 3.61 | −2.78 2.30 0.13 | 1.83 |
| Se106 | 3.74 | −1.50 1.18 3.22 | 0.45 |
| Y113 | 3.76 | 1.52 0.98 −3.29 | 0.13 |
| F19 | 3.78 | 2.07 −0.57 3.11 | 0.41 |
| F20 | 4.01 | 1.64 −3.51 1.07 | 0.41 |
| F73 | 4.99 | −4.73 0.88 −1.30 | 0.59 |
| F67 | 5.18 | −2.94 2.02 3.76 | 0.33 |
| F76 | 5.32 | −4.87 1.73 1.25 | 0.90 |
| Se105 | 5.33 | −4.47 2.90 0.05 | 0.75 |
| F50 | 5.85 | −4.01 4.08 1.23 | 0.46 |
| F75 | 6.06 | −5.97 −0.87 0.55 | 0.32 |
| F46 | 6.13 | 1.19 −5.90 1.12 | 0.37 |
| F39 | 6.22 | 4.77 −3.99 0.25 | 1.01 |
| F42 | 6.39 | −0.97 6.32 −0.13 | 0.50 |

VASP's levels round the last filled one were these, in eV.

```
 k-point     1 :       0.2300   -0.2300    0.2080
  band No.  band energies     occupation
    390      -2.5468      2.00000
    391      -2.4144      2.00000
    392      -2.3628      2.00000
    393      -2.0046      2.00000
    394      -1.3341      2.00000
    395       0.9885      2.00000
    396       2.8224      0.00000
    397       2.8745      0.00000
    398       2.9020      0.00000
    399       2.9644      0.00000
    400       3.0544      0.00000
    401       3.3626      0.00000
```

The mean potential at the atoms differs from the perfect cell's so that −0.038 eV is added to each, and the perfect cell's highest filled level, −2.409 eV, is taken away. The shares are from VASP's projections on the atoms.

| Band | Level (eV) | Filling | Atoms spanned | Largest shares |
|---|---|---|---|---|
| 393 | 0.37 | 1.00 | 8.4 | F87 24%, F15 15%, Se106 14% |
| 394 | 1.04 | 1.00 | 4.7 | F39 30%, F90 24%, Se105 22% |
| 395 | 3.36 | 1.00 | 1.7 | Se99 74%, F72 14%, F5 8% |
| 396 | 5.19 | 0.00 | 6.4 | Se100 32%, Se104 14%, Se103 13% |
| 397 | 5.24 | 0.00 | 3.1 | Se108 53%, F69 15%, Se102 8% |
| 398 | 5.27 | 0.00 | 4.6 | Se103 41%, Se100 16%, F37 12% |
| 399 | 5.33 | 0.00 | 3.8 | Se102 48%, F9 12%, Se108 8% |

VASP's potentials at the atoms were these, in eV.

```
       1 -83.1538       2 -83.8771       3 -83.9314       4 -83.8185       5 -83.2573
       6 -83.8975       7 -85.3723       8 -83.6670       9 -85.3507      10 -85.2748
      11 -83.7805      12 -84.7464      13 -83.5767      14 -84.1294      15 -82.9262
      16 -85.2397      17 -84.8845      18 -82.2845      19 -84.8341      20 -84.5959
      21 -83.8262      22 -84.1479      23 -84.0640      24 -84.1642      25 -83.1217
      26 -83.7899      27 -83.6568      28 -84.4320      29 -83.6801      30 -85.0993
      31 -83.2888      32 -83.4324      33 -84.2232      34 -83.7266      35 -85.3848
      36 -83.9120      37 -85.2876      38 -83.4637      39 -82.2150      40 -85.1874
      41 -83.7560      42 -84.1013      43 -83.3462      44 -84.0324      45 -84.7571
      46 -85.2177      47 -85.0503      48 -82.2759      49 -85.0390      50 -83.7898
      51 -84.1553      52 -83.8277      53 -83.9453      54 -83.8727      55 -83.0481
      56 -83.7881      57 -83.4632      58 -84.4491      59 -83.1709      60 -84.6332
      61 -82.8781      62 -83.6076      63 -84.0560      64 -83.7597      65 -84.3841
      66 -83.9026      67 -83.5975      68 -83.4476      69 -85.4391      70 -84.3391
      71 -82.9824      72 -83.3262      73 -81.8637      74 -83.8530      75 -84.2445
      76 -84.0098      77 -84.4409      78 -82.2924      79 -84.8280      80 -84.6086
      81 -84.0992      82 -83.8450      83 -83.9247      84 -84.1324      85 -82.7977
      86 -83.4635      87 -82.3053      88 -84.3377      89 -83.7439      90 -82.4785
      91 -93.0302      92 -93.1207      93 -92.8679      94 -93.1580      95 -93.6714
      96 -92.9291      97 -92.7722      98 -93.0245      99 -62.7592     100 -66.8905
     101 -66.4048     102 -66.9070     103 -66.8032     104 -66.6244     105 -65.2975
     106 -65.9125     107 -66.2819     108 -66.9412     109 -43.5716     110 -43.5822
     111 -43.1486     112 -43.5865     113 -43.4279     114 -43.4780
```

F39, 6.2 Å away, lies 3.1 V from the far atoms' median. So the alignment leaves out F39 and Se105.

The point-charge model gives +1.460 eV for the images. Beyond 5.28 Å the 75 remaining far atoms' potentials differ from the model's by −0.168 V, with a scatter of 0.265 V. So E_corr = 1.460 − (−2)(−0.168) = +1.123 eV.

E_defect − E_perfect = −915.0553 − (−919.8946) = 4.839 eV.

With the second sampling of k the same atoms gave this.

```
   1 F= -.91514285E+03 E0= -.91514285E+03  d E =-.108226E-36
```

There the difference is −915.1428 − (−919.9817) = 4.839 eV. The error bar is √(0.000² + 0.530² + 0.007²), which is rounded to 0.53 eV.

Against the pure elements, with E_F = 0, E_f = 4.839 + (1.123) + (−8.703) − (−14.159) + (−2)(−3.197) = 17.81 ± 0.53 eV. It becomes 17.81 + (−10.23) − (−2.55) = 10.13 eV when F-rich and 17.81 + (−7.66) − (0.03) = 10.13 eV when F-poor.

##### Charge −2, another start, from the atoms of charge −1

VASP printed this energy after each step of the relaxation, in eV, and then these last iterations.

```
   1 F= -.91396019E+03 E0= -.91395498E+03  d E =-.104137E-01
   1 F= -.91359592E+03 E0= -.91359592E+03  d E =-.913596E+03
   2 F= -.91430198E+03 E0= -.91429935E+03  d E =-.914302E+03
   3 F= -.91430140E+03 E0= -.91430140E+03  d E =-.914301E+03
   4 F= -.91439662E+03 E0= -.91439662E+03  d E =-.914397E+03
   5 F= -.91451753E+03 E0= -.91451753E+03  d E =-.914518E+03
   6 F= -.91455468E+03 E0= -.91455468E+03  d E =-.914555E+03
   7 F= -.91464499E+03 E0= -.91464499E+03  d E =-.914645E+03
   8 F= -.91465011E+03 E0= -.91465011E+03  d E =-.914650E+03
   9 F= -.91468780E+03 E0= -.91468780E+03  d E =-.914688E+03
  10 F= -.91469177E+03 E0= -.91469177E+03  d E =-.914692E+03
  11 F= -.91471149E+03 E0= -.91471149E+03  d E =-.914711E+03
  12 F= -.91471480E+03 E0= -.91471480E+03  d E =-.914715E+03
  13 F= -.91472922E+03 E0= -.91472922E+03  d E =-.914729E+03
  14 F= -.91473555E+03 E0= -.91473555E+03  d E =-.914736E+03
  15 F= -.91475028E+03 E0= -.91475028E+03  d E =-.914750E+03
  16 F= -.91476574E+03 E0= -.91476574E+03  d E =-.914766E+03
  17 F= -.91477110E+03 E0= -.91477110E+03  d E =-.914771E+03
  18 F= -.91478488E+03 E0= -.91478488E+03  d E =-.914785E+03
  19 F= -.91479331E+03 E0= -.91479331E+03  d E =-.914793E+03
  20 F= -.91480004E+03 E0= -.91480004E+03  d E =-.914800E+03
  21 F= -.91480386E+03 E0= -.91480386E+03  d E =-.914804E+03
  22 F= -.91480717E+03 E0= -.91480717E+03  d E =-.914807E+03
  23 F= -.91481558E+03 E0= -.91481558E+03  d E =-.914816E+03
  24 F= -.91481897E+03 E0= -.91481897E+03  d E =-.914819E+03
  25 F= -.91482355E+03 E0= -.91482355E+03  d E =-.914824E+03
  26 F= -.91478763E+03 E0= -.91478763E+03  d E =-.914788E+03
  27 F= -.91482717E+03 E0= -.91482717E+03  d E =-.914827E+03
  28 F= -.91480704E+03 E0= -.91480704E+03  d E =-.914807E+03
  29 F= -.91483005E+03 E0= -.91483005E+03  d E =-.914830E+03
  30 F= -.91482865E+03 E0= -.91482865E+03  d E =-.914829E+03
  31 F= -.91483256E+03 E0= -.91483256E+03  d E =-.914833E+03
  32 F= -.91483254E+03 E0= -.91483254E+03  d E =-.914833E+03
  33 F= -.91483435E+03 E0= -.91483435E+03  d E =-.914834E+03
  34 F= -.91483620E+03 E0= -.91483620E+03  d E =-.914836E+03
  35 F= -.91482031E+03 E0= -.91482031E+03  d E =-.914820E+03
  36 F= -.91483751E+03 E0= -.91483751E+03  d E =-.914838E+03
  37 F= -.91483732E+03 E0= -.91483732E+03  d E =-.914837E+03
  38 F= -.91483590E+03 E0= -.91483590E+03  d E =-.914836E+03
   1 F= -.91483861E+03 E0= -.91483861E+03  d E =-.369110E-67

       N       E                     dE             d eps       ncg     rms          rms(c)
DAV:   1    -0.914838595189E+03   -0.91484E+03   -0.72838E-04   465   0.436E-02    0.160E-02
DAV:   2    -0.914838610162E+03   -0.14973E-04   -0.17025E-04   450   0.179E-02    0.160E-02
DAV:   3    -0.914838611562E+03   -0.14000E-05   -0.65929E-05   420   0.100E-02
   1 F= -.91483861E+03 E0= -.91483861E+03  d E =-.369110E-67

  free  energy   TOTEN  =      -914.83861156 eV
  energy  without entropy=     -914.83861156  energy(sigma->0) =     -914.83861156
```

It has 2 electrons more than the nominal charges would give. It started from an earlier relaxed structure of charge −1, whose atoms had ended in other places. In 40 steps F fell by 0.88 eV, E0 ended at −914.8386 eV, and the largest force ended at 0.059 eV/Å. Its electrons are even in number, and this run had no unpaired spins. The relaxation and the second sampling of k took 68 min of wall time on 60 CPU cores.

Its atoms are F 1 to 90, Si 91 to 98, Se 99 to 108 and Y 109 to 114. These are the relaxed atoms nearest to the defect, and any others that moved far.

| Atom | From the defect (Å) | Offset x, y, z (Å) | Moved (Å) |
|---|---|---|---|
| Se99 (the defect's) | 0.00 | 0.00 0.00 0.00 | 1.01 |
| F15 | 1.77 | 1.31 −0.07 1.19 | 0.71 |
| F72 | 1.81 | −1.04 −1.09 1.01 | 1.26 |
| F5 | 2.25 | 1.46 1.26 −1.15 | 0.53 |
| F68 | 3.16 | −1.54 −1.88 −2.02 | 0.03 |
| F70 | 3.20 | −0.38 1.07 2.99 | 0.10 |
| F29 | 3.24 | 2.68 −1.65 −0.79 | 0.16 |
| F9 | 3.37 | 0.98 −3.19 0.52 | 0.23 |
| F86 | 3.41 | −0.90 1.74 −2.78 | 0.03 |
| F6 | 3.57 | 1.39 −1.63 −2.86 | 0.10 |
| F83 | 3.89 | −2.98 −0.04 −2.50 | 0.01 |
| F90 | 3.95 | −1.35 3.48 1.28 | 1.91 |
| F89 | 3.98 | −3.58 −1.57 −0.75 | 0.04 |
| F73 | 3.99 | −3.31 2.16 −0.58 | 0.43 |
| F20 | 4.19 | 2.89 −2.41 1.84 | 0.32 |
| F13 | 4.48 | 3.76 2.40 −0.44 | 0.56 |
| F88 | 4.50 | 0.71 3.29 2.99 | 0.33 |
| F76 | 5.03 | −3.57 2.90 2.02 | 0.91 |
| Se105 | 5.14 | −3.01 4.07 0.87 | 0.63 |
| F30 | 5.20 | −1.09 −5.07 0.48 | 0.39 |
| F65 | 5.46 | −5.27 0.56 −1.28 | 0.44 |
| F50 | 6.33 | −2.77 5.29 2.07 | 0.57 |
| F39 | 6.70 | −4.76 4.65 0.80 | 0.82 |
| F42 | 6.99 | −6.98 −0.12 0.46 | 0.32 |

VASP's levels round the last filled one were these, in eV.

```
 k-point     1 :       0.2300   -0.2300    0.2080
  band No.  band energies     occupation
    390      -2.4112      2.00000
    391      -2.1687      2.00000
    392      -2.0138      2.00000
    393      -1.8547      2.00000
    394      -1.3642      2.00000
    395       1.8121      2.00000
    396       2.7315      0.00000
    397       2.8001      0.00000
    398       2.9169      0.00000
    399       3.0054      0.00000
    400       3.0313      0.00000
    401       3.0591      0.00000
```

The mean potential at the atoms differs from the perfect cell's so that −0.021 eV is added to each, and the perfect cell's highest filled level, −2.409 eV, is taken away. The shares are from VASP's projections on the atoms.

| Band | Level (eV) | Filling | Atoms spanned | Largest shares |
|---|---|---|---|---|
| 391 | 0.22 | 1.00 | 2.8 | F5 55%, F72 20%, F15 10% |
| 392 | 0.37 | 1.00 | 2.3 | F5 63%, F72 11%, F78 8% |
| 393 | 0.53 | 1.00 | 2.4 | F5 63%, F72 12%, Se99 7% |
| 394 | 1.02 | 1.00 | 4.8 | F39 27%, F90 25%, Se105 23% |
| 395 | 4.20 | 1.00 | 1.8 | Se99 72%, F72 12%, F15 11% |
| 396 | 5.12 | 0.00 | 4.9 | Se103 41%, Se100 13%, F37 11% |
| 397 | 5.19 | 0.00 | 5.4 | Se100 37%, Se103 17%, F7 10% |
| 398 | 5.30 | 0.00 | 5.1 | Se101 41%, Se106 8%, F17 8% |

VASP's potentials at the atoms were these, in eV.

```
       1 -83.4540       2 -83.8475       3 -84.2228       4 -83.8108       5 -81.3561
       6 -83.9300       7 -85.4568       8 -83.6277       9 -85.2655      10 -85.2872
      11 -83.7401      12 -84.5431      13 -83.2145      14 -84.0373      15 -82.6738
      16 -84.9659      17 -85.1344      18 -82.4637      19 -85.1300      20 -84.5576
      21 -83.8278      22 -84.0412      23 -83.8701      24 -84.1672      25 -83.1905
      26 -83.5760      27 -83.6277      28 -84.5702      29 -83.5460      30 -84.8363
      31 -83.4369      32 -83.5791      33 -84.2925      34 -83.7361      35 -85.2337
      36 -83.9482      37 -85.4476      38 -83.4444      39 -82.3205      40 -85.3195
      41 -83.8286      42 -84.2230      43 -83.2831      44 -84.0907      45 -84.5808
      46 -85.1549      47 -85.1139      48 -82.3666      49 -85.0930      50 -83.8199
      51 -84.0581      52 -83.7994      53 -83.9952      54 -84.0004      55 -83.1041
      56 -83.8448      57 -83.5918      58 -84.5571      59 -83.1107      60 -84.6602
      61 -83.2329      62 -83.4228      63 -84.0661      64 -83.7436      65 -84.5818
      66 -83.9407      67 -85.2030      68 -83.6362      69 -85.0277      70 -84.9706
      71 -83.5770      72 -82.1156      73 -81.9547      74 -84.0335      75 -84.2866
      76 -84.0475      77 -84.8927      78 -82.1871      79 -84.8310      80 -84.0219
      81 -84.0718      82 -83.8165      83 -84.0064      84 -84.0849      85 -82.6074
      86 -83.6536      87 -83.0633      88 -84.4539      89 -83.4580      90 -82.5029
      91 -92.9618      92 -93.0261      93 -92.8655      94 -93.1920      95 -93.4727
      96 -92.9264      97 -92.9853      98 -93.1247      99 -61.9475     100 -66.9415
     101 -66.6906     102 -66.8373     103 -66.9497     104 -66.6891     105 -65.3233
     106 -66.6508     107 -66.4473     108 -66.5360     109 -43.5901     110 -43.7225
     111 -43.2501     112 -43.6360     113 -43.0067     114 -43.4713
```

F39, 6.7 Å away, lies 3.0 V from the far atoms' median. So the alignment leaves out F39.

The point-charge model gives +1.460 eV for the images. Beyond 5.28 Å the 67 remaining far atoms' potentials differ from the model's by −0.098 V, with a scatter of 0.170 V. So E_corr = 1.460 − (−2)(−0.098) = +1.263 eV.

E_defect − E_perfect = −914.8386 − (−919.8946) = 5.056 eV.

With the second sampling of k the same atoms gave this.

```
   1 F= -.91492332E+03 E0= -.91492332E+03  d E =-.635538E-19
```

There the difference is −914.9233 − (−919.9817) = 5.058 eV. The error bar is √(0.002² + 0.340² + 0.002²), which is rounded to 0.34 eV.

Against the pure elements, with E_F = 0, E_f = 5.056 + (1.263) + (−8.703) − (−14.159) + (−2)(−3.197) = 18.17 ± 0.34 eV. It becomes 18.17 + (−10.23) − (−2.55) = 10.49 eV when F-rich and 18.17 + (−7.66) − (0.03) = 10.49 eV when F-poor. The first start shown for this charge has a formation energy lower by 0.357 eV, and that one counts.

##### Its transition levels

Its lowest states cross where E_F = (7.67 − (5.40))/2 = 1.14 eV, from +2 to 0, E_F = (12.73 − (7.67))/1 = 5.06 eV, from 0 to −1 and E_F = (17.81 − (12.73))/1 = 5.08 eV, from −1 to −2.

#### The F vacancy, on site F1

##### Charge +1, from the atoms of charge 0

VASP printed this energy after each step of the relaxation, in eV, and then these last iterations.

```
   1 F= -.91187503E+03 E0= -.91187503E+03  d E =-.890782E-11
   1 F= -.91302907E+03 E0= -.91302907E+03  d E =-.913029E+03
   2 F= -.91376192E+03 E0= -.91376192E+03  d E =-.913762E+03
   3 F= -.91415342E+03 E0= -.91415342E+03  d E =-.914153E+03
   4 F= -.91447687E+03 E0= -.91447687E+03  d E =-.914477E+03
   5 F= -.91445740E+03 E0= -.91445740E+03  d E =-.914457E+03
   6 F= -.91454684E+03 E0= -.91454684E+03  d E =-.914547E+03
   7 F= -.91459056E+03 E0= -.91459056E+03  d E =-.914591E+03
   8 F= -.91466171E+03 E0= -.91466171E+03  d E =-.914662E+03
   9 F= -.91465672E+03 E0= -.91465672E+03  d E =-.914657E+03
  10 F= -.91470249E+03 E0= -.91470249E+03  d E =-.914702E+03
  11 F= -.91470403E+03 E0= -.91470403E+03  d E =-.914704E+03
  12 F= -.91472022E+03 E0= -.91472022E+03  d E =-.914720E+03
  13 F= -.91472272E+03 E0= -.91472272E+03  d E =-.914723E+03
  14 F= -.91473474E+03 E0= -.91473474E+03  d E =-.914735E+03
  15 F= -.91473781E+03 E0= -.91473781E+03  d E =-.914738E+03
  16 F= -.91474450E+03 E0= -.91474450E+03  d E =-.914745E+03
  17 F= -.91474538E+03 E0= -.91474538E+03  d E =-.914745E+03
  18 F= -.91474825E+03 E0= -.91474825E+03  d E =-.914748E+03
  19 F= -.91474886E+03 E0= -.91474886E+03  d E =-.914749E+03
  20 F= -.91475129E+03 E0= -.91475129E+03  d E =-.914751E+03
   1 F= -.91475131E+03 E0= -.91475131E+03  d E =-.247340E-48

       N       E                     dE             d eps       ncg     rms          rms(c)
...
DAV:   3    -0.914753939973E+03    0.16656E+00   -0.30216E-01   855   0.195E+00    0.575E-01
DAV:   4    -0.914754433761E+03   -0.49379E-03   -0.14767E-01   870   0.838E-01    0.461E-01
DAV:   5    -0.914752490718E+03    0.19430E-02   -0.23438E-02   840   0.416E-01    0.183E-01
DAV:   6    -0.914751980547E+03    0.51017E-03   -0.25001E-03   975   0.182E-01    0.125E-01
DAV:   7    -0.914751476523E+03    0.50402E-03   -0.11757E-03   810   0.166E-01    0.450E-02
DAV:   8    -0.914751314545E+03    0.16198E-03   -0.92302E-04   720   0.986E-02
   1 F= -.91475131E+03 E0= -.91475131E+03  d E =-.247340E-48

  free  energy   TOTEN  =      -914.75131454 eV
  energy  without entropy=     -914.75131454  energy(sigma->0) =     -914.75131454
```

At this charge every ion could keep its nominal one. It started from an earlier relaxed structure of charge 0, whose atoms had ended in other places. In 22 steps F fell by 2.88 eV, E0 ended at −914.7513 eV, and the largest force ended at 0.095 eV/Å. Its electrons are even in number, and this run had no unpaired spins. The relaxation and the second sampling of k took 28 min of wall time on 60 CPU cores.

Its atoms are F 1 to 89, Si 90 to 98, Se 99 to 107 and Y 108 to 113. These are the relaxed atoms nearest to the defect, and any others that moved far.

| Atom | From the defect (Å) | Offset x, y, z (Å) | Moved (Å) |
|---|---|---|---|
| F18 | 1.58 | 0.84 −0.54 −1.23 | 1.03 |
| F86 | 1.94 | −1.87 −0.35 −0.41 | 0.64 |
| F24 | 2.19 | 0.19 −1.93 1.01 | 0.30 |
| Y109 | 2.48 | −1.57 −0.72 1.78 | 0.17 |
| Se100 | 2.64 | 1.52 −2.03 −0.74 | 0.71 |
| Se105 | 2.65 | −1.59 1.15 −1.78 | 0.17 |
| F73 | 2.72 | −1.67 1.52 1.51 | 0.05 |
| F5 | 2.76 | 0.25 0.20 2.75 | 0.08 |
| F3 | 2.84 | 2.33 −0.18 1.62 | 0.06 |
| F70 | 3.15 | −1.13 2.92 −0.35 | 0.02 |
| F16 | 3.24 | 0.22 −2.96 −1.30 | 0.95 |
| F20 | 3.50 | 0.10 3.07 1.69 | 0.02 |
| F6 | 3.51 | 2.70 1.69 −1.47 | 0.22 |
| F69 | 3.59 | −2.11 −0.05 −2.90 | 0.19 |
| F66 | 3.77 | −3.17 1.57 −1.32 | 0.39 |
| F2 | 3.95 | 2.35 −2.27 −2.22 | 0.56 |

VASP's levels round the last filled one were these, in eV.

```
 k-point     1 :       0.2300   -0.2300    0.2080
  band No.  band energies     occupation
    384      -2.9059      2.00000
    385      -2.8602      2.00000
    386      -2.8338      2.00000
    387      -2.7942      2.00000
    388      -2.4939      2.00000
    389      -2.3669      2.00000
    390       2.5512      0.00000
    391       2.9789      0.00000
    392       3.0249      0.00000
    393       3.0824      0.00000
    394       3.1568      0.00000
    395       3.2058      0.00000
```

The mean potential at the atoms differs from the perfect cell's so that +0.061 eV is added to each, and the perfect cell's highest filled level, −2.409 eV, is taken away. The shares are from VASP's projections on the atoms.

| Band | Level (eV) | Filling | Atoms spanned | Largest shares |
|---|---|---|---|---|
| 389 | 0.10 | 1.00 | 8 | F30 18%, Se103 16%, F54 15% |
| 390 | 5.02 | 0.00 | 3.4 | Se100 51%, F18 12%, Se105 9% |

VASP's potentials at the atoms were these, in eV.

```
       1 -84.1814       2 -85.0276       3 -83.5852       4 -84.8857       5 -83.9671
       6 -85.1657       7 -83.4550       8 -85.1287       9 -85.0103      10 -83.3652
      11 -84.2861      12 -83.1722      13 -83.8321      14 -84.3340      15 -84.9999
      16 -85.3687      17 -82.7776      18 -85.7191      19 -84.3484      20 -83.9319
      21 -83.9570      22 -83.8838      23 -84.1958      24 -83.5159      25 -83.5361
      26 -83.2228      27 -84.3241      28 -83.4533      29 -84.6206      30 -82.9878
      31 -83.4900      32 -83.8473      33 -83.5632      34 -84.9179      35 -83.7699
      36 -85.1675      37 -83.3891      38 -85.0076      39 -85.0321      40 -83.6180
      41 -84.2432      42 -83.2654      43 -84.0455      44 -84.2954      45 -84.9961
      46 -84.6881      47 -82.1723      48 -84.6905      49 -84.1308      50 -83.9759
      51 -83.7837      52 -83.9537      53 -83.9158      54 -82.8223      55 -83.7922
      56 -83.3424      57 -84.2098      58 -83.2508      59 -84.6246      60 -83.1585
      61 -83.5206      62 -83.9182      63 -83.7978      64 -84.8884      65 -83.9166
      66 -85.2768      67 -83.7161      68 -85.1044      69 -85.0761      70 -83.6413
      71 -84.2855      72 -83.0562      73 -83.9166      74 -84.2637      75 -84.8760
      76 -84.8664      77 -82.2110      78 -84.7301      79 -84.2377      80 -84.0256
      81 -83.9306      82 -83.9685      83 -83.8839      84 -82.9063      85 -83.5884
      86 -83.4316      87 -84.5309      88 -83.4776      89 -84.5882      90 -92.8548
      91 -92.8734      92 -93.1700      93 -92.7492      94 -93.1285      95 -93.1715
      96 -92.9466      97 -92.9200      98 -93.1437      99 -66.6501     100 -67.1274
     101 -66.6310     102 -66.6065     103 -66.2245     104 -66.4853     105 -66.7877
     106 -66.3386     107 -66.5956     108 -43.7085     109 -43.5464     110 -43.3352
     111 -43.4054     112 -43.3574     113 -43.4869
```

The point-charge model gives +0.365 eV for the images. Beyond 5.28 Å the 66 far atoms' potentials differ from the model's by +0.104 V, with a scatter of 0.097 V. So E_corr = 0.365 − (+1)(0.104) = +0.261 eV.

E_defect − E_perfect = −914.7513 − (−919.8946) = 5.143 eV.

With the second sampling of k the same atoms gave this.

```
   1 F= -.91483756E+03 E0= -.91483756E+03  d E =-.515529E-11
```

There the difference is −914.8376 − (−919.9817) = 5.144 eV. The error bar is √(0.001² + 0.097² + 0.003²), which is rounded to 0.10 eV.

Against the pure elements, with E_F = 0, E_f = 5.143 + (0.261) + (−2.857) + (+1)(−3.197) = −0.65 ± 0.10 eV. It becomes −0.65 + (−1.55) = −2.20 eV when F-rich and −0.65 + (−2.19) = −2.84 eV when F-poor.

Another start ended at nearly the same energy, in 17 min of wall time on 60 CPU cores.

```
1 F= -.91475238E+03 E0= -.91475238E+03  d E =-.957430E-38
```

##### Charge 0, from the atoms of charge −1

VASP printed this energy after each step of the relaxation, in eV, and then these last iterations.

```
   1 F= -.91146691E+03 E0= -.91146688E+03  d E =-.610016E-04  mag=     0.9998
   1 F= -.91232423E+03 E0= -.91232423E+03  d E =-.912324E+03  mag=     1.0000
   2 F= -.91231317E+03 E0= -.91231317E+03  d E =-.912313E+03  mag=     1.0000
   3 F= -.91256068E+03 E0= -.91256068E+03  d E =-.912561E+03  mag=     1.0000
   4 F= -.91257286E+03 E0= -.91257286E+03  d E =-.912573E+03  mag=     1.0000
   5 F= -.91269834E+03 E0= -.91269834E+03  d E =-.912698E+03  mag=     1.0000
   6 F= -.91268337E+03 E0= -.91268337E+03  d E =-.912683E+03  mag=     1.0000
   7 F= -.91277479E+03 E0= -.91277479E+03  d E =-.912775E+03  mag=     1.0000
   8 F= -.91277662E+03 E0= -.91277662E+03  d E =-.912777E+03  mag=     1.0000
   9 F= -.91285224E+03 E0= -.91285224E+03  d E =-.912852E+03  mag=     1.0000
  10 F= -.91287130E+03 E0= -.91287130E+03  d E =-.912871E+03  mag=     1.0000
  11 F= -.91293739E+03 E0= -.91293739E+03  d E =-.912937E+03  mag=     1.0000
  12 F= -.91295533E+03 E0= -.91295533E+03  d E =-.912955E+03  mag=     1.0000
  13 F= -.91299407E+03 E0= -.91299407E+03  d E =-.912994E+03  mag=     1.0000
  14 F= -.91301146E+03 E0= -.91301146E+03  d E =-.913011E+03  mag=     1.0000
  15 F= -.91304397E+03 E0= -.91304397E+03  d E =-.913044E+03  mag=     1.0000
  16 F= -.91306286E+03 E0= -.91306286E+03  d E =-.913063E+03  mag=     1.0000
  17 F= -.91308550E+03 E0= -.91308550E+03  d E =-.913086E+03  mag=     1.0000
  18 F= -.91310269E+03 E0= -.91310269E+03  d E =-.913103E+03  mag=     1.0000
  19 F= -.91311575E+03 E0= -.91311575E+03  d E =-.913116E+03  mag=     1.0000
  20 F= -.91309884E+03 E0= -.91309884E+03  d E =-.913099E+03  mag=     1.0000
  21 F= -.91312109E+03 E0= -.91312109E+03  d E =-.913121E+03  mag=     1.0000
  22 F= -.91306623E+03 E0= -.91306623E+03  d E =-.913066E+03  mag=     1.0000
  23 F= -.91314028E+03 E0= -.91314028E+03  d E =-.913140E+03  mag=     1.0000
  24 F= -.91316131E+03 E0= -.91316131E+03  d E =-.913161E+03  mag=     1.0000
  25 F= -.91317337E+03 E0= -.91317337E+03  d E =-.913173E+03  mag=     1.0000
  26 F= -.91320209E+03 E0= -.91320209E+03  d E =-.913202E+03  mag=     1.0000
  27 F= -.91320967E+03 E0= -.91320967E+03  d E =-.913210E+03  mag=     1.0000
  28 F= -.91323921E+03 E0= -.91323921E+03  d E =-.913239E+03  mag=     1.0000
  29 F= -.91327000E+03 E0= -.91327000E+03  d E =-.913270E+03  mag=     1.0000
  30 F= -.91331129E+03 E0= -.91331129E+03  d E =-.913311E+03  mag=     1.0000
  31 F= -.91334916E+03 E0= -.91334916E+03  d E =-.913349E+03  mag=     1.0000
  32 F= -.91333954E+03 E0= -.91333954E+03  d E =-.913340E+03  mag=     1.0000
  33 F= -.91333550E+03 E0= -.91333550E+03  d E =-.913336E+03  mag=     1.0000
  34 F= -.91336456E+03 E0= -.91336456E+03  d E =-.913365E+03  mag=     1.0000
  35 F= -.91338872E+03 E0= -.91338872E+03  d E =-.913389E+03  mag=     1.0000
  36 F= -.91341063E+03 E0= -.91341063E+03  d E =-.913411E+03  mag=     1.0000
  37 F= -.91341817E+03 E0= -.91341817E+03  d E =-.913418E+03  mag=     1.0000
  38 F= -.91342540E+03 E0= -.91342540E+03  d E =-.913425E+03  mag=     1.0000
  39 F= -.91343226E+03 E0= -.91343226E+03  d E =-.913432E+03  mag=     1.0000
  40 F= -.91343740E+03 E0= -.91343740E+03  d E =-.913437E+03  mag=     1.0000
  41 F= -.91343945E+03 E0= -.91343945E+03  d E =-.913439E+03  mag=     1.0000
  42 F= -.91344383E+03 E0= -.91344383E+03  d E =-.913444E+03  mag=     1.0000
  43 F= -.91344908E+03 E0= -.91344908E+03  d E =-.913449E+03  mag=     1.0000
  44 F= -.91345820E+03 E0= -.91345820E+03  d E =-.913458E+03  mag=     1.0000
  45 F= -.91346364E+03 E0= -.91346364E+03  d E =-.913464E+03  mag=     1.0000
  46 F= -.91346877E+03 E0= -.91346877E+03  d E =-.913469E+03  mag=     1.0000
  47 F= -.91347698E+03 E0= -.91347698E+03  d E =-.913477E+03  mag=     1.0000
  48 F= -.91348154E+03 E0= -.91348154E+03  d E =-.913482E+03  mag=     1.0000
  49 F= -.91349578E+03 E0= -.91349578E+03  d E =-.913496E+03  mag=     1.0000
  50 F= -.91350837E+03 E0= -.91350837E+03  d E =-.913508E+03  mag=     1.0000
  51 F= -.91352477E+03 E0= -.91352477E+03  d E =-.913525E+03  mag=     1.0000
  52 F= -.91354154E+03 E0= -.91354154E+03  d E =-.913542E+03  mag=     1.0000
  53 F= -.91352840E+03 E0= -.91352840E+03  d E =-.913528E+03  mag=     1.0000
  54 F= -.91355837E+03 E0= -.91355837E+03  d E =-.913558E+03  mag=     1.0000
  55 F= -.91355783E+03 E0= -.91355783E+03  d E =-.913558E+03  mag=     1.0000
  56 F= -.91357060E+03 E0= -.91357060E+03  d E =-.913571E+03  mag=     1.0000
  57 F= -.91356839E+03 E0= -.91356839E+03  d E =-.913568E+03  mag=     1.0000
  58 F= -.91357930E+03 E0= -.91357930E+03  d E =-.913579E+03  mag=     1.0000
  59 F= -.91358249E+03 E0= -.91358249E+03  d E =-.913582E+03  mag=     1.0000
   1 F= -.91358258E+03 E0= -.91358258E+03  d E =-.200011E-23  mag=     1.0000

       N       E                     dE             d eps       ncg     rms          rms(c)
DAV:   1    -0.913582586283E+03   -0.91358E+03   -0.15553E-05   930   0.574E-03    0.469E-03
DAV:   2    -0.913582587011E+03   -0.72828E-06   -0.27851E-06   900   0.298E-03    0.455E-03
DAV:   3    -0.913582587759E+03   -0.74817E-06   -0.80931E-07   900   0.150E-03    0.433E-03
DAV:   4    -0.913582577755E+03    0.10004E-04   -0.11665E-06   900   0.356E-03
   1 F= -.91358258E+03 E0= -.91358258E+03  d E =-.200011E-23  mag=     1.0000

  free  energy   TOTEN  =      -913.58257776 eV
  energy  without entropy=     -913.58257776  energy(sigma->0) =     -913.58257776
```

It has 1 electron more than the nominal charges would give. It started from an earlier relaxed structure of charge −1, whose atoms had ended in other places. In 61 steps F fell by 2.12 eV, E0 ended at −913.5826 eV, and the largest force ended at 0.279 eV/Å. The cell's moment is 1.00 μB. The relaxation and the second sampling of k took 111 min of wall time on 60 CPU cores.

Its atoms are F 1 to 89, Si 90 to 98, Se 99 to 107 and Y 108 to 113. These are the relaxed atoms nearest to the defect, and any others that moved far or hold much spin, with the moments that VASP found in their spheres.

| Atom | From the defect (Å) | Offset x, y, z (Å) | Moved (Å) | Moment (μB) |
|---|---|---|---|---|
| F2 | 0.46 | 0.19 −0.35 −0.24 | 2.11 | 0.08 |
| Se100 | 1.74 | −0.07 −1.27 1.18 | 0.24 | 0.52 |
| F18 | 2.30 | −1.32 0.40 1.84 | 2.28 | 0.02 |
| F87 | 2.47 | −1.27 2.11 −0.18 | 1.65 | 0.00 |
| F6 | 2.60 | 1.59 1.98 0.53 | 0.16 | 0.00 |
| F69 | 2.68 | −2.63 0.11 −0.52 | 0.98 | 0.00 |
| F15 | 2.79 | 0.64 1.79 −2.04 | 0.32 | 0.00 |
| F16 | 2.80 | 0.65 −2.68 0.45 | 2.34 | 0.09 |
| F9 | 2.92 | 2.78 0.20 −0.86 | 0.21 | 0.00 |
| F26 | 2.95 | 2.48 −0.06 1.60 | 0.15 | 0.02 |
| F14 | 3.01 | −1.19 −0.33 −2.74 | 0.34 | 0.00 |
| Se105 | 3.10 | −2.68 1.47 0.54 | 0.39 | 0.00 |
| Se99 | 3.47 | 3.17 1.36 0.36 | 0.09 | 0.00 |
| F19 | 3.81 | −0.44 −3.16 −2.08 | 0.11 | 0.00 |
| F66 | 4.41 | −3.70 2.33 −0.58 | 1.45 | 0.00 |
| F89 | 4.65 | −3.10 1.32 −3.21 | 0.36 | 0.00 |
| F71 | 5.11 | −3.47 −1.18 −3.55 | 0.34 | 0.00 |
| F62 | 5.50 | −5.12 −1.97 0.26 | 0.31 | 0.00 |
| F78 | 5.86 | −5.84 0.40 0.21 | 0.55 | 0.00 |
| F76 | 6.09 | −0.03 6.06 0.57 | 0.44 | 0.00 |
| F75 | 6.68 | −6.05 2.05 −1.96 | 0.32 | 0.00 |

A neighbouring F has moved into the emptied site, so the vacancy is now at that atom's old place, which needn't be an equivalent site. The distances here are measured from there.

VASP's levels round the last filled one were these, in eV.

```
 spin component 1
 k-point     1 :       0.2300   -0.2300    0.2080
  band No.  band energies     occupation
    385      -2.7623      1.00000
    386      -2.7267      1.00000
    387      -2.5760      1.00000
    388      -2.4768      1.00000
    389      -2.2069      1.00000
    390      -1.2548      1.00000
    391       2.9479      0.00000
    392       3.0456      0.00000
    393       3.0553      0.00000
    394       3.1254      0.00000
    395       3.1552      0.00000
    396       3.2231      0.00000
 spin component 2
 k-point     1 :       0.2300   -0.2300    0.2080
  band No.  band energies     occupation
    384      -2.8590      1.00000
    385      -2.7506      1.00000
    386      -2.7092      1.00000
    387      -2.5479      1.00000
    388      -2.4757      1.00000
    389      -2.2040      1.00000
    390       0.6179      0.00000
    391       2.9542      0.00000
    392       3.0488      0.00000
    393       3.0590      0.00000
    394       3.1518      0.00000
    395       3.2074      0.00000
```

The mean potential at the atoms differs from the perfect cell's so that +0.003 eV is added to each, and the perfect cell's highest filled level, −2.409 eV, is taken away. The shares are from VASP's projections on the atoms.

| Spin | Band | Level (eV) | Filling | Atoms spanned | Largest shares |
|---|---|---|---|---|---|
| up | 389 | 0.21 | 1.00 | 8.2 | F86 21%, F60 18%, Se106 15% |
| up | 390 | 1.16 | 1.00 | 2.6 | Se100 58%, F16 14%, F2 12% |
| up | 391 | 5.36 | 0.00 | 4.2 | Se104 46%, F38 12%, F75 7% |
| down | 389 | 0.21 | 1.00 | 8.2 | F86 21%, F60 18%, Se106 14% |
| down | 390 | 3.03 | 0.00 | 2 | Se100 69%, F16 12%, F2 10% |
| down | 391 | 5.37 | 0.00 | 3.9 | Se104 48%, F38 13%, F75 7% |

E_defect − E_perfect = −913.5826 − (−919.8946) = 6.312 eV.

With the second sampling of k the same atoms gave this.

```
   1 F= -.91366867E+03 E0= -.91366867E+03  d E =-.408810E-13  mag=     1.0000
```

There the difference is −913.6687 − (−919.9817) = 6.313 eV. The error bar is √(0.001² + 0.039²), which is rounded to 0.04 eV.

Against the pure elements, with E_F = 0, E_f = 6.312 + (−2.857) = 3.46 ± 0.04 eV. It becomes 3.46 + (−1.55) = 1.91 eV when F-rich and 3.46 + (−2.19) = 1.27 eV when F-poor.

##### Charge 0, another start

VASP printed this energy after each step of the relaxation, in eV, and then these last iterations.

```
   1 F= -.91189480E+03 E0= -.91189429E+03  d E =-.103209E-02  mag=     1.0000
   1 F= -.91197005E+03 E0= -.91197005E+03  d E =-.911970E+03  mag=     1.0000
   2 F= -.91269434E+03 E0= -.91269434E+03  d E =-.912694E+03  mag=     1.0000
   3 F= -.91270282E+03 E0= -.91270282E+03  d E =-.912703E+03  mag=     1.0000
   4 F= -.91306692E+03 E0= -.91306692E+03  d E =-.913067E+03  mag=     1.0000
   5 F= -.91306397E+03 E0= -.91306397E+03  d E =-.913064E+03  mag=     1.0000
   6 F= -.91322677E+03 E0= -.91322677E+03  d E =-.913227E+03  mag=     1.0000
   7 F= -.91320094E+03 E0= -.91320094E+03  d E =-.913201E+03  mag=     1.0000
   8 F= -.91327646E+03 E0= -.91327646E+03  d E =-.913276E+03  mag=     1.0000
   9 F= -.91331427E+03 E0= -.91331427E+03  d E =-.913314E+03  mag=     1.0000
  10 F= -.91332607E+03 E0= -.91332607E+03  d E =-.913326E+03  mag=     1.0000
  11 F= -.91333838E+03 E0= -.91333838E+03  d E =-.913338E+03  mag=     1.0000
  12 F= -.91334821E+03 E0= -.91334821E+03  d E =-.913348E+03  mag=     1.0000
  13 F= -.91335277E+03 E0= -.91335277E+03  d E =-.913353E+03  mag=     1.0000
  14 F= -.91335682E+03 E0= -.91335682E+03  d E =-.913357E+03  mag=     1.0000
  15 F= -.91336016E+03 E0= -.91336016E+03  d E =-.913360E+03  mag=     1.0000
  16 F= -.91336213E+03 E0= -.91336213E+03  d E =-.913362E+03  mag=     1.0000
  17 F= -.91336439E+03 E0= -.91336439E+03  d E =-.913364E+03  mag=     1.0000
  18 F= -.91336618E+03 E0= -.91336618E+03  d E =-.913366E+03  mag=     1.0000
  19 F= -.91336906E+03 E0= -.91336906E+03  d E =-.913369E+03  mag=     1.0000
  20 F= -.91336933E+03 E0= -.91336933E+03  d E =-.913369E+03  mag=     1.0000
  21 F= -.91337165E+03 E0= -.91337165E+03  d E =-.913372E+03  mag=     1.0000
  22 F= -.91336968E+03 E0= -.91336968E+03  d E =-.913370E+03  mag=     1.0000
  23 F= -.91337308E+03 E0= -.91337308E+03  d E =-.913373E+03  mag=     1.0000
  24 F= -.91337179E+03 E0= -.91337179E+03  d E =-.913372E+03  mag=     1.0000
  25 F= -.91337395E+03 E0= -.91337395E+03  d E =-.913374E+03  mag=     1.0000
   1 F= -.91337438E+03 E0= -.91337438E+03  d E =-.250678E-52  mag=     1.0000

       N       E                     dE             d eps       ncg     rms          rms(c)
DAV:   1    -0.913374370181E+03   -0.91337E+03   -0.97694E-04  1410   0.414E-02    0.246E-02
DAV:   2    -0.913374410500E+03   -0.40319E-04   -0.66556E-05   900   0.129E-02    0.233E-02
DAV:   3    -0.913374401975E+03    0.85251E-05   -0.26327E-05   900   0.746E-03    0.209E-02
DAV:   4    -0.913374382697E+03    0.19278E-04   -0.28655E-05   900   0.146E-02
   1 F= -.91337438E+03 E0= -.91337438E+03  d E =-.250678E-52  mag=     1.0000

  free  energy   TOTEN  =      -913.37438270 eV
  energy  without entropy=     -913.37438270  energy(sigma->0) =     -913.37438270
```

It has 1 electron more than the nominal charges would give. It started from PET-MAD's structure, slightly shaken. In 27 steps F fell by 1.48 eV, E0 ended at −913.3744 eV, and the largest force ended at 0.068 eV/Å. The cell's moment is 1.00 μB. The relaxation and the second sampling of k took 44 min of wall time on 60 CPU cores.

Its atoms are F 1 to 89, Si 90 to 98, Se 99 to 107 and Y 108 to 113. These are the relaxed atoms nearest to the defect, and any others that moved far or hold much spin, with the moments that VASP found in their spheres.

| Atom | From the defect (Å) | Offset x, y, z (Å) | Moved (Å) | Moment (μB) |
|---|---|---|---|---|
| F18 | 2.02 | 0.32 0.06 −1.99 | 0.97 | 0.09 |
| F86 | 2.11 | −2.00 −0.58 −0.32 | 0.60 | 0.00 |
| F24 | 2.29 | 0.15 −2.00 1.11 | 0.20 | 0.00 |
| Se100 | 2.44 | 1.36 −1.81 −0.90 | 0.45 | 0.52 |
| Se105 | 2.47 | −1.42 0.97 −1.76 | 0.36 | 0.01 |
| Y109 | 2.51 | −1.59 −0.74 1.80 | 0.18 | 0.00 |
| F73 | 2.66 | −1.65 1.52 1.44 | 0.10 | 0.00 |
| F5 | 2.80 | 0.25 0.19 2.78 | 0.06 | 0.00 |
| F3 | 2.84 | 2.32 −0.18 1.63 | 0.06 | 0.00 |
| F16 | 3.05 | 0.00 −2.69 −1.44 | 0.61 | 0.06 |
| F70 | 3.24 | −1.07 3.04 −0.34 | 0.15 | 0.00 |
| F69 | 3.50 | −1.99 −0.22 −2.87 | 0.37 | 0.00 |
| F20 | 3.54 | 0.10 3.08 1.74 | 0.05 | 0.00 |
| F6 | 3.55 | 2.74 1.71 −1.49 | 0.17 | 0.00 |
| F2 | 3.78 | 2.16 −1.94 −2.42 | 0.89 | 0.06 |
| F87 | 3.83 | −1.02 2.04 −3.08 | 0.45 | 0.00 |
| F66 | 3.87 | −3.08 1.60 −1.71 | 0.34 | 0.00 |

VASP's levels round the last filled one were these, in eV.

```
 spin component 1
 k-point     1 :       0.2300   -0.2300    0.2080
  band No.  band energies     occupation
    385      -2.9036      1.00000
    386      -2.8051      1.00000
    387      -2.6091      1.00000
    388      -2.5007      1.00000
    389      -1.6282      1.00000
    390      -0.5326      1.00000
    391       2.9139      0.00000
    392       3.0091      0.00000
    393       3.0436      0.00000
    394       3.1003      0.00000
    395       3.1307      0.00000
    396       3.1678      0.00000
 spin component 2
 k-point     1 :       0.2300   -0.2300    0.2080
  band No.  band energies     occupation
    384      -2.9069      1.00000
    385      -2.8306      1.00000
    386      -2.7729      1.00000
    387      -2.6052      1.00000
    388      -2.5005      1.00000
    389      -1.5648      1.00000
    390       1.2313      0.00000
    391       2.9151      0.00000
    392       3.0121      0.00000
    393       3.0541      0.00000
    394       3.1048      0.00000
    395       3.1310      0.00000
```

The mean potential at the atoms differs from the perfect cell's so that +0.017 eV is added to each, and the perfect cell's highest filled level, −2.409 eV, is taken away. The shares are from VASP's projections on the atoms.

| Spin | Band | Level (eV) | Filling | Atoms spanned | Largest shares |
|---|---|---|---|---|---|
| up | 389 | 0.80 | 1.00 | 5.9 | F18 26%, Se105 21%, F86 15% |
| up | 390 | 1.89 | 1.00 | 2.8 | Se100 56%, F18 17%, F2 10% |
| up | 391 | 5.34 | 0.00 | 3.5 | Se102 50%, F36 13%, Se106 8% |
| down | 389 | 0.86 | 1.00 | 5.6 | F18 28%, Se105 22%, F66 15% |
| down | 390 | 3.66 | 0.00 | 2.2 | Se100 66%, F18 11%, F2 9% |
| down | 391 | 5.34 | 0.00 | 3.5 | Se102 50%, F36 13%, Se106 8% |

E_defect − E_perfect = −913.3744 − (−919.8946) = 6.520 eV.

With the second sampling of k the same atoms gave this.

```
   1 F= -.91346012E+03 E0= -.91346012E+03  d E =-.446704E-14  mag=     1.0000
```

There the difference is −913.4601 − (−919.9817) = 6.522 eV. The error bar is √(0.001² + 0.001²), which is rounded to 0.01 eV.

Against the pure elements, with E_F = 0, E_f = 6.520 + (−2.857) = 3.66 ± 0.01 eV. It becomes 3.66 + (−1.55) = 2.12 eV when F-rich and 3.66 + (−2.19) = 1.47 eV when F-poor. The first start shown for this charge has a formation energy lower by 0.208 eV, and that one counts.

Another start, from the atoms of charge +1, ended at nearly the same energy, in 50 min of wall time on 60 CPU cores.

```
1 F= -.91335473E+03 E0= -.91335473E+03  d E =-.785921E-65  mag=     1.0000
```

##### Charge −1

VASP printed this energy after each step of the relaxation, in eV, and then these last iterations.

```
   1 F= -.90867167E+03 E0= -.90866544E+03  d E =-.124625E-01
   1 F= -.90935709E+03 E0= -.90935408E+03  d E =-.909357E+03
   2 F= -.90988575E+03 E0= -.90988575E+03  d E =-.909886E+03
   3 F= -.91034009E+03 E0= -.91034009E+03  d E =-.910340E+03
   4 F= -.91073728E+03 E0= -.91073728E+03  d E =-.910737E+03
   5 F= -.91105063E+03 E0= -.91105063E+03  d E =-.911051E+03
   6 F= -.91088960E+03 E0= -.91088960E+03  d E =-.910890E+03
   7 F= -.91122750E+03 E0= -.91122750E+03  d E =-.911227E+03
   8 F= -.91145576E+03 E0= -.91145576E+03  d E =-.911456E+03
   9 F= -.91147676E+03 E0= -.91147676E+03  d E =-.911477E+03
  10 F= -.91157394E+03 E0= -.91157394E+03  d E =-.911574E+03
  11 F= -.91162072E+03 E0= -.91162072E+03  d E =-.911621E+03
  12 F= -.91169303E+03 E0= -.91169303E+03  d E =-.911693E+03
  13 F= -.91174307E+03 E0= -.91174307E+03  d E =-.911743E+03
  14 F= -.91181306E+03 E0= -.91181306E+03  d E =-.911813E+03
  15 F= -.91181791E+03 E0= -.91181791E+03  d E =-.911818E+03
  16 F= -.91185155E+03 E0= -.91185155E+03  d E =-.911852E+03
  17 F= -.91178597E+03 E0= -.91178597E+03  d E =-.911786E+03
  18 F= -.91191886E+03 E0= -.91191886E+03  d E =-.911919E+03
  19 F= -.91196316E+03 E0= -.91196316E+03  d E =-.911963E+03
  20 F= -.91197334E+03 E0= -.91197334E+03  d E =-.911973E+03
  21 F= -.91200502E+03 E0= -.91200502E+03  d E =-.912005E+03
  22 F= -.91202647E+03 E0= -.91202647E+03  d E =-.912026E+03
  23 F= -.91206504E+03 E0= -.91206504E+03  d E =-.912065E+03
  24 F= -.91207727E+03 E0= -.91207727E+03  d E =-.912077E+03
  25 F= -.91211035E+03 E0= -.91211035E+03  d E =-.912110E+03
  26 F= -.91209665E+03 E0= -.91209665E+03  d E =-.912097E+03
  27 F= -.91215578E+03 E0= -.91215578E+03  d E =-.912156E+03
  28 F= -.91214355E+03 E0= -.91214355E+03  d E =-.912144E+03
  29 F= -.91220621E+03 E0= -.91220621E+03  d E =-.912206E+03
  30 F= -.91218893E+03 E0= -.91218893E+03  d E =-.912189E+03
  31 F= -.91224954E+03 E0= -.91224954E+03  d E =-.912250E+03
  32 F= -.91224491E+03 E0= -.91224491E+03  d E =-.912245E+03
  33 F= -.91228277E+03 E0= -.91228277E+03  d E =-.912283E+03
  34 F= -.91227820E+03 E0= -.91227820E+03  d E =-.912278E+03
  35 F= -.91230326E+03 E0= -.91230326E+03  d E =-.912303E+03
  36 F= -.91230137E+03 E0= -.91230137E+03  d E =-.912301E+03
  37 F= -.91231974E+03 E0= -.91231974E+03  d E =-.912320E+03
  38 F= -.91231921E+03 E0= -.91231921E+03  d E =-.912319E+03
  39 F= -.91233514E+03 E0= -.91233514E+03  d E =-.912335E+03
  40 F= -.91233475E+03 E0= -.91233475E+03  d E =-.912335E+03
  41 F= -.91234852E+03 E0= -.91234852E+03  d E =-.912349E+03
  42 F= -.91235519E+03 E0= -.91235519E+03  d E =-.912355E+03
  43 F= -.91237989E+03 E0= -.91237989E+03  d E =-.912380E+03
  44 F= -.91239953E+03 E0= -.91239953E+03  d E =-.912400E+03
  45 F= -.91243554E+03 E0= -.91243554E+03  d E =-.912436E+03
  46 F= -.91253138E+03 E0= -.91253138E+03  d E =-.912531E+03
  47 F= -.91252129E+03 E0= -.91252129E+03  d E =-.912521E+03
  48 F= -.91257450E+03 E0= -.91257450E+03  d E =-.912575E+03
  49 F= -.91267231E+03 E0= -.91267231E+03  d E =-.912672E+03
  50 F= -.91276313E+03 E0= -.91276313E+03  d E =-.912763E+03
  51 F= -.91274578E+03 E0= -.91274578E+03  d E =-.912746E+03
  52 F= -.91282908E+03 E0= -.91282908E+03  d E =-.912829E+03
  53 F= -.91279186E+03 E0= -.91279186E+03  d E =-.912792E+03
  54 F= -.91289412E+03 E0= -.91289412E+03  d E =-.912894E+03
  55 F= -.91291047E+03 E0= -.91291047E+03  d E =-.912910E+03
  56 F= -.91293065E+03 E0= -.91293065E+03  d E =-.912931E+03
  57 F= -.91293875E+03 E0= -.91293875E+03  d E =-.912939E+03
  58 F= -.91295193E+03 E0= -.91295193E+03  d E =-.912952E+03
  59 F= -.91295869E+03 E0= -.91295869E+03  d E =-.912959E+03
   1 F= -.91295849E+03 E0= -.91295849E+03  d E =-.190011E-14

       N       E                     dE             d eps       ncg     rms          rms(c)
DAV:   1    -0.912958514009E+03   -0.91296E+03   -0.22525E-04   465   0.962E-02    0.173E-02
DAV:   2    -0.912958498328E+03    0.15682E-04   -0.15732E-04   450   0.255E-02    0.189E-02
DAV:   3    -0.912958509940E+03   -0.11612E-04   -0.23853E-05   450   0.108E-02    0.156E-02
DAV:   4    -0.912958485639E+03    0.24301E-04   -0.78608E-06   450   0.159E-02
   1 F= -.91295849E+03 E0= -.91295849E+03  d E =-.190011E-14

  free  energy   TOTEN  =      -912.95848564 eV
  energy  without entropy=     -912.95848564  energy(sigma->0) =     -912.95848564
```

It has 2 electrons more than the nominal charges would give. It started from the perfect crystal's positions, slightly shaken. In 61 steps F fell by 4.29 eV, E0 ended at −912.9585 eV, and the largest force ended at 0.179 eV/Å. The relaxation hadn't ended, with about 0.06 eV still to gain, so the energy is an upper bound. Its electrons are even in number, and this run had no unpaired spins. The relaxation and the second sampling of k took 29 min of wall time on 60 CPU cores.

Its atoms are F 1 to 89, Si 90 to 98, Se 99 to 107 and Y 108 to 113. These are the relaxed atoms nearest to the defect, and any others that moved far.

| Atom | From the defect (Å) | Offset x, y, z (Å) | Moved (Å) |
|---|---|---|---|
| F2 | 0.50 | −0.05 −0.49 −0.10 | 2.09 |
| Se100 | 1.92 | −1.63 −0.87 0.50 | 1.89 |
| F18 | 2.55 | −1.33 0.39 2.14 | 2.53 |
| F6 | 2.56 | 1.59 1.91 0.62 | 0.20 |
| F87 | 2.62 | −1.54 2.00 −0.70 | 1.22 |
| F15 | 2.82 | 0.76 1.78 −2.05 | 0.38 |
| F9 | 2.82 | 2.70 0.10 −0.78 | 0.18 |
| F16 | 2.91 | −2.08 −1.79 −0.97 | 1.92 |
| F26 | 3.05 | 2.54 −0.10 1.67 | 0.15 |
| F14 | 3.05 | −1.39 0.07 −2.72 | 0.30 |
| Se105 | 3.24 | −2.93 1.37 0.09 | 0.31 |
| Se99 | 3.41 | 3.14 1.26 0.41 | 0.13 |
| F19 | 3.85 | 0.05 −3.27 −2.04 | 0.49 |
| F69 | 3.87 | −3.65 0.45 −1.21 | 0.47 |
| F86 | 4.16 | −3.77 −0.36 1.72 | 0.38 |
| F66 | 4.76 | −3.84 2.74 −0.66 | 1.56 |
| F62 | 5.54 | −5.18 −1.97 0.24 | 0.32 |
| F78 | 5.88 | −5.86 0.41 0.29 | 0.54 |
| F76 | 6.11 | −0.05 6.07 0.63 | 0.44 |
| F49 | 6.38 | 5.21 −3.13 −1.94 | 0.50 |
| F38 | 6.51 | 3.70 −3.95 −3.63 | 0.34 |
| F75 | 6.82 | −6.22 2.03 −1.94 | 0.54 |

These pairs are much closer than any of their kind in the perfect crystal: Se–Se at 2.63 Å.

A neighbouring F has moved into the emptied site, so the vacancy is now at that atom's old place, which needn't be an equivalent site. The distances here are measured from there.

VASP's levels round the last filled one were these, in eV.

```
 k-point     1 :       0.2300   -0.2300    0.2080
  band No.  band energies     occupation
    385      -2.6308      2.00000
    386      -2.5225      2.00000
    387      -2.4734      2.00000
    388      -2.4235      2.00000
    389      -2.3140      2.00000
    390      -0.6685      2.00000
    391       2.8324      0.00000
    392       2.9571      0.00000
    393       2.9872      0.00000
    394       3.0354      0.00000
    395       3.0975      0.00000
    396       3.1283      0.00000
```

The mean potential at the atoms differs from the perfect cell's so that −0.016 eV is added to each, and the perfect cell's highest filled level, −2.409 eV, is taken away. The shares are from VASP's projections on the atoms.

| Band | Level (eV) | Filling | Atoms spanned | Largest shares |
|---|---|---|---|---|
| 390 | 1.73 | 1.00 | 4.8 | Se100 39%, Se105 15%, F16 12% |
| 391 | 5.23 | 0.00 | 4.5 | Se104 44%, F38 11%, F75 7% |
| 392 | 5.35 | 0.00 | 5.8 | Se102 37%, Se104 12%, F36 10% |

VASP's potentials at the atoms were these, in eV.

```
       1 -83.5428       2 -84.1310       3 -83.4247       4 -85.0838       5 -83.7813
       6 -84.9717       7 -83.4867       8 -85.2546       9 -84.9115      10 -83.3708
      11 -84.5460      12 -83.3361      13 -83.9053      14 -84.4965      15 -85.0670
      16 -83.2612      17 -82.0685      18 -82.4286      19 -84.3712      20 -83.8729
      21 -83.9113      22 -83.9406      23 -83.8434      24 -82.1818      25 -83.5810
      26 -83.2326      27 -83.8896      28 -83.4708      29 -84.9503      30 -83.1869
      31 -83.5927      32 -83.9917      33 -83.6877      34 -85.0256      35 -83.8168
      36 -85.2584      37 -83.5021      38 -85.3521      39 -85.1508      40 -83.6489
      41 -84.6405      42 -83.2592      43 -83.8772      44 -84.5808      45 -85.0969
      46 -84.9045      47 -82.3230      48 -84.9139      49 -84.5313      50 -83.9433
      51 -83.9073      52 -83.8335      53 -83.8102      54 -83.0136      55 -83.6170
      56 -83.5222      57 -84.4353      58 -83.5346      59 -85.0420      60 -82.9343
      61 -83.6271      62 -84.0662      63 -83.6245      64 -85.0454      65 -83.8778
      66 -83.5884      67 -83.4305      68 -85.2640      69 -84.7963      70 -83.0863
      71 -84.5147      72 -83.3839      73 -83.7448      74 -84.6502      75 -85.2794
      76 -84.6436      77 -82.3436      78 -85.0176      79 -84.3361      80 -83.9906
      81 -83.9145      82 -84.0207      83 -83.7999      84 -82.8499      85 -83.6334
      86 -82.7722      87 -84.8464      88 -83.5516      89 -84.8054      90 -92.8229
      91 -92.8714      92 -93.3971      93 -92.9094      94 -92.9583      95 -93.4306
      96 -92.8986      97 -92.8320      98 -93.5115      99 -66.4371     100 -64.3636
     101 -66.7442     102 -66.7773     103 -66.4592     104 -66.9057     105 -66.0364
     106 -66.3844     107 -66.7349     108 -43.2931     109 -43.1932     110 -43.5137
     111 -43.4912     112 -43.4022     113 -43.4931
```

The point-charge model gives +0.365 eV for the images. Beyond 5.28 Å the 71 far atoms' potentials differ from the model's by −0.037 V, with a scatter of 0.097 V. So E_corr = 0.365 − (−1)(−0.037) = +0.328 eV.

E_defect − E_perfect = −912.9585 − (−919.8946) = 6.936 eV.

With the second sampling of k the same atoms gave this.

```
   1 F= -.91304421E+03 E0= -.91304421E+03  d E =-.433923E-22
```

There the difference is −913.0442 − (−919.9817) = 6.938 eV. The error bar is √(0.001² + 0.097² + 0.057²), which is rounded to 0.11 eV.

Against the pure elements, with E_F = 0, E_f = 6.936 + (0.328) + (−2.857) + (−1)(−3.197) = 7.60 ± 0.11 eV. It becomes 7.60 + (−1.55) = 6.06 eV when F-rich and 7.60 + (−2.19) = 5.42 eV when F-poor.

##### Charge −1, another start, from the atoms of charge 0

VASP printed this energy after each step of the relaxation, in eV, and then these last iterations.

```
   1 F= -.91119665E+03 E0= -.91119451E+03  d E =-.427322E-02
   1 F= -.91178347E+03 E0= -.91178347E+03  d E =-.911783E+03
   2 F= -.91206038E+03 E0= -.91206038E+03  d E =-.912060E+03
   3 F= -.91209139E+03 E0= -.91209139E+03  d E =-.912091E+03
   4 F= -.91221177E+03 E0= -.91221177E+03  d E =-.912212E+03
   5 F= -.91221014E+03 E0= -.91221014E+03  d E =-.912210E+03
   6 F= -.91230028E+03 E0= -.91230028E+03  d E =-.912300E+03
   7 F= -.91226929E+03 E0= -.91226929E+03  d E =-.912269E+03
   8 F= -.91233836E+03 E0= -.91233836E+03  d E =-.912338E+03
   9 F= -.91237614E+03 E0= -.91237614E+03  d E =-.912376E+03
  10 F= -.91239663E+03 E0= -.91239663E+03  d E =-.912397E+03
  11 F= -.91242446E+03 E0= -.91242446E+03  d E =-.912424E+03
  12 F= -.91245531E+03 E0= -.91245531E+03  d E =-.912455E+03
  13 F= -.91246655E+03 E0= -.91246655E+03  d E =-.912467E+03
  14 F= -.91249007E+03 E0= -.91249007E+03  d E =-.912490E+03
  15 F= -.91249926E+03 E0= -.91249926E+03  d E =-.912499E+03
  16 F= -.91252233E+03 E0= -.91252233E+03  d E =-.912522E+03
  17 F= -.91253374E+03 E0= -.91253374E+03  d E =-.912534E+03
  18 F= -.91254349E+03 E0= -.91254349E+03  d E =-.912543E+03
  19 F= -.91254938E+03 E0= -.91254938E+03  d E =-.912549E+03
  20 F= -.91255367E+03 E0= -.91255367E+03  d E =-.912554E+03
  21 F= -.91255824E+03 E0= -.91255824E+03  d E =-.912558E+03
  22 F= -.91256718E+03 E0= -.91256718E+03  d E =-.912567E+03
  23 F= -.91257192E+03 E0= -.91257192E+03  d E =-.912572E+03
  24 F= -.91257808E+03 E0= -.91257808E+03  d E =-.912578E+03
  25 F= -.91258173E+03 E0= -.91258173E+03  d E =-.912582E+03
  26 F= -.91258703E+03 E0= -.91258703E+03  d E =-.912587E+03
  27 F= -.91258824E+03 E0= -.91258824E+03  d E =-.912588E+03
  28 F= -.91259174E+03 E0= -.91259174E+03  d E =-.912592E+03
  29 F= -.91259385E+03 E0= -.91259385E+03  d E =-.912594E+03
  30 F= -.91259754E+03 E0= -.91259754E+03  d E =-.912598E+03
  31 F= -.91260051E+03 E0= -.91260051E+03  d E =-.912601E+03
  32 F= -.91260515E+03 E0= -.91260515E+03  d E =-.912605E+03
  33 F= -.91261169E+03 E0= -.91261169E+03  d E =-.912612E+03
  34 F= -.91261922E+03 E0= -.91261922E+03  d E =-.912619E+03
  35 F= -.91262458E+03 E0= -.91262458E+03  d E =-.912625E+03
  36 F= -.91262886E+03 E0= -.91262886E+03  d E =-.912629E+03
  37 F= -.91263888E+03 E0= -.91263888E+03  d E =-.912639E+03
  38 F= -.91264102E+03 E0= -.91264102E+03  d E =-.912641E+03
  39 F= -.91264823E+03 E0= -.91264823E+03  d E =-.912648E+03
  40 F= -.91265124E+03 E0= -.91265124E+03  d E =-.912651E+03
  41 F= -.91265856E+03 E0= -.91265856E+03  d E =-.912659E+03
  42 F= -.91266109E+03 E0= -.91266109E+03  d E =-.912661E+03
  43 F= -.91266903E+03 E0= -.91266903E+03  d E =-.912669E+03
  44 F= -.91260965E+03 E0= -.91260965E+03  d E =-.912610E+03
  45 F= -.91267197E+03 E0= -.91267197E+03  d E =-.912672E+03
  46 F= -.91267646E+03 E0= -.91267646E+03  d E =-.912676E+03
  47 F= -.91268269E+03 E0= -.91268269E+03  d E =-.912683E+03
  48 F= -.91267084E+03 E0= -.91267084E+03  d E =-.912671E+03
  49 F= -.91269198E+03 E0= -.91269198E+03  d E =-.912692E+03
  50 F= -.91269109E+03 E0= -.91269109E+03  d E =-.912691E+03
  51 F= -.91269806E+03 E0= -.91269806E+03  d E =-.912698E+03
  52 F= -.91269682E+03 E0= -.91269682E+03  d E =-.912697E+03
  53 F= -.91270104E+03 E0= -.91270104E+03  d E =-.912701E+03
  54 F= -.91270057E+03 E0= -.91270057E+03  d E =-.912701E+03
  55 F= -.91270452E+03 E0= -.91270452E+03  d E =-.912705E+03
  56 F= -.91270291E+03 E0= -.91270291E+03  d E =-.912703E+03
  57 F= -.91270587E+03 E0= -.91270587E+03  d E =-.912706E+03
  58 F= -.91270509E+03 E0= -.91270509E+03  d E =-.912705E+03
  59 F= -.91270897E+03 E0= -.91270897E+03  d E =-.912709E+03
   1 F= -.91270845E+03 E0= -.91270845E+03  d E =-.179641E-53

       N       E                     dE             d eps       ncg     rms          rms(c)
...
DAV:   4    -0.912713991055E+03   -0.10190E-02   -0.27726E-01   870   0.119E+00    0.592E-01
DAV:   5    -0.912711288100E+03    0.27030E-02   -0.39003E-02   840   0.537E-01    0.256E-01
DAV:   6    -0.912710079215E+03    0.12089E-02   -0.46472E-03   855   0.210E-01    0.167E-01
DAV:   7    -0.912708985335E+03    0.10939E-02   -0.21072E-03   915   0.251E-01    0.602E-02
DAV:   8    -0.912708426841E+03    0.55849E-03   -0.20868E-03   795   0.202E-01    0.554E-02
DAV:   9    -0.912708445227E+03   -0.18386E-04   -0.10067E-03   735   0.820E-02
   1 F= -.91270845E+03 E0= -.91270845E+03  d E =-.179641E-53

  free  energy   TOTEN  =      -912.70844523 eV
  energy  without entropy=     -912.70844523  energy(sigma->0) =     -912.70844523
```

It has 2 electrons more than the nominal charges would give. It started from an earlier relaxed structure of charge 0, whose atoms had ended in other places. In 61 steps F fell by 1.51 eV, E0 ended at −912.7084 eV, and the largest force ended at 0.075 eV/Å. Its electrons are even in number, and this run had no unpaired spins. The relaxation and the second sampling of k took 32 min of wall time on 60 CPU cores.

Its atoms are F 1 to 89, Si 90 to 98, Se 99 to 107 and Y 108 to 113. These are the relaxed atoms nearest to the defect, and any others that moved far.

| Atom | From the defect (Å) | Offset x, y, z (Å) | Moved (Å) |
|---|---|---|---|
| F86 | 1.60 | −1.49 −0.43 −0.39 | 1.00 |
| Y109 | 2.41 | −1.45 −0.78 1.76 | 0.10 |
| F24 | 2.42 | 0.22 −2.09 1.20 | 0.11 |
| Se100 | 2.45 | 1.34 −1.70 −1.15 | 0.46 |
| F18 | 2.54 | −0.25 1.19 −2.23 | 2.11 |
| F73 | 2.68 | −1.62 1.51 1.52 | 0.09 |
| Se105 | 2.81 | −1.91 1.08 −1.75 | 0.17 |
| F5 | 2.82 | 0.32 0.19 2.80 | 0.09 |
| F3 | 2.93 | 2.40 −0.20 1.66 | 0.09 |
| F16 | 3.02 | −0.13 −2.54 −1.64 | 0.51 |
| F70 | 3.18 | −1.07 2.98 −0.31 | 0.12 |
| F20 | 3.54 | 0.13 3.07 1.76 | 0.07 |
| F2 | 3.56 | 1.79 −1.27 −2.80 | 1.71 |
| F69 | 3.57 | −2.11 −0.20 −2.88 | 0.24 |
| F66 | 4.14 | −3.90 0.54 −1.27 | 1.44 |
| F87 | 4.45 | −2.40 2.23 −3.02 | 1.00 |
| F62 | 4.94 | −3.92 −2.05 −2.19 | 0.67 |
| F9 | 5.11 | 4.18 −0.14 −2.94 | 0.33 |
| Se106 | 5.24 | −4.98 −1.23 −1.06 | 0.31 |
| F76 | 5.32 | 1.24 5.02 −1.24 | 0.42 |
| F78 | 6.28 | −5.79 −0.46 −2.39 | 0.92 |
| F75 | 6.58 | −4.89 1.67 −4.08 | 0.43 |
| F49 | 7.21 | −4.39 4.05 −4.04 | 0.36 |
| F41 | 8.64 | 2.89 −5.81 5.70 | 0.36 |

VASP's levels round the last filled one were these, in eV.

```
 k-point     1 :       0.2300   -0.2300    0.2080
  band No.  band energies     occupation
    385      -2.7467      2.00000
    386      -2.6949      2.00000
    387      -2.4890      2.00000
    388      -2.3593      2.00000
    389      -1.8755      2.00000
    390       1.4394      2.00000
    391       2.8063      0.00000
    392       2.9068      0.00000
    393       2.9937      0.00000
    394       3.0684      0.00000
    395       3.1717      0.00000
    396       3.2782      0.00000
```

The mean potential at the atoms differs from the perfect cell's so that +0.001 eV is added to each, and the perfect cell's highest filled level, −2.409 eV, is taken away. The shares are from VASP's projections on the atoms.

| Band | Level (eV) | Filling | Atoms spanned | Largest shares |
|---|---|---|---|---|
| 389 | 0.53 | 1.00 | 9.3 | F66 20%, Se105 14%, F86 12% |
| 390 | 3.85 | 1.00 | 1.8 | Se100 72%, F2 13%, F16 12% |
| 391 | 5.22 | 0.00 | 2.9 | Se104 56%, F38 14%, F75 9% |
| 392 | 5.32 | 0.00 | 3.5 | Se101 50%, F8 13%, F45 7% |

VASP's potentials at the atoms were these, in eV.

```
       1 -83.7236       2 -82.8957       3 -83.6643       4 -85.0509       5 -84.0920
       6 -85.0955       7 -83.6363       8 -85.3838       9 -85.0063      10 -83.5174
      11 -84.5683      12 -83.3992      13 -83.9538      14 -84.3742      15 -85.1333
      16 -82.9297      17 -82.5262      18 -84.0511      19 -84.4910      20 -84.0243
      21 -84.0376      22 -84.0414      23 -83.9199      24 -82.6508      25 -83.6938
      26 -83.3000      27 -84.1504      28 -83.6420      29 -84.9057      30 -83.1741
      31 -83.6824      32 -84.0760      33 -83.7087      34 -85.0318      35 -83.9330
      36 -85.1401      37 -83.5332      38 -85.3885      39 -85.0604      40 -83.5876
      41 -84.6594      42 -83.3778      43 -83.9045      44 -84.5572      45 -85.2174
      46 -84.8353      47 -82.3920      48 -84.9749      49 -84.5552      50 -84.0390
      51 -83.9617      52 -83.9745      53 -84.0069      54 -83.0306      55 -83.7434
      56 -83.4160      57 -84.3132      58 -83.5377      59 -85.0423      60 -82.9464
      61 -83.6182      62 -83.9005      63 -83.7744      64 -85.1829      65 -84.0101
      66 -82.9100      67 -83.7438      68 -85.3038      69 -84.5917      70 -83.1770
      71 -84.5261      72 -83.4807      73 -83.8774      74 -84.5972      75 -85.2821
      76 -83.8773      77 -82.2426      78 -84.5982      79 -84.4228      80 -84.0417
      81 -84.0537      82 -84.1418      83 -83.9418      84 -82.5664      85 -83.7295
      86 -82.9514      87 -83.9726      88 -83.5337      89 -84.7812      90 -93.0120
      91 -92.9942      92 -93.3483      93 -92.9655      94 -93.0358      95 -93.4301
      96 -93.0537      97 -92.9422      98 -93.5175      99 -66.5687     100 -62.3784
     101 -66.8527     102 -66.6758     103 -66.4684     104 -66.9378     105 -66.0474
     106 -66.0127     107 -66.7861     108 -43.5066     109 -43.4159     110 -43.5737
     111 -43.6106     112 -43.3844     113 -43.4890
```

F66, 4.1 Å away, lies 2.2 V from the far atoms' median. So the alignment leaves out F78.

The point-charge model gives +0.365 eV for the images. Beyond 5.28 Å the 65 remaining far atoms' potentials differ from the model's by −0.004 V, with a scatter of 0.143 V. So E_corr = 0.365 − (−1)(−0.004) = +0.361 eV.

E_defect − E_perfect = −912.7084 − (−919.8946) = 7.186 eV.

With the second sampling of k the same atoms gave this.

```
   1 F= -.91279383E+03 E0= -.91279383E+03  d E =-.203032E-12
```

There the difference is −912.7938 − (−919.9817) = 7.188 eV. The error bar is √(0.002² + 0.143² + 0.003²), which is rounded to 0.15 eV.

Against the pure elements, with E_F = 0, E_f = 7.186 + (0.361) + (−2.857) + (−1)(−3.197) = 7.89 ± 0.15 eV. It becomes 7.89 + (−1.55) = 6.34 eV when F-rich and 7.89 + (−2.19) = 5.70 eV when F-poor. The first start shown for this charge has a formation energy lower by 0.283 eV, and that one counts.

##### Its transition levels

Its lowest states cross where E_F = (3.46 − (−0.65))/1 = 4.10 eV, from +1 to 0 and E_F = (7.60 − (3.46))/1 = 4.15 eV, from 0 to −1.

#### The F interstitial, from void 4

##### Charge +1, started with one Se oxidised by two

VASP printed this energy after each step of the relaxation, in eV, and then these last iterations.

```
   1 F= -.91971395E+03 E0= -.91971395E+03  d E =-.288731E-51
   1 F= -.92161715E+03 E0= -.92161715E+03  d E =-.921617E+03
   2 F= -.92150004E+03 E0= -.92150004E+03  d E =-.921500E+03
   3 F= -.92195273E+03 E0= -.92195273E+03  d E =-.921953E+03
   4 F= -.92191872E+03 E0= -.92191872E+03  d E =-.921919E+03
   5 F= -.92208638E+03 E0= -.92208638E+03  d E =-.922086E+03
   6 F= -.92211385E+03 E0= -.92211385E+03  d E =-.922114E+03
   7 F= -.92216136E+03 E0= -.92216136E+03  d E =-.922161E+03
   8 F= -.92216095E+03 E0= -.92216095E+03  d E =-.922161E+03
   9 F= -.92219301E+03 E0= -.92219301E+03  d E =-.922193E+03
  10 F= -.92219308E+03 E0= -.92219308E+03  d E =-.922193E+03
  11 F= -.92221288E+03 E0= -.92221288E+03  d E =-.922213E+03
  12 F= -.92220851E+03 E0= -.92220851E+03  d E =-.922209E+03
  13 F= -.92222334E+03 E0= -.92222334E+03  d E =-.922223E+03
  14 F= -.92222448E+03 E0= -.92222448E+03  d E =-.922224E+03
  15 F= -.92223215E+03 E0= -.92223215E+03  d E =-.922232E+03
  16 F= -.92223364E+03 E0= -.92223364E+03  d E =-.922234E+03
  17 F= -.92223746E+03 E0= -.92223746E+03  d E =-.922237E+03
  18 F= -.92223496E+03 E0= -.92223496E+03  d E =-.922235E+03
  19 F= -.92224070E+03 E0= -.92224070E+03  d E =-.922241E+03
  20 F= -.92224280E+03 E0= -.92224280E+03  d E =-.922243E+03
  21 F= -.92224433E+03 E0= -.92224433E+03  d E =-.922244E+03
   1 F= -.92224531E+03 E0= -.92224531E+03  d E =-.128452E-39

       N       E                     dE             d eps       ncg     rms          rms(c)
...
DAV:   4    -0.922261306876E+03    0.90296E-02   -0.52653E-01   885   0.150E+00    0.930E-01
DAV:   5    -0.922250299388E+03    0.11007E-01   -0.86879E-02   885   0.718E-01    0.300E-01
DAV:   6    -0.922247924432E+03    0.23750E-02   -0.96819E-03   960   0.343E-01    0.218E-01
DAV:   7    -0.922245603707E+03    0.23207E-02   -0.56891E-03  1035   0.416E-01    0.964E-02
DAV:   8    -0.922245165924E+03    0.43778E-03   -0.45343E-03   870   0.260E-01    0.972E-02
DAV:   9    -0.922245311916E+03   -0.14599E-03   -0.17324E-03   885   0.105E-01
   1 F= -.92224531E+03 E0= -.92224531E+03  d E =-.128452E-39

  free  energy   TOTEN  =      -922.24531192 eV
  energy  without entropy=     -922.24531192  energy(sigma->0) =     -922.24531192
```

It has 2 holes more than the nominal charges would give. It started from the atoms of charge 0, with that cation's neighbours drawn in. In 23 steps F fell by 2.53 eV, E0 ended at −922.2453 eV, and the largest force ended at 0.111 eV/Å. Its electrons are even in number, and this run had no unpaired spins. The relaxation and the second sampling of k took 8 min of wall time on 60 CPU cores.

Its atoms are F 1 to 91, Si 92 to 100, Se 101 to 109 and Y 110 to 115. These are the relaxed atoms nearest to the defect, and any others that moved far.

| Atom | From the defect (Å) | Offset x, y, z (Å) | Moved (Å) |
|---|---|---|---|
| F91 (the defect's) | 0.00 | 0.00 0.00 0.00 |  |
| Se103 | 1.70 | −1.65 −0.10 −0.37 | 1.03 |
| F29 | 2.41 | −1.41 1.05 −1.65 | 0.94 |
| F43 | 2.41 | −1.32 −1.40 −1.46 | 1.01 |
| F46 | 2.42 | −1.88 −1.24 0.87 | 1.03 |
| F20 | 2.44 | −2.02 1.17 0.68 | 1.45 |
| F60 | 2.92 | 1.29 −2.39 −1.07 | 0.15 |
| F3 | 2.94 | 0.29 1.41 2.57 | 0.38 |
| F58 | 2.97 | 2.22 −1.32 1.47 | 0.35 |
| F37 | 3.24 | 0.18 −1.65 2.78 | 0.24 |
| F9 | 3.40 | −3.29 −0.21 −0.83 | 0.76 |
| F39 | 3.66 | 3.49 −0.28 −1.07 | 0.10 |
| F22 | 3.84 | −0.61 −0.40 −3.77 | 0.12 |
| F8 | 3.98 | 1.21 0.99 −3.67 | 0.21 |
| F12 | 4.03 | 2.64 2.54 −1.68 | 0.65 |
| Si92 | 4.37 | −0.34 1.19 −4.19 | 0.36 |
| F28 | 5.04 | −4.68 −1.18 1.44 | 0.47 |
| F35 | 5.15 | −3.02 −3.30 −2.56 | 0.65 |
| F4 | 5.85 | 0.05 1.06 −5.75 | 0.30 |
| F7 | 6.58 | 1.17 5.66 3.16 | 0.32 |

VASP's levels round the last filled one were these, in eV.

```
 k-point     1 :       0.2300   -0.2300    0.2080
  band No.  band energies     occupation
    391      -2.7516      2.00000
    392      -2.7428      2.00000
    393      -2.6146      2.00000
    394      -2.5948      2.00000
    395      -2.2740      2.00000
    396      -2.2419      2.00000
    397       1.0259      0.00000
    398       3.0774      0.00000
    399       3.1432      0.00000
    400       3.2651      0.00000
    401       3.3278      0.00000
    402       3.3470      0.00000
```

The mean potential at the atoms differs from the perfect cell's so that +0.033 eV is added to each, and the perfect cell's highest filled level, −2.409 eV, is taken away. The shares are from VASP's projections on the atoms.

| Band | Level (eV) | Filling | Atoms spanned | Largest shares |
|---|---|---|---|---|
| 395 | 0.17 | 1.00 | 13.3 | F61 13%, Se108 11%, F85 11% |
| 396 | 0.20 | 1.00 | 15.6 | F57 12%, F31 10%, Se105 9% |
| 397 | 3.47 | 0.00 | 5.7 | Se103 31%, F91 12%, F9 12% |

VASP's potentials at the atoms were these, in eV.

```
       1 -83.1921       2 -83.7064       3 -84.0197       4 -84.6824       5 -84.9098
       6 -84.5170       7 -85.0501       8 -84.0384       9 -85.2353      10 -84.9307
      11 -83.3399      12 -84.5493      13 -82.9752      14 -83.9100      15 -84.3325
      16 -84.8464      17 -84.9358      18 -82.3875      19 -84.9081      20 -85.2790
      21 -83.8205      22 -84.6954      23 -84.6719      24 -83.8628      25 -83.3131
      26 -83.5723      27 -83.3983      28 -84.1193      29 -85.4196      30 -84.7555
      31 -82.7978      32 -83.3399      33 -83.8390      34 -83.4448      35 -85.5246
      36 -83.7070      37 -84.8698      38 -83.2328      39 -84.8777      40 -84.7369
      41 -83.3377      42 -83.9561      43 -85.3616      44 -83.6899      45 -84.5808
      46 -85.2535      47 -84.5291      48 -82.1070      49 -84.6401      50 -83.9954
      51 -84.1036      52 -83.6577      53 -83.8889      54 -83.6766      55 -82.7578
      56 -83.6633      57 -82.9690      58 -84.0437      59 -83.2401      60 -84.0242
      61 -82.9092      62 -83.6059      63 -83.8021      64 -83.5861      65 -84.5982
      66 -83.6208      67 -85.0356      68 -83.3285      69 -84.9708      70 -84.8784
      71 -83.3667      72 -84.2847      73 -82.9594      74 -83.7568      75 -83.9570
      76 -84.7699      77 -84.5872      78 -82.1054      79 -84.6481      80 -84.1654
      81 -83.7985      82 -83.7286      83 -83.6998      84 -83.9350      85 -82.6754
      86 -83.4655      87 -83.1305      88 -84.2887      89 -83.2874      90 -84.6514
      91 -85.2007      92 -93.6769      93 -92.9278      94 -93.1820      95 -92.6553
      96 -92.8697      97 -93.4901      98 -92.6955      99 -92.7606     100 -92.7703
     101 -66.5404     102 -66.4469     103 -68.5854     104 -66.3257     105 -66.1380
     106 -66.3558     107 -66.5213     108 -66.1537     109 -66.4715     110 -43.8526
     111 -43.6172     112 -43.2194     113 -43.4300     114 -43.4126     115 -43.3023
```

The point-charge model gives +0.365 eV for the images. Beyond 5.28 Å the 73 far atoms' potentials differ from the model's by +0.070 V, with a scatter of 0.192 V. So E_corr = 0.365 − (+1)(0.070) = +0.295 eV.

E_defect − E_perfect = −922.2453 − (−919.8946) = −2.351 eV.

With the second sampling of k the same atoms gave this.

```
   1 F= -.92233288E+03 E0= -.92233288E+03  d E =-.165021E-17
```

There the difference is −922.3329 − (−919.9817) = −2.351 eV. The error bar is √(0.000² + 0.192² + 0.005²), which is rounded to 0.19 eV.

Against the pure elements, with E_F = 0, E_f = −2.351 + (0.295) − (−2.857) + (+1)(−3.197) = −2.40 ± 0.19 eV. It becomes −2.40 − (−1.55) = −0.85 eV when F-rich and −2.40 − (−2.19) = −0.21 eV when F-poor.

Another start ended at nearly the same energy, in 66 min of wall time on 60 CPU cores.

```
1 F= -.92223447E+03 E0= -.92223447E+03  d E =-.207094E-42  mag=     0.0000
```

Another start, from the atoms of charge 0, ended at nearly the same energy, in 25 min of wall time on 60 CPU cores.

```
1 F= -.92223208E+03 E0= -.92223208E+03  d E =-.289569E-43
```

##### Charge 0

VASP printed this energy after each step of the relaxation, in eV, and then these last iterations.

```
   1 F= -.92098796E+03 E0= -.92098778E+03  d E =-.364291E-03  mag=     1.0000
   1 F= -.92232682E+03 E0= -.92232682E+03  d E =-.922327E+03  mag=     1.0000
   2 F= -.92249877E+03 E0= -.92249877E+03  d E =-.922499E+03  mag=     1.0000
   3 F= -.92273404E+03 E0= -.92273404E+03  d E =-.922734E+03  mag=     1.0000
   4 F= -.92261876E+03 E0= -.92261876E+03  d E =-.922619E+03  mag=     1.0000
   5 F= -.92287261E+03 E0= -.92287261E+03  d E =-.922873E+03  mag=     1.0000
   6 F= -.92285259E+03 E0= -.92285259E+03  d E =-.922853E+03  mag=     1.0000
   7 F= -.92289857E+03 E0= -.92289857E+03  d E =-.922899E+03  mag=     1.0000
   8 F= -.92292101E+03 E0= -.92292101E+03  d E =-.922921E+03  mag=     1.0000
   9 F= -.92292510E+03 E0= -.92292510E+03  d E =-.922925E+03  mag=     1.0000
  10 F= -.92293043E+03 E0= -.92293043E+03  d E =-.922930E+03  mag=     1.0000
  11 F= -.92293450E+03 E0= -.92293450E+03  d E =-.922934E+03  mag=     1.0000
  12 F= -.92293767E+03 E0= -.92293767E+03  d E =-.922938E+03  mag=     1.0000
  13 F= -.92293901E+03 E0= -.92293901E+03  d E =-.922939E+03  mag=     1.0000
  14 F= -.92293973E+03 E0= -.92293973E+03  d E =-.922940E+03  mag=     1.0000
  15 F= -.92294006E+03 E0= -.92294006E+03  d E =-.922940E+03  mag=     1.0000
  16 F= -.92294097E+03 E0= -.92294097E+03  d E =-.922941E+03  mag=     1.0000
  17 F= -.92293418E+03 E0= -.92293418E+03  d E =-.922934E+03  mag=     1.0000
  18 F= -.92294151E+03 E0= -.92294151E+03  d E =-.922942E+03  mag=     1.0000
   1 F= -.92294119E+03 E0= -.92294119E+03  d E =-.869947E-18  mag=     1.0000

       N       E                     dE             d eps       ncg     rms          rms(c)
DAV:   1    -0.922941177869E+03   -0.92294E+03   -0.49040E-04  1155   0.369E-02    0.153E-02
DAV:   2    -0.922941226525E+03   -0.48656E-04   -0.44188E-05   930   0.112E-02    0.149E-02
DAV:   3    -0.922941223529E+03    0.29961E-05   -0.16371E-05   930   0.600E-03    0.139E-02
DAV:   4    -0.922941186445E+03    0.37084E-04   -0.10848E-05   930   0.775E-03
   1 F= -.92294119E+03 E0= -.92294119E+03  d E =-.869947E-18  mag=     1.0000

  free  energy   TOTEN  =      -922.94118645 eV
  energy  without entropy=     -922.94118645  energy(sigma->0) =     -922.94118645
```

It has 1 hole more than the nominal charges would give. It started from PET-MAD's structure, with the bonds round one or two ions bent to hold the extra charge, slightly shaken. In 20 steps F fell by 1.95 eV, E0 ended at −922.9412 eV, and the largest force ended at 0.128 eV/Å. The cell's moment is 1.00 μB. The relaxation and the second sampling of k took 25 min of wall time on 60 CPU cores.

Its atoms are F 1 to 91, Si 92 to 100, Se 101 to 109 and Y 110 to 115. These are the relaxed atoms nearest to the defect, and any others that moved far or hold much spin, with the moments that VASP found in their spheres.

| Atom | From the defect (Å) | Offset x, y, z (Å) | Moved (Å) | Moment (μB) |
|---|---|---|---|---|
| F91 (the defect's) | 0.00 | 0.00 0.00 0.00 |  | 0.18 |
| Se103 | 1.75 | −1.74 −0.05 −0.24 | 0.58 | 0.23 |
| F46 | 2.46 | −1.91 −1.13 1.06 | 0.57 | 0.01 |
| F20 | 2.48 | −1.95 1.32 0.80 | 1.00 | 0.09 |
| F60 | 2.53 | 1.13 −2.21 −0.47 | 0.30 | 0.00 |
| F43 | 2.66 | −1.61 −1.64 −1.35 | 0.31 | 0.15 |
| F29 | 2.73 | −1.15 1.74 −1.75 | 0.11 | 0.06 |
| F58 | 2.90 | 1.86 −0.97 2.01 | 0.29 | 0.00 |
| F39 | 3.25 | 3.21 0.03 −0.50 | 0.09 | 0.00 |
| F22 | 3.35 | −0.86 −0.10 −3.23 | 0.08 | 0.00 |
| F8 | 3.44 | 0.96 1.44 −2.97 | 0.03 | 0.00 |
| F9 | 3.53 | −3.49 −0.06 −0.56 | 0.66 | 0.19 |
| F37 | 3.58 | −0.18 −1.31 3.32 | 0.19 | 0.00 |
| F12 | 3.65 | 2.23 2.76 −0.83 | 0.50 | 0.00 |
| F42 | 4.87 | 0.84 −4.74 −0.73 | 0.40 | 0.00 |
| F30 | 5.73 | 2.11 5.30 −0.53 | 0.39 | 0.00 |

VASP's levels round the last filled one were these, in eV.

```
 spin component 1
 k-point     1 :       0.2300   -0.2300    0.2080
  band No.  band energies     occupation
    392      -2.7698      1.00000
    393      -2.6917      1.00000
    394      -2.4865      1.00000
    395      -2.4160      1.00000
    396      -2.3264      1.00000
    397      -1.9100      1.00000
    398       3.0709      0.00000
    399       3.1216      0.00000
    400       3.1778      0.00000
    401       3.1854      0.00000
    402       3.2708      0.00000
    403       3.2907      0.00000
 spin component 2
 k-point     1 :       0.2300   -0.2300    0.2080
  band No.  band energies     occupation
    391      -2.8138      1.00000
    392      -2.7688      1.00000
    393      -2.6902      1.00000
    394      -2.4846      1.00000
    395      -2.4158      1.00000
    396      -2.3247      1.00000
    397      -0.6109      0.00000
    398       3.0713      0.00000
    399       3.1237      0.00000
    400       3.1785      0.00000
    401       3.1864      0.00000
    402       3.2713      0.00000
```

The mean potential at the atoms differs from the perfect cell's so that −0.018 eV is added to each, and the perfect cell's highest filled level, −2.409 eV, is taken away. The shares are from VASP's projections on the atoms.

| Spin | Band | Level (eV) | Filling | Atoms spanned | Largest shares |
|---|---|---|---|---|---|
| up | 397 | 0.48 | 1.00 | 5.9 | Se103 27%, F9 16%, F43 16% |
| up | 398 | 5.46 | 0.00 | 6.9 | Se107 33%, Se101 12%, F67 9% |
| down | 396 | 0.07 | 1.00 | 10.3 | F31 15%, Se105 13%, F57 13% |
| down | 397 | 1.78 | 0.00 | 5.4 | Se103 29%, F9 19%, F91 18% |

E_defect − E_perfect = −922.9412 − (−919.8946) = −3.047 eV.

With the second sampling of k the same atoms gave this.

```
   1 F= -.92302863E+03 E0= -.92302863E+03  d E =-.357517E-30  mag=     1.0000
```

There the difference is −923.0286 − (−919.9817) = −3.047 eV. The error bar is √(0.000² + 0.002²), which is rounded to 0.01 eV.

Against the pure elements, with E_F = 0, E_f = −3.047 − (−2.857) = −0.19 ± 0.01 eV. It becomes −0.19 − (−1.55) = 1.36 eV when F-rich and −0.19 − (−2.19) = 2.00 eV when F-poor.

Another start, from the atoms of charge +1, ended at nearly the same energy, in 35 min of wall time on 60 CPU cores.

```
1 F= -.92293776E+03 E0= -.92293776E+03  d E =-.680926E-46  mag=     1.0000
```

##### Charge −1

VASP printed this energy after each step of the relaxation, in eV, and then these last iterations.

```
   1 F= -.92363793E+03 E0= -.92363793E+03  d E =-.927319E-62
   1 F= -.92341927E+03 E0= -.92341927E+03  d E =-.923419E+03
   2 F= -.92384693E+03 E0= -.92384693E+03  d E =-.923847E+03
   3 F= -.92384550E+03 E0= -.92384550E+03  d E =-.923846E+03
   4 F= -.92391158E+03 E0= -.92391158E+03  d E =-.923912E+03
   5 F= -.92390421E+03 E0= -.92390421E+03  d E =-.923904E+03
   6 F= -.92393573E+03 E0= -.92393573E+03  d E =-.923936E+03
   7 F= -.92393412E+03 E0= -.92393412E+03  d E =-.923934E+03
   8 F= -.92394814E+03 E0= -.92394814E+03  d E =-.923948E+03
   9 F= -.92394841E+03 E0= -.92394841E+03  d E =-.923948E+03
  10 F= -.92395648E+03 E0= -.92395648E+03  d E =-.923956E+03
  11 F= -.92395818E+03 E0= -.92395818E+03  d E =-.923958E+03
  12 F= -.92396234E+03 E0= -.92396234E+03  d E =-.923962E+03
  13 F= -.92396502E+03 E0= -.92396502E+03  d E =-.923965E+03
  14 F= -.92396914E+03 E0= -.92396914E+03  d E =-.923969E+03
  15 F= -.92397616E+03 E0= -.92397616E+03  d E =-.923976E+03
  16 F= -.92397975E+03 E0= -.92397975E+03  d E =-.923980E+03
  17 F= -.92395455E+03 E0= -.92395455E+03  d E =-.923955E+03
  18 F= -.92398102E+03 E0= -.92398102E+03  d E =-.923981E+03
  19 F= -.92398457E+03 E0= -.92398457E+03  d E =-.923985E+03
  20 F= -.92398581E+03 E0= -.92398581E+03  d E =-.923986E+03
  21 F= -.92398678E+03 E0= -.92398678E+03  d E =-.923987E+03
  22 F= -.92398764E+03 E0= -.92398764E+03  d E =-.923988E+03
  23 F= -.92398978E+03 E0= -.92398978E+03  d E =-.923990E+03
   1 F= -.92398955E+03 E0= -.92398955E+03  d E =-.169896E-44

       N       E                     dE             d eps       ncg     rms          rms(c)
...
DAV:   2    -0.924114850085E+03    0.20085E+00   -0.79920E-01   870   0.183E+00    0.189E+00
DAV:   3    -0.923989770331E+03    0.12508E+00   -0.22050E-01   885   0.150E+00    0.488E-01
DAV:   4    -0.923991198382E+03   -0.14281E-02   -0.10939E-01   870   0.686E-01    0.370E-01
DAV:   5    -0.923990081707E+03    0.11167E-02   -0.14727E-02   900   0.291E-01    0.156E-01
DAV:   6    -0.923989624162E+03    0.45754E-03   -0.15630E-03   855   0.127E-01    0.108E-01
DAV:   7    -0.923989545996E+03    0.78166E-04   -0.77962E-04   675   0.151E-01
   1 F= -.92398955E+03 E0= -.92398955E+03  d E =-.169896E-44

  free  energy   TOTEN  =      -923.98954600 eV
  energy  without entropy=     -923.98954600  energy(sigma->0) =     -923.98954600
```

At this charge every ion could keep its nominal one. It started from PET-MAD's structure, slightly shaken. In 25 steps F fell by 0.35 eV, E0 ended at −923.9896 eV, and the largest force ended at 0.085 eV/Å. Its electrons are even in number, and this run had no unpaired spins. The relaxation and the second sampling of k took 20 min of wall time on 60 CPU cores.

Its atoms are F 1 to 91, Si 92 to 100, Se 101 to 109 and Y 110 to 115. These are the relaxed atoms nearest to the defect, and any others that moved far.

| Atom | From the defect (Å) | Offset x, y, z (Å) | Moved (Å) |
|---|---|---|---|
| F91 (the defect's) | 0.00 | 0.00 0.00 0.00 |  |
| Se103 | 1.80 | −1.65 −0.29 −0.64 | 0.89 |
| F46 | 2.38 | −1.77 −1.48 0.60 | 0.76 |
| F20 | 2.45 | −2.20 1.02 0.37 | 1.59 |
| F60 | 2.80 | 1.53 −2.07 −1.11 | 0.07 |
| F29 | 2.93 | −0.67 1.75 −2.25 | 0.19 |
| F58 | 2.94 | 2.29 −1.10 1.48 | 0.30 |
| F37 | 3.13 | 0.22 −1.43 2.78 | 0.21 |
| F3 | 3.24 | 0.60 1.52 2.79 | 0.17 |
| F43 | 3.26 | −1.27 −2.22 −2.03 | 0.14 |
| F9 | 3.63 | −3.45 −0.65 −0.94 | 1.15 |
| F22 | 3.65 | −0.47 −0.23 −3.61 | 0.11 |
| F12 | 3.75 | 2.69 2.29 −1.27 | 0.75 |
| F39 | 3.86 | 3.71 −0.24 −1.02 | 0.14 |
| F28 | 4.85 | −4.48 −1.03 1.53 | 0.37 |
| F30 | 5.38 | 2.24 4.77 −1.05 | 0.83 |

VASP's levels round the last filled one were these, in eV.

```
 k-point     1 :       0.2300   -0.2300    0.2080
  band No.  band energies     occupation
    392      -2.4554      2.00000
    393      -2.4422      2.00000
    394      -2.4203      2.00000
    395      -2.3245      2.00000
    396      -2.2275      2.00000
    397      -1.2031      2.00000
    398       2.9330      0.00000
    399       3.0134      0.00000
    400       3.0262      0.00000
    401       3.0572      0.00000
    402       3.1294      0.00000
    403       3.1861      0.00000
```

The mean potential at the atoms differs from the perfect cell's so that −0.039 eV is added to each, and the perfect cell's highest filled level, −2.409 eV, is taken away. The shares are from VASP's projections on the atoms.

| Band | Level (eV) | Filling | Atoms spanned | Largest shares |
|---|---|---|---|---|
| 396 | 0.14 | 1.00 | 2.7 | F43 52%, F9 29%, F20 7% |
| 397 | 1.17 | 1.00 | 5 | F9 25%, F91 24%, Se103 22% |
| 398 | 5.30 | 0.00 | 4.6 | Se107 43%, F67 12%, F70 6% |

VASP's potentials at the atoms were these, in eV.

```
       1 -83.2162       2 -83.4143       3 -84.0160       4 -83.4776       5 -85.1046
       6 -83.7327       7 -85.1794       8 -83.3318       9 -82.1400      10 -85.0345
      11 -83.4419      12 -84.0885      13 -83.2965      14 -83.8743      15 -84.4758
      16 -85.1043      17 -84.8646      18 -82.1757      19 -84.8060      20 -83.6229
      21 -84.0040      22 -83.5217      23 -83.7882      24 -83.9061      25 -82.8160
      26 -83.6128      27 -83.3875      28 -84.2929      29 -82.8524      30 -84.4412
      31 -83.1176      32 -83.6911      33 -83.9117      34 -83.7123      35 -84.7526
      36 -83.8850      37 -85.1166      38 -83.5083      39 -85.2461      40 -84.9722
      41 -83.5674      42 -84.2544      43 -81.5626      44 -83.9315      45 -84.2169
      46 -83.8234      47 -84.8063      48 -82.3109      49 -84.8282      50 -84.3963
      51 -83.7822      52 -83.9508      53 -83.8995      54 -84.0209      55 -82.9500
      56 -83.5637      57 -83.1337      58 -84.3635      59 -83.5076      60 -84.1038
      61 -83.2621      62 -83.5948      63 -84.1000      64 -83.7127      65 -84.8663
      66 -83.8967      67 -85.2497      68 -83.5263      69 -85.1773      70 -85.1212
      71 -83.6299      72 -84.4806      73 -83.3656      74 -83.9236      75 -84.2511
      76 -85.1422      77 -84.9478      78 -82.3317      79 -84.9522      80 -84.3639
      81 -83.9647      82 -83.9660      83 -84.0145      84 -83.9550      85 -83.0656
      86 -83.7305      87 -83.4614      88 -84.3468      89 -83.5233      90 -84.8674
      91 -82.3334      92 -92.6226      93 -92.9249      94 -93.4042      95 -92.9085
      96 -92.9156      97 -93.0515      98 -92.9354      99 -93.0397     100 -93.0305
     101 -66.6679     102 -66.4169     103 -65.1331     104 -66.6048     105 -66.3575
     106 -66.7516     107 -66.7454     108 -66.5108     109 -66.7451     110 -43.0189
     111 -43.4923     112 -43.4729     113 -43.5068     114 -43.4877     115 -43.5972
```

The point-charge model gives +0.365 eV for the images. Beyond 5.28 Å the 75 far atoms' potentials differ from the model's by −0.044 V, with a scatter of 0.068 V. So E_corr = 0.365 − (−1)(−0.044) = +0.321 eV.

E_defect − E_perfect = −923.9896 − (−919.8946) = −4.095 eV.

With the second sampling of k the same atoms gave this.

```
   1 F= -.92407625E+03 E0= -.92407625E+03  d E =-.277725E-64
```

There the difference is −924.0762 − (−919.9817) = −4.095 eV. The error bar is √(0.000² + 0.068² + 0.003²), which is rounded to 0.07 eV.

Against the pure elements, with E_F = 0, E_f = −4.095 + (0.321) − (−2.857) + (−1)(−3.197) = 2.28 ± 0.07 eV. It becomes 2.28 − (−1.55) = 3.83 eV when F-rich and 2.28 − (−2.19) = 4.47 eV when F-poor.

##### Its transition levels

Its lowest states cross where E_F = (−0.19 − (−2.40))/1 = 2.21 eV, from +1 to 0 and E_F = (2.28 − (−0.19))/1 = 2.47 eV, from 0 to −1.

### Self-trapping

A carrier can trap itself in the perfect crystal, if the ions' relaxation pays for its confinement. To test that, it's added to the perfect supercell and started on one ion of the kind that makes up its band's edge, which needn't be the best site.

#### An added hole

VASP printed this energy after each step of the relaxation, in eV, and then these last iterations.

```
   1 F= -.91657914E+03 E0= -.91657454E+03  d E =-.921358E-02  mag=     1.0000
   1 F= -.91722313E+03 E0= -.91721636E+03  d E =-.917223E+03  mag=     1.0000
   2 F= -.91719171E+03 E0= -.91718592E+03  d E =-.917192E+03  mag=     1.0000
   3 F= -.91733840E+03 E0= -.91733156E+03  d E =-.917338E+03  mag=     1.0000
   4 F= -.91745449E+03 E0= -.91744781E+03  d E =-.917454E+03  mag=     1.0000
   5 F= -.91744269E+03 E0= -.91743673E+03  d E =-.917443E+03  mag=     1.0000
   6 F= -.91747488E+03 E0= -.91746874E+03  d E =-.917475E+03  mag=     1.0000
   7 F= -.91747874E+03 E0= -.91747214E+03  d E =-.917479E+03  mag=     1.0000
   8 F= -.91749087E+03 E0= -.91748440E+03  d E =-.917491E+03  mag=     1.0000
   9 F= -.91748519E+03 E0= -.91747889E+03  d E =-.917485E+03  mag=     1.0000
  10 F= -.91743244E+03 E0= -.91742668E+03  d E =-.917432E+03  mag=     1.0000
  11 F= -.91748881E+03 E0= -.91748268E+03  d E =-.917489E+03  mag=     1.0000
  12 F= -.91748338E+03 E0= -.91747742E+03  d E =-.917483E+03  mag=     1.0000
  13 F= -.91723905E+03 E0= -.91723596E+03  d E =-.917239E+03  mag=     1.0000
  14 F= -.91749162E+03 E0= -.91748632E+03  d E =-.917492E+03  mag=     1.0000
  15 F= -.91749497E+03 E0= -.91749085E+03  d E =-.917495E+03  mag=     1.0000
   1 F= -.91750413E+03 E0= -.91749988E+03  d E =-.850868E-02  mag=     1.0000
   1 F= -.91740254E+03 E0= -.91740254E+03  d E =-.444151E-37  mag=     1.0000
   1 F= -.91651791E+03 E0= -.91651791E+03  d E =-.846507E-29  mag=     1.0000
   1 F= -.91756054E+03 E0= -.91756054E+03  d E =-.930103E-39  mag=     1.0000
   1 F= -.91756054E+03 E0= -.91756054E+03  d E =-.613191E-14  mag=     1.0000
   1 F= -.91740809E+03 E0= -.91740809E+03  d E =-.917408E+03  mag=     1.0000
   2 F= -.91767664E+03 E0= -.91767664E+03  d E =-.917677E+03  mag=     1.0000
   3 F= -.91769885E+03 E0= -.91769885E+03  d E =-.917699E+03  mag=     1.0000
   4 F= -.91773424E+03 E0= -.91773424E+03  d E =-.917734E+03  mag=     1.0000
   5 F= -.91773719E+03 E0= -.91773719E+03  d E =-.917737E+03  mag=     1.0000
   6 F= -.91776633E+03 E0= -.91776633E+03  d E =-.917766E+03  mag=     1.0000
   7 F= -.91776813E+03 E0= -.91776813E+03  d E =-.917768E+03  mag=     1.0000
   8 F= -.91778962E+03 E0= -.91778962E+03  d E =-.917790E+03  mag=     1.0000
   9 F= -.91780181E+03 E0= -.91780181E+03  d E =-.917802E+03  mag=     1.0000
  10 F= -.91782119E+03 E0= -.91782119E+03  d E =-.917821E+03  mag=     1.0000
  11 F= -.91783097E+03 E0= -.91783097E+03  d E =-.917831E+03  mag=     1.0000
  12 F= -.91783980E+03 E0= -.91783980E+03  d E =-.917840E+03  mag=     1.0000
  13 F= -.91783996E+03 E0= -.91783996E+03  d E =-.917840E+03  mag=     1.0000
  14 F= -.91784652E+03 E0= -.91784652E+03  d E =-.917847E+03  mag=     1.0000
  15 F= -.91784609E+03 E0= -.91784609E+03  d E =-.917846E+03  mag=     1.0000
  16 F= -.91785108E+03 E0= -.91785108E+03  d E =-.917851E+03  mag=     1.0000
  17 F= -.91785171E+03 E0= -.91785171E+03  d E =-.917852E+03  mag=     1.0000
  18 F= -.91785218E+03 E0= -.91785218E+03  d E =-.917852E+03  mag=     1.0000
  19 F= -.91785002E+03 E0= -.91785002E+03  d E =-.917850E+03  mag=     1.0000
  20 F= -.91785461E+03 E0= -.91785461E+03  d E =-.917855E+03  mag=     1.0000
  21 F= -.91785353E+03 E0= -.91785353E+03  d E =-.917854E+03  mag=     1.0000
  22 F= -.91785588E+03 E0= -.91785588E+03  d E =-.917856E+03  mag=     1.0000
   1 F= -.91785594E+03 E0= -.91785594E+03  d E =-.242736E-13  mag=     1.0000

       N       E                     dE             d eps       ncg     rms          rms(c)
DAV:   1    -0.917855934109E+03   -0.91786E+03   -0.65722E-04  1275   0.477E-02    0.175E-02
DAV:   2    -0.917855943741E+03   -0.96319E-05   -0.63403E-05   900   0.128E-02    0.170E-02
DAV:   3    -0.917855943247E+03    0.49404E-06   -0.27114E-05   900   0.750E-03    0.167E-02
DAV:   4    -0.917855941996E+03    0.12510E-05   -0.14331E-05   900   0.588E-03
   1 F= -.91785594E+03 E0= -.91785594E+03  d E =-.242736E-13  mag=     1.0000

  free  energy   TOTEN  =      -917.85594200 eV
  energy  without entropy=     -917.85594200  energy(sigma->0) =     -917.85594200
```

It started from the perfect crystal's positions, with the bonds round one or two ions bent to hold the extra charge, slightly shaken. In 44 steps F fell by 1.28 eV, E0 ended at −917.8559 eV, and the largest force ended at 0.085 eV/Å. The cell's moment is 1.00 μB. The last 24 of those steps, a run of their own, and the second sampling of k took 26 min of wall time on 60 CPU cores.

Its atoms are F 1 to 90, Si 91 to 99, Se 100 to 108 and Y 109 to 114. These are the relaxed atoms nearest to the carrier, which is placed at the centre of the change in the moments, and any others that moved far or hold much spin, with the moments that VASP found in their spheres.

| Atom | From the carrier (Å) | Offset x, y, z (Å) | Moved (Å) | Moment (μB) |
|---|---|---|---|---|
| Se101 | 0.21 | −0.12 −0.02 −0.17 | 0.17 | 0.23 |
| F27 | 1.77 | 1.58 0.78 0.12 | 0.71 | 0.15 |
| F3 | 1.78 | 0.70 −1.44 −0.78 | 0.26 | 0.16 |
| F1 | 1.82 | −0.95 1.47 0.52 | 0.54 | 0.16 |
| F19 | 1.85 | −0.05 0.78 −1.68 | 0.39 | 0.01 |
| F17 | 1.91 | −1.66 −0.68 −0.66 | 0.20 | 0.09 |
| F25 | 2.26 | −1.08 −0.74 1.84 | 0.25 | 0.10 |
| F4 | 2.92 | 1.03 1.08 2.51 | 0.11 | 0.00 |
| F24 | 3.16 | 2.19 −1.37 1.82 | 0.08 | 0.00 |
| F2 | 3.37 | 0.32 −2.91 1.68 | 0.06 | 0.00 |
| F10 | 3.73 | 2.57 1.49 −2.27 | 0.26 | 0.00 |
| F87 | 3.77 | −3.62 1.00 0.31 | 0.26 | 0.00 |
| Y110 | 3.82 | −2.88 0.55 2.44 | 0.03 | 0.00 |
| F7 | 3.84 | 1.47 3.39 −1.07 | 0.41 | 0.00 |
| F31 | 4.47 | 4.30 1.01 0.65 | 0.53 | 0.00 |
| F47 | 4.72 | 4.54 −1.20 −0.53 | 0.33 | 0.00 |
| F28 | 5.60 | 3.77 3.59 −2.08 | 0.47 | 0.00 |

VASP's levels round the last filled one were these, in eV.

```
 spin component 1
 k-point     1 :       0.2300   -0.2300    0.2080
  band No.  band energies     occupation
    388      -2.8575      1.00000
    389      -2.8316      1.00000
    390      -2.7655      1.00000
    391      -2.5834      1.00000
    392      -2.4134      1.00000
    393      -2.1110      1.00000
    394       2.4067      0.00000
    395       3.1011      0.00000
    396       3.1620      0.00000
    397       3.1711      0.00000
    398       3.2006      0.00000
    399       3.2481      0.00000
 spin component 2
 k-point     1 :       0.2300   -0.2300    0.2080
  band No.  band energies     occupation
    387      -2.8756      1.00000
    388      -2.8556      1.00000
    389      -2.8306      1.00000
    390      -2.7648      1.00000
    391      -2.5824      1.00000
    392      -2.4132      1.00000
    393      -0.9479      0.00000
    394       2.4375      0.00000
    395       3.1047      0.00000
    396       3.1684      0.00000
    397       3.1776      0.00000
    398       3.2069      0.00000
```

The mean potential at the atoms differs from the perfect cell's so that +0.047 eV is added to each, and the perfect cell's highest filled level, −2.409 eV, is taken away. The shares are from VASP's projections on the atoms.

| Spin | Band | Level (eV) | Filling | Atoms spanned | Largest shares |
|---|---|---|---|---|---|
| up | 393 | 0.35 | 1.00 | 6.5 | Se101 25%, F25 14%, F27 14% |
| up | 394 | 4.86 | 0.00 | 2.4 | Se100 61%, F7 15%, F28 12% |
| down | 392 | 0.04 | 1.00 | 8 | F61 18%, F63 16%, F85 16% |
| down | 393 | 1.51 | 0.00 | 6 | Se101 28%, F3 16%, F1 16% |
| down | 394 | 4.89 | 0.00 | 2.5 | Se100 60%, F7 15%, F28 11% |

VASP's potentials at the atoms were these, in eV.

```
       1 -84.5512       2 -83.5793       3 -84.6395       4 -83.6854       5 -84.7909
       6 -83.8683       7 -85.7717       8 -83.4907       9 -85.0826      10 -85.4024
      11 -84.1318      12 -84.2408      13 -83.1897      14 -83.8974      15 -84.2328
      16 -84.9225      17 -84.6044      18 -82.5858      19 -85.0554      20 -84.2047
      21 -83.8804      22 -83.8831      23 -83.9078      24 -83.8478      25 -83.2802
      26 -83.6784      27 -84.3346      28 -85.6750      29 -83.4155      30 -84.6306
      31 -83.3065      32 -83.4602      33 -84.2727      34 -83.5024      35 -84.8120
      36 -83.8672      37 -85.0106      38 -83.3330      39 -84.9746      40 -84.8572
      41 -83.2572      42 -84.1650      43 -83.1161      44 -83.7314      45 -84.2326
      46 -84.9478      47 -84.9396      48 -82.3497      49 -84.9481      50 -84.1230
      51 -84.0299      52 -83.6916      53 -83.8132      54 -83.8292      55 -82.8745
      56 -83.5106      57 -83.1975      58 -84.0520      59 -83.2470      60 -84.5378
      61 -83.1175      62 -83.6511      63 -83.8072      64 -83.6572      65 -84.8024
      66 -83.7378      67 -85.1644      68 -83.5403      69 -85.0635      70 -84.9811
      71 -83.5106      72 -84.2148      73 -83.0067      74 -83.8830      75 -84.1949
      76 -84.8397      77 -84.7258      78 -82.1649      79 -84.6638      80 -84.1746
      81 -83.7634      82 -83.8381      83 -83.8766      84 -83.9577      85 -82.8249
      86 -83.5737      87 -83.2809      88 -84.3603      89 -83.3923      90 -84.5345
      91 -92.8387      92 -93.0908      93 -93.0829      94 -92.7140      95 -92.7995
      96 -93.1224      97 -92.8101      98 -92.8677      99 -93.0656     100 -67.3837
     101 -67.2125     102 -66.5563     103 -66.4416     104 -66.5261     105 -66.4627
     106 -66.6444     107 -66.2481     108 -66.5338     109 -43.5027     110 -43.6728
     111 -43.3174     112 -43.4894     113 -43.3149     114 -43.3860
```

The point-charge model gives +0.365 eV for the images. Beyond 5.28 Å the 71 far atoms' potentials differ from the model's by +0.079 V, with a scatter of 0.194 V. So E_corr = 0.365 − (+1)(0.079) = +0.286 eV.

E_defect − E_perfect = −917.8559 − (−919.8946) = 2.039 eV.

With the second sampling of k the same atoms gave this.

```
   1 F= -.91794265E+03 E0= -.91794265E+03  d E =-.102379E-52  mag=     1.0000
```

There the difference is −917.9426 − (−919.9817) = 2.039 eV. The error bar is √(0.000² + 0.194² + 0.001²), which is rounded to 0.20 eV.

Against a free hole at the band's edge its energy is 2.039 + 0.286 + (+1)(−3.197) = −0.87 ± 0.20 eV, or −0.09 eV with the edge of r²SCAN+rVV10. A negative value means that it traps itself.

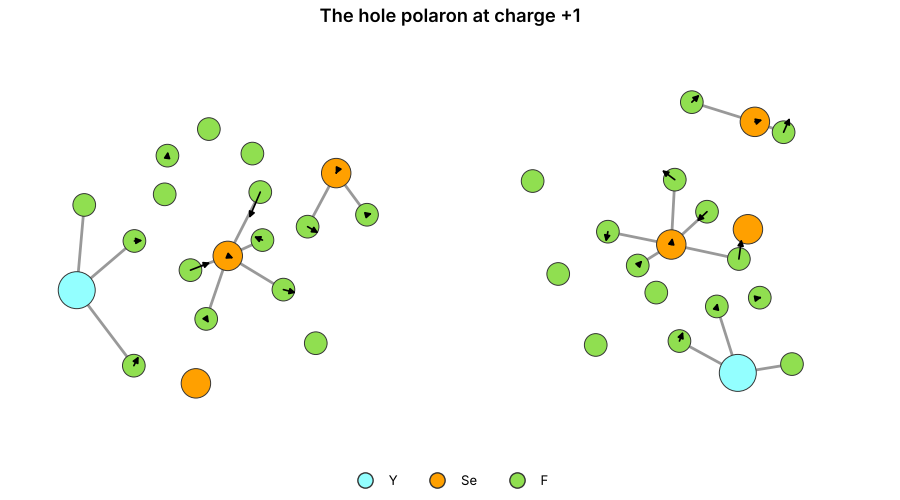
The relaxed atoms within 4.2 Å of the hole polaron at charge +1, in two views. An arrow starts at an atom's new place and shows the move that brought it there, at true scale, where that is over 0.1 Å.

#### An added electron

VASP printed this energy after each step of the relaxation, in eV, and then these last iterations.

```
   1 F= -.91647999E+03 E0= -.91647792E+03  d E =-.414059E-02  mag=     1.0000
   1 F= -.91650493E+03 E0= -.91650289E+03  d E =-.916505E+03  mag=     1.0000
   2 F= -.91707113E+03 E0= -.91707113E+03  d E =-.917071E+03  mag=     1.0000
   3 F= -.91665410E+03 E0= -.91665338E+03  d E =-.916654E+03  mag=     0.9999
   4 F= -.91726341E+03 E0= -.91726341E+03  d E =-.917263E+03  mag=     1.0000
   5 F= -.91726778E+03 E0= -.91726778E+03  d E =-.917268E+03  mag=     1.0000
   6 F= -.91734321E+03 E0= -.91734321E+03  d E =-.917343E+03  mag=     1.0000
   7 F= -.91733221E+03 E0= -.91733221E+03  d E =-.917332E+03  mag=     1.0000
   8 F= -.91737781E+03 E0= -.91737781E+03  d E =-.917378E+03  mag=     1.0000
   9 F= -.91737103E+03 E0= -.91737103E+03  d E =-.917371E+03  mag=     1.0000
  10 F= -.91740399E+03 E0= -.91740399E+03  d E =-.917404E+03  mag=     1.0000
  11 F= -.91741440E+03 E0= -.91741440E+03  d E =-.917414E+03  mag=     1.0000
  12 F= -.91744856E+03 E0= -.91744856E+03  d E =-.917449E+03  mag=     1.0000
  13 F= -.91752484E+03 E0= -.91752484E+03  d E =-.917525E+03  mag=     1.0000
  14 F= -.91749335E+03 E0= -.91749335E+03  d E =-.917493E+03  mag=     1.0000
  15 F= -.91755781E+03 E0= -.91755781E+03  d E =-.917558E+03  mag=     1.0000
  16 F= -.91761597E+03 E0= -.91761597E+03  d E =-.917616E+03  mag=     1.0000
  17 F= -.91767286E+03 E0= -.91767286E+03  d E =-.917673E+03  mag=     1.0000
  18 F= -.91779645E+03 E0= -.91779645E+03  d E =-.917796E+03  mag=     1.0000
  19 F= -.91779955E+03 E0= -.91779955E+03  d E =-.917800E+03  mag=     1.0000
  20 F= -.91788579E+03 E0= -.91788579E+03  d E =-.917886E+03  mag=     1.0000
  21 F= -.91790113E+03 E0= -.91790113E+03  d E =-.917901E+03  mag=     1.0000
  22 F= -.91795055E+03 E0= -.91795055E+03  d E =-.917951E+03  mag=     1.0000
  23 F= -.91795252E+03 E0= -.91795252E+03  d E =-.917953E+03  mag=     1.0000
  24 F= -.91797892E+03 E0= -.91797892E+03  d E =-.917979E+03  mag=     1.0000
  25 F= -.91798035E+03 E0= -.91798035E+03  d E =-.917980E+03  mag=     1.0000
  26 F= -.91799406E+03 E0= -.91799406E+03  d E =-.917994E+03  mag=     1.0000
  27 F= -.91798950E+03 E0= -.91798950E+03  d E =-.917989E+03  mag=     1.0000
  28 F= -.91800833E+03 E0= -.91800833E+03  d E =-.918008E+03  mag=     1.0000
  29 F= -.91800569E+03 E0= -.91800569E+03  d E =-.918006E+03  mag=     1.0000
  30 F= -.91802037E+03 E0= -.91802037E+03  d E =-.918020E+03  mag=     1.0000
  31 F= -.91802135E+03 E0= -.91802135E+03  d E =-.918021E+03  mag=     1.0000
  32 F= -.91802771E+03 E0= -.91802771E+03  d E =-.918028E+03  mag=     1.0000
  33 F= -.91803191E+03 E0= -.91803191E+03  d E =-.918032E+03  mag=     1.0000
  34 F= -.91803904E+03 E0= -.91803904E+03  d E =-.918039E+03  mag=     1.0000
  35 F= -.91804399E+03 E0= -.91804399E+03  d E =-.918044E+03  mag=     1.0000
  36 F= -.91804706E+03 E0= -.91804706E+03  d E =-.918047E+03  mag=     1.0000
  37 F= -.91804987E+03 E0= -.91804987E+03  d E =-.918050E+03  mag=     1.0000
  38 F= -.91805430E+03 E0= -.91805430E+03  d E =-.918054E+03  mag=     1.0000
  39 F= -.91805791E+03 E0= -.91805791E+03  d E =-.918058E+03  mag=     1.0000
  40 F= -.91806450E+03 E0= -.91806450E+03  d E =-.918065E+03  mag=     1.0000
  41 F= -.91806710E+03 E0= -.91806710E+03  d E =-.918067E+03  mag=     1.0000
  42 F= -.91807032E+03 E0= -.91807032E+03  d E =-.918070E+03  mag=     1.0000
  43 F= -.91807289E+03 E0= -.91807289E+03  d E =-.918073E+03  mag=     1.0000
  44 F= -.91807561E+03 E0= -.91807561E+03  d E =-.918076E+03  mag=     1.0000
  45 F= -.91807782E+03 E0= -.91807782E+03  d E =-.918078E+03  mag=     1.0000
   1 F= -.91807844E+03 E0= -.91807844E+03  d E =-.848736E-13  mag=     1.0000

       N       E                     dE             d eps       ncg     rms          rms(c)
DAV:   1    -0.918078421739E+03   -0.91808E+03   -0.70477E-04  1350   0.407E-02    0.145E-02
DAV:   2    -0.918078432447E+03   -0.10708E-04   -0.43568E-05   930   0.107E-02    0.152E-02
DAV:   3    -0.918078439200E+03   -0.67534E-05   -0.14704E-05   930   0.551E-03    0.165E-02
DAV:   4    -0.918078441357E+03   -0.21568E-05   -0.89972E-06   930   0.771E-03
   1 F= -.91807844E+03 E0= -.91807844E+03  d E =-.848736E-13  mag=     1.0000

  free  energy   TOTEN  =      -918.07844136 eV
  energy  without entropy=     -918.07844136  energy(sigma->0) =     -918.07844136
```

It started from the perfect crystal's positions, with the bonds round one or two ions bent to hold the extra charge, slightly shaken. In 47 steps F fell by 1.60 eV, E0 ended at −918.0784 eV, and the largest force ended at 0.092 eV/Å. The cell's moment is 1.00 μB. The relaxation and the second sampling of k took 63 min of wall time on 60 CPU cores.

Its atoms are F 1 to 90, Si 91 to 99, Se 100 to 108 and Y 109 to 114. These are the relaxed atoms nearest to the carrier, which is placed at the centre of the change in the moments, and any others that moved far or hold much spin, with the moments that VASP found in their spheres.

| Atom | From the carrier (Å) | Offset x, y, z (Å) | Moved (Å) | Moment (μB) |
|---|---|---|---|---|
| Se100 | 0.04 | 0.00 −0.02 0.03 | 1.08 | 0.49 |
| F7 | 1.72 | −1.07 1.13 −0.74 | 2.23 | 0.05 |
| F28 | 1.78 | 1.21 1.30 0.01 | 1.59 | 0.10 |
| F10 | 1.86 | −1.09 −1.30 −0.77 | 0.48 | 0.09 |
| F11 | 2.71 | −0.04 1.43 2.31 | 0.10 | 0.01 |
| F31 | 3.10 | 1.10 −1.56 2.44 | 0.22 | 0.00 |
| F49 | 3.10 | 2.42 −1.90 0.36 | 0.13 | 0.00 |
| F45 | 3.20 | 0.98 −2.03 −2.27 | 0.10 | 0.00 |
| F30 | 3.23 | −0.67 −0.22 −3.15 | 0.20 | 0.00 |
| F27 | 3.32 | −1.48 −1.97 2.22 | 0.25 | 0.00 |
| F46 | 3.46 | 3.07 −0.04 −1.58 | 0.29 | 0.00 |
| F9 | 3.60 | 1.58 1.60 −2.82 | 0.17 | 0.00 |
| F19 | 3.64 | −3.37 −1.11 0.82 | 0.87 | 0.00 |
| Si96 | 3.70 | −0.15 −1.70 −3.28 | 0.08 | 0.00 |
| F16 | 3.96 | −3.67 0.27 −1.45 | 0.41 | 0.00 |
| F3 | 4.38 | −2.59 −3.48 0.54 | 0.72 | 0.00 |
| F80 | 4.45 | −3.25 2.66 −1.49 | 0.40 | 0.00 |
| Se101 | 4.61 | −3.42 −2.55 1.74 | 0.47 | 0.00 |
| F17 | 5.24 | 2.51 4.51 0.90 | 0.80 | 0.00 |

VASP's levels round the last filled one were these, in eV.

```
 spin component 1
 k-point     1 :       0.2300   -0.2300    0.2080
  band No.  band energies     occupation
    389      -2.5781      1.00000
    390      -2.5691      1.00000
    391      -2.5272      1.00000
    392      -2.3866      1.00000
    393      -1.9352      1.00000
    394      -0.1114      1.00000
    395       2.9014      0.00000
    396       2.9670      0.00000
    397       2.9764      0.00000
    398       3.0468      0.00000
    399       3.1400      0.00000
    400       3.1858      0.00000
 spin component 2
 k-point     1 :       0.2300   -0.2300    0.2080
  band No.  band energies     occupation
    388      -2.6460      1.00000
    389      -2.5720      1.00000
    390      -2.5291      1.00000
    391      -2.4452      1.00000
    392      -2.2415      1.00000
    393      -1.9300      1.00000
    394       1.7195      0.00000
    395       2.9083      0.00000
    396       2.9747      0.00000
    397       2.9981      0.00000
    398       3.0544      0.00000
    399       3.1402      0.00000
```

The mean potential at the atoms differs from the perfect cell's so that −0.041 eV is added to each, and the perfect cell's highest filled level, −2.409 eV, is taken away. The shares are from VASP's projections on the atoms.

| Spin | Band | Level (eV) | Filling | Atoms spanned | Largest shares |
|---|---|---|---|---|---|
| up | 393 | 0.43 | 1.00 | 6 | F27 25%, F1 23%, Se101 17% |
| up | 394 | 2.26 | 1.00 | 2.7 | Se100 57%, F28 16%, F10 14% |
| up | 395 | 5.27 | 0.00 | 5.5 | Se105 38%, Se108 13%, F39 10% |
| up | 396 | 5.33 | 0.00 | 6.8 | Se108 31%, Se105 17%, Se106 9% |
| up | 397 | 5.34 | 0.00 | 9.4 | Se103 22%, Se107 16%, Se106 13% |
| down | 392 | 0.13 | 1.00 | 5.7 | F10 28%, F28 24%, Se100 17% |
| down | 393 | 0.44 | 1.00 | 6 | F27 26%, F1 23%, Se101 17% |
| down | 394 | 4.09 | 0.00 | 2.2 | Se100 65%, F28 12%, F10 11% |
| down | 395 | 5.28 | 0.00 | 4.2 | Se105 45%, F39 12%, F76 6% |
| down | 396 | 5.34 | 0.00 | 9.1 | Se106 23%, Se107 14%, Se103 13% |
| down | 397 | 5.37 | 0.00 | 5.5 | Se108 38%, Se103 13%, F69 10% |

VASP's potentials at the atoms were these, in eV.

```
       1 -82.1483       2 -83.5653       3 -83.8993       4 -83.5976       5 -85.0589
       6 -83.6775       7 -84.3019       8 -83.3110       9 -85.2110      10 -82.8605
      11 -82.6021      12 -84.3174      13 -83.3217      14 -83.6189      15 -84.5474
      16 -85.1306      17 -83.7692      18 -82.1273      19 -84.5767      20 -84.3057
      21 -83.9457      22 -83.8025      23 -83.9000      24 -83.9089      25 -82.4523
      26 -83.4655      27 -82.4126      28 -83.0544      29 -83.4673      30 -84.5794
      31 -83.1137      32 -83.6852      33 -83.7779      34 -83.7276      35 -84.7096
      36 -83.8158      37 -85.1865      38 -83.5850      39 -85.3974      40 -85.0870
      41 -83.6154      42 -84.6705      43 -83.1657      44 -83.9930      45 -84.3519
      46 -85.0272      47 -84.7813      48 -82.2064      49 -84.7946      50 -84.5048
      51 -83.7312      52 -84.0143      53 -83.9603      54 -83.9600      55 -82.9645
      56 -83.6588      57 -83.4312      58 -84.2912      59 -83.6083      60 -85.0304
      61 -83.2453      62 -83.4609      63 -84.0898      64 -83.5539      65 -85.2058
      66 -83.8546      67 -85.0995      68 -83.3671      69 -85.2586      70 -85.0139
      71 -83.5084      72 -84.5845      73 -83.4518      74 -83.8061      75 -84.6643
      76 -85.2276      77 -84.9473      78 -82.3509      79 -84.9656      80 -84.3981
      81 -84.0360      82 -83.8604      83 -83.9336      84 -83.5810      85 -83.0031
      86 -83.6463      87 -83.4514      88 -84.2397      89 -83.4884      90 -84.9564
      91 -92.7776      92 -92.5845      93 -93.4532      94 -92.9431      95 -92.9802
      96 -93.1834      97 -92.8599      98 -92.9635      99 -93.5510     100 -64.6034
     101 -65.9133     102 -66.6644     103 -66.6896     104 -66.3012     105 -66.8792
     106 -66.6535     107 -66.5111     108 -66.7838     109 -43.2636     110 -43.2268
     111 -43.5119     112 -43.4002     113 -43.4401     114 -43.5855
```

The point-charge model gives +0.365 eV for the images. Beyond 5.28 Å the 78 far atoms' potentials differ from the model's by −0.057 V, with a scatter of 0.151 V. So E_corr = 0.365 − (−1)(−0.057) = +0.308 eV.

E_defect − E_perfect = −918.0784 − (−919.8946) = 1.816 eV.

With the second sampling of k the same atoms gave this.

```
   1 F= -.91816519E+03 E0= -.91816519E+03  d E =-.348823E-11  mag=     1.0000
```

There the difference is −918.1652 − (−919.9817) = 1.817 eV. The error bar is √(0.000² + 0.151² + 0.005²), which is rounded to 0.15 eV.

Against a free electron at the band's edge its energy is 1.816 + 0.308 + (−1)(3.532) = −1.41 ± 0.15 eV, or −0.94 eV with the edge of r²SCAN+rVV10. A negative value means that it traps itself.

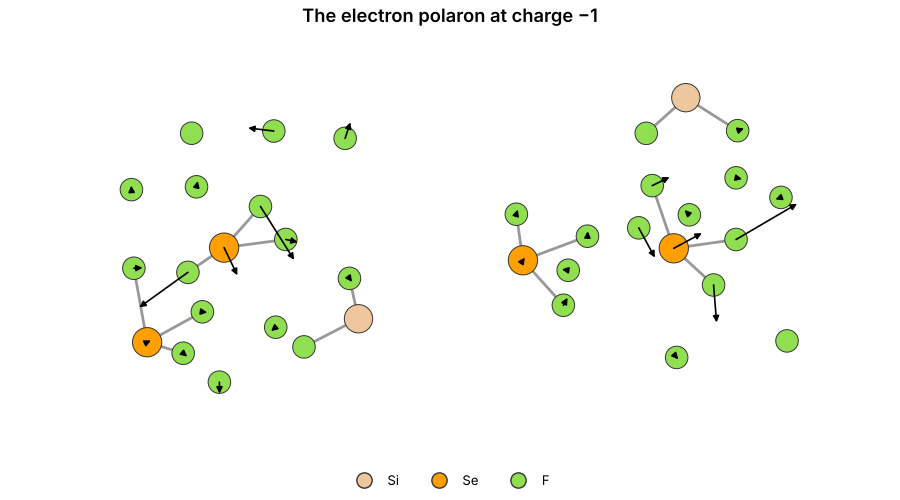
The relaxed atoms within 4.2 Å of the electron polaron at charge −1, in two views. An arrow starts at an atom's new place and shows the move that brought it there, at true scale, where that is over 0.1 Å.

### All the formation energies

| Defect | Charge | F-rich (eV) | F-poor (eV) | Error bar (eV) |
|---|---|---|---|---|
| Y vacancy | +1 | 0.58 | 2.51 | 0.35 |
| Y vacancy | 0 | 4.01 | 5.94 | 0.01 |
| Y vacancy | −1 | 5.69 | 7.62 | 0.36 |
| Y vacancy | −2 | 9.70 | 11.62 | 0.26 |
| Y vacancy | −3 | 13.09 | 15.02 | 0.62 |
| Y interstitial | +3 | −2.56 | −4.49 | 0.96 |
| Y interstitial | +2 | −0.15 | −2.08 | 0.27 |
| Y interstitial | +1 | 2.29 | 0.36 | 0.17 |
| Y-on-Si antisite | +1 | 0.60 | 1.24 | 0.22 |
| Y-on-Si antisite | 0 | 3.64 | 4.28 | 0.01 |
| Y-on-Si antisite | −1 | 5.58 | 6.22 | 0.18 |
| Y-on-Se antisite | +1 | 1.23 | 1.87 | 0.22 |
| Y-on-Se antisite | 0 | 4.09 | 4.74 | 0.01 |
| Y-on-Se antisite | −1 | 5.83 | 6.47 | 0.13 |
| Si vacancy | 0 | 6.62 | 9.19 | 0.01 |
| Si vacancy | −1 | 9.55 | 12.12 | 0.17 |
| Si vacancy | −2 | 12.94 | 15.51 | 0.32 |
| Si vacancy | −3 | 15.29 | 17.86 | 0.79 |
| Si interstitial | +4 | −3.38 | −5.95 | 1.74 |
| Si interstitial | +3 | −2.25 | −4.82 | 0.82 |
| Si interstitial | +2 | 0.20 | −2.37 | 0.54 |
| Si-on-Y antisite | +1 | −1.13 | −1.77 | 0.20 |
| Si-on-Y antisite | 0 | 3.12 | 2.48 | 0.01 |
| Si-on-Y antisite | −1 | 8.77 | 8.12 | 0.28 |
| Si-on-Se antisite | +2 | −2.32 | −2.32 | 0.69 |
| Si-on-Se antisite | 0 | 0.63 | 0.63 | 0.01 |
| Se vacancy | 0 | 3.69 | 6.26 | 0.01 |
| Se vacancy | −1 | 9.58 | 12.15 | 0.16 |
| Se vacancy | −2 | 9.06 | 11.63 | 0.64 |
| Se vacancy | −4 | 17.81 | 20.38 | 0.96 |
| Se interstitial | +4 | −5.38 | −7.95 | 1.38 |
| Se interstitial | +2 | −1.42 | −3.99 | 0.45 |
| Se-on-Y antisite | +1 | −1.53 | −2.17 | 0.20 |
| Se-on-Y antisite | 0 | 1.76 | 1.12 | 0.01 |
| Se-on-Y antisite | −1 | 6.31 | 5.67 | 0.16 |
| Se-on-Si antisite | +2 | −2.29 | −2.29 | 0.50 |
| Se-on-Si antisite | 0 | −0.01 | −0.01 | 0.01 |
| Se-on-Si antisite | −1 | 5.05 | 5.05 | 0.13 |
| Se-on-Si antisite | −2 | 10.13 | 10.13 | 0.53 |
| F vacancy | +1 | −2.20 | −2.84 | 0.10 |
| F vacancy | 0 | 1.91 | 1.27 | 0.04 |
| F vacancy | −1 | 6.06 | 5.42 | 0.11 |
| F interstitial | +1 | −0.85 | −0.21 | 0.19 |
| F interstitial | 0 | 1.36 | 2.00 | 0.01 |
| F interstitial | −1 | 3.83 | 4.47 | 0.07 |

These are for a Fermi level at the valence band's top, and each grows by its charge times the Fermi level.

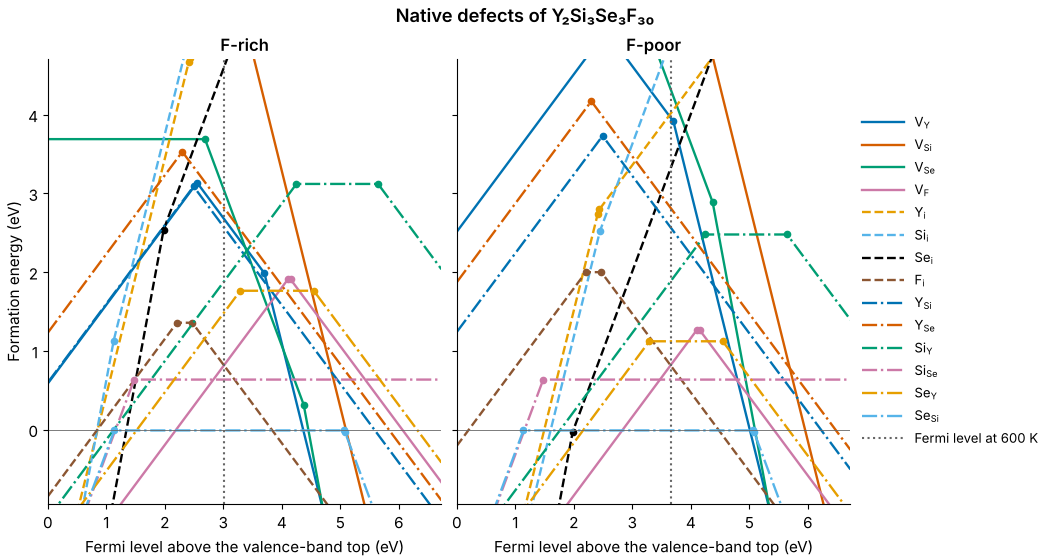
Each defect's formation energy against the Fermi level, in the lowest of the charge states that gave an energy, under F-rich and F-poor conditions. A line's slope is the charge, and a dot is a transition level. Vacancies (V) are solid, interstitials (i) dashed and antisites dash-dotted. The dotted line is the Fermi level at which the undoped crystal is neutral at 600 K. Lines above 4.7 eV or below −0.9 eV are cut off.

| Defect | Transition levels (eV above the valence band's top) |
|---|---|
| Y vacancy | (+1/−1) at 2.55 ± 0.25; (−1/−3) at 3.70 ± 0.36 (at −1 a hole is on a host Se 3.8 Å away) |
| Y interstitial | (+3/+2) at 2.41 ± 0.99; (+2/+1) at 2.44 ± 0.31 (at +2 the electron is on a host Se 3.6 Å away) |
| Y-on-Si antisite | (+1/−1) at 2.49 ± 0.14 (at +1 a hole is on a host Se 5.2 Å away) |
| Y-on-Se antisite | (+1/−1) at 2.30 ± 0.13 (at +1 a hole is on a host Se 4.6 Å away) |
| Si vacancy | (0/−3) at 2.89 ± 0.26 (no energy for charge −4) |
| Si interstitial | (+4/+3) at 1.13 ± 1.92; (+3/+2) at 2.45 ± 0.98 (at +3 the electron is on a host Se 4.3 Å away) (at +2 an electron is on a host Se 3.9 Å away) |
| Si-on-Y antisite | (+1/0) at 4.25 ± 0.20; (0/−1) at 5.65 ± 0.28 (at 0 the electron is on a host Se 4.6 Å away) (at −1 an electron is on a host Se 4.7 Å away) |
| Si-on-Se antisite | (+2/0) at 1.48 ± 0.34 (at +2 a hole is on a host Se 5.0 Å away) |
| Se vacancy | (0/−2) at 2.69 ± 0.32; (−2/−4) at 4.37 ± 0.58 (at −2 a hole is on a host Se 3.5 Å away) (no energy for charge −3) |
| Se interstitial | (+4/+2) at 1.98 ± 0.73 (no energy for charge +3) |
| Se-on-Y antisite | (+1/0) at 3.29 ± 0.20; (0/−1) at 4.55 ± 0.16 |
| Se-on-Si antisite | (+2/0) at 1.14 ± 0.25; (0/−1) at 5.06 ± 0.13; (−1/−2) at 5.08 ± 0.55 |
| F vacancy | (+1/0) at 4.10 ± 0.10; (0/−1) at 4.15 ± 0.12 |
| F interstitial | (+1/0) at 2.21 ± 0.19; (0/−1) at 2.47 ± 0.07 |

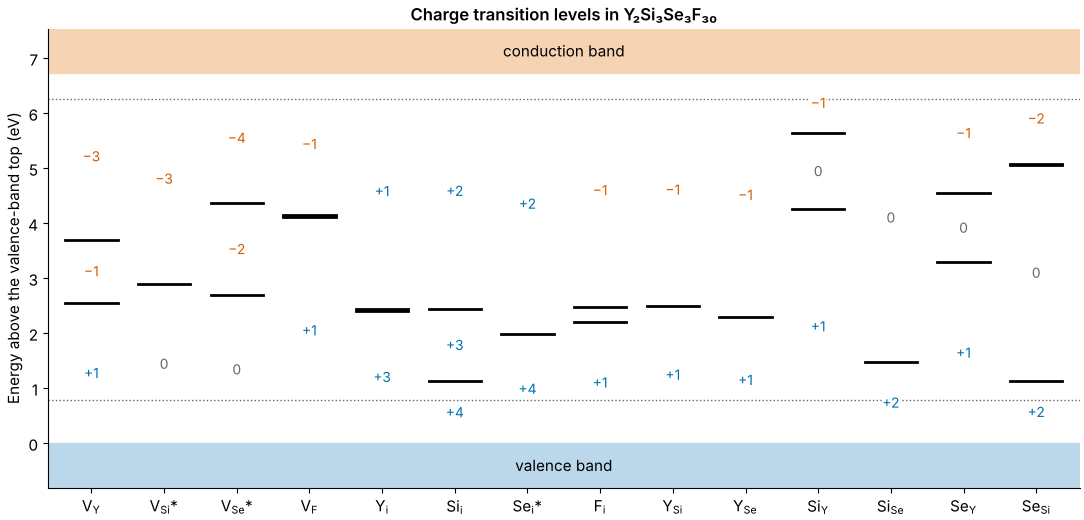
Each defect's transition levels in the gap, as black bars, with the charge that it takes for a Fermi level between them. Only some charges were tried, so a level can be missing, most of all for a dear defect. A defect without a bar keeps one of those charges across the gap, and a range too narrow for a label has none. A star marks one for which some charge gave no energy, so that its levels may be incomplete or misplaced. No error bars are drawn, though for 1 of these levels they exceed 1 eV. The band edges are HSE06's, and the dotted lines are those of r²SCAN+rVV10.

### Disorder that keeps the composition

A set of defects that changes neither the composition nor the charge has an energy that depends on no chemical potential or band edge. Its members are far apart, and take the cheapest of their calculated charges that cancel, one for each kind. Where a charge gave no energy, that can force unlikely ones, and the sum is only an upper bound. In its error bar their changes with k add with their signs.

| Set | Defects | Their E_f against the pure elements (eV) | Sum (eV) | For each defect (eV) |
|---|---|---|---|---|
| Si–Se exchange | Si-on-Se antisite at 0, Se-on-Si antisite at 0 | (−7.05) + (7.67) | 0.62 ± 0.01 | 0.31 |
| F Frenkel pair | F vacancy at +1, F interstitial at −1 | (−0.65) + (2.28) | 1.63 ± 0.12 | 0.82 |
| Y–Se exchange | Y-on-Se antisite at −1, Se-on-Y antisite at +1 | (−5.39) + (9.69) | 4.30 ± 0.24 | 2.15 |
| Y–Si exchange | Y-on-Si antisite at −1, Si-on-Y antisite at +1 | (2.05) + (2.40) | 4.45 ± 0.27 | 2.22 |
| Schottky set | 30 × F vacancy at 0, 3 × Se vacancy at 0, 3 × Si vacancy at 0, 2 × Y vacancy at 0 | 30 × (3.46) + 3 × (6.23) + 3 × (16.85) + 2 × (17.77), with 38 atoms returned to the crystal at −2.954 each | 96.20 ± 1.18 | 2.53 |
| Se Frenkel pair | Se vacancy at −2, Se interstitial at +2 | (11.61) + (−3.97) | 7.64 ± 0.79 | 3.82 |
| Y Frenkel pair | Y vacancy at −1, Y interstitial at +1 | (19.45) + (−11.47) | 7.98 ± 0.40 | 3.99 |
| Si Frenkel pair | Si vacancy at −3, Si interstitial at +3 | (25.52) + (−12.48) | 13.04 ± 1.14 | 6.52 |

### A larger supercell

The error bars leave out the supercell's size, so the leading defects were relaxed again in 190 atoms, a cell with edges of 13.81, 14.24 and 15.46 Å. Only the directions in which it grew are tested. Each started from the smaller cell's displacements, with the k-point (0.230, −0.272, −0.292).

The perfect supercell's runs took 18 min of wall time on 60 CPU cores. VASP's last iterations for it, and its energy in eV, were these.

```
       N       E                     dE             d eps       ncg     rms          rms(c)
DAV:   1    -0.153333442403E+04   -0.15333E+04   -0.35190E+00  1350   0.352E+00    0.144E+00
DAV:   2    -0.153329533958E+04    0.39084E-01   -0.18262E-01  1380   0.736E-01    0.877E-01
DAV:   3    -0.153327158930E+04    0.23750E-01   -0.39213E-02  1380   0.576E-01    0.282E-01
DAV:   4    -0.153327140220E+04    0.18710E-03   -0.27001E-02  1410   0.312E-01    0.186E-01
DAV:   5    -0.153327115551E+04    0.24669E-03   -0.41323E-03  1335   0.142E-01    0.747E-02
DAV:   6    -0.153327095867E+04    0.19684E-03   -0.49829E-04   720   0.527E-02
   1 F= -.15332710E+04 E0= -.15332710E+04  d E =-.479651E-29

  free  energy   TOTEN  =     -1533.27095867 eV
  energy  without entropy=    -1533.27095867  energy(sigma->0) =    -1533.27095867
```

It printed this electrostatic potential at each atom, as an electron's energy in eV. Its atoms are F 1 to 150, Si 151 to 165, Se 166 to 180 and Y 181 to 190.

```
       1 -83.0806       2 -83.5297       3 -83.9238       4 -83.5790       5 -84.9300
       6 -83.7705       7 -85.0825       8 -83.4006       9 -85.1692      10 -84.9603
      11 -83.4819      12 -84.3987      13 -83.2253      14 -83.8209      15 -84.4023
      16 -85.0218      17 -84.7792      18 -82.2129      19 -84.7898      20 -84.2961
      21 -83.8963      22 -83.8205      23 -83.8795      24 -83.8533      25 -82.8685
      26 -83.5766      27 -83.2717      28 -84.2128      29 -83.4040      30 -84.7474
      31 -83.0748      32 -83.5382      33 -83.9213      34 -83.5900      35 -84.9336
      36 -83.7777      37 -85.0846      38 -83.4075      39 -85.1738      40 -84.9657
      41 -83.4663      42 -84.4015      43 -83.2188      44 -83.8232      45 -84.4033
      46 -85.0256      47 -84.7720      48 -82.2247      49 -84.7794      50 -84.2910
      51 -83.8828      52 -83.8288      53 -83.8792      54 -83.8686      55 -82.8904
      56 -83.5885      57 -83.2711      58 -84.2157      59 -83.4039      60 -84.7511
      61 -83.0862      62 -83.5426      63 -83.9183      64 -83.5938      65 -84.9430
      66 -83.7808      67 -85.0981      68 -83.4092      69 -85.1843      70 -84.9523
      71 -83.4601      72 -84.3895      73 -83.2185      74 -83.8211      75 -84.4059
      76 -85.0135      77 -84.7677      78 -82.2201      79 -84.7919      80 -84.3060
      81 -83.8968      82 -83.8331      83 -83.8875      84 -83.8740      85 -82.8635
      86 -83.5738      87 -83.2887      88 -84.2327      89 -83.4187      90 -84.7379
      91 -83.0893      92 -83.5375      93 -83.9252      94 -83.5771      95 -84.9357
      96 -83.7814      97 -85.0879      98 -83.3937      99 -85.1702     100 -84.9542
     101 -83.4666     102 -84.3901     103 -83.2168     104 -83.8161     105 -84.4052
     106 -85.0184     107 -84.7764     108 -82.2289     109 -84.7951     110 -84.2909
     111 -83.9034     112 -83.8264     113 -83.8828     114 -83.8635     115 -82.8804
     116 -83.5751     117 -83.2723     118 -84.2182     119 -83.4134     120 -84.7373
     121 -83.0908     122 -83.5396     123 -83.9259     124 -83.5773     125 -84.9286
     126 -83.7770     127 -85.0959     128 -83.3934     129 -85.1738     130 -84.9615
     131 -83.4720     132 -84.3842     133 -83.2093     134 -83.8074     135 -84.3908
     136 -85.0180     137 -84.7852     138 -82.2296     139 -84.8063     140 -84.2846
     141 -83.8923     142 -83.8194     143 -83.8716     144 -83.8658     145 -82.8714
     146 -83.5661     147 -83.2857     148 -84.2222     149 -83.3946     150 -84.7440
     151 -92.8022     152 -92.8927     153 -93.2695     154 -92.8083     155 -92.8989
     156 -93.2689     157 -92.8137     158 -92.8931     159 -93.2778     160 -92.8066
     161 -92.8897     162 -93.2783     163 -92.7973     164 -92.8800     165 -93.2648
     166 -66.5690     167 -66.3307     168 -66.6475     169 -66.5729     170 -66.3239
     171 -66.6450     172 -66.5843     173 -66.3291     174 -66.6567     175 -66.5746
     176 -66.3310     177 -66.6491     178 -66.5801     179 -66.3378     180 -66.6428
     181 -43.3649     182 -43.4669     183 -43.3715     184 -43.4687     185 -43.3704
     186 -43.4673     187 -43.3760     188 -43.4783     189 -43.3722     190 -43.4769
```

#### The Si-on-Se antisite at 0

VASP's energies, step by step, were these.

```
   1 F= -.15340018E+04 E0= -.15340018E+04  d E =-.655262E-25
   1 F= -.15336027E+04 E0= -.15336027E+04  d E =-.153360E+04
   2 F= -.15346185E+04 E0= -.15346185E+04  d E =-.153462E+04
   3 F= -.15345632E+04 E0= -.15345632E+04  d E =-.153456E+04
   4 F= -.15348010E+04 E0= -.15348010E+04  d E =-.153480E+04
   5 F= -.15347497E+04 E0= -.15347497E+04  d E =-.153475E+04
   6 F= -.15348479E+04 E0= -.15348479E+04  d E =-.153485E+04
   7 F= -.15348361E+04 E0= -.15348361E+04  d E =-.153484E+04
   8 F= -.15348580E+04 E0= -.15348580E+04  d E =-.153486E+04
   9 F= -.15348546E+04 E0= -.15348546E+04  d E =-.153485E+04
  10 F= -.15348606E+04 E0= -.15348606E+04  d E =-.153486E+04
  11 F= -.15348598E+04 E0= -.15348598E+04  d E =-.153486E+04
  12 F= -.15348626E+04 E0= -.15348626E+04  d E =-.153486E+04
  13 F= -.15348610E+04 E0= -.15348610E+04  d E =-.153486E+04
  14 F= -.15348632E+04 E0= -.15348632E+04  d E =-.153486E+04
  15 F= -.15348614E+04 E0= -.15348614E+04  d E =-.153486E+04
   1 F= -.15348635E+04 E0= -.15348635E+04  d E =-.717660E-14

  free  energy   TOTEN  =     -1534.86347120 eV
  energy  without entropy=    -1534.86347120  energy(sigma->0) =    -1534.86347120
```

The difference from the perfect cell is −1534.8635 − (−1533.2710) = −1.593 eV. So the formation energy changes by (−1.593) − (−1.594) = 0.00 eV. The relaxation took 34 min of wall time on 60 CPU cores.

#### The Se-on-Si antisite at 0

VASP's energies, step by step, were these.

```
   1 F= -.15304973E+04 E0= -.15304973E+04  d E =-.328524E-17
   1 F= -.15295456E+04 E0= -.15295456E+04  d E =-.152955E+04
   2 F= -.15309093E+04 E0= -.15309093E+04  d E =-.153091E+04
   3 F= -.15308898E+04 E0= -.15308898E+04  d E =-.153089E+04
   4 F= -.15310034E+04 E0= -.15310034E+04  d E =-.153100E+04
   5 F= -.15309893E+04 E0= -.15309893E+04  d E =-.153099E+04
   6 F= -.15310320E+04 E0= -.15310320E+04  d E =-.153103E+04
   7 F= -.15310232E+04 E0= -.15310232E+04  d E =-.153102E+04
   8 F= -.15310393E+04 E0= -.15310393E+04  d E =-.153104E+04
   9 F= -.15310360E+04 E0= -.15310360E+04  d E =-.153104E+04
  10 F= -.15310415E+04 E0= -.15310415E+04  d E =-.153104E+04
  11 F= -.15310415E+04 E0= -.15310415E+04  d E =-.153104E+04
  12 F= -.15310435E+04 E0= -.15310435E+04  d E =-.153104E+04
  13 F= -.15310419E+04 E0= -.15310419E+04  d E =-.153104E+04
  14 F= -.15310443E+04 E0= -.15310443E+04  d E =-.153104E+04
   1 F= -.15310439E+04 E0= -.15310439E+04  d E =-.786950E-13

  free  energy   TOTEN  =     -1531.04392176 eV
  energy  without entropy=    -1531.04392176  energy(sigma->0) =    -1531.04392176
```

The difference from the perfect cell is −1531.0439 − (−1533.2710) = 2.227 eV. So the formation energy changes by (2.227) − (2.217) = +0.01 eV. The relaxation took 40 min of wall time on 60 CPU cores.

The tables and diagrams keep the smaller cell's energies, so that all the defects are treated alike.

### Equilibrium

A charge state's concentration is its sites per cm³ times exp(−E_f/kT), held below the number of sites, which a defect's charges share, and the Fermi level is where all charges cancel. Different defects don't compete for a site. Only the chosen site and its equivalents are counted. The entropy of vibrations and of spins is left out, as are clusters of defects. Free carriers follow Boltzmann's statistics in one parabolic valley, whose mass comes from the curvatures along x, y and z at the band's very edge. Those are taken from the calculation that relaxed the crystal. In a band this undercounts the states, and so the carriers, if there are several valleys, other bands near the edge, or a heavy direction between the axes. For holes the inverse masses along x, y and z are 0.010, 0.031 and 0.031, of which any under 0.02 in size counts as that, so the mass is (1² × 50.00 × 32.26 × 32.26)^(1/3) = 37.33, where the first factor is the edge's degeneracy. For electrons the inverse masses along x, y and z are 0.126, 0.031 and 0.042, so the mass is (1² × 7.94 × 32.26 × 23.81)^(1/3) = 18.27, where the first factor is the edge's degeneracy. A band then offers 2(2πmkT/h²)^(3/2) states, which at 600 K is 1.6×10²² cm⁻³ for holes and 5.5×10²¹ cm⁻³ for electrons. Self-trapped carriers count towards the neutrality too, with one site on each ion of the kind that holds them. The temperatures are chosen to show the trend, and aren't a recipe for growth. The crystal may not survive the higher ones.

#### F-rich

|  | 450 K | 600 K | 750 K | 900 K | E_f at 600 K (eV) |
|---|---|---|---|---|---|
| Fermi level (eV) | 3.01 | 3.01 | 3.01 | 3.01 |  |
| Se-on-Si antisite at 0 (cm⁻³) | 1.1×10²¹ | 1.0×10²¹ | 1.0×10²¹ | 1.0×10²¹ | −0.01 |
| Si-on-Se antisite at 0 (cm⁻³) | 1.5×10¹⁴ | 8.7×10¹⁵ | 1.0×10¹⁷ | 5.2×10¹⁷ | 0.63 |
| F interstitial at −1 (cm⁻³) | 1.4×10¹² | 2.6×10¹⁴ | 6.2×10¹⁵ | 5.1×10¹⁶ | 0.82 |
| F vacancy at +1 (cm⁻³) | 1.4×10¹² | 2.6×10¹⁴ | 6.2×10¹⁵ | 5.1×10¹⁶ | 0.82 |
| F interstitial at 0 (cm⁻³) | 1.2×10⁶ | 7.5×10⁹ | 1.4×10¹² | 4.7×10¹³ | 1.36 |
| Se-on-Y antisite at +1 (cm⁻³) | 4.5×10⁴ | 6.4×10⁸ | 2.0×10¹¹ | 9.1×10¹² | 1.48 |
| Se-on-Y antisite at 0 (cm⁻³) | 3.3×10¹ | 2.9×10⁶ | 2.6×10⁹ | 2.5×10¹¹ | 1.76 |
| Si-on-Y antisite at +1 (cm⁻³) | 1.6×10⁰ | 2.9×10⁵ | 4.3×10⁸ | 5.4×10¹⁰ | 1.88 |
| F vacancy at 0 (cm⁻³) | under 1 | 1.7×10⁵ | 2.8×10⁸ | 3.8×10¹⁰ | 1.91 |
| Se-on-Si antisite at −1 (cm⁻³) | under 1 | 6.2×10³ | 1.7×10⁷ | 3.3×10⁹ | 2.04 |
| F interstitial at +1 (cm⁻³) | under 1 | 1.3×10³ | 5.5×10⁶ | 1.5×10⁹ | 2.16 |
| Y-on-Si antisite at −1 (cm⁻³) | under 1 | under 1 | 1.0×10⁴ | 7.7×10⁶ | 2.57 |
| Y vacancy at −1 (cm⁻³) | under 1 | under 1 | 1.9×10³ | 1.9×10⁶ | 2.68 |
| Free holes (cm⁻³) | under 1 | under 1 | 1.3×10² | 4.1×10⁵ |  |
| Free electrons (cm⁻³) | under 1 | under 1 | under 1 | 1.5×10¹ |  |
| Fermi level after cooling to 300 K (eV) | 2.83 | 2.74 | 2.69 | 2.65 |  |
| Free holes after cooling (cm⁻³) | under 1 | under 1 | under 1 | under 1 |  |
| Free electrons after cooling (cm⁻³) | under 1 | under 1 | under 1 | under 1 |  |
| Self-trapped holes (cm⁻³) | under 1 | 6.1×10³ | 2.4×10⁷ | 5.9×10⁹ |  |
| Self-trapped holes after cooling (cm⁻³) | under 1 | under 1 | under 1 | under 1 |  |
| Self-trapped electrons (cm⁻³) | under 1 | 2.2×10² | 1.7×10⁶ | 6.5×10⁸ |  |
| Self-trapped electrons after cooling (cm⁻³) | under 1 | under 1 | under 1 | under 1 |  |

The neutrality was solved again 300 times, with each formation and trapping energy drawn independently from its error bar. The middle 68% of those put the Fermi level at 600 K at 2.95 to 3.07 eV and the Se-on-Si antisite at 0 at 9.5×10²⁰ to 1.1×10²¹ cm⁻³, and after cooling gave under 1 free holes and under 1 free electrons per cm³.

When F-rich, the Se-on-Si antisite at 0 fills 56% of the sites equivalent to its own at 600 K, which is beyond the dilute limit, so the figures only show that such disorder is easy.

#### F-poor

|  | 450 K | 600 K | 750 K | 900 K | E_f at 600 K (eV) |
|---|---|---|---|---|---|
| Fermi level (eV) | 3.65 | 3.65 | 3.65 | 3.65 |  |
| Se-on-Si antisite at 0 (cm⁻³) | 1.1×10²¹ | 1.0×10²¹ | 1.0×10²¹ | 1.0×10²¹ | −0.01 |
| Si-on-Se antisite at 0 (cm⁻³) | 1.5×10¹⁴ | 8.8×10¹⁵ | 1.0×10¹⁷ | 5.2×10¹⁷ | 0.63 |
| F vacancy at +1 (cm⁻³) | 1.4×10¹² | 2.6×10¹⁴ | 6.2×10¹⁵ | 5.1×10¹⁶ | 0.82 |
| F interstitial at −1 (cm⁻³) | 1.4×10¹² | 2.6×10¹⁴ | 6.2×10¹⁵ | 5.1×10¹⁶ | 0.82 |
| Se-on-Y antisite at 0 (cm⁻³) | 5.2×10⁸ | 7.1×10¹¹ | 5.5×10¹³ | 9.8×10¹⁴ | 1.12 |
| F vacancy at 0 (cm⁻³) | 1.2×10⁷ | 4.3×10¹⁰ | 5.8×10¹² | 1.5×10¹⁴ | 1.27 |
| Se-on-Si antisite at −1 (cm⁻³) | 1.8×10⁵ | 1.5×10⁹ | 3.5×10¹¹ | 1.3×10¹³ | 1.40 |
| Se-on-Y antisite at +1 (cm⁻³) | 4.4×10⁴ | 6.3×10⁸ | 2.0×10¹¹ | 9.0×10¹² | 1.48 |
| F vacancy at −1 (cm⁻³) | 3.5×10¹ | 3.0×10⁶ | 2.7×10⁹ | 2.5×10¹¹ | 1.76 |
| Si-on-Y antisite at +1 (cm⁻³) | 1.6×10⁰ | 2.9×10⁵ | 4.2×10⁸ | 5.4×10¹⁰ | 1.88 |
| F interstitial at 0 (cm⁻³) | under 1 | 3.0×10⁴ | 6.8×10⁷ | 1.2×10¹⁰ | 2.00 |
| Se-on-Y antisite at −1 (cm⁻³) | under 1 | 2.3×10⁴ | 5.5×10⁷ | 9.9×10⁹ | 2.01 |
| Si-on-Y antisite at 0 (cm⁻³) | under 1 | 2.9×10⁰ | 4.2×10⁴ | 2.5×10⁷ | 2.48 |
| Y-on-Si antisite at −1 (cm⁻³) | under 1 | under 1 | 1.0×10⁴ | 7.7×10⁶ | 2.57 |
| Free holes (cm⁻³) | under 1 | under 1 | under 1 | 1.0×10² |  |
| Free electrons (cm⁻³) | under 1 | under 1 | 1.7×10¹ | 6.1×10⁴ |  |
| Fermi level after cooling to 300 K (eV) | 3.80 | 3.88 | 3.93 | 3.96 |  |
| Free holes after cooling (cm⁻³) | under 1 | under 1 | under 1 | under 1 |  |
| Free electrons after cooling (cm⁻³) | under 1 | under 1 | under 1 | under 1 |  |
| Self-trapped holes (cm⁻³) | under 1 | under 1 | 1.1×10³ | 1.5×10⁶ |  |
| Self-trapped holes after cooling (cm⁻³) | under 1 | under 1 | under 1 | under 1 |  |
| Self-trapped electrons (cm⁻³) | 1.2×10³ | 5.5×10⁷ | 3.5×10¹⁰ | 2.6×10¹² |  |
| Self-trapped electrons after cooling (cm⁻³) | under 1 | under 1 | under 1 | under 1 |  |

The neutrality was solved again 300 times, with each formation and trapping energy drawn independently from its error bar. The middle 68% of those put the Fermi level at 600 K at 3.60 to 3.71 eV and the Se-on-Si antisite at 0 at 9.4×10²⁰ to 1.1×10²¹ cm⁻³, and after cooling gave under 1 free holes and under 1 free electrons per cm³, with under 1 to 1.3×10⁰ self-trapped electrons.

When F-poor, the Se-on-Si antisite at 0 fills 55% of the sites equivalent to its own at 600 K, which is beyond the dilute limit, so the figures only show that such disorder is easy.

In cooling, each kind of defect keeps the number that it had when hot, and only its charge changes.

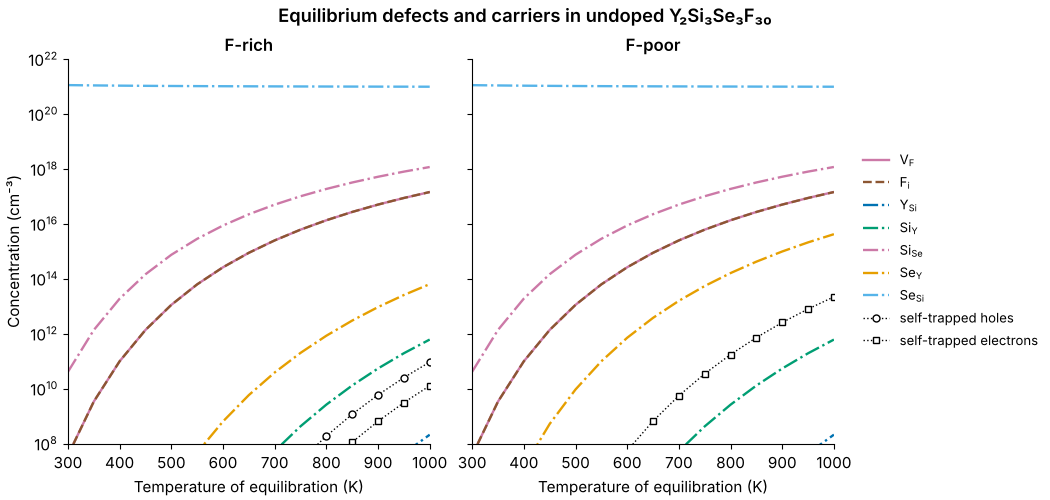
The concentrations of defects, summed over their charge states, and of carriers, if the crystal reaches equilibrium at each temperature. The formation energies and chemical potentials are those at 0 K. Two defects that compensate each other have nearly the same curve, so one can hide the other. What stays below the axis is left out.

### Limits on doping

Doping moves the Fermi level towards a band, which makes the defects of opposite sign cheaper, and it stops where one of them costs nothing. Each limit is taken at the point of the chemical potentials' region that favours it most, which a linear programme finds, and which can lie between corners. For p-type doping that is Δμ = −13.76 eV for Y, −10.23 eV for Si, −2.55 eV for Se and −1.55 eV for F. For n-type doping that is Δμ = −11.83 eV for Y, −7.66 eV for Si, 0.03 eV for Se and −2.19 eV for F. Even under the best conditions for p-type doping, the F vacancy at +1 costs nothing once the Fermi level falls to 2.20 eV, which is 2.20 eV short of the valence band. Even under the best conditions for n-type doping, the F interstitial at −1 costs nothing once the Fermi level rises to 4.47 eV, which is 2.26 eV short of the conduction band. This says nothing of whether a suitable dopant exists.

### Limits

The supercell has 114 atoms. In 190 atoms the energy changed by 0.00 eV for the Si-on-Se antisite at 0 and +0.01 eV for the Se-on-Si antisite at 0. Each kind was calculated on one site, from one start for each charge, except for the few that were started again, where the lowest corrected formation energy counts. Clusters and impurities are left out, so the commonest defect is only that among defects of single atoms. The crystal has covalent Se–F and Si–F bonds, so a defect of a whole bonded group, which wasn't tried, could be cheaper. The diagrams, the sets and the equilibrium lack the Si vacancy at −4, Se vacancy at −3 and Se interstitial at +3, for which no run reached a usable energy. Of the 45 states that count, 5 hadn't finished relaxing. In 15 of the others the energy had nearly stopped falling, but a force of over 0.1 eV/Å was left. The error bars cover the k-points, the charge correction and the unfinished relaxation, and leave out the cell's size, the functional and any lower minimum that no start found. The two functionals put the valence and conduction edges 0.78 and 0.47 eV apart. A level's distance from an edge depends on the functional by at least that much, and by more for any that gives a wider gap than HSE06. A level outside the semilocal gap is in the gap only by that shift, and may really be shallow. Charges beyond those listed weren't tried. Semilocal DFT tends to bind holes too weakly.

## Optical transitions of the defects in polymorph F2 of Y₂Si₃Se₃F₃₀

Light moves an electron faster than the atoms can follow. So a defect absorbs at its level's distance from a band plus the energy by which its new charge then relaxes, and emits at that distance less the relaxation of its old one. Each of those relaxation energies needs one charge calculated with the atoms where the other charge had left them.

The supercell of 114 atoms, the settings of VASP's r²SCAN+rVV10, the formation energy and the crystal's chemical potentials are those of the native point defects. There the perfect cell's energy was −919.8946 eV, and HSE06's band edges gave E_v = −3.197 eV and a gap of 6.73 eV.

In such a cell the atoms screen the old charge q′, and only the electrons screen the new one, q. A unit charge's images cost 0.8399 eV with the electronic permittivity (as DFT gave it for the dielectric response, with principal values of 2.01, 2.07 and 2.09) and 0.3650 eV with the static one, so the relaxed atoms hold a charge p = −q′(1 − 0.3650/0.8399). After Gake, Kumagai, Freysoldt and Oba, the correction is then the old charge's own, less 0.8399(q′ + p)², plus 0.8399(q + p)², less (q + p)C + (q − q′)C′. C is the constant by which the sudden change of potential at the far atoms differs from a point charge's, and C′ is the old charge's such constant, from its table. That point charge is put on the atom with the largest share of the orbital, if that is over a quarter, and otherwise on the defect. A transition's error bar has those two constants' scatter and the two states' change with k. Levels in the gap were taken with common defects first. The list needn't be complete, and some of its defects may be rare.

### The Se-on-Si antisite (0/−1)

Among the native defects, the two relaxed states gave these values.

| State | E_defect − E_perfect (eV) | Far atoms' constant (V) | E_corr (eV) | E_f against the pure elements, at E_F = 0 (eV) |
|---|---|---|---|---|
| Se-on-Si antisite at 0 | 2.217 | 0.000 | 0.000 | 7.67 |
| Se-on-Si antisite at −1 | 3.777 | −0.061 | 0.304 | 12.73 |

At charge 0, with the atoms of charge −1, VASP ended with these iterations and levels, in eV.

```
       N       E                     dE             d eps       ncg     rms          rms(c)
...
DAV:   7    -0.914415212389E+03    0.13439E+00   -0.17100E+00   930   0.969E-01    0.867E-01
DAV:   8    -0.914462313664E+03   -0.47101E-01   -0.54730E-02   870   0.558E-01    0.564E-01
DAV:   9    -0.914461728284E+03    0.58538E-03   -0.85959E-03   900   0.266E-01    0.555E-01
DAV:  10    -0.914458133399E+03    0.35949E-02   -0.17957E-02   975   0.253E-01    0.153E-01
DAV:  11    -0.914458216332E+03   -0.82933E-04   -0.24305E-03   885   0.176E-01    0.964E-02
DAV:  12    -0.914458114491E+03    0.10184E-03   -0.10289E-03   735   0.128E-01
   1 F= -.91445811E+03 E0= -.91445786E+03  d E =-.518566E-03

  free  energy   TOTEN  =      -914.45811449 eV
  energy  without entropy=     -914.45759593  energy(sigma->0) =     -914.45785521

 k-point     1 :       0.2300   -0.2300    0.2080
  band No.  band energies     occupation
    389      -2.6904      2.00000
    390      -2.6308      2.00000
    391      -2.4660      2.00000
    392      -2.3480      2.00000
    393      -2.2849      1.99999
    394      -2.2613      1.99400
    395      -2.1835      0.00601
    396       1.6545      0.00000
    397       3.0857      0.00000
    398       3.1249      0.00000
    399       3.1695      0.00000
    400       3.2103      0.00000
```

This single point took 1 min of wall time on 60 CPU cores. Its potentials at the atoms were these, and are compared with those of the old charge's relaxed cell. Its atoms are F 1 to 90, Si 91 to 98, Se 99 to 108 and Y 109 to 114.

```
       1 -83.1052       2 -83.3162       3 -83.8358       4 -83.4801       5 -84.8513
       6 -83.9671       7 -84.9373       8 -83.3512       9 -85.2189      10 -84.7808
      11 -83.2552      12 -84.2507      13 -83.4179      14 -83.6311      15 -86.7324
      16 -85.0004      17 -84.7302      18 -82.1535      19 -84.7818      20 -84.3205
      21 -84.0356      22 -83.7403      23 -83.9977      24 -83.7139      25 -82.7894
      26 -83.3679      27 -83.1451      28 -84.0906      29 -83.6030      30 -84.5230
      31 -82.9247      32 -83.5888      33 -83.8537      34 -83.3457      35 -84.8261
      36 -83.5979      37 -84.8860      38 -83.2635      39 -83.5516      40 -84.8050
      41 -83.2841      42 -84.1112      43 -83.0913      44 -83.6279      45 -84.2178
      46 -84.9006      47 -84.6322      48 -82.2122      49 -84.5774      50 -84.5525
      51 -83.6158      52 -83.8134      53 -83.5991      54 -83.9147      55 -82.8066
      56 -83.3961      57 -83.0826      58 -84.1145      59 -83.1607      60 -84.5572
      61 -82.8614      62 -83.2814      63 -83.7980      64 -83.6913      65 -84.6864
      66 -83.7775      67 -85.1781      68 -84.0069      69 -85.1793      70 -85.2082
      71 -83.5429      72 -85.8769      73 -82.9918      74 -84.0090      75 -84.2983
      76 -84.7289      77 -84.5627      78 -82.3668      79 -84.6787      80 -84.1120
      81 -83.7441      82 -83.8703      83 -84.1461      84 -83.7170      85 -82.5808
      86 -84.2486      87 -82.9318      88 -84.4584      89 -83.5529      90 -84.1259
      91 -92.8284      92 -92.6515      93 -92.6123      94 -92.6940      95 -93.1074
      96 -92.9705      97 -93.0505      98 -93.0649      99 -68.1295     100 -66.4142
     101 -66.2855     102 -66.6333     103 -66.4338     104 -66.1944     105 -66.4648
     106 -66.6358     107 -66.1655     108 -66.6252     109 -43.1945     110 -43.4922
     111 -43.2783     112 -43.2870     113 -43.4742     114 -43.2705
```

Here p = 0.565, and C = 0.094 V with a scatter of 0.192 V, so the correction is 0.304 − 0.8399 × (−0.435)² + 0.8399 × (0.565)² − (0.565)(0.094) − (+1)(−0.061) = +0.422 eV. Charge 0 then relaxes by (−914.4579 + (0.422)) − (−917.6781 + (0.000)) = 3.64 eV.

At charge −1, with the atoms of charge 0, VASP ended with these iterations and levels, in eV.

```
       N       E                     dE             d eps       ncg     rms          rms(c)
DAV:   1    -0.914643854157E+03   -0.91464E+03   -0.40216E-02  2190   0.142E-01    0.536E-01
DAV:   2    -0.914641073540E+03    0.27806E-02   -0.95829E-03  1470   0.112E-01    0.202E-01
DAV:   3    -0.914641910134E+03   -0.83659E-03   -0.11756E-03  1350   0.729E-02    0.166E-01
DAV:   4    -0.914641781294E+03    0.12884E-03   -0.23347E-03  1080   0.841E-02    0.863E-02
DAV:   5    -0.914641766284E+03    0.15010E-04   -0.45178E-04  1110   0.369E-02
   1 F= -.91464177E+03 E0= -.91464024E+03  d E =-.304888E-02  mag=    -1.0000

  free  energy   TOTEN  =      -914.64176628 eV
  energy  without entropy=     -914.63871740  energy(sigma->0) =     -914.64024184

 spin component 1
 k-point     1 :       0.2300   -0.2300    0.2080
  band No.  band energies     occupation
    389      -2.7047      1.00000
    390      -2.6838      1.00000
    391      -2.4203      1.00000
    392      -2.4054      1.00000
    393      -2.3855      1.00000
    394      -2.3545      1.00000
    395       3.3109      0.00000
    396       3.3560      0.00000
    397       3.3779      0.00000
    398       3.4332      0.00000
    399       3.4900      0.00000
    400       3.5054      0.00000
 spin component 2
 k-point     1 :       0.2300   -0.2300    0.2080
  band No.  band energies     occupation
    390      -2.7172      1.00000
    391      -2.4600      1.00000
    392      -2.4292      1.00000
    393      -2.4131      1.00000
    394      -2.3808      1.00000
    395       3.0946      0.94719
    396       3.1404      0.05276
    397       3.1724      0.00005
    398       3.1813      0.00000
    399       3.2283      0.00000
    400       3.2699      0.00000
    401       3.3142      0.00000
```

This single point took 9 min of wall time on 60 CPU cores. Its potentials at the atoms were these, and are compared with those of the old charge's relaxed cell. Its atoms are F 1 to 90, Si 91 to 98, Se 99 to 108 and Y 109 to 114.

```
       1 -83.0758       2 -83.7187       3 -83.8749       4 -83.8177       5 -83.1332
       6 -84.0270       7 -84.8901       8 -83.5834       9 -84.8928      10 -84.7960
      11 -83.4923      12 -84.4816      13 -83.1336      14 -83.9568      15 -84.5948
      16 -84.8006      17 -84.6931      18 -82.3514      19 -84.6904      20 -84.0375
      21 -83.9156      22 -83.9785      23 -83.9769      24 -84.0272      25 -83.0091
      26 -83.6579      27 -83.2116      28 -84.0847      29 -83.5084      30 -84.6988
      31 -83.0847      32 -83.6439      33 -83.9250      34 -83.7284      35 -85.0864
      36 -83.9304      37 -84.8770      38 -83.5261      39 -84.7247      40 -84.8030
      41 -83.4926      42 -84.4642      43 -83.3104      44 -83.9708      45 -84.4123
      46 -84.8442      47 -84.7413      48 -82.3284      49 -84.7124      50 -83.9615
      51 -84.0449      52 -83.9048      53 -84.0571      54 -83.9575      55 -83.0283
      56 -83.7571      57 -83.2413      58 -84.0072      59 -83.3479      60 -84.7359
      61 -83.1120      62 -83.5360      63 -83.9032      64 -83.7930      65 -85.0111
      66 -83.9137      67 -84.8845      68 -83.6300      69 -84.8919      70 -84.7068
      71 -83.3966      72 -83.4464      73 -83.0895      74 -83.9273      75 -84.3918
      76 -84.6187      77 -84.7534      78 -82.2739      79 -84.6958      80 -83.9489
      81 -84.0659      82 -83.8742      83 -84.0464      84 -83.9907      85 -82.8360
      86 -83.5925      87 -83.2340      88 -84.0653      89 -83.3586      90 -84.5776
      91 -92.9776      92 -92.9858      93 -92.9182      94 -93.0469      95 -93.3346
      96 -92.9490      97 -92.9533      98 -93.3229      99 -65.8327     100 -66.2646
     101 -66.1504     102 -66.1919     103 -66.2588     104 -66.2265     105 -65.9949
     106 -66.2723     107 -66.2259     108 -66.2582     109 -43.5471     110 -43.6378
     111 -43.5082     112 -43.6069     113 -43.3788     114 -43.5384
```

Here p = 0.000, and C = −0.266 V with a scatter of 0.186 V, so the correction is 0.000 − 0.8399 × (0.000)² + 0.8399 × (−1.000)² − (−1.000)(−0.266) − (−1)(0.000) = +0.573 eV. Charge −1 then relaxes by (−914.6402 + (0.573)) − (−916.1171 + (0.304)) = 1.75 eV. At these atoms the electron is spread widely enough to count as a band's, so the defect's own relaxation energy may be larger than this.

The level is the difference of the two formation energies, 12.73 − (7.67) = 5.06 eV above the valence band. No band shape: the two structures differ by up to 2.1 Å, by a rebuilding or a change of site, so absorption and emission needn't belong to one cycle. A carrier spread out at the other charge's atoms, so the marked energies may be only bounds, with no band shape.

| The carrier comes from or goes to the | Zero-phonon line (eV) | Absorption (eV) | Emission (eV) | Width at 300 K (eV) |
|---|---|---|---|---|
| conduction band | 6.73 − 5.06 = 1.67 | 1.67 + 3.64 = 5.31 ± 0.17 | 1.67 − 1.75 = −0.08 ± 0.19 or less (so no light) |  |
| valence band | 5.06 | 5.06 + 1.75 = 6.81 ± 0.19 or more | 5.06 − 3.64 = 1.42 ± 0.17 |  |

### The Se-on-Si antisite (−1/−2)

Among the native defects, the two relaxed states gave these values.

| State | E_defect − E_perfect (eV) | Far atoms' constant (V) | E_corr (eV) | E_f against the pure elements, at E_F = 0 (eV) |
|---|---|---|---|---|
| Se-on-Si antisite at −1 | 3.777 | −0.061 | 0.304 | 12.73 |
| Se-on-Si antisite at −2 | 4.839 | −0.168 | 1.123 | 17.81 |

At charge −1, with the atoms of charge −2, VASP ended with these iterations and levels, in eV.

```
       N       E                     dE             d eps       ncg     rms          rms(c)
DAV:   1    -0.914742729615E+03   -0.91474E+03   -0.76012E-04  1335   0.381E-02    0.501E-02
DAV:   2    -0.914742700943E+03    0.28672E-04   -0.83912E-05  1005   0.151E-02    0.391E-02
DAV:   3    -0.914742707204E+03   -0.62612E-05   -0.35273E-05  1020   0.108E-02    0.299E-02
DAV:   4    -0.914742728892E+03   -0.21688E-04   -0.67518E-05  1005   0.156E-02
   1 F= -.91474273E+03 E0= -.91474273E+03  d E =-.126333E-16  mag=    -1.0000

  free  energy   TOTEN  =      -914.74272889 eV
  energy  without entropy=     -914.74272889  energy(sigma->0) =     -914.74272889

 spin component 1
 k-point     1 :       0.2300   -0.2300    0.2080
  band No.  band energies     occupation
    389      -2.6031      1.00000
    390      -2.5158      1.00000
    391      -2.3409      1.00000
    392      -2.2438      1.00000
    393      -2.1034      1.00000
    394      -1.5176      1.00000
    395      -1.2769      0.00000
    396       1.7356      0.00000
    397       2.0168      0.00000
    398       2.6232      0.00000
    399       3.0277      0.00000
    400       3.1564      0.00000
 spin component 2
 k-point     1 :       0.2300   -0.2300    0.2080
  band No.  band energies     occupation
    390      -2.6102      1.00000
    391      -2.5256      1.00000
    392      -2.3412      1.00000
    393      -2.2447      1.00000
    394      -2.1049      1.00000
    395      -1.6192      1.00000
    396       1.3597      0.00000
    397       1.5931      0.00000
    398       2.6195      0.00000
    399       3.0271      0.00000
    400       3.1563      0.00000
    401       3.2629      0.00000
```

This single point took 3 min of wall time on 60 CPU cores. Its potentials at the atoms were these, and are compared with those of the old charge's relaxed cell. Its atoms are F 1 to 90, Si 91 to 98, Se 99 to 108 and Y 109 to 114.

```
       1 -83.0766       2 -83.4588       3 -83.7444       4 -83.5890       5 -85.5444
       6 -83.8770       7 -85.1225       8 -83.4979       9 -85.3290      10 -85.0222
      11 -83.4492      12 -84.7016      13 -84.3203      14 -83.8092      15 -84.4743
      16 -85.6463      17 -84.8192      18 -82.0444      19 -84.8674      20 -84.6264
      21 -83.9183      22 -83.9291      23 -84.2386      24 -83.7658      25 -82.8677
      26 -83.6412      27 -83.3390      28 -84.1746      29 -83.9570      30 -84.9911
      31 -82.8882      32 -83.2666      33 -83.8941      34 -83.3756      35 -85.1133
      36 -83.5680      37 -84.8748      38 -83.2273      39 -82.4412      40 -84.7972
      41 -83.3425      42 -83.8006      43 -83.1132      44 -83.6379      45 -84.4903
      46 -85.0315      47 -84.6670      48 -81.9827      49 -84.6374      50 -83.8533
      51 -83.7979      52 -83.6616      53 -83.5739      54 -83.7019      55 -82.6922
      56 -83.3880      57 -83.0801      58 -84.1050      59 -82.9855      60 -84.3728
      61 -82.6182      62 -83.4085      63 -83.8931      64 -83.5968      65 -84.1106
      66 -83.7228      67 -83.9723      68 -83.4257      69 -85.8361      70 -84.9592
      71 -82.9946      72 -86.2098      73 -81.9192      74 -83.7938      75 -84.0469
      76 -84.0983      77 -84.2403      78 -82.4843      79 -84.6861      80 -84.8240
      81 -83.7306      82 -83.8490      83 -83.7990      84 -83.8802      85 -82.6902
      86 -83.5524      87 -82.3265      88 -84.8630      89 -83.8011      90 -82.9891
      91 -92.9880      92 -92.8334      93 -92.5744      94 -92.7355      95 -93.4828
      96 -92.8404      97 -92.7256      98 -92.7465      99 -67.0379     100 -66.5960
     101 -66.2872     102 -66.8129     103 -66.4072     104 -66.2371     105 -65.5489
     106 -66.5046     107 -66.1007     108 -67.2639     109 -43.2316     110 -43.4240
     111 -42.9629     112 -43.2311     113 -43.7054     114 -43.2549
```

Here p = 1.131, and C = 0.044 V with a scatter of 0.091 V, so the correction is 1.123 − 0.8399 × (−0.869)² + 0.8399 × (0.131)² − (0.131)(0.044) − (+1)(−0.168) = +0.666 eV. Charge −1 then relaxes by (−914.7427 + (0.666)) − (−916.1171 + (0.304)) = 1.74 eV.

At charge −2, with the atoms of charge −1, VASP ended with these iterations and levels, in eV.

```
       N       E                     dE             d eps       ncg     rms          rms(c)
...
DAV:  18    -0.913942167544E+03    0.30452E-01   -0.52602E-02   855   0.247E-01    0.164E+00
DAV:  19    -0.913958564621E+03   -0.16397E-01   -0.10301E-02   825   0.158E-01    0.243E+00
DAV:  20    -0.913942059405E+03    0.16505E-01   -0.81365E-03   780   0.109E-01    0.368E-01
DAV:  21    -0.913958864941E+03   -0.16806E-01   -0.97084E-03   825   0.182E-01    0.179E-01
DAV:  22    -0.913961453811E+03   -0.25889E-02   -0.12729E-03   660   0.730E-02    0.568E-01
DAV:  23    -0.913961233197E+03    0.22061E-03   -0.11635E-03   690   0.712E-02
   1 F= -.91396123E+03 E0= -.91395996E+03  d E =-.255538E-02

  free  energy   TOTEN  =      -913.96123320 eV
  energy  without entropy=     -913.95867782  energy(sigma->0) =     -913.95995551

 k-point     1 :       0.2300   -0.2300    0.2080
  band No.  band energies     occupation
    390      -1.9953      2.00000
    391      -1.9218      2.00000
    392      -1.4774      2.00000
    393      -1.1685      2.00000
    394      -0.9186      2.00000
    395       2.7472      1.96313
    396       2.8062      0.03687
    397       2.8583      0.00000
    398       2.9140      0.00000
    399       2.9527      0.00000
    400       3.0276      0.00000
    401       3.1646      0.00000
```

This single point took 27 min of wall time on 60 CPU cores. Its potentials at the atoms were these, and are compared with those of the old charge's relaxed cell. Its atoms are F 1 to 90, Si 91 to 98, Se 99 to 108 and Y 109 to 114.

```
       1 -83.4612       2 -83.9952       3 -84.3163       4 -83.9100       5 -81.2486
       6 -83.7997       7 -85.3195       8 -83.7258       9 -85.2911      10 -85.2199
      11 -83.8068      12 -84.6522      13 -83.1533      14 -84.2075      15 -82.2819
      16 -84.9890      17 -85.1207      18 -82.4958      19 -85.1186      20 -84.5151
      21 -83.8319      22 -84.1433      23 -83.8566      24 -84.3401      25 -83.2783
      26 -83.7594      27 -83.6484      28 -84.4933      29 -83.4026      30 -84.9338
      31 -83.4551      32 -83.6947      33 -84.2579      34 -83.8126      35 -85.3791
      36 -84.0756      37 -85.3093      38 -83.5560      39 -82.5138      40 -85.2046
      41 -83.8437      42 -84.4830      43 -83.5443      44 -84.1989      45 -84.7140
      46 -85.2711      47 -85.1181      48 -82.4917      49 -85.0752      50 -83.7520
      51 -84.2579      52 -83.7622      53 -84.1504      54 -84.0752      55 -83.1988
      56 -84.0150      57 -83.5170      58 -84.4619      59 -83.1520      60 -84.8321
      61 -83.2459      62 -83.6895      63 -84.0977      64 -83.7768      65 -84.8544
      66 -83.9636      67 -85.1264      68 -83.2098      69 -85.0132      70 -84.7177
      71 -83.6866      72 -81.3919      73 -81.7013      74 -83.8962      75 -84.2958
      76 -83.8683      77 -84.9312      78 -82.1183      79 -84.8706      80 -84.0497
      81 -84.2022      82 -83.8526      83 -83.7791      84 -84.1871      85 -82.8040
      86 -83.3945      87 -83.0883      88 -84.3133      89 -83.2255      90 -81.8054
      91 -92.9739      92 -93.1966      93 -92.9346      94 -93.3169      95 -93.6061
      96 -92.8030      97 -92.9685      98 -93.2996      99 -61.3123     100 -66.7689
     101 -66.6782     102 -66.8839     103 -66.7479     104 -66.6325     105 -65.1294
     106 -66.5215     107 -66.4851     108 -66.5346     109 -43.7766     110 -43.6876
     111 -43.1488     112 -43.8249     113 -43.1347     114 -43.5867
```

Here p = 0.565, and C = −0.111 V with a scatter of 0.101 V, so the correction is 0.304 − 0.8399 × (−0.435)² + 0.8399 × (−1.435)² − (−1.435)(−0.111) − (−1)(−0.061) = +1.653 eV. Charge −2 then relaxes by (−913.9600 + (1.653)) − (−915.0553 + (1.123)) = 1.63 eV.

The level is the difference of the two formation energies, 17.81 − (12.73) = 5.08 eV above the valence band. No band shape: the two structures differ by up to 2.5 Å, by a rebuilding or a change of site, so absorption and emission needn't belong to one cycle.

| The carrier comes from or goes to the | Zero-phonon line (eV) | Absorption (eV) | Emission (eV) | Width at 300 K (eV) |
|---|---|---|---|---|
| conduction band | 6.73 − 5.08 = 1.65 | 1.65 + 1.74 = 3.39 ± 0.27 | 1.65 − 1.63 = 0.03 ± 0.20 |  |
| valence band | 5.08 | 5.08 + 1.63 = 6.70 ± 0.20 | 5.08 − 1.74 = 3.34 ± 0.27 |  |

### The F vacancy (+1/0)

Among the native defects, the two relaxed states gave these values.

| State | E_defect − E_perfect (eV) | Far atoms' constant (V) | E_corr (eV) | E_f against the pure elements, at E_F = 0 (eV) |
|---|---|---|---|---|
| F vacancy at +1 | 5.143 | 0.104 | 0.261 | −0.65 |
| F vacancy at 0 | 6.312 | 0.000 | 0.000 | 3.46 |

At charge +1, with the atoms of charge 0, VASP ended with these iterations and levels, in eV.

```
       N       E                     dE             d eps       ncg     rms          rms(c)
...
DAV:  17    -0.911431095765E+03    0.15286E-02   -0.38348E-03   825   0.101E-01    0.273E-01
DAV:  18    -0.911431842909E+03   -0.74714E-03   -0.32652E-04   540   0.424E-02    0.212E-01
DAV:  19    -0.911432024641E+03   -0.18173E-03   -0.39966E-03   540   0.694E-02    0.428E-01
DAV:  20    -0.911431269170E+03    0.75547E-03   -0.53697E-03   630   0.728E-02    0.231E-01
DAV:  21    -0.911431659525E+03   -0.39036E-03   -0.19327E-03   600   0.550E-02    0.120E-01
DAV:  22    -0.911431557460E+03    0.10207E-03   -0.17894E-04   525   0.305E-02
   1 F= -.91143156E+03 E0= -.91142873E+03  d E =-.566211E-02

  free  energy   TOTEN  =      -911.43155746 eV
  energy  without entropy=     -911.42589535  energy(sigma->0) =     -911.42872641

 k-point     1 :       0.2300   -0.2300    0.2080
  band No.  band energies     occupation
    384      -2.7956      2.00000
    385      -2.7649      2.00000
    386      -2.7353      2.00000
    387      -2.7084      2.00000
    388      -2.4726      1.99894
    389      -2.4499      1.90534
    390      -2.4027      0.09572
    391       1.5942      0.00000
    392       2.4892      0.00000
    393       2.8481      0.00000
    394       3.0840      0.00000
    395       3.1914      0.00000
```

This single point took 2 min of wall time on 60 CPU cores. Its potentials at the atoms were these, and are compared with those of the old charge's relaxed cell. Its atoms are F 1 to 89, Si 90 to 98, Se 99 to 107 and Y 108 to 113.

```
       1 -83.9352       2 -86.8479       3 -84.0023       4 -84.6908       5 -84.0230
       6 -85.4183       7 -83.4654       8 -85.0502       9 -85.2750      10 -83.6724
      11 -84.2318      12 -83.0067      13 -83.9653      14 -84.2644      15 -84.8927
      16 -86.5102      17 -82.4677      18 -84.7927      19 -84.3500      20 -83.8636
      21 -84.0051      22 -83.8448      23 -84.2337      24 -84.0329      25 -83.5035
      26 -84.2396      27 -84.4574      28 -83.3891      29 -84.6202      30 -83.2865
      31 -83.4872      32 -83.8810      33 -83.3272      34 -84.7770      35 -83.5697
      36 -85.1248      37 -83.0900      38 -84.8961      39 -84.9029      40 -83.6016
      41 -84.0411      42 -83.1953      43 -83.7795      44 -84.1884      45 -84.9745
      46 -84.8104      47 -82.1475      48 -84.7885      49 -84.0305      50 -84.0359
      51 -83.5123      52 -83.6462      53 -83.7445      54 -82.9095      55 -83.5141
      56 -83.3426      57 -84.1683      58 -83.0414      59 -84.4787      60 -82.9536
      61 -83.5527      62 -84.1588      63 -83.6495      64 -84.6219      65 -83.5699
      66 -84.7166      67 -83.3520      68 -84.9125      69 -85.2981      70 -83.6507
      71 -84.1446      72 -82.9663      73 -83.9785      74 -84.0794      75 -84.7506
      76 -84.6029      77 -82.1294      78 -84.9074      79 -84.0712      80 -83.8188
      81 -83.6690      82 -83.6980      83 -84.0463      84 -82.8352      85 -83.4671
      86 -83.1064      87 -85.1907      88 -83.1512      89 -84.3682      90 -92.9048
      91 -92.9374      92 -93.0182      93 -92.5099      94 -92.9704      95 -93.0884
      96 -92.6328      97 -92.8493      98 -92.9421      99 -66.9445     100 -68.2772
     101 -66.5961     102 -66.5740     103 -66.3735     104 -66.3838     105 -66.8894
     106 -66.4740     107 -66.4109     108 -43.5397     109 -43.7097     110 -43.1837
     111 -43.5577     112 -43.1931     113 -43.2480
```

Here p = 0.000, and C = 0.137 V with a scatter of 0.139 V, so the correction is 0.000 − 0.8399 × (0.000)² + 0.8399 × (1.000)² − (1.000)(0.137) − (+1)(0.000) = +0.703 eV. Charge +1 then relaxes by (−911.4287 + (0.703)) − (−914.7513 + (0.261)) = 3.76 eV.

At charge 0, with the atoms of charge +1, VASP ended with these iterations and levels, in eV.

```
       N       E                     dE             d eps       ncg     rms          rms(c)
DAV:   1    -0.911853946678E+03   -0.91185E+03   -0.31409E-02   990   0.828E-02    0.330E-01
DAV:   2    -0.911853478890E+03    0.46779E-03   -0.28567E-03  1005   0.470E-02    0.231E-01
DAV:   3    -0.911853785629E+03   -0.30674E-03   -0.28907E-04   990   0.223E-02
   1 F= -.91185379E+03 E0= -.91185167E+03  d E =-.423819E-02  mag=     1.0000

  free  energy   TOTEN  =      -911.85378563 eV
  energy  without entropy=     -911.84954744  energy(sigma->0) =     -911.85166654

 spin component 1
 k-point     1 :       0.2300   -0.2300    0.2080
  band No.  band energies     occupation
    385      -2.8133      1.00000
    386      -2.6882      1.00000
    387      -2.5313      1.00000
    388      -2.4766      1.00000
    389      -2.3959      1.00000
    390       3.0464      0.92013
    391       3.0863      0.07841
    392       3.1084      0.00147
    393       3.1536      0.00000
    394       3.1973      0.00000
    395       3.2317      0.00000
    396       3.2677      0.00000
 spin component 2
 k-point     1 :       0.2300   -0.2300    0.2080
  band No.  band energies     occupation
    384      -2.8744      1.00000
    385      -2.7863      1.00000
    386      -2.6253      1.00000
    387      -2.4862      1.00000
    388      -2.4492      1.00000
    389      -2.3735      1.00000
    390       3.2331      0.00000
    391       3.2840      0.00000
    392       3.3330      0.00000
    393       3.3621      0.00000
    394       3.3954      0.00000
    395       3.4612      0.00000
```

This single point took 8 min of wall time on 60 CPU cores. Its potentials at the atoms were these, and are compared with those of the old charge's relaxed cell. Its atoms are F 1 to 89, Si 90 to 98, Se 99 to 107 and Y 108 to 113.

```
       1 -83.9141       2 -84.2218       3 -83.5523       4 -85.0798       5 -84.0745
       6 -84.7269       7 -83.6325       8 -85.1081       9 -84.6449      10 -83.2443
      11 -84.4721      12 -83.2243      13 -83.9214      14 -84.3660      15 -84.8418
      16 -84.4977      17 -82.8831      18 -84.6796      19 -84.2944      20 -84.0678
      21 -84.0584      22 -84.0579      23 -84.1042      24 -83.1522      25 -83.7137
      26 -82.8196      27 -84.0036      28 -83.5774      29 -84.7232      30 -83.0112
      31 -83.6145      32 -83.9073      33 -83.7655      34 -85.1310      35 -83.9937
      36 -84.8888      37 -83.6396      38 -85.0580      39 -84.8748      40 -83.4505
      41 -84.4834      42 -83.3577      43 -84.1316      44 -84.4442      45 -84.9781
      46 -84.7287      47 -82.3818      48 -84.7226      49 -84.1988      50 -84.0595
      51 -84.0222      52 -84.1583      53 -84.0575      54 -82.9750      55 -83.9108
      56 -83.2844      57 -84.0443      58 -83.4558      59 -84.7935      60 -83.1368
      61 -83.6029      62 -83.8334      63 -83.9201      64 -85.1388      65 -84.1281
      66 -84.6475      67 -83.8995      68 -85.0104      69 -84.6156      70 -83.4303
      71 -84.4562      72 -83.2166      73 -83.9780      74 -84.4411      75 -84.8927
      76 -84.7803      77 -82.4172      78 -84.6161      79 -84.1727      80 -84.1731
      81 -84.1004      82 -84.1978      83 -83.9209      84 -82.9874      85 -83.8101
      86 -83.0568      87 -84.1028      88 -83.6035      89 -84.6869      90 -92.9840
      91 -92.9477      92 -93.3086      93 -92.9897      94 -93.1284      95 -93.3497
      96 -93.1404      97 -93.0162      98 -93.3681      99 -66.0780     100 -65.7213
     101 -66.5246     102 -66.2513     103 -66.2734     104 -66.4488     105 -65.9561
     106 -66.1759     107 -66.3675     108 -43.7953     109 -43.5580     110 -43.5620
     111 -43.4988     112 -43.5311     113 -43.6491
```

Here p = −0.565, and C = −0.220 V with a scatter of 0.163 V, so the correction is 0.261 − 0.8399 × (0.435)² + 0.8399 × (−0.565)² − (−0.565)(−0.220) − (−1)(0.104) = +0.350 eV. Charge 0 then relaxes by (−911.8517 + (0.350)) − (−913.5826 + (0.000)) = 2.08 eV. At these atoms the electron is spread widely enough to count as a band's, so the defect's own relaxation energy may be larger than this.

The level is the difference of the two formation energies, 3.46 − (−0.65) = 4.10 eV above the valence band. No band shape: the two structures differ by up to 1.9 Å, by a rebuilding or a change of site, so absorption and emission needn't belong to one cycle. A carrier spread out at the other charge's atoms, so the marked energies may be only bounds, with no band shape.

| The carrier comes from or goes to the | Zero-phonon line (eV) | Absorption (eV) | Emission (eV) | Width at 300 K (eV) |
|---|---|---|---|---|
| conduction band | 6.73 − 4.10 = 2.62 | 2.62 + 3.76 = 6.39 ± 0.14 | 2.62 − 2.08 = 0.54 ± 0.14 or less |  |
| valence band | 4.10 | 4.10 + 2.08 = 6.19 ± 0.14 or more | 4.10 − 3.76 = 0.34 ± 0.14 |  |

### The F interstitial (0/−1)

Among the native defects, the two relaxed states gave these values.

| State | E_defect − E_perfect (eV) | Far atoms' constant (V) | E_corr (eV) | E_f against the pure elements, at E_F = 0 (eV) |
|---|---|---|---|---|
| F interstitial at 0 | −3.047 | 0.000 | 0.000 | −0.19 |
| F interstitial at −1 | −4.095 | −0.044 | 0.321 | 2.28 |

At charge 0, with the atoms of charge −1, VASP ended with these iterations and levels, in eV.

```
       N       E                     dE             d eps       ncg     rms          rms(c)
...
DAV:  12    -0.921953671295E+03   -0.71259E-03   -0.19001E-03  1440   0.722E-02    0.695E-01
DAV:  13    -0.921953027449E+03    0.64385E-03   -0.42687E-04  1110   0.411E-02    0.841E-01
DAV:  14    -0.921951780790E+03    0.12467E-02   -0.94549E-04  1005   0.484E-02    0.494E-01
DAV:  15    -0.921952423529E+03   -0.64274E-03   -0.64357E-04  1035   0.365E-02    0.244E-01
DAV:  16    -0.921953027963E+03   -0.60443E-03   -0.15236E-04  1005   0.305E-02    0.275E-01
DAV:  17    -0.921953195355E+03   -0.16739E-03   -0.24680E-04   930   0.203E-02
   1 F= -.92195320E+03 E0= -.92195113E+03  d E =-.412883E-02  mag=     1.0000

  free  energy   TOTEN  =      -921.95319536 eV
  energy  without entropy=     -921.94906653  energy(sigma->0) =     -921.95113094

 spin component 1
 k-point     1 :       0.2300   -0.2300    0.2080
  band No.  band energies     occupation
    392      -2.8786      1.00000
    393      -2.8527      1.00000
    394      -2.8012      1.00000
    395      -2.5663      1.00000
    396      -2.5537      1.00000
    397      -2.5205      1.00000
    398       2.7729      0.00000
    399       2.9834      0.00000
    400       3.0067      0.00000
    401       3.0892      0.00000
    402       3.1488      0.00000
    403       3.1932      0.00000
 spin component 2
 k-point     1 :       0.2300   -0.2300    0.2080
  band No.  band energies     occupation
    391      -2.8521      1.00000
    392      -2.8116      1.00000
    393      -2.7664      1.00000
    394      -2.5245      1.00000
    395      -2.4647      0.98781
    396      -2.4547      0.93878
    397      -2.4123      0.07342
    398       2.9322      0.00000
    399       3.0234      0.00000
    400       3.0543      0.00000
    401       3.1189      0.00000
    402       3.1546      0.00000
```

This single point took 11 min of wall time on 60 CPU cores. Its potentials at the atoms were these, and are compared with those of the old charge's relaxed cell. Its atoms are F 1 to 91, Si 92 to 100, Se 101 to 109 and Y 110 to 115.

```
       1 -83.2284       2 -83.3924       3 -84.1452       4 -83.4557       5 -84.9502
       6 -83.7714       7 -85.1320       8 -83.3804       9 -84.0638      10 -85.0415
      11 -83.3842      12 -84.0997      13 -83.1426      14 -83.7742      15 -84.4227
      16 -84.9362      17 -84.9168      18 -82.3963      19 -84.8205      20 -84.9464
      21 -83.7710      22 -83.8381      23 -83.7696      24 -83.8447      25 -82.9283
      26 -83.4860      27 -83.4045      28 -84.4349      29 -83.4826      30 -84.5704
      31 -83.2776      32 -83.4510      33 -84.0045      34 -83.5746      35 -84.9068
      36 -83.7458      37 -85.2964      38 -83.3026      39 -85.0356      40 -85.0768
      41 -83.5728      42 -84.1496      43 -83.1222      44 -83.8150      45 -84.3950
      46 -85.0092      47 -84.8234      48 -82.2804      49 -84.9313      50 -84.1536
      51 -83.7397      52 -83.7099      53 -83.8975      54 -83.8186      55 -82.9773
      56 -83.5708      57 -83.3110      58 -84.5774      59 -83.3259      60 -84.2047
      61 -83.3036      62 -83.4313      63 -84.0869      64 -83.5190      65 -84.6817
      66 -83.6613      67 -85.0394      68 -83.4055      69 -84.9701      70 -84.9452
      71 -83.4103      72 -84.3932      73 -83.0976      74 -83.7086      75 -84.0722
      76 -84.8844      77 -84.8399      78 -82.2157      79 -84.8601      80 -84.2071
      81 -83.7986      82 -83.7701      83 -83.7527      84 -83.8431      85 -83.0066
      86 -83.4560      87 -83.3762      88 -84.1466      89 -83.3022      90 -84.6164
      91 -84.2656      92 -92.7767      93 -92.8060      94 -93.2533      95 -92.7388
      96 -92.8368      97 -93.1518      98 -92.7104      99 -92.7878     100 -92.9261
     101 -66.7001     102 -66.4920     103 -67.0822     104 -66.7853     105 -66.4995
     106 -66.4944     107 -66.5687     108 -66.4875     109 -66.5843     110 -43.3526
     111 -43.4313     112 -43.2593     113 -43.4446     114 -43.3115     115 -43.4472
```

Here p = 0.565, and C = 0.173 V with a scatter of 0.109 V, so the correction is 0.321 − 0.8399 × (−0.435)² + 0.8399 × (0.565)² − (0.565)(0.173) − (+1)(−0.044) = +0.377 eV. Charge 0 then relaxes by (−921.9511 + (0.377)) − (−922.9412 + (0.000)) = 1.37 eV. At these atoms the hole is spread widely enough to count as a band's, so the defect's own relaxation energy may be larger than this.

At charge −1, with the atoms of charge 0, VASP ended with these iterations and levels, in eV.

```
       N       E                     dE             d eps       ncg     rms          rms(c)
...
DAV:   2    -0.922445041265E+03    0.31148E+00   -0.27254E+00   900   0.337E+00    0.554E+00
DAV:   3    -0.922429939083E+03    0.15102E-01   -0.63757E-01   870   0.197E+00    0.238E+00
DAV:   4    -0.922430513027E+03   -0.57394E-03   -0.16965E-01   870   0.943E-01    0.118E+00
DAV:   5    -0.922422344706E+03    0.81683E-02   -0.32499E-02   900   0.542E-01    0.314E-01
DAV:   6    -0.922422698938E+03   -0.35423E-03   -0.75274E-03   900   0.210E-01    0.300E-01
DAV:   7    -0.922422527105E+03    0.17183E-03   -0.79953E-04   660   0.774E-02
   1 F= -.92242253E+03 E0= -.92242253E+03  d E =-.135631E-17

  free  energy   TOTEN  =      -922.42252710 eV
  energy  without entropy=     -922.42252710  energy(sigma->0) =     -922.42252710

 k-point     1 :       0.2300   -0.2300    0.2080
  band No.  band energies     occupation
    392      -1.9095      2.00000
    393      -1.6924      2.00000
    394      -1.5969      2.00000
    395      -1.4840      2.00000
    396      -1.1232      2.00000
    397       1.6722      2.00000
    398       2.7154      0.00000
    399       2.8740      0.00000
    400       2.9748      0.00000
    401       2.9961      0.00000
    402       3.0491      0.00000
    403       3.0667      0.00000
```

This single point took 43 min of wall time on 60 CPU cores. Its potentials at the atoms were these, and are compared with those of the old charge's relaxed cell. Its atoms are F 1 to 91, Si 92 to 100, Se 101 to 109 and Y 110 to 115.

```
       1 -83.3144       2 -83.6679       3 -83.9249       4 -83.5109       5 -84.9692
       6 -83.5685       7 -85.2186       8 -83.0716       9 -81.0640      10 -85.0183
      11 -83.5469      12 -84.2145      13 -83.3437      14 -83.9731      15 -84.2563
      16 -85.1781      17 -84.8268      18 -81.9093      19 -84.9077      20 -81.8312
      21 -84.1914      22 -83.1721      23 -83.7507      24 -84.0006      25 -82.9022
      26 -83.6275      27 -83.4468      28 -84.0613      29 -82.0261      30 -84.4080
      31 -83.2613      32 -83.9168      33 -84.2268      34 -83.8856      35 -84.7763
      36 -83.9560      37 -85.0439      38 -83.6645      39 -85.2502      40 -85.0173
      41 -83.6945      42 -84.3044      43 -81.2824      44 -84.0861      45 -84.1538
      46 -82.8423      47 -85.0099      48 -82.3213      49 -84.9405      50 -84.5254
      51 -83.9386      52 -84.1298      53 -83.8885      54 -84.2824      55 -83.1372
      56 -83.5105      57 -83.3885      58 -84.2330      59 -83.5631      60 -83.7819
      61 -83.4964      62 -83.7923      63 -84.2947      64 -83.9339      65 -84.9313
      66 -84.1338      67 -85.5535      68 -83.4389      69 -85.3612      70 -85.3205
      71 -83.8879      72 -84.2543      73 -83.4890      74 -84.1230      75 -84.3710
      76 -85.2974      77 -85.2062      78 -82.5728      79 -85.2058      80 -84.4614
      81 -84.1750      82 -84.0624      83 -84.1569      84 -84.0916      85 -83.2746
      86 -83.9471      87 -83.6572      88 -84.6831      89 -83.6614      90 -84.9506
      91 -81.0734      92 -92.3315      93 -93.0380      94 -93.2685      95 -93.0288
      96 -93.0644      97 -93.0604      98 -93.0704      99 -93.2732     100 -92.9923
     101 -66.6379     102 -66.4276     103 -63.1508     104 -66.6234     105 -66.5673
     106 -66.8526     107 -67.0079     108 -66.7441     109 -66.7981     110 -43.1731
     111 -43.5664     112 -43.6821     113 -43.5992     114 -43.6046     115 -43.8421
```

Here p = 0.000, and C = −0.013 V with a scatter of 0.044 V, so the correction is 0.000 − 0.8399 × (0.000)² + 0.8399 × (−1.000)² − (−1.000)(−0.013) − (−1)(0.000) = +0.827 eV. Charge −1 then relaxes by (−922.4225 + (0.827)) − (−923.9896 + (0.321)) = 2.07 eV.

The level is the difference of the two formation energies, 2.28 − (−0.19) = 2.47 eV above the valence band. A carrier spread out at the other charge's atoms, so the marked energies may be only bounds, with no band shape.

| The carrier comes from or goes to the | Zero-phonon line (eV) | Absorption (eV) | Emission (eV) | Width at 300 K (eV) |
|---|---|---|---|---|
| conduction band | 6.73 − 2.47 = 4.26 | 4.26 + 1.37 = 5.63 ± 0.10 or more | 4.26 − 2.07 = 2.19 ± 0.05 |  |
| valence band | 2.47 | 2.47 + 2.07 = 4.54 ± 0.05 | 2.47 − 1.37 = 1.10 ± 0.10 or less |  |

### The F interstitial (+1/0)

Among the native defects, the two relaxed states gave these values.

| State | E_defect − E_perfect (eV) | Far atoms' constant (V) | E_corr (eV) | E_f against the pure elements, at E_F = 0 (eV) |
|---|---|---|---|---|
| F interstitial at +1 | −2.351 | 0.070 | 0.295 | −2.40 |
| F interstitial at 0 | −3.047 | 0.000 | 0.000 | −0.19 |

At charge +1, with the atoms of charge 0, VASP ended with these iterations and levels, in eV.

```
       N       E                     dE             d eps       ncg     rms          rms(c)
...
DAV:  18    -0.920502884823E+03   -0.36558E-01   -0.19761E-01   870   0.419E-01    0.599E+00
DAV:  19    -0.920473088107E+03    0.29797E-01   -0.44221E-02   870   0.299E-01    0.400E+00
DAV:  20    -0.920480924966E+03   -0.78369E-02   -0.29927E-03   840   0.119E-01    0.351E+00
DAV:  21    -0.920477844457E+03    0.30805E-02   -0.33956E-02   840   0.172E-01    0.544E-01
DAV:  22    -0.920489284491E+03   -0.11440E-01   -0.52246E-03   870   0.178E-01    0.529E-01
DAV:  23    -0.920489073013E+03    0.21148E-03   -0.54439E-04   555   0.558E-02
   1 F= -.92048907E+03 E0= -.92048576E+03  d E =-.662833E-02

  free  energy   TOTEN  =      -920.48907301 eV
  energy  without entropy=     -920.48244469  energy(sigma->0) =     -920.48575885

 k-point     1 :       0.2300   -0.2300    0.2080
  band No.  band energies     occupation
    391      -2.7889      2.00000
    392      -2.7564      2.00000
    393      -2.7281      2.00000
    394      -2.6131      2.00000
    395      -2.4992      1.99441
    396      -2.4827      1.89072
    397      -2.4377      0.11487
    398       2.9962      0.00000
    399       3.0617      0.00000
    400       3.1214      0.00000
    401       3.2224      0.00000
    402       3.2710      0.00000
```

This single point took 5 min of wall time on 60 CPU cores. Its potentials at the atoms were these, and are compared with those of the old charge's relaxed cell. Its atoms are F 1 to 91, Si 92 to 100, Se 101 to 109 and Y 110 to 115.

```
       1 -83.3533       2 -83.5612       3 -84.1786       4 -83.6063       5 -84.8502
       6 -83.9466       7 -85.0260       8 -83.5165       9 -85.6011      10 -84.9483
      11 -83.3470      12 -84.3845      13 -83.0362      14 -83.7647      15 -84.3373
      16 -84.7874      17 -84.9553      18 -82.4442      19 -84.9267      20 -85.6395
      21 -83.7090      22 -84.1450      23 -84.0768      24 -83.8274      25 -83.0969
      26 -83.4061      27 -83.3926      28 -84.2464      29 -84.7113      30 -84.7354
      31 -83.2193      32 -83.3203      33 -84.0200      34 -83.4584      35 -85.2030
      36 -83.6401      37 -85.2142      38 -83.1657      39 -84.9009      40 -85.0320
      41 -83.5308      42 -83.9448      43 -85.2868      44 -83.7305      45 -84.5427
      46 -85.8745      47 -84.7599      48 -82.2410      49 -84.8666      50 -84.0122
      51 -83.8257      52 -83.5940      53 -83.7794      54 -83.7245      55 -82.9413
      56 -83.5288      57 -83.3969      58 -84.5024      59 -83.1793      60 -84.0862
      61 -83.3235      62 -83.4264      63 -84.0485      64 -83.4894      65 -84.5420
      66 -83.5854      67 -84.9816      68 -83.2801      69 -84.8838      70 -84.8577
      71 -83.2975      72 -84.2926      73 -82.9574      74 -83.6713      75 -83.9393
      76 -84.7621      77 -84.7771      78 -82.2079      79 -84.8178      80 -84.0489
      81 -83.7557      82 -83.6495      83 -83.6136      84 -83.8225      85 -82.9626
      86 -83.3717      87 -83.3103      88 -84.1272      89 -83.2004      90 -84.5090
      91 -85.5996      92 -93.1046      93 -92.7694      94 -93.1339      95 -92.6128
      96 -92.8237      97 -93.3522      98 -92.6046      99 -92.6925     100 -92.7476
     101 -66.6008     102 -66.5781     103 -68.5463     104 -66.7675     105 -66.4694
     106 -66.3504     107 -66.5054     108 -66.4627     109 -66.4118     110 -43.6989
     111 -43.4688     112 -43.1964     113 -43.4400     114 -43.2575     115 -43.3864
```

Here p = 0.000, and C = 0.220 V with a scatter of 0.169 V, so the correction is 0.000 − 0.8399 × (0.000)² + 0.8399 × (1.000)² − (1.000)(0.220) − (+1)(0.000) = +0.620 eV. Charge +1 then relaxes by (−920.4858 + (0.620)) − (−922.2453 + (0.295)) = 2.08 eV. At these atoms the hole is spread widely enough to count as a band's, so the defect's own relaxation energy may be larger than this.

At charge 0, with the atoms of charge +1, VASP ended with these iterations and levels, in eV.

```
       N       E                     dE             d eps       ncg     rms          rms(c)
DAV:   1    -0.920028705650E+03   -0.92003E+03   -0.65687E-02  1905   0.175E-01    0.827E+00
DAV:   2    -0.920018563077E+03    0.10143E-01   -0.12117E-02  1350   0.126E-01    0.603E+00
DAV:   3    -0.920022758948E+03   -0.41959E-02   -0.15896E-03  1125   0.539E-02    0.481E+00
DAV:   4    -0.920023312012E+03   -0.55306E-03   -0.38744E-04  1005   0.295E-02
   1 F= -.92002331E+03 E0= -.92001974E+03  d E =-.714897E-02  mag=     1.0000

  free  energy   TOTEN  =      -920.02331201 eV
  energy  without entropy=     -920.01616305  energy(sigma->0) =     -920.01973753

 spin component 1
 k-point     1 :       0.2300   -0.2300    0.2080
  band No.  band energies     occupation
    392      -2.5195      1.00000
    393      -2.4941      1.00000
    394      -2.4490      1.00000
    395      -2.3770      1.00000
    396      -2.3461      1.00000
    397       3.0067      0.83031
    398       3.0337      0.16969
    399       3.1167      0.00000
    400       3.1725      0.00000
    401       3.2274      0.00000
    402       3.2835      0.00000
    403       3.2909      0.00000
 spin component 2
 k-point     1 :       0.2300   -0.2300    0.2080
  band No.  band energies     occupation
    391      -2.5147      1.00000
    392      -2.5000      1.00000
    393      -2.4483      1.00000
    394      -2.4090      1.00000
    395      -2.2839      1.00000
    396      -2.2504      1.00000
    397       3.1194      0.00000
    398       3.1420      0.00000
    399       3.2078      0.00000
    400       3.2835      0.00000
    401       3.3385      0.00000
    402       3.3569      0.00000
```

This single point took 6 min of wall time on 60 CPU cores. Its potentials at the atoms were these, and are compared with those of the old charge's relaxed cell. Its atoms are F 1 to 91, Si 92 to 100, Se 101 to 109 and Y 110 to 115.

```
       1 -83.2017       2 -83.8790       3 -83.8075       4 -84.7208       5 -84.9184
       6 -84.3708       7 -84.9174       8 -83.9895       9 -82.7685      10 -84.7719
      11 -83.3644      12 -84.5046      13 -83.0545      14 -84.0813      15 -84.1186
      16 -84.8796      17 -84.7255      18 -82.2588      19 -84.7681      20 -82.8500
      21 -84.1037      22 -84.3677      23 -84.6086      24 -84.0794      25 -83.3194
      26 -83.7402      27 -83.3539      28 -83.7996      29 -83.0907      30 -84.5196
      31 -82.9810      32 -83.7039      33 -84.0880      34 -83.8050      35 -85.3408
      36 -84.0033      37 -84.8606      38 -83.6092      39 -85.1220      40 -84.8716
      41 -83.5835      42 -84.2123      43 -82.9992      44 -84.0243      45 -84.3665
      46 -82.8688      47 -84.7460      48 -82.3875      49 -84.7232      50 -84.2894
      51 -84.2410      52 -84.0389      53 -84.1147      54 -84.0478      55 -83.0711
      56 -83.8295      57 -83.2081      58 -84.1095      59 -83.5297      60 -83.9570
      61 -83.2170      62 -83.8242      63 -83.9989      64 -83.8636      65 -84.8909
      66 -83.9785      67 -85.1723      68 -83.4099      69 -85.0607      70 -84.9409
      71 -83.6198      72 -84.1907      73 -83.2892      74 -84.0040      75 -84.2209
      76 -85.0695      77 -84.8735      78 -82.4371      79 -84.9127      80 -84.2338
      81 -84.1482      82 -83.9523      83 -84.0278      84 -84.1094      85 -82.9995
      86 -83.8126      87 -83.2826      88 -84.4385      89 -83.4792      90 -84.8183
      91 -82.7321      92 -93.5572      93 -93.0909      94 -93.1591      95 -92.9978
      96 -93.1386      97 -93.3405      98 -92.9568      99 -93.0892     100 -92.9753
     101 -66.2855     102 -66.2873     103 -65.1752     104 -66.4289     105 -66.3204
     106 -66.6503     107 -66.5360     108 -66.4024     109 -66.4665     110 -43.8200
     111 -43.7126     112 -43.5767     113 -43.6393     114 -43.6393     115 -43.6617
```

Here p = −0.565, and C = −0.367 V with a scatter of 0.783 V, so the correction is 0.295 − 0.8399 × (0.435)² + 0.8399 × (−0.565)² − (−0.565)(−0.367) − (−1)(0.070) = +0.267 eV. Charge 0 then relaxes by (−920.0197 + (0.267)) − (−922.9412 + (0.000)) = 3.19 eV.

The level is the difference of the two formation energies, −0.19 − (−2.40) = 2.21 eV above the valence band. A sudden run had partly filled orbitals, so its energies are doubtful, and there is no band shape. A carrier spread out at the other charge's atoms, so the marked energies may be only bounds, with no band shape.

| The carrier comes from or goes to the | Zero-phonon line (eV) | Absorption (eV) | Emission (eV) | Width at 300 K (eV) |
|---|---|---|---|---|
| conduction band | 6.73 − 2.21 = 4.52 | 4.52 + 2.08 = 6.61 ± 0.17 or more | 4.52 − 3.19 = 1.33 ± 0.49 |  |
| valence band | 2.21 | 2.21 + 3.19 = 5.39 ± 0.49 | 2.21 − 2.08 = 0.12 ± 0.17 or less |  |

### Limits

Only two points fix each parabola, so a large change of structure is described roughly. No transition's strength was calculated, nor the rate at which it would pass without light, so these are where bands would lie and not how bright they would be. An absorption above the gap would be hidden by the crystal's own. The error bars leave out the cell's size and the functional.
